# Simulated properties of ScTl8FeBr12Cl2, polymorph F2 (part 1 of 4)

The nominal charges in ScTl8FeBr12Cl2 are Sc +3, Tl +1, Fe +3, Br -1 and Cl -1. A structure search gave the polymorphs and their orderings their names. “The learned potential” is the interatomic potential of that search. PET-MAD and PET-OMat are open learned potentials, and are named wherever they're used. Our DFT code, like VASP, is a plane-wave DFT code. r²SCAN+EpsX is a hybrid whose share of exact exchange is set by the crystal's calculated ε∞. These logs supplement a report on the compound, whose other calculations supply the inputs that aren't derived here.

F2-121, an ordering of polymorph F2, as relaxed in r²SCAN+rVV10 with no U, in fractional coordinates:
P1; a 9.295, b 12.054, c 14.312, α 70.7, β 90.0, γ 89.9
Sc 0.497 0.996 0.997
Sc 0.002 0.498 0.497
Tl 0.250 0.757 0.246
Tl 0.246 0.256 0.251
Tl 0.770 0.494 0.251
Tl 0.232 0.502 0.750
Tl 0.898 0.155 0.523
Tl 0.106 0.157 0.018
Tl 0.101 0.847 0.474
Tl 0.907 0.843 0.979
Tl 0.745 0.244 0.749
Tl 0.745 0.755 0.751
Tl 0.275 0.996 0.749
Tl 0.729 0.002 0.250
Tl 0.398 0.656 0.023
Tl 0.603 0.660 0.522
Tl 0.602 0.346 0.976
Tl 0.398 0.338 0.480
Fe 0.000 0.500 0.000
Fe 0.501 0.002 0.503
Br 0.071 0.598 0.124
Br 0.429 0.106 0.122
Br 0.931 0.401 0.878
Br 0.086 0.312 0.647
Br 0.917 0.316 0.140
Br 0.743 0.590 0.994
Br 0.762 0.090 0.990
Br 0.258 0.413 0.006
Br 0.913 0.687 0.350
Br 0.083 0.684 0.860
Br 0.070 0.001 0.246
Br 0.928 0.999 0.750
Br 0.932 0.608 0.622
Br 0.588 0.810 0.146
Br 0.417 0.815 0.643
Br 0.240 0.087 0.496
Br 0.265 0.590 0.488
Br 0.758 0.914 0.507
Br 0.735 0.409 0.507
Br 0.431 0.902 0.380
Br 0.411 0.187 0.850
Br 0.582 0.185 0.361
Br 0.572 0.500 0.749
Br 0.427 0.498 0.252
Cl 0.569 0.897 0.880
Cl 0.250 0.912 0.007
Cl 0.565 0.093 0.618
Cl 0.067 0.394 0.382
Sc has 6 Br/Cl at 2.44–2.70 Å; Tl has 7 or 8 Br/Cl at 3.17–3.74 Å; Fe has 6 Br/Cl at 2.34–2.63 Å.
By those neighbours, no two Sc share an anion; the Tl polyhedra share corners, edges and faces with one another and form a three-dimensional network; no two Fe share an anion. All the bonds between cations and anions together form a three-dimensional network.

F2-1, one ordering of polymorph F2, as relaxed in r²SCAN+rVV10 with no U, in fractional coordinates:
P-1; a 9.290, b 12.099, c 14.270, α 70.5, β 89.9, γ 89.9
Sc 1c 0.000 0.500 0.000
Sc 1d 0.500 0.000 0.000
Tl 2i 0.250 0.266 0.747
Tl 2i 0.250 0.767 0.747
Tl 2i 0.771 0.491 0.753
Tl 2i 0.899 0.842 0.476
Tl 2i 0.105 0.842 0.981
Tl 2i 0.271 0.012 0.246
Tl 2i 0.396 0.343 0.978
Tl 2i 0.602 0.341 0.479
Fe 1g 0.000 0.500 0.500
Fe 1f 0.500 0.000 0.500
Br 2i 0.080 0.684 0.359
Br 2i 0.912 0.688 0.851
Br 2i 0.735 0.409 0.010
Br 2i 0.765 0.909 0.010
Br 2i 0.071 0.005 0.754
Br 2i 0.571 0.905 0.375
Br 2i 0.930 0.403 0.376
Br 2i 0.589 0.187 0.850
Br 2i 0.421 0.185 0.360
Br 2i 0.240 0.915 0.503
Br 2i 0.260 0.415 0.503
Br 2i 0.572 0.496 0.248
Cl 2i 0.067 0.397 0.884
Cl 2i 0.433 0.896 0.885
Sc has 6 Br/Cl at 2.46–2.68 Å; Tl has 7 or 8 Br/Cl at 3.18–3.82 Å (uncounted ones from 3.86); Fe has 6 Br at 2.51–2.62 Å.
By those neighbours, no two Sc share an anion; the Tl polyhedra share corners, edges and faces with one another and form a three-dimensional network; no two Fe share an anion. All the bonds between cations and anions together form a three-dimensional network.

A calculation below may use another cell or other axes, or relax the structure again.

## Magnetism of ScTl8FeBr12Cl2, polymorph F2

These runs look for the magnetic ground state. They fix a Hubbard U, try several fillings of the open shells, and go on to compare spin orders where there are any to compare.

Starting structure, polymorph F2 (state F2-1), as r²SCAN+rVV10 relaxed it
atoms  volume (Å³ an atom)
48     31.498

Our DFT code, linear response in r²SCAN+U, polymorph F2, in a first state, with U in = Fe 4.0 eV, cell repeated 1×1×1
Crystal: 48 atoms, lattice volume = 1511.907 Å³
Fe (atom 6 and its equivalents): n₀ = 5.9375, χ₀ = -0.3151 eV⁻¹, χ = -0.1365 eV⁻¹, U = 4.155 eV
Fe (atom 7 and its equivalents): n₀ = 5.9376, χ₀ = -0.3149 eV⁻¹, χ = -0.1364 eV⁻¹, U = 4.154 eV

Our DFT code, linear response in r²SCAN+U, polymorph F2, in the lowest state of the search below, with U in = Fe 4.15 eV, cell repeated 1×1×1
Crystal: 48 atoms, lattice volume = 1511.907 Å³
Fe (atom 6 and its equivalents): n₀ = 5.9339, χ₀ = -0.3118 eV⁻¹, χ = -0.1359 eV⁻¹, U = 4.151 eV
Fe (atom 7 and its equivalents): n₀ = 5.9340, χ₀ = -0.3116 eV⁻¹, χ = -0.1359 eV⁻¹, U = 4.150 eV

U by element, polymorph F2. The U used comes from the state before the last search, as the mean over that element's sites, and the last column is how far it moves when recalculated in that search's lowest state
element  U used (eV)  from             change (eV)
Fe       4.15         linear response  0.0

Occupation-matrix control in r²SCAN+U, polymorph F2, Fe with 5 electrons: 5 of 5 starts converged (the shell has 1 high-spin filling), and the lowest 5 are listed
start                        above lowest (eV an ion)  gap (eV)  moments (μB)
↑ z2 xz yz x2-y2 xy, ↓ none  0.0000                    1.36      Fe +4.03,+4.03
↑ xz yz x2-y2 xy, ↓ xz       0.0000                    1.36      Fe +4.03,+4.03
↑ xz yz x2-y2 xy, ↓ xy       0.4680                    0.01      Fe +3.55,+3.55
↑ xz yz xy, ↓ xz xy          2.0380                    0.69      Fe +0.99,+0.99
↑ xz yz xy, ↓ xz yz          2.0849                    0.64      Fe +1.02,+1.01

Our DFT code, U-ramping in r²SCAN+U, polymorph F2 (some columns)
ramp step   1: up U = 0.0000 eV  F+E_penalty+E_count = -268008.21135248 eV  (n_scf = 22, accepted)
ramp step   2: up U = 0.2500 eV  F+E_penalty+E_count = -268008.01181146 eV  (n_scf = 12, accepted)
ramp step   3: up U = 0.5000 eV  F+E_penalty+E_count = -268007.81479146 eV  (n_scf = 12, accepted)
ramp step   4: up U = 1.0000 eV  F+E_penalty+E_count = -268007.42840531 eV  (n_scf = 14, accepted)
ramp step   5: up U = 1.5000 eV  F+E_penalty+E_count = -268007.05227098 eV  (n_scf = 13, accepted)
ramp step   6: up U = 2.2500 eV  F+E_penalty+E_count = -268006.50698805 eV  (n_scf = 14, accepted)
ramp step   7: up U = 3.0000 eV  F+E_penalty+E_count = -268005.98327339 eV  (n_scf = 14, accepted)
ramp step   8: up U = 3.7500 eV  F+E_penalty+E_count = -268005.47919775 eV  (n_scf = 14, accepted)
ramp step   9: up U = 4.1500 eV  F+E_penalty+E_count = -268005.21761987 eV  (n_scf = 14, accepted)

The routes to the ground state at that U, polymorph F2. Each is named for its start, which the run is free to leave. The fillings tried have the nominal charge's count of electrons, or one within an electron of it. Where none of them beat the state that the search began with, an element's lowest filling is that state's
route                          E (eV)         gap (eV)  moments (μB)
lowest of all                  -268005.21762  1.366     Fe +4.03,+4.03
each element's lowest filling  -268005.21762  1.366     Fe +4.03,+4.03
Our code's search              -268005.21762  1.366     Fe +4.03,+4.03
U-ramping                      -268005.21762  1.366     Fe +4.03,+4.03

The state that goes on, after relaxation of the cell and atoms in r²SCAN+U+D4, polymorph F2
state      atoms  volume (Å³ an atom)  space group  E (eV)        gap (eV)  moments (μB)
filling 1  48     33.402               P-1          -268010.5221  1.455     Fe +4.05,+4.05

The primitive cell to which the supercells and wavevectors below refer, and its spins, polymorph F2
a =   9.3982  -0.0092   0.0048  (Å; length 9.398)
b =   0.0180  12.1574   0.1762  (Å; length 12.159)
c =   0.0296   5.0234  14.1051  (Å; length 14.973)
element  fractional position   moment (μB)
Fe       0.0002 0.5002 0.4999  +4.05
Fe       0.5001 0.0003 0.5000  +4.05

Collinear spin orders in r²SCAN+U, polymorph F2: the lowest 8 of 8, each against parallel spins in its own supercell (rows of the matrix on the primitive cell)
supercell    spins  above parallel (meV a primitive cell)  gap (eV)
101/011/002  uudd   -1.044                                 1.52
101/010/002  uudd   -0.997                                 1.53
101/011/002  uuud   -0.725                                 1.49
101/010/002  uuud   -0.707                                 1.49
100/010/001  ud     -0.695                                 1.52
100/011/002  uudd   -0.465                                 1.54
100/011/002  uuud   -0.401                                 1.53
100/010/002  uuud   -0.350                                 1.49

The order that is called the lowest from here on, polymorph F2
uudd in 101/011/002

Heisenberg fit, E = −Σ J s·s′ over pairs of unit spins within 13.54 Å, polymorph F2: 8 orders, rms energy 0.715 meV, rms miss of an order that is left out 0.040 meV
pair   distance (Å)  pairs a cell  J (meV)  error (meV)
Fe–Fe  7.68–7.69     4             -0.089   0.003
Fe–Fe  9.40–9.40     2             -0.157   0.006
Fe–Fe  12.16–12.16   2             -0.021   0.006

Our DFT code, HSE06, polymorph F2, the lowest order, run in supercell 101/011/002
Crystal: 96 atoms, lattice volume = 3206.600 Å³
Magnetization: 0.0000 μB (458.0000 up, 458.0000 down)
Absolute magnetization: 20.3053 μB (∫|ρ↑−ρ↓|, with the PAW one-centre terms)
E sigma→0 (E₀):  -535210.882244 eV

Our DFT code, HSE06, polymorph F2, a rival (ud in 100/010/001), run in supercell 101/011/002
Crystal: 96 atoms, lattice volume = 3206.600 Å³
Magnetization: 0.0000 μB (458.0000 up, 458.0000 down)
Absolute magnetization: 20.2771 μB (∫|ρ↑−ρ↓|, with the PAW one-centre terms)
E sigma→0 (E₀):  -535210.881256 eV

That rival above the lowest order, polymorph F2. It is the closest among the orders that fit one supercell with the lowest, kept their moments before the hybrid and differ from it in the fitted pairs' alignments. The hybrid's difference is rounded to a hundredth of a meV
functional  meV a primitive cell
r²SCAN+U    0.348
HSE06       0.490
other orders that lie below that rival in r²SCAN+U and weren't run in HSE06: 3, the nearest within 0.047 meV of the lowest

Classical Monte Carlo on the fitted couplings, without anisotropy, polymorph F2. The order parameter m is the root of the spins' share in their strongest wavevector, and the other columns are the largest cell's. χ is from the net moment's mean square with nothing subtracted, so in a cell with a net moment it grows with the cell
T (K)   m, 384 spins  m, 1280 spins  m, 3840 spins  C (k_B a spin)  χ (μB/T a spin)  net moment / saturation  wavevector
0.0553  0.656         0.554          0.499          0.98            0.664            0.001                    0.5 0.5 0.4
0.0734  0.676         0.547          0.573          0.96            0.611            0.002                    0.5 0.5 0.2
0.0974  0.657         0.546          0.518          0.97            0.631            0.002                    0.5 0.5 0.3
0.129   0.730         0.523          0.514          1.10            0.645            0.002                    0.5 0.5 0.2
0.172   0.633         0.476          0.463          1.08            0.642            0.003                    0.5 0.5 0.3
0.228   0.610         0.467          0.426          1.18            0.726            0.003                    0.5 0.5 0.3
0.302   0.582         0.445          0.409          1.10            0.739            0.004                    0.5 0.5 0
0.401   0.475         0.351          0.267          1.29            0.75             0.004                    0.5 0.5 0.4
0.532   0.360         0.233          0.145          1.06            0.897            0.005                    0.5 0.5 0.3
0.706   0.273         0.172          0.105          0.89            0.828            0.006                    0.5 0.5 0.3
0.937   0.228         0.138          0.086          0.62            0.815            0.007                    0.5 0.5 0.2

Peaks in that Monte Carlo, polymorph F2
spins  peak of m's variance (K)  maximum of smoothed C (K)  its height (k_B a spin)
384    0.12                      0.43                       1.35
1280   0.27                      0.462                      1.37
3840   0.12                      0.462                      1.44
peak of m's variance for 8 sets of couplings drawn from the fit's errors, each cooled through half as many temperatures, 384 spins (K): 0.11, 0.25, 0.31, 0.06, 0.08, 0.2, 0.22, 0.24
their standard deviation (K): 0.09
m at the lowest temperature (0.0553 K), from the smallest cell to the largest: 0.656, 0.554, 0.499
the largest cell's strongest wavevector at the 11 temperatures below the peak: 0.5 0.5 0.4 at 4; 0.5 0.5 0.2 at 4; 0.5 0.5 0.3 at 3
its highest m there: 0.616, too low to establish an order with one wavevector

The lowest order after its own relaxation in r²SCAN+U+D4, polymorph F2. A supercell has its own k-mesh, so this energy doesn't compare with the primitive cell's
state         atoms  volume (Å³ an atom)  space group  E (eV)         gap (eV)  moments (μB)
lowest order  96     33.402               P-1          -536021.01033  1.57      Fe +4.05,+4.05,-4.05,-4.05



Our DFT code, the lowest of the runs with spin–orbit coupling, polymorph F2. Fully relativistic potentials give this energy a zero of its own.
r²SCAN+U gives a shell that isn't half full too little orbital moment, in an f shell by several times, so its orbital and total moments here are unreliable
Magnetization: |M| = 0.0000 μB,  M = (+0.0000, +0.0000, -0.0000) μB
E sigma→0 (E₀):  -534777.382418 eV
--- Hubbard shell moments (per corrected site; Tr N in electrons; μ in μ_B) ---
  shell 0 (Fe): Tr N=5.9287  μ_S=(+4.0415, -0.0886, +0.1667)  μ_L=(+0.0752, -0.0044, +0.0014)  μ=(+4.1167, -0.0931, +0.1681)
  shell 1 (Fe): Tr N=5.9286  μ_S=(+4.0416, -0.0885, +0.1667)  μ_L=(+0.0753, +0.0014, +0.0044)  μ=(+4.1169, -0.0872, +0.1711)
  shell 2 (Fe): Tr N=5.9287  μ_S=(-4.0415, +0.0886, -0.1667)  μ_L=(-0.0752, +0.0044, -0.0014)  μ=(-4.1167, +0.0931, -0.1681)
  shell 3 (Fe): Tr N=5.9286  μ_S=(-4.0416, +0.0885, -0.1667)  μ_L=(-0.0753, -0.0014, -0.0044)  μ=(-4.1169, +0.0872, -0.1711)

Classical Monte Carlo on the fitted couplings, with an anisotropy of 0.0000, 0.1499, 0.2658 meV a spin (the principal values over the cell's 4 spins), polymorph F2. The order parameter m is the root of the spins' share in their strongest wavevector, and the other columns are the largest cell's. χ is from the net moment's mean square with nothing subtracted, so in a cell with a net moment it grows with the cell
T (K)  m, 384 spins  m, 1280 spins  m, 3840 spins  C (k_B a spin)  χ (μB/T a spin)  net moment / saturation  wavevector
0.309  0.677         0.586          0.619          0.97            0.492            0.003                    0.5 0.5 0.2
0.412  0.666         0.576          0.608          1.08            0.493            0.003                    0.5 0.5 0.2
0.549  0.650         0.562          0.593          1.24            0.503            0.004                    0.5 0.5 0.2
0.731  0.644         0.538          0.567          1.21            0.53             0.005                    0.5 0.5 0.2
0.974  0.504         0.364          0.324          3.41            0.581            0.006                    0.5 0.5 0.3
1.3    0.243         0.151          0.097          1.11            0.721            0.007                    0.5 0.417 0
1.73   0.196         0.120          0.076          0.65            0.729            0.009                    0.5 0.333 0.5
2.14   0.184         0.110          0.068          0.44            0.648            0.009                    0.5 0.5 0.2

Peaks in that Monte Carlo, polymorph F2
spins  peak of m's variance (K)  maximum of smoothed C (K)  its height (k_B a spin)
384    0.99                      0.974                      3.09
1280   0.92                      0.974                      2.92
3840   0.98                      0.974                      2.85
peak of m's variance for 8 sets of couplings drawn from the fit's errors, each cooled through half as many temperatures, 384 spins (K): 1.03, 0.79, 0.92, 0.99, 1.03, 1.01, 1.01, 1.0
their standard deviation (K): 0.08
m at the lowest temperature (0.0553 K), from the smallest cell to the largest: 0.702, 0.608, 0.642
the largest cell's strongest wavevector at the 41 temperatures below the peak: 0.5 0.5 0.2 at 40; 0.5 0.5 0.3 at 1
its highest m there: 0.642, too low to establish an order with one wavevector

Our DFT code, high-frequency dielectric tensor by linear response in HSE06, polymorph F2, and the hybrid's share of exact exchange
  4.259    0.000   -0.000
  0.000    4.045   -0.073
 -0.000   -0.073    3.941
3 / trace = 3 / 12.245 = 0.245
Our DFT code warned that the k-mesh looks too coarse for this response.

On the structure relaxed in r2SCAN+EpsX+D4, polymorph F2 (96 atoms, P2_1/c, 33.436 Å³ an atom). The gaps are between the points of a coarse k-mesh, and so are upper limits
method and order                E (eV)         gap (eV)  net moment (μB)  moments (μB)
r2SCAN+EpsX+D4, lowest order    -535913.14576  3.389     0.0              Fe +4.14,+4.14,-4.14,-4.14
r2SCAN+EpsX+D4, parallel spins  -535913.13709  3.275     20.0             Fe +4.14,+4.14,+4.14,+4.14
HSE06+D4, lowest order          -535238.80654  2.282     0.0              Fe +4.06,+4.06,-4.06,-4.06 Br |m| 0.00 to 0.10

The lowest order's own cell after that relaxation, and its moments over 0.3 μB, polymorph F2
a =  -9.3784  12.1562   0.1827  (Å; length 15.355)
b =  -9.4136 -12.1373  -0.1862  (Å; length 15.361)
c =   0.0073  -7.1187  13.9542  (Å; length 15.665)
element  fractional position   moment (μB)
Fe       1.0000 0.9998 0.4999  +4.14
Fe       0.5000 0.9998 0.5000  +4.14
Fe       0.5000 0.4998 0.4999  -4.14
Fe       0.0000 0.4998 0.5000  -4.14

### Limits

An order is the lowest only among the collinear ones that were tried, and on the one state of the open shells that they started from. Any temperature is for classical spins with fitted couplings. For an open f shell that isn't half filled, those leave out the shell's large anisotropy, and the temperature is no prediction.

## The Hubbard U of ScTl8FeBr12Cl2, polymorph F2

Semilocal functionals spread the electrons of a partly filled d or f shell too far, because each electron partly repels itself. DFT+U adds a penalty on fractional occupations of that shell, and its strength U has to come from somewhere. Here it is calculated in two ways, in VASP 6.6.1 with r²SCAN.

The structure is state F2-1 of polymorph F2. These are its lattice vectors in Å, and its atoms with their fractional coordinates:

```
   9.2902   -0.0029    0.0006
   0.0259   12.0993   -0.0165
   0.0264    4.7854   13.4439
1 Cl 0.0670 0.3974 0.8839
2 Cl 0.4330 0.8964 0.8848
3 Cl 0.9330 0.6026 0.1161
4 Cl 0.5670 0.1036 0.1152
5 Sc 0.0000 0.5000 0.0000
6 Sc 0.5000 0.0000 0.0000
7 Fe 0.0000 0.5000 0.5000
8 Fe 0.5000 0.0000 0.5000
9 Br 0.0795 0.6842 0.3589
10 Br 0.9116 0.6879 0.8512
11 Br 0.7353 0.4090 0.0102
12 Br 0.7646 0.9085 0.0101
13 Br 0.2647 0.5910 0.9898
14 Br 0.2354 0.0915 0.9899
15 Br 0.9205 0.3158 0.6411
16 Br 0.0884 0.3121 0.1488
17 Br 0.0711 0.0046 0.7541
18 Br 0.9289 0.9954 0.2459
19 Br 0.5707 0.9046 0.3755
20 Br 0.9296 0.4030 0.3765
21 Br 0.5886 0.1870 0.8504
22 Br 0.4208 0.1852 0.3600
23 Br 0.2403 0.9151 0.5028
24 Br 0.2596 0.4146 0.5032
25 Br 0.7597 0.0849 0.4972
26 Br 0.7404 0.5854 0.4968
27 Br 0.4293 0.0954 0.6245
28 Br 0.0704 0.5970 0.6235
29 Br 0.4114 0.8130 0.1496
30 Br 0.5792 0.8148 0.6400
31 Br 0.5715 0.4956 0.2484
32 Br 0.4285 0.5044 0.7516
33 Tl 0.2500 0.2660 0.7468
34 Tl 0.2501 0.7666 0.7468
35 Tl 0.7714 0.4908 0.7529
36 Tl 0.2286 0.5092 0.2471
37 Tl 0.8989 0.8418 0.4763
38 Tl 0.1047 0.8418 0.9805
39 Tl 0.1011 0.1582 0.5237
40 Tl 0.8953 0.1582 0.0195
41 Tl 0.7500 0.7340 0.2532
42 Tl 0.7499 0.2334 0.2532
43 Tl 0.2714 0.0125 0.2464
44 Tl 0.7286 0.9875 0.7536
45 Tl 0.3962 0.3426 0.9780
46 Tl 0.6019 0.3412 0.4785
47 Tl 0.6038 0.6574 0.0220
48 Tl 0.3981 0.6588 0.5215
```

### The U that matches a hybrid functional

A hybrid functional removes part of the same self-interaction error as a U does, with no parameter for each element. So one way to fix U is to ask at which value r²SCAN+U leaves the same moment on the open shell as HSE06 does. That moment measures how far the shell's electrons are shared with its neighbours. All these runs have the cell of 48 atoms, a 2×1×1 k-mesh and a cutoff of 500 eV, so that they can be compared directly. The U has Dudarev's form, in which it stands for U − J. Every run starts from the orbitals at U = 4 eV, directly or through its neighbours in U, and is restarted if it doesn't settle, sometimes from free atoms. The inputs shown are excerpts, and the cycles shown are the last start's last. HSE06 has PRECFOCK = Fast. In the tables of moments, ion 7 is Fe, ion 8 is Fe.

#### r²SCAN+U at U = 0 eV

```
DAV:  10    -0.130602674527E+04    0.69170E-04   -0.11691E-04  2250   0.119E-01    0.166E-02
DAV:  11    -0.130602673488E+04    0.10397E-04   -0.84683E-05  1950   0.562E-02
   1 F= -.13060267E+04 E0= -.13060267E+04  d E =-.207501E-11  mag=    10.0000

 magnetization (x)
# of ion       s       p       d       f       tot
    7        0.017   0.010   3.855  -0.000   3.882
    8        0.017   0.010   3.854  -0.000   3.882
```

| Spin | Highest filled level (eV) | Lowest empty level (eV) |
| --- | --- | --- |
| 1 | 0.1943 | 3.3563 |
| 2 | 0.2399 | 1.2776 |

The gap is 1.2776 − (0.2399) = 1.0377 eV.

#### r²SCAN+U at U = 2 eV

```
DAV:  10    -0.130424073732E+04    0.10448E-03   -0.45142E-04  3195   0.155E-01    0.223E-02
DAV:  11    -0.130424072171E+04    0.15604E-04   -0.75414E-05  1815   0.624E-02
   1 F= -.13042407E+04 E0= -.13042407E+04  d E =-.922108E-17  mag=    10.0000

 magnetization (x)
# of ion       s       p       d       f       tot
    7        0.018   0.011   3.973  -0.000   4.002
    8        0.018   0.011   3.973  -0.000   4.002
```

| Spin | Highest filled level (eV) | Lowest empty level (eV) |
| --- | --- | --- |
| 1 | 0.2053 | 3.3683 |
| 2 | 0.2431 | 1.6835 |

The gap is 1.6835 − (0.2431) = 1.4404 eV.

#### r²SCAN+U at U = 4 eV

```
ENCUT = 500
LASPH = True
LMAXMIX = 6
EDIFF = 4.8e-05
ISMEAR = 0
SIGMA = 0.03
ISPIN = 2
LDAU = True
LDAUTYPE = 2
LDAUL = -1 -1 2 -1 -1
LDAUU = 0 0 4 0 0
LDAUJ = 0 0 0 0 0
METAGGA = R2SCAN
ISTART = 0
ICHARG = 2
```

```
DAV:  19    -0.130263383342E+04    0.58487E-04   -0.68573E-04  3255   0.196E-01    0.517E-02
DAV:  20    -0.130263385769E+04   -0.24266E-04   -0.39793E-04  3135   0.189E-01
   1 F= -.13026339E+04 E0= -.13026339E+04  d E =-.207912E-24  mag=     9.9997

 magnetization (x)
# of ion       s       p       d       f       tot
    7        0.020   0.013   4.080  -0.000   4.112
    8        0.020   0.013   4.080  -0.000   4.112
```

| Spin | Highest filled level (eV) | Lowest empty level (eV) |
| --- | --- | --- |
| 1 | 0.2150 | 3.3764 |
| 2 | 0.2471 | 1.9703 |

The gap is 1.9703 − (0.2471) = 1.7232 eV.

#### r²SCAN+U at U = 6 eV

```
DAV:   8    -0.130118290388E+04    0.10459E-03   -0.37861E-03  3990   0.407E-01    0.658E-02
DAV:   9    -0.130118289403E+04    0.98447E-05   -0.34220E-04  3045   0.141E-01
   1 F= -.13011829E+04 E0= -.13011829E+04  d E =-.424640E-17  mag=    10.0000

 magnetization (x)
# of ion       s       p       d       f       tot
    7        0.021   0.014   4.180  -0.000   4.215
    8        0.021   0.014   4.179  -0.000   4.215
```

| Spin | Highest filled level (eV) | Lowest empty level (eV) |
| --- | --- | --- |
| 1 | 0.2235 | 3.3827 |
| 2 | 0.2507 | 2.2145 |

The gap is 2.2145 − (0.2507) = 1.9638 eV.

#### r²SCAN+U at U = 8 eV

```
DAV:   9    -0.129987715402E+04   -0.48794E-04   -0.34397E-04  3030   0.975E-02    0.422E-02
DAV:  10    -0.129987713768E+04    0.16338E-04   -0.56757E-05  1950   0.737E-02
   1 F= -.12998771E+04 E0= -.12998771E+04  d E =-.347404-122  mag=    10.0000

 magnetization (x)
# of ion       s       p       d       f       tot
    7        0.023   0.016   4.278  -0.000   4.317
    8        0.023   0.016   4.278  -0.000   4.317
```

| Spin | Highest filled level (eV) | Lowest empty level (eV) |
| --- | --- | --- |
| 1 | 0.2313 | 3.3894 |
| 2 | 0.2543 | 2.5149 |

The gap is 2.5149 − (0.2543) = 2.2606 eV.

#### r²SCAN+U at U = 10 eV

```
DAV:   9    -0.129871358585E+04    0.56872E-04   -0.28795E-04  3075   0.107E-01    0.375E-02
DAV:  10    -0.129871359174E+04   -0.58956E-05   -0.33144E-05  1905   0.503E-02
   1 F= -.12987136E+04 E0= -.12987136E+04  d E =-.107484-107  mag=    10.0000

 magnetization (x)
# of ion       s       p       d       f       tot
    7        0.025   0.019   4.375  -0.000   4.419
    8        0.025   0.019   4.375  -0.000   4.418
```

| Spin | Highest filled level (eV) | Lowest empty level (eV) |
| --- | --- | --- |
| 1 | 0.2386 | 3.3960 |
| 2 | 0.2578 | 2.8572 |

The gap is 2.8572 − (0.2578) = 2.5994 eV.

#### HSE06

```
ENCUT = 500
LASPH = True
LMAXMIX = 6
EDIFF = 0.000192
ISMEAR = 0
SIGMA = 0.03
ISPIN = 2
GGA = PE
LHFCALC = True
HFSCREEN = 0.20787
ISTART = 1
ICHARG = 0
```

```
DAV:   8    -0.202527821146E+03    0.20996E-03   -0.79072E-04  2280   0.169E-01    0.392E-01
DAV:   9    -0.202527729832E+03    0.91314E-04   -0.37498E-04  1920   0.155E-01
   1 F= -.20252773E+03 E0= -.20252773E+03  d E =-.233140E-90  mag=    10.0000

 magnetization (x)
# of ion       s       p       d       f       tot
    7        0.014   0.015   3.998  -0.000   4.026
    8        0.014   0.015   3.998  -0.000   4.026
```

| Spin | Highest filled level (eV) | Lowest empty level (eV) |
| --- | --- | --- |
| 1 | -0.0530 | 3.8901 |
| 2 | -0.0021 | 1.9840 |

The gap is 1.9840 − (-0.0021) = 1.9861 eV.

#### Matching

The gap matches HSE06's at U = 6 + 2 × (1.9861 − 1.9638) / (2.2606 − 1.9638) = 6.15 eV. Between those runs, 0.1 eV of gap is worth 0.67 eV of U.

Fe's mean moment is 3.9980 μB in HSE06, and 3.9730 and 4.0800 at U = 2 and 4 eV. So U = 2 + 2 × (3.9980 − 3.9730) / (4.0800 − 3.9730) = 2.47 eV. Atom by atom the same working gives 2.47, 2.47, and those that match have a standard deviation of 0.00 eV. The moment changes by 0.0535 μB per eV there, so its last printed digit is worth 0.02 eV. In quadrature these give ± 0.02 eV (0.8%), which is numerical only.

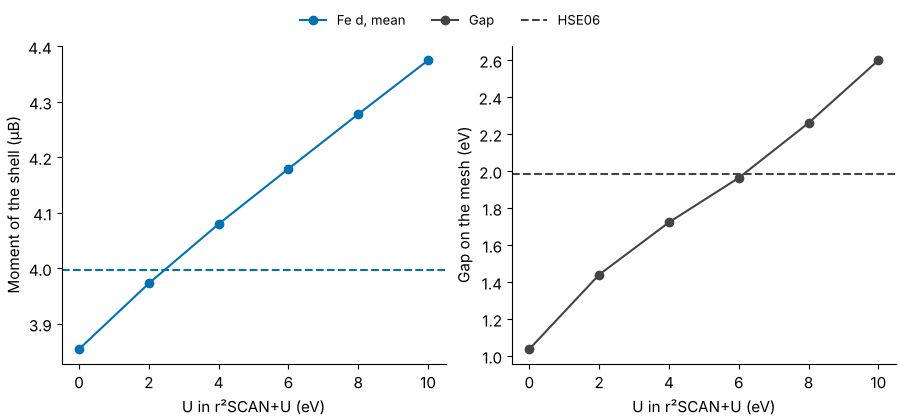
The open shell's moment (left) and the gap (right) in r²SCAN+U against U. The dashed lines are HSE06's values on the same cell and k-mesh.

### Linear response

The exact energy is straight between whole numbers of electrons, and a semilocal functional's is curved. DFT+U assumes that the same should hold for one shell. Linear response measures that curvature. The levels of one atom's shell are lowered by a small amount α, and the shell's electrons N are counted. With the density held the answer is χ₀ = dN/dα, which comes from the orbitals mixing anew, and in a metal also from their refilling. Once the density is self-consistent it is χ, which the electrons' repulsion has made smaller. Then U = 1/χ − 1/χ₀. In VASP the shift is LDAUTYPE = 3, whose LDAUU and LDAUJ lower the two spins' levels. It can't be joined with a U, so the state that answers is plain r²SCAN's. A meta-GGA's potential depends on the kinetic-energy density too, so that is held along with the density. The occupation matrices are held with them, which is why the bare count is read from the table of charges. Only the shifted atom's own answer is inverted, and not the matrix over all sites.

#### Fe (atom 7), in a cell of 48 atoms

The cell is the primitive one, which puts the shifted atom's nearest image 9.29 Å away, and the k-mesh is 2×2×2. The shifted atom is made a species of its own, so these outputs number the ions anew, with it as ion 1. Of the other Fe, ion 48 lies 7.62 Å from it.

The main lines of the ground state's input and its cycles, both from its last start if it needed several, the shell's occupation matrix for each spin, and the charges and moments:

```
ENCUT = 500
LASPH = True
LMAXMIX = 6
EDIFF = 9.600000000000001e-07
ISMEAR = 0
SIGMA = 0.03
ISPIN = 2
METAGGA = R2SCAN
LDAU = True
LDAUTYPE = 3
LDAUL = 2 -1 -1 -1 -1 2
LDAUU = 0 0 0 0 0 0
LDAUJ = 0 0 0 0 0 0
ISTART = 0
ICHARG = 2
```

```
       N       E                     dE             d eps       ncg     rms          rms(c)
DAV:   1     0.821467307333E+04    0.82147E+04   -0.20785E+05 10200   0.179E+03
DAV:   2     0.713482369059E+03   -0.75012E+04   -0.72897E+04 10672   0.756E+02
DAV:   3    -0.102210672563E+04   -0.17356E+04   -0.16251E+04 18432   0.509E+02
DAV:   4    -0.139209156916E+04   -0.36998E+03   -0.35313E+03 18816   0.219E+02
DAV:   5    -0.144881366525E+04   -0.56722E+02   -0.55520E+02 18816   0.866E+01
DAV:   6    -0.145855416082E+04   -0.97405E+01   -0.95595E+01 18816   0.371E+01    0.336E+01
DAV:   7    -0.131034436802E+04    0.14821E+03   -0.12354E+02 15648   0.854E+01    0.147E+01
DAV:   8    -0.130726399047E+04    0.30804E+01   -0.21768E+01 18680   0.364E+01    0.121E+01
DAV:   9    -0.130646790711E+04    0.79608E+00   -0.61977E+00 18072   0.122E+01    0.970E+00
DAV:  10    -0.130584769252E+04    0.62021E+00   -0.61611E+00 15560   0.124E+01    0.511E+00
DAV:  11    -0.130611418544E+04   -0.26649E+00   -0.17334E+00 18744   0.104E+01    0.398E+00
DAV:  12    -0.130610104358E+04    0.13142E-01   -0.33248E-01 17984   0.520E+00    0.194E+00
DAV:  13    -0.130613287486E+04   -0.31831E-01   -0.97422E-02 16440   0.136E+00    0.910E-01
DAV:  14    -0.130613481894E+04   -0.19441E-02   -0.25692E-02 17896   0.141E+00    0.516E-01
DAV:  15    -0.130613871624E+04   -0.38973E-02   -0.15597E-02 18184   0.544E-01    0.185E-01
DAV:  16    -0.130613976780E+04   -0.10516E-02   -0.50805E-03 17912   0.358E-01    0.122E-01
DAV:  17    -0.130613985422E+04   -0.86414E-04   -0.89992E-04 16640   0.155E-01    0.847E-02
DAV:  18    -0.130613999571E+04   -0.14149E-03   -0.55782E-04 16616   0.168E-01    0.461E-02
DAV:  19    -0.130614004732E+04   -0.51606E-04   -0.31428E-04 17336   0.141E-01    0.285E-02
DAV:  20    -0.130614005192E+04   -0.46008E-05   -0.94772E-05 15272   0.502E-02    0.202E-02
DAV:  21    -0.130614004337E+04    0.85504E-05   -0.40640E-05 15528   0.608E-02    0.801E-03
DAV:  22    -0.130614003730E+04    0.60628E-05   -0.29055E-05 14184   0.224E-02    0.834E-03
DAV:  23    -0.130614003238E+04    0.49210E-05   -0.27297E-06  8848   0.145E-02    0.655E-03
DAV:  24    -0.130614002773E+04    0.46549E-05   -0.16184E-06  7696   0.194E-02    0.467E-03
DAV:  25    -0.130614003059E+04   -0.28595E-05   -0.13338E-06  7264   0.116E-02    0.243E-03
DAV:  26    -0.130614003117E+04   -0.58545E-06   -0.14661E-06  7680   0.104E-02
   1 F= -.13061400E+04 E0= -.13061400E+04  d E =-.322715E-37  mag=    10.0000
```

```
spin component  1
  0.9345  0.0003  0.0044 -0.0003 -0.0057
  0.0003  0.9435 -0.0017  0.0064 -0.0013
  0.0044 -0.0017  0.9329 -0.0009 -0.0043
 -0.0003  0.0064 -0.0009  0.9316 -0.0001
 -0.0057 -0.0013 -0.0043 -0.0001  0.9346
spin component  2
  0.1528  0.0041  0.0554 -0.0003 -0.0653
  0.0041  0.2543 -0.0152  0.0733 -0.0196
  0.0554 -0.0152  0.1319 -0.0171 -0.0474
 -0.0003  0.0733 -0.0171  0.1135  0.0017
 -0.0653 -0.0196 -0.0474  0.0017  0.1595
```

```
 total charge
# of ion       s       p       d       f       tot
    1        2.133   6.322   5.468   0.007  13.930
   48        2.134   6.322   5.468   0.007  13.931

 magnetization (x)
# of ion       s       p       d       f       tot
    1        0.017   0.010   3.856  -0.000   3.883
   48        0.017   0.010   3.856  -0.000   3.883
```

The two traces add to 4.6771 + 0.8120 = 5.4891 d electrons. The table of charges is a slightly different projection, and has 5.468. A run with the density held has this input, and a self-consistent one ICHARG = 1 in place of 11:

```
ENCUT = 500
LASPH = True
LMAXMIX = 6
EDIFF = 9.600000000000001e-07
ISMEAR = 0
SIGMA = 0.03
ISPIN = 2
METAGGA = R2SCAN
LDAU = True
LDAUTYPE = 3
LDAUL = 2 -1 -1 -1 -1 2
LDAUU = 0.2 0.0 0.0 0.0 0.0 0.0
LDAUJ = 0.2 0.0 0.0 0.0 0.0 0.0
ISTART = 1
ICHARG = 11
```

With the density held, and LDAUU = 0 and LDAUJ = 0, which should give back the ground state:

```
DAV:   5    -0.130614003219E+04   -0.20169E-07   -0.20153E-07  6912   0.473E-03
DAV:   6    -0.130614003221E+04   -0.16793E-07   -0.16904E-07  6912   0.466E-03
   1 F= -.13061400E+04 E0= -.13061400E+04  d E =-.120989E-22  mag=    10.0000

 total charge
# of ion       s       p       d       f       tot
    1        2.133   6.322   5.468   0.007  13.930
   48        2.134   6.322   5.468   0.007  13.931

 magnetization (x)
# of ion       s       p       d       f       tot
    1        0.017   0.010   3.856  -0.000   3.883
   48        0.017   0.010   3.856  -0.000   3.883
```

With the density held, and LDAUU = 0.2 and LDAUJ = 0.2:

```
DAV:   5    -0.130724552955E+04   -0.12308E-06   -0.12318E-06  7104   0.781E-03
DAV:   6    -0.130724552962E+04   -0.75495E-07   -0.75012E-07  7056   0.615E-03
   1 F= -.13072455E+04 E0= -.13072455E+04  d E =-.149653E-22  mag=    10.0000

 total charge
# of ion       s       p       d       f       tot
    1        2.133   6.322   5.546   0.007  14.008
   48        2.134   6.322   5.468   0.007  13.930

 magnetization (x)
# of ion       s       p       d       f       tot
    1        0.017   0.010   3.788  -0.000   3.815
   48        0.017   0.010   3.856  -0.000   3.883
```

With the density held, and LDAUU = -0.2 and LDAUJ = -0.2:

```
DAV:   5    -0.130504924722E+04   -0.12058E-06   -0.12051E-06  7104   0.774E-03
DAV:   6    -0.130504924730E+04   -0.72898E-07   -0.72822E-07  7088   0.611E-03
   1 F= -.13050492E+04 E0= -.13050492E+04  d E =-.107495E-22  mag=    10.0000

 total charge
# of ion       s       p       d       f       tot
    1        2.133   6.322   5.399   0.007  13.861
   48        2.134   6.322   5.468   0.007  13.931

 magnetization (x)
# of ion       s       p       d       f       tot
    1        0.017   0.010   3.915  -0.000   3.942
   48        0.017   0.010   3.856  -0.000   3.883
```

Self-consistent, with LDAUU = 0.2 and LDAUJ = 0.2:

```
DAV:   9    -0.130723970832E+04    0.16890E-05   -0.51194E-07  7336   0.766E-03    0.185E-03
DAV:  10    -0.130723970751E+04    0.81064E-06   -0.34036E-07  6960   0.637E-03
   1 F= -.13072397E+04 E0= -.13072397E+04  d E =-.538825E-17  mag=    10.0000

spin component  1
  0.9345  0.0003  0.0043 -0.0003 -0.0057
  0.0003  0.9434 -0.0017  0.0064 -0.0013
  0.0043 -0.0017  0.9329 -0.0009 -0.0042
 -0.0003  0.0064 -0.0009  0.9316 -0.0001
 -0.0057 -0.0013 -0.0042 -0.0001  0.9346
spin component  2
  0.1561  0.0041  0.0563 -0.0002 -0.0659
  0.0041  0.2586 -0.0154  0.0742 -0.0198
  0.0563 -0.0154  0.1349 -0.0176 -0.0479
 -0.0002  0.0742 -0.0176  0.1164  0.0019
 -0.0659 -0.0198 -0.0479  0.0019  0.1633
```

The traces are 4.6770 + 0.8293 = 5.5063.

Self-consistent, with LDAUU = -0.2 and LDAUJ = -0.2:

```
DAV:   9    -0.130504377606E+04   -0.20027E-05   -0.71936E-07  7584   0.797E-03    0.207E-03
DAV:  10    -0.130504377612E+04   -0.57451E-07   -0.41612E-07  7120   0.710E-03
   1 F= -.13050438E+04 E0= -.13050438E+04  d E =-.418393E-17  mag=    10.0000

spin component  1
  0.9344  0.0003  0.0044 -0.0003 -0.0058
  0.0003  0.9435 -0.0017  0.0064 -0.0013
  0.0044 -0.0017  0.9329 -0.0009 -0.0043
 -0.0003  0.0064 -0.0009  0.9316 -0.0001
 -0.0058 -0.0013 -0.0043 -0.0001  0.9346
spin component  2
  0.1495  0.0041  0.0545 -0.0003 -0.0645
  0.0041  0.2500 -0.0150  0.0724 -0.0195
  0.0545 -0.0150  0.1290 -0.0167 -0.0468
 -0.0003  0.0724 -0.0167  0.1108  0.0016
 -0.0645 -0.0195 -0.0468  0.0016  0.1559
```

The traces are 4.6770 + 0.7952 = 5.4722.

With the density held, and LDAUU = 0.1 and LDAUJ = 0.1:

```
DAV:   5    -0.130669082224E+04   -0.96938E-07   -0.97149E-07  7040   0.701E-03
DAV:   6    -0.130669082231E+04   -0.66429E-07   -0.66679E-07  6928   0.595E-03
   1 F= -.13066908E+04 E0= -.13066908E+04  d E =-.133853E-22  mag=    10.0000

 total charge
# of ion       s       p       d       f       tot
    1        2.133   6.322   5.506   0.007  13.968
   48        2.134   6.322   5.468   0.007  13.931

 magnetization (x)
# of ion       s       p       d       f       tot
    1        0.017   0.010   3.823  -0.000   3.851
   48        0.017   0.010   3.856  -0.000   3.883
```

With the density held, and LDAUU = -0.1 and LDAUJ = -0.1:

```
DAV:   5    -0.130559291290E+04   -0.98662E-07   -0.98707E-07  7024   0.708E-03
DAV:   6    -0.130559291297E+04   -0.68314E-07   -0.68116E-07  6928   0.594E-03
   1 F= -.13055929E+04 E0= -.13055929E+04  d E =-.114076E-22  mag=    10.0000

 total charge
# of ion       s       p       d       f       tot
    1        2.133   6.322   5.433   0.007  13.895
   48        2.134   6.322   5.468   0.007  13.931

 magnetization (x)
# of ion       s       p       d       f       tot
    1        0.017   0.010   3.887  -0.000   3.914
   48        0.017   0.010   3.856  -0.000   3.883
```

Self-consistent, with LDAUU = 0.1 and LDAUJ = 0.1:

```
DAV:   9    -0.130668944278E+04    0.73692E-06   -0.25248E-07  6992   0.569E-03    0.112E-03
DAV:  10    -0.130668944248E+04    0.29743E-06   -0.17497E-07  6928   0.492E-03
   1 F= -.13066894E+04 E0= -.13066894E+04  d E =-.490516E-17  mag=    10.0000

spin component  1
  0.9345  0.0003  0.0044 -0.0003 -0.0057
  0.0003  0.9435 -0.0017  0.0064 -0.0013
  0.0044 -0.0017  0.9329 -0.0009 -0.0042
 -0.0003  0.0064 -0.0009  0.9316 -0.0001
 -0.0057 -0.0013 -0.0042 -0.0001  0.9346
spin component  2
  0.1544  0.0041  0.0559 -0.0002 -0.0656
  0.0041  0.2565 -0.0153  0.0737 -0.0197
  0.0559 -0.0153  0.1334 -0.0174 -0.0476
 -0.0002  0.0737 -0.0174  0.1149  0.0018
 -0.0656 -0.0197 -0.0476  0.0018  0.1614
```

The traces are 4.6771 + 0.8206 = 5.4977.

Self-consistent, with LDAUU = -0.1 and LDAUJ = -0.1:

```
DAV:   9    -0.130559147851E+04   -0.76911E-06   -0.26410E-07  6976   0.626E-03    0.109E-03
DAV:  10    -0.130559147855E+04   -0.34874E-07   -0.21455E-07  6912   0.548E-03
   1 F= -.13055915E+04 E0= -.13055915E+04  d E =-.438538E-17  mag=    10.0000

spin component  1
  0.9344  0.0003  0.0044 -0.0003 -0.0058
  0.0003  0.9435 -0.0017  0.0064 -0.0013
  0.0044 -0.0017  0.9329 -0.0009 -0.0043
 -0.0003  0.0064 -0.0009  0.9316 -0.0001
 -0.0058 -0.0013 -0.0043 -0.0001  0.9346
spin component  2
  0.1511  0.0041  0.0550 -0.0003 -0.0649
  0.0041  0.2521 -0.0151  0.0729 -0.0195
  0.0550 -0.0151  0.1305 -0.0169 -0.0471
 -0.0003  0.0729 -0.0169  0.1122  0.0017
 -0.0649 -0.0195 -0.0471  0.0017  0.1577
```

The traces are 4.6770 + 0.8036 = 5.4806.

With the density held, and LDAUU = 0.2 and LDAUJ = -0.2:

```
DAV:   5    -0.130692005077E+04   -0.12144E-06   -0.12151E-06  7104   0.778E-03
DAV:   6    -0.130692005084E+04   -0.74302E-07   -0.74258E-07  7088   0.616E-03
   1 F= -.13069201E+04 E0= -.13069201E+04  d E =-.107495E-22  mag=    10.0000

 total charge
# of ion       s       p       d       f       tot
    1        2.133   6.322   5.409   0.007  13.871
   48        2.134   6.322   5.468   0.007  13.931

 magnetization (x)
# of ion       s       p       d       f       tot
    1        0.017   0.010   3.925  -0.000   3.952
   48        0.017   0.010   3.856  -0.000   3.883
```

With the density held, and LDAUU = -0.2 and LDAUJ = 0.2:

```
DAV:   5    -0.130537472600E+04   -0.12243E-06   -0.12218E-06  7104   0.777E-03
DAV:   6    -0.130537472608E+04   -0.73698E-07   -0.73573E-07  7056   0.610E-03
   1 F= -.13053747E+04 E0= -.13053747E+04  d E =-.149653E-22  mag=    10.0000

 total charge
# of ion       s       p       d       f       tot
    1        2.133   6.322   5.536   0.007  13.998
   48        2.134   6.322   5.468   0.007  13.930

 magnetization (x)
# of ion       s       p       d       f       tot
    1        0.017   0.010   3.778  -0.000   3.805
   48        0.017   0.010   3.856  -0.000   3.883
```

Self-consistent, with LDAUU = 0.2 and LDAUJ = -0.2:

```
DAV:  11    -0.130691642767E+04   -0.25735E-05   -0.34464E-07  6912   0.784E-03    0.542E-04
DAV:  12    -0.130691642761E+04    0.53638E-07   -0.38597E-07  6912   0.593E-03
   1 F= -.13069164E+04 E0= -.13069164E+04  d E =-.355143E-15  mag=    10.0000

spin component  1
  0.9364  0.0003  0.0043 -0.0003 -0.0056
  0.0003  0.9452 -0.0017  0.0063 -0.0013
  0.0043 -0.0017  0.9349 -0.0008 -0.0042
 -0.0003  0.0063 -0.0008  0.9336 -0.0001
 -0.0056 -0.0013 -0.0042 -0.0001  0.9365
spin component  2
  0.1477  0.0041  0.0540 -0.0003 -0.0641
  0.0041  0.2475 -0.0150  0.0719 -0.0194
  0.0540 -0.0150  0.1273 -0.0164 -0.0464
 -0.0003  0.0719 -0.0164  0.1093  0.0016
 -0.0641 -0.0194 -0.0464  0.0016  0.1538
```

The traces are 4.6866 + 0.7856 = 5.4722.

Self-consistent, with LDAUU = -0.2 and LDAUJ = 0.2:

```
DAV:  11    -0.130537100265E+04   -0.12010E-05   -0.10342E-06  7184   0.808E-03    0.165E-03
DAV:  12    -0.130537100207E+04    0.58498E-06   -0.71742E-07  7208   0.730E-03
   1 F= -.13053710E+04 E0= -.13053710E+04  d E =-.494735E-15  mag=    10.0000

spin component  1
  0.9324  0.0003  0.0045 -0.0004 -0.0059
  0.0003  0.9416 -0.0018  0.0066 -0.0013
  0.0045 -0.0018  0.9308 -0.0009 -0.0043
 -0.0004  0.0066 -0.0009  0.9295 -0.0001
 -0.0059 -0.0013 -0.0043 -0.0001  0.9325
spin component  2
  0.1580  0.0041  0.0568 -0.0002 -0.0663
  0.0041  0.2611 -0.0154  0.0746 -0.0198
  0.0568 -0.0154  0.1367 -0.0179 -0.0482
 -0.0002  0.0746 -0.0179  0.1180  0.0019
 -0.0663 -0.0198 -0.0482  0.0019  0.1655
```

The traces are 4.6668 + 0.8393 = 5.5061.

For shifts of ±0.2 eV, χ₀ = (5.546 − 5.399) / 0.4 = 0.36750 and χ = (5.5063 − 5.4722) / 0.4 = 0.08525 electrons per eV. So U = 1/χ − 1/χ₀ = 11.73 − 2.72 = 9.01 eV, which the rounding of the printed numbers leaves uncertain by 0.05.

The energy falls by Nα + χα²/2, so the last cycles' energies give the same quantities by another road: χ₀ = (2 × (-1306.1400322) − (-1307.2455296) − (-1305.0492473)) / 0.2² = 0.36781, and χ = (2 × (-1306.1400312) − (-1307.2397075) − (-1305.0437761)) / 0.2² = 0.08553. From these U = 8.97 eV.

For shifts of ±0.1 eV, χ₀ = (5.506 − 5.433) / 0.2 = 0.36500 and χ = (5.4977 − 5.4806) / 0.2 = 0.08550 electrons per eV. So U = 1/χ − 1/χ₀ = 11.70 − 2.74 = 8.96 eV, which the rounding of the printed numbers leaves uncertain by 0.09.

The energy falls by Nα + χα²/2, so the last cycles' energies give the same quantities by another road: χ₀ = (2 × (-1306.1400322) − (-1306.6908223) − (-1305.5929130)) / 0.1² = 0.36709, and χ = (2 × (-1306.1400312) − (-1306.6894425) − (-1305.5914785)) / 0.1² = 0.08587. From these U = 8.92 eV.

For Hund's J the two spins are counted apart. With the density held they are half the sum and half the difference of the charge and the moment.

| Run | Lowering of ↑ (eV) | Of ↓ (eV) | ↑ electrons | ↓ electrons |
| --- | --- | --- | --- | --- |
| bare | 0.2 | 0.2 | 4.6670 | 0.8790 |
| bare | -0.2 | -0.2 | 4.6570 | 0.7420 |
| bare | 0.2 | -0.2 | 4.6670 | 0.7420 |
| bare | -0.2 | 0.2 | 4.6570 | 0.8790 |
| screened | 0.2 | 0.2 | 4.6770 | 0.8293 |
| screened | -0.2 | -0.2 | 4.6770 | 0.7952 |
| screened | 0.2 | -0.2 | 4.6866 | 0.7856 |
| screened | -0.2 | 0.2 | 4.6668 | 0.8393 |

Half the sum of the two kinds of shift's slopes is the answer to ↑ alone, and half their difference that to ↓ alone. With a row for each spin that answers and a column for each that is shifted, χ₀ = [[0.0250, 0.0000], [0.0000, 0.3425]] and χ = [[0.0248, -0.0248], [-0.0245, 0.1098]]. Then f = χ⁻¹ − χ₀⁻¹ = [[12.02, 11.73], [11.61, 8.81]] eV, and J = (f↑↓ + f↓↑ − f↑↑ − f↓↓) / 4 = 0.63 eV. With no numerical error f↑↓ and f↓↑ would be equal. That formula weighs the two spins equally. Under opposite shifts they really change by a = 0.0495 and b = -0.1343 per eV, and with those weights J = −((f↑↑ − f↓↑)a + (f↑↓ − f↓↓)b) / (2(a − b)) = 1.01 eV. The latter is the one quoted, and moving the printed numbers at random by their rounding moves it by 0.113 eV.

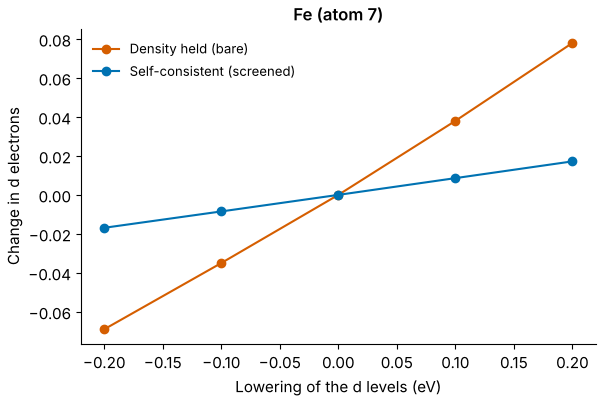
The electrons that one atom's shell gains as its levels are lowered, in the cell of 48 atoms. U is the inverse slope of the screened line less that of the bare one.

#### Results of the linear response

Fe (atom 7) has U = 9.01 eV in the cell of 48 atoms, from the counts. Its errors are 0.05 eV from the printed digits, 0.04 eV from the difference between counts and energies, 0.05 eV from halving the shift (by the energies), or 0.08 eV (0.9%) in quadrature. Its J is 1.01 ± 0.40 (40%) eV, with 0.11 from the printed digits, 0.38 from the weighting of the spins.

### The U that is adopted

All of this crystal's polymorphs share one U for each element, so that their results can be compared. It was fixed on polymorph F1, and is rounded to 0.1 eV. Fe takes the U that matches HSE06's moment, since a d shell's sharing of electrons with its neighbours sets bond lengths and magnetic couplings.

| Element | U (eV) | Fixed by |
| --- | --- | --- |
| Fe | 2.5 | HSE06's moment |

That U was fixed without the runs above, on state F1-1 of polymorph F1, which gave this scan.

| Functional | Fe d, mean (μB) | Gap (eV) |
| --- | --- | --- |
| r²SCAN+U, U = 0 eV | 3.855 | 1.055 |
| r²SCAN+U, U = 2 eV | 3.973 | 1.468 |
| r²SCAN+U, U = 4 eV | 4.079 | 1.735 |
| r²SCAN+U, U = 6 eV | 4.180 | 1.903 |
| r²SCAN+U, U = 8 eV | 4.280 | 2.147 |
| r²SCAN+U, U = 10 eV | 4.377 | 2.498 |
| HSE06 | 3.998 | 2.036 |

#### Matching, in state F1-1

The gap matches HSE06's at U = 6 + 2 × (2.0361 − 1.9027) / (2.1470 − 1.9027) = 7.09 eV. Between those runs, 0.1 eV of gap is worth 0.82 eV of U.

Fe's mean moment is 3.9980 μB in HSE06, and 3.9730 and 4.0790 at U = 2 and 4 eV. So U = 2 + 2 × (3.9980 − 3.9730) / (4.0790 − 3.9730) = 2.47 eV. Atom by atom the same working gives 2.47, 2.47, and those that match have a standard deviation of 0.00 eV. The moment changes by 0.0530 μB per eV there, so its last printed digit is worth 0.02 eV. In quadrature these give ± 0.02 eV (0.8%), which is numerical only.

Warnings on polymorph F1's scan
In polymorph F1 the density may not have wholly settled when the energy had: its last printed residual, rms(c), is 0.039 in HSE06 and up to 0.0092 in the scan. The errors leave out what that does to the moments and gaps.


```
```

### Limits

Unless they name another polymorph or the adopted U, these notes are on polymorph F2's runs. The open shells' moments start parallel. That need not be the lowest spin order, so gaps in another order or on another k-mesh will differ. There is no spin–orbit coupling, and the atoms are held where r²SCAN+rVV10 put them. The runs leave out rVV10. A U belongs to the projectors on which it acts, here those of VASP's Fe_sv_GW, and doesn't carry over to another code or another PAW file. Only the atoms named were shifted. Any other kind of site may answer differently, which the errors leave out. A matched U is a fit to HSE06, and the linear response's is a curvature of r²SCAN's energy, so the two need not agree, and neither's error covers their difference. The response is from one cell only, whose size is untested, for Fe (atom 7). In polymorph F2 the density may not have wholly settled when the energy had: its last printed residual, rms(c), is 0.039 in HSE06 and up to 0.0066 in the scan. The errors leave out what that does to the moments and gaps. The adopted U was fixed earlier, on state F1-1 of polymorph F1, and can differ from this state's.

## Charges and bonding of ScTl8FeBr12Cl2 in polymorph F2

Values are weighted means over 2 orderings of this polymorph, ordering F2-121 (P1) (51%) and ordering F2-1 (P-1) (39%), which together stand for 91% of its weight at 300 K. Each one's share includes the orderings that it stands for, which have no DFT of their own. Their spin orders differ, so the means and the spread mix the effect of that with the effect of the atoms' order.

Bader's analysis divides space at the surfaces across which the electron density has no gradient, so that each nucleus has a basin. The basins were found in the density of all electrons, rebuilt from the projector-augmented waves, with the weights of Yu and Trinkle in critic2. The smooth valence density was then added up in them, since a grid can't resolve the cusps at the nuclei.

### Ordering F2-121 (P1)

The cell has 48 atoms, and these vectors in Å, which fix the axes x, y and z and all fractional coordinates: a₁ = (9.2946, -0.0074, 0.0009); a₂ = (0.0285, 12.0544, -0.0139); a₃ = (0.0112, 4.7531, 13.4999). The density is that of r²SCAN+rVV10 in VASP at 600 eV, on a 2×2×2 mesh of k-points, and is tabulated on a grid of 160×216×240 points. A Hubbard U − J of 2.5 eV on the d shell of Fe is added, as calculated in VASP for this composition, chosen within the range tried to match HSE06's moment, and the structure is kept as it was relaxed, without a U and with the relaxation's own spins. The spins are parallel, as in the relaxation, which need not be the lowest order.

```
       N       E                     dE             d eps       ncg     rms          rms(c)
DAV:   1     0.921020357879E+04    0.92102E+04   -0.22281E+05 10104   0.208E+03
DAV:   2     0.100122473973E+04   -0.82090E+04   -0.79678E+04 10672   0.819E+02
DAV:   3    -0.917627763487E+03   -0.19189E+04   -0.17916E+04 18528   0.564E+02
DAV:   4    -0.135370649690E+04   -0.43608E+03   -0.41421E+03 18944   0.248E+02
DAV:   5    -0.142471339623E+04   -0.71007E+02   -0.69405E+02 18944   0.983E+01
DAV:   6    -0.143759141174E+04   -0.12878E+02   -0.12657E+02 18944   0.446E+01    0.296E+01
DAV:   7    -0.129410373958E+04    0.14349E+03   -0.11154E+02 16128   0.901E+01    0.149E+01
DAV:   8    -0.128853264293E+04    0.55711E+01   -0.26204E+01 18944   0.627E+01    0.111E+01
DAV:   9    -0.128812536060E+04    0.40728E+00   -0.11834E+01 17752   0.115E+01    0.107E+01
DAV:  10    -0.128918814075E+04   -0.10628E+01   -0.70824E+00 18296   0.384E+01    0.973E+00
DAV:  11    -0.128819395781E+04    0.99418E+00   -0.24084E+00 16576   0.186E+01    0.493E+00
DAV:  12    -0.128824496553E+04   -0.51008E-01   -0.20994E+00 18856   0.142E+01    0.338E+00
DAV:  13    -0.128826753208E+04   -0.22567E-01   -0.31447E-01 17824   0.499E+00    0.198E+00
DAV:  14    -0.128830810588E+04   -0.40574E-01   -0.87809E-02 18216   0.328E+00    0.145E+00
DAV:  15    -0.128829197873E+04    0.16127E-01   -0.52845E-02 17824   0.357E+00    0.849E-01
DAV:  16    -0.128829531273E+04   -0.33340E-02   -0.21028E-02 18240   0.820E-01    0.155E-01
DAV:  17    -0.128829557649E+04   -0.26376E-03   -0.38673E-03 16832   0.264E-01    0.121E-01
DAV:  18    -0.128829562442E+04   -0.47930E-04   -0.55880E-04 14344   0.136E-01    0.120E-01
DAV:  19    -0.128829574986E+04   -0.12544E-03   -0.36562E-04 14136   0.139E-01    0.521E-02
DAV:  20    -0.128829577906E+04   -0.29208E-04   -0.93708E-05  9384   0.139E-01    0.157E-02
DAV:  21    -0.128829580198E+04   -0.22915E-04   -0.53021E-05  9000   0.584E-02    0.188E-02
DAV:  22    -0.128829579753E+04    0.44520E-05   -0.15847E-05  7480   0.426E-02
   1 F= -.12882958E+04 E0= -.12882958E+04  d E =-.598468E-57  mag=    10.0000
```

This is critic2's table, with the atoms in order of atomic number. Volumes are in bohr³, each of 0.14818 Å³. The last column has the valence electrons in each basin, and the columns cp, ncp and mult, which label the sites, aren't used. Nor are Pop and Lap, the sums of the whole density and its Laplacian, which the cusps spoil.

```
* Integrated atomic properties
# Integrable properties 1 to 4
# Id   cp   ncp   Name  Z   mult     Volume            Pop             Lap          electrons
  1    1    1      Cl   17  --   1.99002510E+02  1.87246120E+01  6.82619931E-01  7.71651752E+00
  2    2    2      Cl   17  --   2.01426102E+02  1.77135377E+01  1.65992881E+00  7.73362860E+00
  3    3    3      Cl   17  --   1.91847094E+02  1.74964805E+01  3.12197901E-01  7.66439411E+00
  4    4    4      Cl   17  --   1.96907297E+02  1.77134059E+01 -1.55600173E+00  7.71742120E+00
  5    5    5      Sc   21  --   6.88246269E+01  1.87981374E+01  2.05435684E-01  9.06308457E+00
  6    6    6      Sc   21  --   6.96250362E+01  1.88258561E+01 -7.61432718E-01  9.07997028E+00
  7    7    7      Fe   26  --   6.96182583E+01  3.07108676E+01  2.22467562E+00  1.44936040E+01
  8    8    8      Fe   26  --   6.85799447E+01  2.39293545E+01  1.50575763E-01  1.44586942E+01
  9    9    9      Br   35  --   2.18689428E+02  3.51201803E+01  1.11451437E+00  7.59608493E+00
  10   10   10     Br   35  --   2.25242196E+02  3.49936611E+01 -4.64545399E+00  7.66919354E+00
  11   11   11     Br   35  --   2.17828199E+02  3.46936148E+01 -1.72895355E+00  7.59011239E+00
  12   12   12     Br   35  --   2.52300123E+02  3.48900948E+01 -5.09210554E-01  7.68075382E+00
  13   13   13     Br   35  --   2.46538570E+02  3.51533235E+01 -3.12779452E-02  7.61381595E+00
  14   14   14     Br   35  --   2.25149077E+02  3.52423476E+01 -4.66394177E+00  7.62233061E+00
  15   15   15     Br   35  --   2.30904222E+02  3.53412628E+01  4.14450743E+00  7.68219447E+00
  16   16   16     Br   35  --   2.23221090E+02  3.46291714E+01  1.51219486E-01  7.62164198E+00
  17   17   17     Br   35  --   2.53061034E+02  3.50204457E+01 -6.47436939E+00  7.68091417E+00
  18   18   18     Br   35  --   2.45577771E+02  3.45399268E+01 -2.05056450E-01  7.61314066E+00
  19   19   19     Br   35  --   2.57304723E+02  3.68752530E+01  2.25902996E+00  7.65925037E+00
  20   20   20     Br   35  --   2.58398520E+02  3.46034089E+01  5.41118113E-01  7.65621748E+00
  21   21   21     Br   35  --   2.25800045E+02  3.46284753E+01  1.82776870E-01  7.66853492E+00
  22   22   22     Br   35  --   2.52926015E+02  4.91856349E+01  4.96586499E+00  7.67841973E+00
  23   23   23     Br   35  --   2.45826013E+02  3.51866652E+01 -4.09528692E-01  7.61240059E+00
  24   24   24     Br   35  --   2.24228640E+02  3.49658493E+01  6.12315053E-01  7.62101538E+00
  25   25   25     Br   35  --   2.32445123E+02  3.42903862E+01  5.86204115E-01  7.67777435E+00
  26   26   26     Br   35  --   2.22793777E+02  3.45089524E+01  4.76533174E-01  7.61726871E+00
  27   27   27     Br   35  --   2.31134074E+02  3.43333735E+01  3.50346534E-01  7.67719746E+00
  28   28   28     Br   35  --   2.16971007E+02  4.08139831E+01 -1.73892404E+00  7.59718815E+00
  29   29   29     Br   35  --   2.53060865E+02  3.53749615E+01  5.41738534E-01  7.67956178E+00
  30   30   30     Br   35  --   2.44635643E+02  3.49432569E+01  5.96108618E-01  7.61044956E+00
  31   31   31     Br   35  --   2.56826095E+02  3.45241952E+01  8.69575086E-01  7.65964597E+00
  32   32   32     Br   35  --   2.57584406E+02  3.43278446E+01  9.13160736E-01  7.65823462E+00
  33   33   33     Tl   81  --   2.10814388E+02  8.02955613E+01 -9.16331201E-01  1.42759666E+01
  34   34   34     Tl   81  --   2.11014187E+02  7.69004570E+01  5.33462844E-01  1.42749912E+01
  35   35   35     Tl   81  --   2.16426447E+02  8.12886498E+01 -4.45993013E-01  1.42849798E+01
  36   36   36     Tl   81  --   2.16764859E+02  8.00226119E+01 -1.21228514E+00  1.42918381E+01
  37   37   37     Tl   81  --   2.14193677E+02  7.51008180E+01 -4.04157746E-01  1.42934979E+01
  38   38   38     Tl   81  --   2.14623770E+02  8.18326789E+01  8.73052594E-01  1.42971508E+01
  39   39   39     Tl   81  --   2.13483777E+02  8.68921923E+01 -1.71276122E+00  1.43074195E+01
  40   40   40     Tl   81  --   2.17089200E+02  1.34248472E+02  3.60298432E+00  1.42890173E+01
  41   41   41     Tl   81  --   2.12489430E+02  7.65215560E+01 -5.33344271E-02  1.42774119E+01
  42   42   42     Tl   81  --   2.10044129E+02  7.87475493E+01 -6.48015041E-01  1.42757168E+01
  43   43   43     Tl   81  --   2.17955275E+02  8.42682056E+01  8.07686805E-01  1.42714935E+01
  44   44   44     Tl   81  --   2.17294346E+02  7.61515354E+01  8.90477352E-01  1.42907809E+01
  45   45   45     Tl   81  --   2.15519236E+02  7.58395672E+01  1.00576032E-01  1.42920763E+01
  46   46   46     Tl   81  --   2.12050934E+02  7.49715391E+01 -5.94199113E-01  1.43074514E+01
  47   47   47     Tl   81  --   2.14388016E+02  7.90871442E+01 -1.46463130E+00  1.43070516E+01
  48   48   48     Tl   81  --   2.12862090E+02  7.78593780E+01 -1.72827693E-01  1.42925012E+01
------------------------------------------------------------------------------------------------
  Sum                            1.02112913E+04  2.34212644E+03 -1.96248046E-10  4.90000001E+02
```

critic2 took 42.0 s, reading the grids included, with 16 threads (Intel(R) Xeon(R) Processor @ 2.80GHz).

The basins hold 490.000 of the cell's 490 valence electrons, and fill 1513.16 of its 1513.16 Å³. An atom's charge is the valence count that the calculation gives it, less the electrons N in its basin. Its radius is that of a sphere of the basin's volume.

The moments are sums of VASP's spin density in soft-edged spheres round the atoms, as large as can be without overlapping (radii Cl 1.06 Å, Fe 1.06 Å, Br 1.13 Å). They miss the spin between the spheres, so they can lie below VASP's projected moments.

| Site | Atoms | Fractional position | Valence | N | Charge (e) | Volume (Å³) | Radius (Å) | Moment in a sphere (μB) |
| --- | --- | --- | --- | --- | --- | --- | --- | --- |
| Sc1 | 1 | 0.497 0.996 0.997 | 11 | 9.063 | +1.937 | 10.20 | 1.35 | 0.00 |
| Sc2 | 1 | 0.002 0.498 0.497 | 11 | 9.080 | +1.920 | 10.32 | 1.35 | 0.00 |
| Tl1 | 1 | 0.250 0.757 0.246 | 15 | 14.276 | +0.724 | 31.24 | 1.95 | +0.01 |
| Tl2 | 1 | 0.246 0.256 0.251 | 15 | 14.275 | +0.725 | 31.27 | 1.95 | 0.00 |
| Tl3 | 1 | 0.770 0.494 0.251 | 15 | 14.285 | +0.715 | 32.07 | 1.97 | 0.00 |
| Tl4 | 1 | 0.232 0.502 0.750 | 15 | 14.292 | +0.708 | 32.12 | 1.97 | 0.00 |
| Tl5 | 1 | 0.898 0.155 0.523 | 15 | 14.293 | +0.707 | 31.74 | 1.96 | +0.01 |
| Tl6 | 1 | 0.106 0.157 0.018 | 15 | 14.297 | +0.703 | 31.80 | 1.97 | 0.00 |
| Tl7 | 1 | 0.101 0.847 0.474 | 15 | 14.307 | +0.693 | 31.64 | 1.96 | +0.01 |
| Tl8 | 1 | 0.907 0.843 0.979 | 15 | 14.289 | +0.711 | 32.17 | 1.97 | 0.00 |
| Tl9 | 1 | 0.745 0.244 0.749 | 15 | 14.277 | +0.723 | 31.49 | 1.96 | +0.01 |
| Tl10 | 1 | 0.745 0.755 0.751 | 15 | 14.276 | +0.724 | 31.13 | 1.95 | 0.00 |
| Tl11 | 1 | 0.275 0.996 0.749 | 15 | 14.271 | +0.729 | 32.30 | 1.98 | 0.00 |
| Tl12 | 1 | 0.729 0.002 0.250 | 15 | 14.291 | +0.709 | 32.20 | 1.97 | 0.00 |
| Tl13 | 1 | 0.398 0.656 0.023 | 15 | 14.292 | +0.708 | 31.94 | 1.97 | +0.01 |
| Tl14 | 1 | 0.604 0.660 0.522 | 15 | 14.307 | +0.693 | 31.42 | 1.96 | 0.00 |
| Tl15 | 1 | 0.602 0.346 0.976 | 15 | 14.307 | +0.693 | 31.77 | 1.96 | +0.01 |
| Tl16 | 1 | 0.398 0.338 0.480 | 15 | 14.293 | +0.707 | 31.54 | 1.96 | 0.00 |
| Fe1 | 1 | 0.000 0.500 0.000 | 16 | 14.494 | +1.506 | 10.32 | 1.35 | +4.01 |
| Fe2 | 1 | 0.501 0.002 0.503 | 16 | 14.459 | +1.541 | 10.16 | 1.34 | +4.02 |
| Br1 | 1 | 0.071 0.598 0.124 | 7 | 7.596 | -0.596 | 32.41 | 1.98 | +0.10 |
| Br2 | 1 | 0.429 0.106 0.122 | 7 | 7.669 | -0.669 | 33.38 | 2.00 | 0.00 |
| Br3 | 1 | 0.931 0.401 0.878 | 7 | 7.590 | -0.590 | 32.28 | 1.98 | +0.10 |
| Br4 | 1 | 0.086 0.312 0.647 | 7 | 7.681 | -0.681 | 37.39 | 2.07 | 0.00 |
| Br5 | 1 | 0.917 0.316 0.140 | 7 | 7.614 | -0.614 | 36.53 | 2.06 | +0.09 |
| Br6 | 1 | 0.743 0.590 0.994 | 7 | 7.622 | -0.622 | 33.36 | 2.00 | +0.08 |
| Br7 | 1 | 0.762 0.090 0.990 | 7 | 7.682 | -0.682 | 34.22 | 2.01 | 0.00 |
| Br8 | 1 | 0.258 0.413 0.006 | 7 | 7.622 | -0.622 | 33.08 | 1.99 | +0.08 |
| Br9 | 1 | 0.913 0.687 0.350 | 7 | 7.681 | -0.681 | 37.50 | 2.08 | 0.00 |
| Br10 | 1 | 0.083 0.684 0.860 | 7 | 7.613 | -0.613 | 36.39 | 2.06 | +0.09 |
| Br11 | 1 | 0.070 0.001 0.246 | 7 | 7.659 | -0.659 | 38.13 | 2.09 | +0.01 |
| Br12 | 1 | 0.928 0.999 0.750 | 7 | 7.656 | -0.656 | 38.29 | 2.09 | +0.01 |
| Br13 | 1 | 0.932 0.608 0.622 | 7 | 7.668 | -0.668 | 33.46 | 2.00 | 0.00 |
| Br14 | 1 | 0.588 0.810 0.146 | 7 | 7.678 | -0.678 | 37.48 | 2.08 | 0.00 |
| Br15 | 1 | 0.417 0.815 0.643 | 7 | 7.612 | -0.612 | 36.43 | 2.06 | +0.09 |
| Br16 | 1 | 0.240 0.087 0.496 | 7 | 7.621 | -0.621 | 33.23 | 1.99 | +0.08 |
| Br17 | 1 | 0.265 0.590 0.488 | 7 | 7.678 | -0.678 | 34.44 | 2.02 | 0.00 |
| Br18 | 1 | 0.758 0.914 0.507 | 7 | 7.617 | -0.617 | 33.01 | 1.99 | +0.08 |
| Br19 | 1 | 0.735 0.409 0.507 | 7 | 7.677 | -0.677 | 34.25 | 2.01 | 0.00 |
| Br20 | 1 | 0.431 0.902 0.380 | 7 | 7.597 | -0.597 | 32.15 | 1.97 | +0.10 |
| Br21 | 1 | 0.411 0.187 0.850 | 7 | 7.680 | -0.680 | 37.50 | 2.08 | 0.00 |
| Br22 | 1 | 0.582 0.185 0.361 | 7 | 7.610 | -0.610 | 36.25 | 2.05 | +0.10 |
| Br23 | 1 | 0.572 0.500 0.749 | 7 | 7.660 | -0.660 | 38.06 | 2.09 | +0.01 |
| Br24 | 1 | 0.427 0.498 0.252 | 7 | 7.658 | -0.658 | 38.17 | 2.09 | +0.01 |
| Cl1 | 1 | 0.569 0.897 0.880 | 7 | 7.716 | -0.716 | 29.49 | 1.92 | 0.00 |
| Cl2 | 1 | 0.250 0.912 0.007 | 7 | 7.734 | -0.734 | 29.85 | 1.92 | 0.00 |
| Cl3 | 1 | 0.565 0.093 0.618 | 7 | 7.664 | -0.664 | 28.43 | 1.89 | +0.10 |
| Cl4 | 1 | 0.067 0.394 0.382 | 7 | 7.717 | -0.717 | 29.18 | 1.91 | 0.00 |

For an error bar the charges were found again in r²SCAN+U with lighter settings: 500 eV, a 1×1×1 mesh, a grid of 128×180×200 points and no rVV10.

```
* Integrated atomic properties
# Integrable properties 1 to 4
# Id   cp   ncp   Name  Z   mult     Volume            Pop             Lap          electrons
  1    1    1      Cl   17  --   1.98803921E+02  1.75874183E+01 -6.50005691E-01  7.71484899E+00
  2    2    2      Cl   17  --   2.01325066E+02  1.79415536E+01 -1.91578075E+00  7.73625569E+00
  3    3    3      Cl   17  --   1.91686844E+02  1.71471187E+01  1.16269712E-01  7.66211517E+00
  4    4    4      Cl   17  --   1.96685815E+02  1.71465406E+01 -3.89792874E+00  7.71489068E+00
  5    5    5      Sc   21  --   6.89144797E+01  1.82817405E+01  3.31916159E-01  9.06092652E+00
  6    6    6      Sc   21  --   6.97053809E+01  1.86825374E+01  9.44015276E-03  9.07674615E+00
  7    7    7      Fe   26  --   6.93886498E+01  3.67855420E+01  3.82507327E+00  1.44849609E+01
  8    8    8      Fe   26  --   6.83602963E+01  2.36125926E+01 -1.25878140E-01  1.44511708E+01
  9    9    9      Br   35  --   2.18548285E+02  3.43836610E+01  2.21346795E+00  7.59334378E+00
  10   10   10     Br   35  --   2.25041679E+02  3.45440454E+01 -5.27216017E-01  7.66561412E+00
  11   11   11     Br   35  --   2.17684031E+02  3.44601799E+01 -1.44271165E+00  7.58760348E+00
  12   12   12     Br   35  --   2.52358422E+02  3.54271527E+01 -7.92141437E-01  7.67993592E+00
  13   13   13     Br   35  --   2.46720951E+02  3.47270122E+01 -7.61608092E-01  7.61513567E+00
  14   14   14     Br   35  --   2.25109037E+02  4.35375752E+01 -4.62421242E-02  7.62633879E+00
  15   15   15     Br   35  --   2.30848368E+02  3.45406959E+01 -1.24983587E+00  7.68578736E+00
  16   16   16     Br   35  --   2.23165143E+02  3.46429277E+01  3.30209334E-01  7.62560637E+00
  17   17   17     Br   35  --   2.53153972E+02  3.78179909E+01 -9.29534593E-01  7.68041805E+00
  18   18   18     Br   35  --   2.45709290E+02  3.50420050E+01  5.13140433E+00  7.61373145E+00
  19   19   19     Br   35  --   2.57318557E+02  3.74548678E+01 -1.39302959E+00  7.66228013E+00
  20   20   20     Br   35  --   2.58457742E+02  3.53933406E+01 -1.79844286E+00  7.66031676E+00
  21   21   21     Br   35  --   2.25587903E+02  3.41226686E+01 -1.41978546E+00  7.66555440E+00
  22   22   22     Br   35  --   2.53005631E+02  3.62916000E+01 -1.70351832E+00  7.67823236E+00
  23   23   23     Br   35  --   2.46030650E+02  3.40315245E+01  1.83898557E+00  7.61401553E+00
  24   24   24     Br   35  --   2.24185985E+02  3.54858663E+01 -2.87831707E+00  7.62540149E+00
  25   25   25     Br   35  --   2.32404261E+02  3.61249655E+01  2.30755753E+00  7.68213706E+00
  26   26   26     Br   35  --   2.22770309E+02  3.42643025E+01 -3.45820468E-01  7.62199380E+00
  27   27   27     Br   35  --   2.31061646E+02  3.49253823E+01 -1.81046437E+00  7.68131653E+00
  28   28   28     Br   35  --   2.16827696E+02  3.47966766E+01  1.31692115E+00  7.59470515E+00
  29   29   29     Br   35  --   2.53137578E+02  3.44002786E+01 -1.48610444E+00  7.67896773E+00
  30   30   30     Br   35  --   2.44807116E+02  3.40758287E+01  7.70486196E-01  7.61120326E+00
  31   31   31     Br   35  --   2.56815497E+02  3.56285819E+01 -7.26935761E-04  7.66224025E+00
  32   32   32     Br   35  --   2.57591310E+02  3.42507126E+01  1.78817602E-01  7.66162814E+00
  33   33   33     Tl   81  --   2.10934322E+02  8.27440419E+01 -1.01513524E+00  1.42734579E+01
  34   34   34     Tl   81  --   2.11140101E+02  7.60985967E+01  1.35948796E-01  1.42717409E+01
  35   35   35     Tl   81  --   2.16427953E+02  7.68427793E+01  9.42957347E-01  1.42856662E+01
  36   36   36     Tl   81  --   2.16805035E+02  7.55657764E+01  8.40260105E-01  1.42934966E+01
  37   37   37     Tl   81  --   2.14260306E+02  8.11018105E+01  7.60331476E-03  1.42940862E+01
  38   38   38     Tl   81  --   2.14704290E+02  7.41043059E+01  2.45769881E+00  1.42978760E+01
  39   39   39     Tl   81  --   2.13569062E+02  7.93619326E+01 -1.45963781E+00  1.43083880E+01
  40   40   40     Tl   81  --   2.17086296E+02  7.89315996E+01 -2.72668087E+00  1.42873432E+01
  41   41   41     Tl   81  --   2.12605320E+02  7.54389066E+01 -1.56382120E-02  1.42747148E+01
  42   42   42     Tl   81  --   2.10160976E+02  7.66266298E+01  3.07823473E-01  1.42726081E+01
  43   43   43     Tl   81  --   2.17919420E+02  8.28114513E+01  3.43227200E+00  1.42712084E+01
  44   44   44     Tl   81  --   2.17327619E+02  7.84754012E+01  2.43833208E+00  1.42924025E+01
  45   45   45     Tl   81  --   2.15674706E+02  8.46797486E+01 -5.99425566E-01  1.42945526E+01
  46   46   46     Tl   81  --   2.12091426E+02  7.64496798E+01  5.58455497E-01  1.43068378E+01
  47   47   47     Tl   81  --   2.14487082E+02  7.91143827E+01 -9.57524347E-01  1.43086212E+01
  48   48   48     Tl   81  --   2.12885856E+02  9.87138474E+01  2.45723430E+00  1.42915789E+01
------------------------------------------------------------------------------------------------
  Sum                            1.02112913E+04  2.29461578E+03 -1.01653796E-10  4.90000002E+02
```

critic2 took 18.3 s, reading the grids included, with 16 threads (AMD EPYC).

Then they were found with those settings in the hybrid HSE06, with no U.

```
       N       E                     dE             d eps       ncg     rms          rms(c)
DAV:   1    -0.203102035590E+03   -0.20310E+03   -0.93566E+00  1632   0.133E+01    0.202E+00
DAV:   2    -0.203190158971E+03   -0.88123E-01   -0.66449E-01  2160   0.538E+00    0.187E+00
DAV:   3    -0.203181211499E+03    0.89475E-02   -0.42525E-02  1840   0.136E+00    0.146E+00
DAV:   4    -0.203175902519E+03    0.53090E-02   -0.13724E-02  1424   0.611E-01    0.111E+00
DAV:   5    -0.203174194092E+03    0.17084E-02   -0.56131E-03  1136   0.419E-01    0.851E-01
DAV:   6    -0.203173520469E+03    0.67362E-03   -0.24802E-03   816   0.352E-01    0.640E-01
DAV:   7    -0.203173161051E+03    0.35942E-03   -0.15210E-03   768   0.321E-01    0.481E-01
DAV:   8    -0.203172993284E+03    0.16777E-03   -0.10901E-03   768   0.315E-01    0.361E-01
DAV:   9    -0.203172925732E+03    0.67552E-04   -0.81289E-04   736   0.292E-01    0.271E-01
DAV:  10    -0.203172917846E+03    0.78867E-05   -0.72964E-04   736   0.284E-01    0.204E-01
DAV:  11    -0.203172942100E+03   -0.24254E-04   -0.64266E-04   736   0.270E-01    0.154E-01
DAV:  12    -0.203172979824E+03   -0.37725E-04   -0.55791E-04   688   0.259E-01    0.116E-01
DAV:  13    -0.203173021738E+03   -0.41914E-04   -0.48354E-04   640   0.239E-01    0.870E-02
DAV:  14    -0.203173061715E+03   -0.39977E-04   -0.40675E-04   640   0.227E-01
   1 F= -.20317306E+03 E0= -.20317306E+03  d E =-.675703E-35  mag=    10.0000
```

```
* Integrated atomic properties
# Integrable properties 1 to 4
# Id   cp   ncp   Name  Z   mult     Volume            Pop             Lap          electrons
  1    1    1      Cl   17  --   1.99135065E+02  1.76056013E+01 -6.20422474E-01  7.73312078E+00
  2    2    2      Cl   17  --   2.01689292E+02  1.79596232E+01 -1.92926968E+00  7.75440174E+00
  3    3    3      Cl   17  --   1.91734345E+02  1.71532969E+01  9.60985928E-02  7.66780319E+00
  4    4    4      Cl   17  --   1.96981319E+02  1.71646255E+01 -3.76383423E+00  7.73296554E+00
  5    5    5      Sc   21  --   6.83936419E+01  1.82340168E+01  3.25359538E-01  9.01402603E+00
  6    6    6      Sc   21  --   6.91752046E+01  1.86346493E+01  7.00634171E-03  9.02969275E+00
  7    7    7      Fe   26  --   7.02267397E+01  3.68020301E+01  3.51382258E+00  1.45027848E+01
  8    8    8      Fe   26  --   6.91643287E+01  2.36277263E+01 -4.91260871E-02  1.44678289E+01
  9    9    9      Br   35  --   2.18769963E+02  3.43897720E+01  2.19033277E+00  7.59852075E+00
  10   10   10     Br   35  --   2.25524917E+02  3.45612145E+01 -5.24982889E-01  7.68247286E+00
  11   11   11     Br   35  --   2.17840936E+02  3.44654103E+01 -1.15294169E+00  7.59192745E+00
  12   12   12     Br   35  --   2.52956385E+02  3.54447645E+01 -7.48111399E-01  7.69765440E+00
  13   13   13     Br   35  --   2.47071224E+02  3.47345478E+01 -9.58527386E-01  7.62131668E+00
  14   14   14     Br   35  --   2.25420456E+02  4.35460464E+01 -3.70253535E-01  7.63373783E+00
  15   15   15     Br   35  --   2.31391105E+02  3.45579220E+01 -1.25465374E+00  7.70287430E+00
  16   16   16     Br   35  --   2.23450049E+02  3.46511500E+01  3.07409793E-02  7.63273368E+00
  17   17   17     Br   35  --   2.53759632E+02  3.78355808E+01 -1.06412737E+00  7.69810851E+00
  18   18   18     Br   35  --   2.46041455E+02  3.50493441E+01  4.66078606E+00  7.61977887E+00
  19   19   19     Br   35  --   2.58128749E+02  3.74720069E+01 -1.42347523E+00  7.67902501E+00
  20   20   20     Br   35  --   2.59313682E+02  3.54108157E+01 -1.80372053E+00  7.67751254E+00
  21   21   21     Br   35  --   2.26061244E+02  3.41398504E+01 -1.30991633E+00  7.68253326E+00
  22   22   22     Br   35  --   2.53635773E+02  3.63093912E+01 -1.64632005E+00  7.69601493E+00
  23   23   23     Br   35  --   2.46388338E+02  3.40390474E+01  1.39411046E+00  7.62031291E+00
  24   24   24     Br   35  --   2.24512643E+02  3.54946714E+01 -2.75534125E+00  7.63312516E+00
  25   25   25     Br   35  --   2.32949630E+02  3.61425376E+01  1.99647537E+00  7.69961341E+00
  26   26   26     Br   35  --   2.23050499E+02  3.42723436E+01 -3.81906062E-01  7.62891729E+00
  27   27   27     Br   35  --   2.31628016E+02  3.49429120E+01 -1.75759550E+00  7.69872332E+00
  28   28   28     Br   35  --   2.17012147E+02  3.48027271E+01  1.25188873E+00  7.59989783E+00
  29   29   29     Br   35  --   2.53784942E+02  3.44177655E+01 -1.27520634E+00  7.69666760E+00
  30   30   30     Br   35  --   2.45125884E+02  3.40829956E+01  5.42928616E-01  7.61703494E+00
  31   31   31     Br   35  --   2.57603870E+02  3.56454463E+01  4.23639695E-01  7.67897383E+00
  32   32   32     Br   35  --   2.58406700E+02  3.42678348E+01  2.93257890E-01  7.67848932E+00
  33   33   33     Tl   81  --   2.10027282E+02  8.27243974E+01 -1.26060973E+00  1.42546695E+01
  34   34   34     Tl   81  --   2.10241905E+02  7.60784038E+01  4.86183051E-01  1.42519142E+01
  35   35   35     Tl   81  --   2.15511749E+02  7.68242126E+01  7.46653086E-01  1.42677027E+01
  36   36   36     Tl   81  --   2.15902206E+02  7.55475948E+01  7.59537885E-01  1.42760444E+01
  37   37   37     Tl   81  --   2.13525315E+02  8.10830228E+01  7.43677439E-01  1.42755231E+01
  38   38   38     Tl   81  --   2.13986602E+02  7.40856638E+01  2.24852825E+00  1.42800251E+01
  39   39   39     Tl   81  --   2.12795513E+02  7.93436326E+01 -1.16827947E+00  1.42904402E+01
  40   40   40     Tl   81  --   2.16353379E+02  7.89122923E+01 -2.31660401E+00  1.42688273E+01
  41   41   41     Tl   81  --   2.11710106E+02  7.54193376E+01  3.90925093E-03  1.42561096E+01
  42   42   42     Tl   81  --   2.09271658E+02  7.66064745E+01  1.62909280E-01  1.42529156E+01
  43   43   43     Tl   81  --   2.17018053E+02  8.27923342E+01  3.16335101E+00  1.42527831E+01
  44   44   44     Tl   81  --   2.16424066E+02  7.84573747E+01  2.31481902E+00  1.42749300E+01
  45   45   45     Tl   81  --   2.14946154E+02  8.46609948E+01  2.31270758E-01  1.42760966E+01
  46   46   46     Tl   81  --   2.11355237E+02  7.64313961E+01  4.20461083E-01  1.42894001E+01
  47   47   47     Tl   81  --   2.13722940E+02  7.90960560E+01 -3.12663913E-01  1.42906562E+01
  48   48   48     Tl   81  --   2.12170943E+02  9.86947086E+01  1.84014115E+00  1.42733737E+01
------------------------------------------------------------------------------------------------
  Sum                            1.02112913E+04  2.29461556E+03 -1.52191815E-10  4.90000002E+02
```

The error bar is the root of the sum of the squares of the two changes in each element's mean. It covers the settings and the choice between these two functionals, and not the choice of how to divide space.

| Element | First run (e) | Lighter settings (e) | HSE06 (e) | ± |
| --- | --- | --- | --- | --- |
| Sc | +1.928 | +1.931 | +1.978 | 0.047 |
| Tl | +0.711 | +0.711 | +0.729 | 0.018 |
| Fe | +1.524 | +1.532 | +1.515 | 0.019 |
| Br | -0.643 | -0.645 | -0.657 | 0.012 |
| Cl | -0.708 | -0.707 | -0.722 | 0.015 |

Hirshfeld's rule divides space otherwise. It shares the density at each point among the atoms in proportion to their free, neutral densities, and usually gives smaller charges. Here it was applied to the smooth valence density of the first run.

```
* Integrated atomic properties
# Integrable properties 1 to 4
# Id   cp   ncp   Name  Z   mult     Volume            Pop             Lap          electrons
  1    1    1      Cl   17  --   1.56924535E+02  1.82145267E+01 -1.12080557E+00  7.21038504E+00
  2    2    2      Cl   17  --   1.55132905E+02  1.71784414E+01 -1.19046325E+00  7.20217052E+00
  3    3    3      Cl   17  --   1.55283998E+02  1.70241859E+01 -9.53600755E-01  7.19645613E+00
  4    4    4      Cl   17  --   1.55443847E+02  1.72016758E+01 -1.12435513E+00  7.20956708E+00
  5    5    5      Sc   21  --   1.72164573E+02  2.04692114E+01  3.18088416E+00  1.06908518E+01
  6    6    6      Sc   21  --   1.72776671E+02  2.04861835E+01  3.07442000E+00  1.06918036E+01
  7    7    7      Fe   26  --   1.29275500E+02  3.19186576E+01  1.58989895E+00  1.56581471E+01
  8    8    8      Fe   26  --   1.29318231E+02  2.51601234E+01  1.71131440E+00  1.56507171E+01
  9    9    9      Br   35  --   1.85695693E+02  3.46856064E+01 -7.60582547E-01  7.17255289E+00
  10   10   10     Br   35  --   1.86541887E+02  3.45033794E+01 -9.55736623E-01  7.19082345E+00
  11   11   11     Br   35  --   1.85500883E+02  3.42617989E+01 -7.50086019E-01  7.16968410E+00
  12   12   12     Br   35  --   2.04404669E+02  3.43971420E+01 -9.66172606E-01  7.19905764E+00
  13   13   13     Br   35  --   2.03053294E+02  3.47179631E+01 -7.89548884E-01  7.18812015E+00
  14   14   14     Br   35  --   1.85990436E+02  3.47823254E+01 -8.48271978E-01  7.17218820E+00
  15   15   15     Br   35  --   1.87087865E+02  3.48272570E+01 -1.01797618E+00  7.17965769E+00
  16   16   16     Br   35  --   1.84614799E+02  3.41691147E+01 -8.47320257E-01  7.17152944E+00
  17   17   17     Br   35  --   2.04737360E+02  3.45268681E+01 -9.68616685E-01  7.19857876E+00
  18   18   18     Br   35  --   2.02780591E+02  3.41044891E+01 -7.85558201E-01  7.18750488E+00
  19   19   19     Br   35  --   2.07455446E+02  3.64855767E+01 -7.78142543E-01  7.27381185E+00
  20   20   20     Br   35  --   2.08481738E+02  3.42136113E+01 -7.70072593E-01  7.27073190E+00
  21   21   21     Br   35  --   1.87070661E+02  3.41387679E+01 -9.52734444E-01  7.19076067E+00
  22   22   22     Br   35  --   2.04754168E+02  4.86924618E+01 -1.01523311E+00  7.19652260E+00
  23   23   23     Br   35  --   2.02473742E+02  3.47515549E+01 -7.93936219E-01  7.18680433E+00
  24   24   24     Br   35  --   1.85189382E+02  3.45063102E+01 -8.50585416E-01  7.17123041E+00
  25   25   25     Br   35  --   1.87974867E+02  3.37749075E+01 -1.01612126E+00  7.17415232E+00
  26   26   26     Br   35  --   1.84401753E+02  3.40499327E+01 -8.45254858E-01  7.16833500E+00
  27   27   27     Br   35  --   1.86961538E+02  3.38166737E+01 -1.01784578E+00  7.17221158E+00
  28   28   28     Br   35  --   1.84409141E+02  4.03794442E+01 -7.88296016E-01  7.17368699E+00
  29   29   29     Br   35  --   2.04282005E+02  3.48798247E+01 -9.70977539E-01  7.19562076E+00
  30   30   30     Br   35  --   2.02169538E+02  3.45094127E+01 -7.87000419E-01  7.18643598E+00
  31   31   31     Br   35  --   2.07537647E+02  3.41363725E+01 -7.69573951E-01  7.27602150E+00
  32   32   32     Br   35  --   2.08181646E+02  3.39401972E+01 -7.68883329E-01  7.27481383E+00
  33   33   33     Tl   81  --   2.63822566E+02  8.07364810E+01  9.75410224E-01  1.47122254E+01
  34   34   34     Tl   81  --   2.66411339E+02  7.73583838E+01  1.02754849E+00  1.47278103E+01
  35   35   35     Tl   81  --   2.77288524E+02  8.17428235E+01  9.89954428E-01  1.47346244E+01
  36   36   36     Tl   81  --   2.76653774E+02  8.04736716E+01  9.65718038E-01  1.47377031E+01
  37   37   37     Tl   81  --   2.65010269E+02  7.55495266E+01  9.74964461E-01  1.47381644E+01
  38   38   38     Tl   81  --   2.65035744E+02  8.22812725E+01  9.64547615E-01  1.47410730E+01
  39   39   39     Tl   81  --   2.63990716E+02  8.73375175E+01  9.36768203E-01  1.47473819E+01
  40   40   40     Tl   81  --   2.68756958E+02  1.34695191E+02  9.68133388E-01  1.47316083E+01
  41   41   41     Tl   81  --   2.66260519E+02  7.69615399E+01  9.66259028E-01  1.47126712E+01
  42   42   42     Tl   81  --   2.65548702E+02  7.92069409E+01  1.03302218E+00  1.47301013E+01
  43   43   43     Tl   81  --   2.79828760E+02  8.47248449E+01  1.02474898E+00  1.47249138E+01
  44   44   44     Tl   81  --   2.77609152E+02  7.66027218E+01  9.75094467E-01  1.47367651E+01
  45   45   45     Tl   81  --   2.66364317E+02  7.62864514E+01  9.75570265E-01  1.47350005E+01
  46   46   46     Tl   81  --   2.62330590E+02  7.54209594E+01  9.48500782E-01  1.47514037E+01
  47   47   47     Tl   81  --   2.64717706E+02  7.95330803E+01  9.38091041E-01  1.47476148E+01
  48   48   48     Tl   81  --   2.63590641E+02  7.83110322E+01  9.82903063E-01  1.47400046E+01
------------------------------------------------------------------------------------------------
  Sum                            1.02112913E+04  2.34212644E+03 -6.83758161E-10  4.90000001E+02
```

critic2 took 57.1 s, reading the grids included, with 16 threads (Intel(R) Xeon(R) Processor @ 2.80GHz).

| Element | Valence | Mean N | Hirshfeld charge (e) | Bader charge (e) |
| --- | --- | --- | --- | --- |
| Sc | 11 | 10.691 | +0.309 | +1.928 |
| Tl | 15 | 14.734 | +0.266 | +0.711 |
| Fe | 16 | 15.654 | +0.346 | +1.524 |
| Br | 7 | 7.198 | -0.198 | -0.643 |
| Cl | 7 | 7.205 | -0.205 | -0.708 |

The nominal charges are oxidation states that were assumed with the composition, and not calculated, so they need not be this structure's. Against them the mean Bader charges are Sc +1.93 for +3 (64%), Tl +0.71 for +1 (71%), Fe +1.52 for +3 (51%), Br -0.64 for -1 (64%) and Cl -0.71 for -1 (71%).

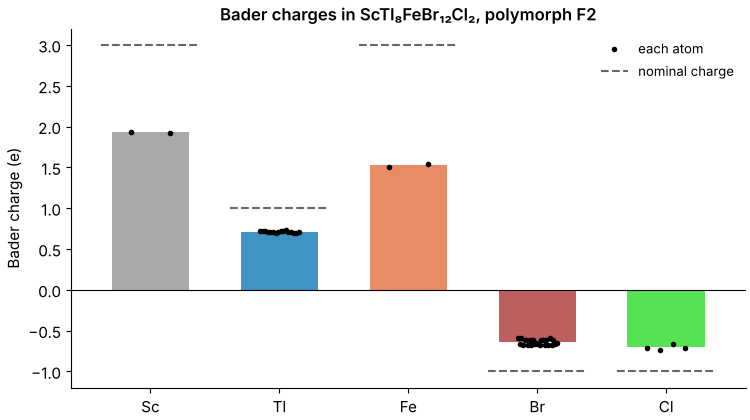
Ordering F2-121 (P1). The Bader charge of each atom (dots) and each element's mean (bars), with the assumed nominal charges (dashed).

Neighbours are pairs with no third atom in the sphere that they span, and within 1.2 times either atom's nearest distance, with each distance scaled by the two covalent radii. A contact with under a fifth of the density of the densest one between the same elements is left out, as is one whose line dips twice. Along each pair's straight line the density of all electrons was interpolated, and its least value found. That lies close to the bond critical point of an unbent bond. It is low where closed shells touch, and higher where electrons are shared. Its place divides the distance into two radii.

| Pair | Distance (Å) | In the cell | Least density (e/Å³) | First radius (Å) | Second radius (Å) |
| --- | --- | --- | --- | --- | --- |
| Fe2–Cl3 | 2.339 | 1 | 0.472 | 1.05 | 1.29 |
| Sc1–Cl1 | 2.442 | 1 | 0.391 | 1.12 | 1.32 |
| Sc2–Cl4 | 2.442 | 1 | 0.391 | 1.12 | 1.32 |
| Sc1–Cl2 | 2.497 | 1 | 0.344 | 1.15 | 1.35 |
| Fe1–Br3 | 2.497 | 1 | 0.408 | 1.10 | 1.40 |
| Fe2–Br20 | 2.518 | 1 | 0.391 | 1.11 | 1.41 |
| Fe1–Br1 | 2.521 | 1 | 0.390 | 1.11 | 1.41 |
| Fe1–Br10 | 2.567 | 1 | 0.360 | 1.13 | 1.44 |
| Fe2–Br22 | 2.569 | 1 | 0.358 | 1.13 | 1.44 |
| Fe1–Br5 | 2.575 | 1 | 0.354 | 1.13 | 1.44 |
| Fe2–Br15 | 2.591 | 1 | 0.344 | 1.14 | 1.45 |
| Fe2–Br18 | 2.600 | 1 | 0.331 | 1.14 | 1.46 |
| Fe1–Br8 | 2.604 | 1 | 0.329 | 1.15 | 1.46 |
| Fe1–Br6 | 2.608 | 1 | 0.326 | 1.15 | 1.46 |
| Fe2–Br16 | 2.625 | 1 | 0.315 | 1.16 | 1.47 |
| Sc2–Br13 | 2.636 | 1 | 0.311 | 1.16 | 1.48 |
| Sc1–Br2 | 2.641 | 1 | 0.308 | 1.16 | 1.48 |
| Sc2–Br9 | 2.662 | 1 | 0.300 | 1.17 | 1.49 |
| Sc2–Br4 | 2.662 | 1 | 0.299 | 1.17 | 1.49 |
| Sc1–Br14 | 2.664 | 1 | 0.298 | 1.17 | 1.49 |
| Sc2–Br17 | 2.670 | 1 | 0.288 | 1.17 | 1.50 |
| Sc1–Br21 | 2.674 | 1 | 0.292 | 1.18 | 1.50 |
| Sc2–Br19 | 2.688 | 1 | 0.276 | 1.18 | 1.51 |
| Sc1–Br7 | 2.698 | 1 | 0.271 | 1.19 | 1.51 |
| Tl4–Br23 | 3.165 | 1 | 0.154 | 1.55 | 1.61 |
| Tl12–Br11 | 3.174 | 1 | 0.152 | 1.56 | 1.62 |
| Tl15–Br23 | 3.177 | 1 | 0.148 | 1.56 | 1.62 |
| Tl5–Br12 | 3.178 | 1 | 0.148 | 1.56 | 1.62 |
| Tl3–Br24 | 3.185 | 1 | 0.148 | 1.56 | 1.62 |
| Tl14–Br23 | 3.192 | 1 | 0.144 | 1.56 | 1.63 |
| Tl6–Br11 | 3.194 | 1 | 0.143 | 1.57 | 1.63 |
| Tl7–Br11 | 3.196 | 1 | 0.143 | 1.57 | 1.63 |
| Tl8–Br12 | 3.199 | 1 | 0.142 | 1.57 | 1.63 |
| Tl13–Br24 | 3.200 | 1 | 0.142 | 1.57 | 1.63 |
| Tl16–Br24 | 3.214 | 1 | 0.138 | 1.57 | 1.64 |
| Tl11–Br12 | 3.228 | 1 | 0.137 | 1.58 | 1.65 |
| Tl5–Br18 | 3.262 | 1 | 0.126 | 1.60 | 1.66 |
| Tl7–Br16 | 3.285 | 1 | 0.120 | 1.61 | 1.68 |
| Tl13–Br8 | 3.293 | 1 | 0.118 | 1.61 | 1.68 |
| Tl16–Br16 | 3.296 | 1 | 0.118 | 1.62 | 1.68 |
| Tl15–Br6 | 3.305 | 1 | 0.116 | 1.62 | 1.69 |
| Tl16–Br19 | 3.310 | 1 | 0.108 | 1.62 | 1.69 |
| Tl11–Br15 | 3.313 | 1 | 0.115 | 1.62 | 1.69 |
| Tl16–Br17 | 3.314 | 1 | 0.114 | 1.62 | 1.69 |
| Tl8–Br7 | 3.316 | 1 | 0.114 | 1.62 | 1.69 |
| Tl6–Br2 | 3.321 | 1 | 0.112 | 1.63 | 1.69 |
| Tl12–Br20 | 3.326 | 1 | 0.111 | 1.63 | 1.70 |
| Tl14–Br19 | 3.326 | 1 | 0.111 | 1.63 | 1.70 |
| Tl7–Br20 | 3.330 | 1 | 0.110 | 1.63 | 1.70 |
| Tl14–Br17 | 3.333 | 1 | 0.104 | 1.63 | 1.70 |
| Tl14–Br18 | 3.333 | 1 | 0.110 | 1.63 | 1.70 |
| Tl5–Br16 | 3.339 | 1 | 0.103 | 1.64 | 1.70 |
| Tl12–Br2 | 3.339 | 1 | 0.108 | 1.64 | 1.70 |
| Tl15–Br3 | 3.339 | 1 | 0.108 | 1.64 | 1.70 |
| Tl4–Br3 | 3.343 | 1 | 0.108 | 1.64 | 1.70 |
| Tl13–Br1 | 3.343 | 1 | 0.108 | 1.64 | 1.70 |
| Tl14–Br13 | 3.343 | 1 | 0.108 | 1.64 | 1.70 |
| Tl4–Br13 | 3.344 | 1 | 0.108 | 1.64 | 1.71 |
| Tl7–Br13 | 3.344 | 1 | 0.111 | 1.64 | 1.71 |
| Tl3–Br1 | 3.345 | 1 | 0.107 | 1.64 | 1.71 |
| Tl6–Br8 | 3.346 | 1 | 0.107 | 1.64 | 1.71 |
| Tl9–Br7 | 3.346 | 1 | 0.108 | 1.64 | 1.71 |
| Tl3–Br5 | 3.348 | 1 | 0.107 | 1.64 | 1.71 |
| Tl11–Br21 | 3.351 | 1 | 0.107 | 1.64 | 1.71 |
| Tl8–Br6 | 3.352 | 1 | 0.106 | 1.64 | 1.71 |
| Tl5–Br19 | 3.353 | 1 | 0.107 | 1.64 | 1.71 |
| Tl6–Br7 | 3.355 | 1 | 0.101 | 1.64 | 1.71 |
| Tl7–Br18 | 3.357 | 1 | 0.100 | 1.68 | 1.68 |
| Tl8–Br1 | 3.359 | 1 | 0.107 | 1.65 | 1.71 |
| Tl13–Br6 | 3.360 | 1 | 0.099 | 1.68 | 1.68 |
| Tl15–Br8 | 3.361 | 1 | 0.099 | 1.68 | 1.68 |
| Tl14–Br20 | 3.362 | 1 | 0.107 | 1.65 | 1.71 |
| Tl15–Br2 | 3.366 | 1 | 0.106 | 1.65 | 1.72 |
| Tl16–Br22 | 3.366 | 1 | 0.104 | 1.65 | 1.72 |
| Tl8–Br10 | 3.371 | 1 | 0.103 | 1.65 | 1.72 |
| Tl9–Br19 | 3.372 | 1 | 0.103 | 1.65 | 1.72 |
| Tl2–Br24 | 3.376 | 1 | 0.105 | 1.65 | 1.72 |
| Tl15–Br7 | 3.376 | 1 | 0.102 | 1.65 | 1.72 |
| Tl6–Br3 | 3.382 | 1 | 0.103 | 1.66 | 1.72 |
| Tl1–Br11 | 3.384 | 1 | 0.103 | 1.66 | 1.73 |
| Tl10–Br18 | 3.384 | 1 | 0.100 | 1.66 | 1.73 |
| Tl2–Br8 | 3.385 | 1 | 0.100 | 1.66 | 1.73 |
| Tl3–Br9 | 3.386 | 1 | 0.100 | 1.66 | 1.73 |
| Tl10–Br12 | 3.388 | 1 | 0.102 | 1.66 | 1.73 |
| Tl1–Br17 | 3.389 | 1 | 0.099 | 1.66 | 1.73 |
| Tl10–Br6 | 3.389 | 1 | 0.100 | 1.66 | 1.73 |
| Tl4–Br10 | 3.390 | 1 | 0.099 | 1.66 | 1.73 |
| Tl10–Br15 | 3.392 | 1 | 0.100 | 1.66 | 1.73 |
| Tl12–Br22 | 3.397 | 1 | 0.098 | 1.66 | 1.73 |
| Tl7–Br17 | 3.398 | 1 | 0.098 | 1.67 | 1.73 |
| Tl4–Br4 | 3.399 | 1 | 0.098 | 1.67 | 1.73 |
| Tl9–Br21 | 3.401 | 1 | 0.098 | 1.67 | 1.73 |
| Tl12–Br14 | 3.403 | 1 | 0.097 | 1.67 | 1.74 |
| Tl9–Br12 | 3.404 | 1 | 0.099 | 1.67 | 1.74 |
| Tl2–Br5 | 3.406 | 1 | 0.097 | 1.67 | 1.74 |
| Tl14–Br15 | 3.411 | 1 | 0.095 | 1.67 | 1.74 |
| Tl2–Br16 | 3.423 | 1 | 0.094 | 1.68 | 1.75 |
| Tl1–Br14 | 3.425 | 1 | 0.094 | 1.68 | 1.75 |
| Tl10–Br13 | 3.425 | 1 | 0.087 | 1.68 | 1.75 |
| Tl2–Br2 | 3.427 | 1 | 0.087 | 1.68 | 1.75 |
| Tl11–Br16 | 3.429 | 1 | 0.092 | 1.68 | 1.75 |
| Tl1–Br1 | 3.431 | 1 | 0.086 | 1.68 | 1.75 |
| Tl13–Br14 | 3.437 | 1 | 0.092 | 1.68 | 1.75 |
| Tl1–Br20 | 3.438 | 1 | 0.084 | 1.68 | 1.75 |
| Tl1–Br9 | 3.451 | 1 | 0.089 | 1.69 | 1.76 |
| Tl5–Br4 | 3.457 | 1 | 0.088 | 1.69 | 1.76 |
| Tl6–Br5 | 3.467 | 1 | 0.086 | 1.70 | 1.77 |
| Tl3–Br6 | 3.470 | 1 | 0.085 | 1.70 | 1.77 |
| Tl9–Br4 | 3.470 | 1 | 0.086 | 1.70 | 1.77 |
| Tl2–Br22 | 3.473 | 1 | 0.086 | 1.70 | 1.77 |
| Tl9–Br23 | 3.475 | 1 | 0.087 | 1.70 | 1.77 |
| Tl4–Br8 | 3.477 | 1 | 0.084 | 1.70 | 1.77 |
| Tl3–Br19 | 3.481 | 1 | 0.084 | 1.71 | 1.78 |
| Tl10–Br23 | 3.482 | 1 | 0.086 | 1.71 | 1.78 |
| Tl10–Br10 | 3.483 | 1 | 0.084 | 1.71 | 1.78 |
| Tl12–Br18 | 3.486 | 1 | 0.083 | 1.71 | 1.78 |
| Tl7–Br9 | 3.489 | 1 | 0.083 | 1.71 | 1.78 |
| Tl2–Br11 | 3.501 | 1 | 0.083 | 1.72 | 1.79 |
| Tl1–Br24 | 3.503 | 1 | 0.083 | 1.72 | 1.79 |
| Tl9–Br3 | 3.512 | 1 | 0.073 | 1.72 | 1.79 |
| Tl15–Br21 | 3.519 | 1 | 0.078 | 1.72 | 1.79 |
| Tl12–Br7 | 3.531 | 1 | 0.076 | 1.73 | 1.80 |
| Tl4–Br17 | 3.550 | 1 | 0.074 | 1.74 | 1.81 |
| Tl6–Br21 | 3.658 | 1 | 0.062 | 1.79 | 1.87 |
| Tl5–Br22 | 3.691 | 1 | 0.058 | 1.81 | 1.88 |
| Tl13–Br10 | 3.693 | 1 | 0.058 | 1.81 | 1.88 |
| Tl16–Br4 | 3.695 | 1 | 0.059 | 1.81 | 1.88 |
| Tl15–Br5 | 3.699 | 1 | 0.057 | 1.81 | 1.89 |
| Tl14–Br9 | 3.728 | 1 | 0.055 | 1.83 | 1.90 |
| Tl7–Br15 | 3.739 | 1 | 0.053 | 1.83 | 1.91 |
| Tl8–Br14 | 3.741 | 1 | 0.053 | 1.83 | 1.91 |
| Tl11–Cl3 | 3.273 | 1 | 0.101 | 1.64 | 1.64 |
| Tl6–Cl2 | 3.295 | 1 | 0.098 | 1.65 | 1.65 |
| Tl11–Cl1 | 3.302 | 1 | 0.096 | 1.65 | 1.65 |
| Tl13–Cl2 | 3.313 | 1 | 0.095 | 1.66 | 1.66 |
| Tl1–Cl2 | 3.314 | 1 | 0.094 | 1.66 | 1.66 |
| Tl5–Cl4 | 3.317 | 1 | 0.096 | 1.66 | 1.66 |
| Tl10–Cl1 | 3.330 | 1 | 0.086 | 1.67 | 1.67 |
| Tl3–Cl4 | 3.334 | 1 | 0.091 | 1.67 | 1.67 |
| Tl16–Cl3 | 3.338 | 1 | 0.092 | 1.67 | 1.67 |
| Tl2–Cl4 | 3.343 | 1 | 0.084 | 1.67 | 1.67 |
| Tl16–Cl4 | 3.355 | 1 | 0.086 | 1.68 | 1.68 |
| Tl13–Cl1 | 3.356 | 1 | 0.090 | 1.68 | 1.68 |
| Tl8–Cl2 | 3.357 | 1 | 0.082 | 1.68 | 1.68 |
| Tl5–Cl3 | 3.361 | 1 | 0.085 | 1.68 | 1.68 |
| Tl8–Cl1 | 3.421 | 1 | 0.076 | 1.71 | 1.71 |
| Tl9–Cl3 | 3.451 | 1 | 0.068 | 1.76 | 1.69 |
| Tl11–Cl2 | 3.494 | 1 | 0.068 | 1.75 | 1.75 |
| Sc1–Tl13 | 4.095 | 1 | 0.041 | 2.05 | 2.05 |
| Sc2–Tl7 | 4.210 | 1 | 0.041 | 2.15 | 2.06 |
| Sc2–Tl4 | 4.219 | 1 | 0.040 | 2.15 | 2.07 |
| Sc1–Tl12 | 4.240 | 1 | 0.040 | 2.16 | 2.08 |
| Sc1–Tl15 | 4.251 | 1 | 0.041 | 2.17 | 2.08 |
| Sc2–Tl14 | 4.251 | 1 | 0.040 | 2.17 | 2.08 |
| Tl5–Tl9 | 3.979 | 1 | 0.033 | 1.99 | 1.99 |
| Tl16–Tl2 | 3.989 | 1 | 0.033 | 1.99 | 1.99 |
| Tl1–Tl13 | 4.010 | 1 | 0.032 | 2.00 | 2.00 |
| Tl1–Tl7 | 4.017 | 1 | 0.032 | 2.01 | 2.01 |
| Tl10–Tl8 | 4.035 | 1 | 0.031 | 2.02 | 2.02 |
| Tl10–Tl14 | 4.041 | 1 | 0.031 | 2.02 | 2.02 |
| Tl15–Tl9 | 4.065 | 1 | 0.030 | 2.03 | 2.03 |
| Tl2–Tl6 | 4.107 | 1 | 0.028 | 2.05 | 2.05 |

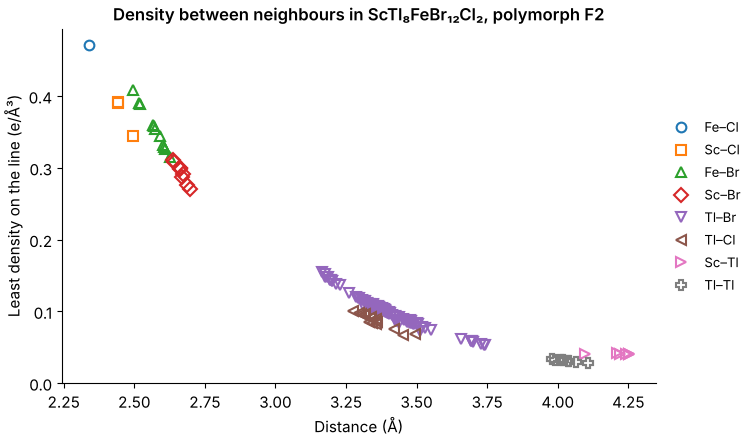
Ordering F2-121 (P1). The least electron density on the straight line between each pair of neighbours, against their distance.

This is the density in e/Å³ along the densest contact of each pair of elements, against the share of the way from the first atom to the second.

| Share | Fe–Cl, 2.34 Å | Sc–Cl, 2.44 Å | Fe–Br, 2.50 Å | Sc–Br, 2.64 Å | Tl–Br, 3.17 Å | Tl–Cl, 3.27 Å | Sc–Tl, 4.21 Å | Tl–Tl, 3.98 Å |
| --- | --- | --- | --- | --- | --- | --- | --- | --- |
| 0.15 | 21 | 8.38 | 18.5 | 7.79 | 15.7 | 14.3 | 2.71 | 7.55 |
| 0.20 | 10.1 | 5.76 | 8.02 | 4.92 | 6.04 | 5.27 | 0.723 | 2.22 |
| 0.25 | 4.2 | 3.23 | 3.14 | 2.49 | 2.29 | 1.96 | 0.202 | 0.754 |
| 0.30 | 1.78 | 1.62 | 1.31 | 1.15 | 0.957 | 0.813 | 0.0884 | 0.3 |
| 0.35 | 0.872 | 0.816 | 0.662 | 0.564 | 0.456 | 0.379 | 0.0618 | 0.134 |
| 0.40 | 0.55 | 0.485 | 0.449 | 0.353 | 0.25 | 0.198 | 0.0518 | 0.067 |
| 0.45 | 0.472 | 0.393 | 0.409 | 0.311 | 0.169 | 0.122 | 0.0452 | 0.0402 |
| 0.50 | 0.515 | 0.425 | 0.456 | 0.356 | 0.156 | 0.101 | 0.0415 | 0.0334 |
| 0.55 | 0.642 | 0.544 | 0.565 | 0.461 | 0.193 | 0.121 | 0.044 | 0.0412 |
| 0.60 | 0.852 | 0.748 | 0.745 | 0.635 | 0.285 | 0.187 | 0.0601 | 0.0696 |
| 0.65 | 1.15 | 1.05 | 1 | 0.89 | 0.457 | 0.327 | 0.107 | 0.139 |
| 0.70 | 1.53 | 1.45 | 1.38 | 1.25 | 0.746 | 0.591 | 0.232 | 0.308 |
| 0.75 | 1.92 | 1.87 | 2.13 | 1.86 | 1.19 | 1.04 | 0.579 | 0.764 |
| 0.80 | 2.54 | 2.38 | 5.15 | 4.02 | 2.06 | 1.65 | 1.71 | 2.23 |
| 0.85 | 7.22 | 5.92 | 21.1 | 16.4 | 6.62 | 2.33 | 6.09 | 7.54 |

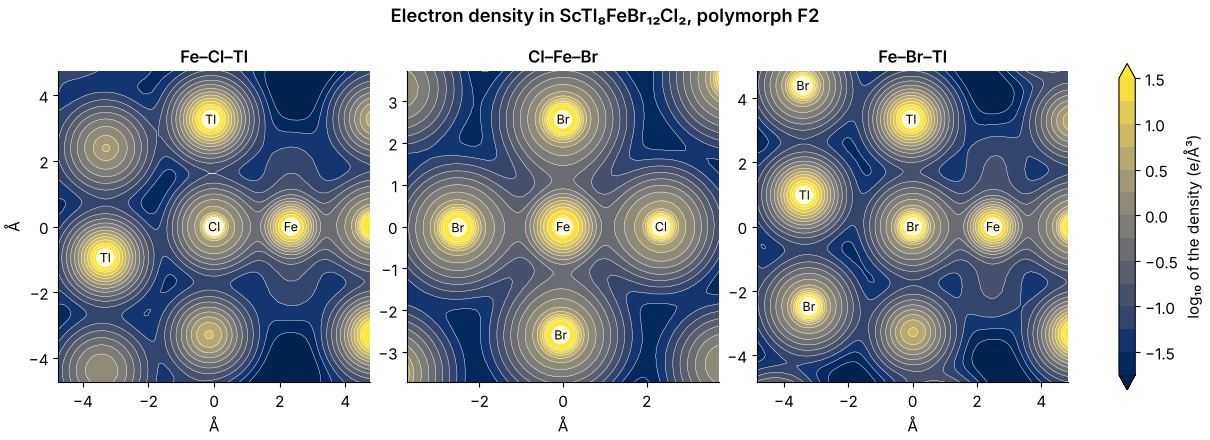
Ordering F2-121 (P1). The density of all electrons in planes through Fe–Cl–Tl, Cl–Fe–Br and Fe–Br–Tl, with contours a quarter of a decade apart. Atoms within 0.35 Å of a plane are labelled.

The electron localisation function, ELF, is near 1 where electrons pair, 0.5 in a uniform gas, and near 0 between closed shells. It was found from the smooth valence orbitals, as the mean of the two spins', on a grid of 56×72×90 points, so it is only qualitative near a nucleus, and means nothing inside the cores. These are its values along the same lines.

| Share | Fe–Cl | Sc–Cl | Fe–Br | Sc–Br | Tl–Br | Tl–Cl | Sc–Tl | Tl–Tl |
| --- | --- | --- | --- | --- | --- | --- | --- | --- |
| 0.25 | 0.58 | 0.86 | 0.53 | 0.85 | 0.27 | 0.29 | 0.08 | 0.40 |
| 0.30 | 0.39 | 0.73 | 0.33 | 0.65 | 0.38 | 0.40 | 0.02 | 0.36 |
| 0.35 | 0.21 | 0.42 | 0.19 | 0.32 | 0.35 | 0.37 | 0.03 | 0.28 |
| 0.40 | 0.18 | 0.19 | 0.22 | 0.15 | 0.23 | 0.24 | 0.04 | 0.14 |
| 0.45 | 0.30 | 0.18 | 0.38 | 0.21 | 0.13 | 0.11 | 0.04 | 0.04 |
| 0.50 | 0.50 | 0.39 | 0.58 | 0.49 | 0.15 | 0.07 | 0.03 | 0.02 |
| 0.55 | 0.70 | 0.68 | 0.74 | 0.75 | 0.35 | 0.17 | 0.03 | 0.04 |
| 0.60 | 0.82 | 0.82 | 0.83 | 0.84 | 0.65 | 0.49 | 0.06 | 0.16 |
| 0.65 | 0.86 | 0.86 | 0.85 | 0.87 | 0.82 | 0.76 | 0.18 | 0.31 |
| 0.70 | 0.85 | 0.86 | 0.85 | 0.87 | 0.87 | 0.85 | 0.33 | 0.38 |
| 0.75 | 0.81 | 0.83 | 0.81 | 0.84 | 0.88 | 0.89 | 0.41 | 0.41 |

| Pair | Mean ELF where the density is least |
| --- | --- |
| Fe–Cl | 0.30 |
| Sc–Cl | 0.20 |
| Fe–Br | 0.34 |
| Sc–Br | 0.18 |
| Tl–Br | 0.09 |
| Tl–Cl | 0.06 |
| Sc–Tl | 0.03 |
| Tl–Tl | 0.02 |

Its maxima above 0.6 that lie over 0.45 Å from every nucleus mark bonding pairs, lone pairs, or the closed outer shell of an anion or a cation. One this close to a heavy atom can lie inside its core. In a void with almost no density the function is unreliable. Those over 0.5 Å beyond the nearest atom's covalent radius aren't listed. This is the highest beside each site.

| Nearest site | ELF | Fractional position | Distance (Å) | Next nearest | Its distance (Å) |
| --- | --- | --- | --- | --- | --- |
| Br1 | 0.90 | 0.089 0.542 0.178 | 0.86 | Fe1 | 2.88 |
| Br20 | 0.90 | 0.411 0.958 0.333 | 0.80 | Fe2 | 2.78 |
| Br3 | 0.90 | 0.893 0.458 0.833 | 0.84 | Fe1 | 2.78 |
| Br15 | 0.90 | 0.357 0.778 0.622 | 0.83 | Fe2 | 2.99 |
| Br5 | 0.90 | 0.857 0.278 0.122 | 0.82 | Fe1 | 2.99 |
| Br10 | 0.90 | 0.036 0.694 0.811 | 0.80 | Tl10 | 2.85 |
| Br22 | 0.90 | 0.536 0.194 0.311 | 0.81 | Tl2 | 2.85 |
| Cl3 | 0.90 | 0.589 0.042 0.667 | 0.80 | Fe2 | 2.68 |
| Br13 | 0.90 | 0.911 0.569 0.678 | 0.81 | Br3 | 2.91 |
| Br2 | 0.90 | 0.411 0.056 0.178 | 0.85 | Br20 | 2.88 |
| Br18 | 0.90 | 0.768 0.903 0.456 | 0.80 | Tl12 | 2.80 |
| Br6 | 0.90 | 0.732 0.583 0.056 | 0.86 | Tl3 | 2.66 |
| Br4 | 0.90 | 0.143 0.264 0.633 | 0.85 | Sc2 | 3.14 |
| Br16 | 0.90 | 0.232 0.083 0.556 | 0.84 | Tl11 | 2.64 |
| Br14 | 0.90 | 0.643 0.764 0.133 | 0.82 | Sc1 | 3.14 |
| Br8 | 0.89 | 0.268 0.389 0.956 | 0.87 | Tl4 | 2.83 |
| Br9 | 0.89 | 0.857 0.736 0.356 | 0.81 | Sc2 | 3.20 |
| Br21 | 0.89 | 0.357 0.236 0.867 | 0.87 | Tl6 | 3.11 |
| Br7 | 0.89 | 0.786 0.097 0.044 | 0.84 | Tl12 | 2.84 |
| Br17 | 0.89 | 0.286 0.597 0.544 | 0.86 | Tl4 | 2.82 |
| Br19 | 0.89 | 0.714 0.403 0.456 | 0.79 | Tl3 | 2.82 |
| Cl1 | 0.89 | 0.571 0.931 0.822 | 0.79 | Cl3 | 2.93 |
| Cl4 | 0.89 | 0.107 0.431 0.333 | 0.79 | Sc2 | 2.89 |
| Cl2 | 0.89 | 0.232 0.903 0.956 | 0.79 | Tl11 | 2.82 |
| Br11 | 0.89 | 0.125 0.056 0.244 | 0.83 | Tl2 | 2.69 |
| Br24 | 0.89 | 0.375 0.556 0.256 | 0.86 | Tl1 | 2.65 |
| Br23 | 0.89 | 0.625 0.556 0.756 | 0.86 | Tl10 | 2.63 |
| Br12 | 0.89 | 0.875 0.944 0.744 | 0.84 | Tl10 | 2.56 |
| Sc1 | 0.88 | 0.554 0.014 0.989 | 0.56 | Br7 | 2.15 |
| Sc2 | 0.88 | 0.946 0.486 0.500 | 0.54 | Br19 | 2.16 |

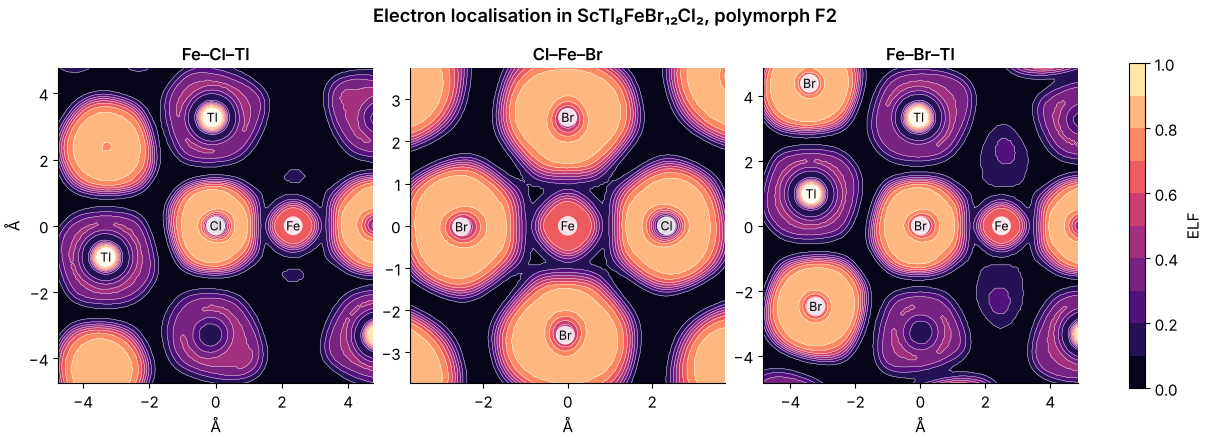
Ordering F2-121 (P1). The electron localisation function of the valence electrons in planes through Fe–Cl–Tl, Cl–Fe–Br and Fe–Br–Tl. Atoms within 0.35 Å of a plane are labelled, and values inside their cores mean nothing. Any specks or ragged edges where the density is low are numerical noise.

VASP averages an electron's electrostatic energy in the smooth density over a small sphere round each nucleus. Between atoms of one element, a lower energy tends to bind the core electrons more tightly. It isn't a core level, which also feels exchange and correlation, and the true shape of the atom's own shells inside its sphere. So calculated core levels can split by more or less. These are VASP's values in eV, with the atoms in order of atomic number.

```
 average (electrostatic) potential at core
       1-152.1179       2-152.3655       3-152.2391       4-152.1257       5-107.4816
       6-107.4821       7 -97.9669       8 -98.0337       9 -68.7605      10 -68.6024
      11 -68.7543      12 -68.6030      13 -68.7160      14 -68.9468      15 -68.8465
      16 -68.9496      17 -68.6021      18 -68.7261      19 -68.0822      20 -68.1219
      21 -68.5935      22 -68.6214      23 -68.7245      24 -68.9607      25 -68.8887
      26 -68.9665      27 -68.9182      28 -68.7508      29 -68.6292      30 -68.7272
      31 -68.0466      32 -68.0690      33 -57.2539      34 -57.1762      35 -57.0660
      36 -57.0598      37 -57.1990      38 -57.1431      39 -57.1588      40 -57.1990
      41 -57.2460      42 -57.1554      43 -57.1005      44 -57.0693      45 -57.2061
      46 -57.0979      47 -57.1493      48 -57.1513
```

| Site | Energy at the core (eV) | Below the element's mean (eV) | Madelung potential of the Bader charges (V) | Of the nominal charges (V) |
| --- | --- | --- | --- | --- |
| Sc1 | -107.482 | 0.00 | -14.10 | -21.35 |
| Sc2 | -107.482 | 0.00 | -13.82 | -21.25 |
| Tl1 | -57.254 | +0.10 | -5.65 | -8.24 |
| Tl2 | -57.176 | +0.02 | -5.84 | -8.37 |
| Tl3 | -57.066 | -0.09 | -5.55 | -7.95 |
| Tl4 | -57.060 | -0.09 | -5.49 | -7.98 |
| Tl5 | -57.199 | +0.05 | -5.26 | -7.54 |
| Tl6 | -57.143 | -0.01 | -5.32 | -7.70 |
| Tl7 | -57.159 | +0.01 | -5.16 | -7.71 |
| Tl8 | -57.199 | +0.05 | -5.31 | -7.53 |
| Tl9 | -57.246 | +0.09 | -5.65 | -8.17 |
| Tl10 | -57.155 | 0.00 | -5.86 | -8.31 |
| Tl11 | -57.100 | -0.05 | -5.62 | -7.74 |
| Tl12 | -57.069 | -0.08 | -5.51 | -8.05 |
| Tl13 | -57.206 | +0.05 | -5.24 | -7.49 |
| Tl14 | -57.098 | -0.05 | -5.28 | -7.82 |
| Tl15 | -57.149 | 0.00 | -5.19 | -7.70 |
| Tl16 | -57.151 | 0.00 | -5.37 | -7.65 |
| Fe1 | -97.967 | -0.03 | -11.81 | -21.85 |
| Fe2 | -98.034 | +0.03 | -12.23 | -22.06 |
| Br1 | -68.760 | +0.11 | +5.17 | +9.36 |
| Br2 | -68.602 | -0.05 | +5.96 | +8.83 |
| Br3 | -68.754 | +0.10 | +5.08 | +9.24 |
| Br4 | -68.603 | -0.05 | +5.94 | +8.74 |
| Br5 | -68.716 | +0.07 | +5.15 | +9.02 |
| Br6 | -68.947 | +0.30 | +5.65 | +9.69 |
| Br7 | -68.847 | +0.20 | +6.40 | +9.37 |
| Br8 | -68.950 | +0.30 | +5.65 | +9.64 |
| Br9 | -68.602 | -0.05 | +5.93 | +8.68 |
| Br10 | -68.726 | +0.08 | +5.18 | +9.12 |
| Br11 | -68.082 | -0.57 | +4.17 | +5.89 |
| Br12 | -68.122 | -0.53 | +4.19 | +6.07 |
| Br13 | -68.594 | -0.06 | +5.97 | +8.86 |
| Br14 | -68.621 | -0.03 | +5.90 | +8.68 |
| Br15 | -68.725 | +0.07 | +5.14 | +9.01 |
| Br16 | -68.961 | +0.31 | +5.65 | +9.63 |
| Br17 | -68.889 | +0.24 | +6.40 | +9.40 |
| Br18 | -68.966 | +0.32 | +5.64 | +9.64 |
| Br19 | -68.918 | +0.27 | +6.42 | +9.50 |
| Br20 | -68.751 | +0.10 | +5.19 | +9.19 |
| Br21 | -68.629 | -0.02 | +5.93 | +8.80 |
| Br22 | -68.727 | +0.08 | +5.14 | +9.00 |
| Br23 | -68.047 | -0.60 | +4.13 | +5.86 |
| Br24 | -68.069 | -0.58 | +4.12 | +5.84 |
| Cl1 | -152.118 | -0.09 | +6.84 | +10.01 |
| Cl2 | -152.365 | +0.15 | +7.36 | +10.49 |
| Cl3 | -152.239 | +0.03 | +6.05 | +10.37 |
| Cl4 | -152.126 | -0.09 | +6.88 | +9.93 |

The Madelung potentials are Ewald sums over point charges at the other nuclei. A higher one binds electrons more tightly, but it leaves out the atom's own charge and the shapes of its neighbours, so it need not follow small shifts. Their energy, E = ½ Σ qV, is -2.66 eV per atom with the Bader charges and -6.60 with the nominal ones.

### Ordering F2-1 (P-1)

The cell has 48 atoms, and these vectors in Å, which fix the axes x, y and z and all fractional coordinates: a₁ = (9.2902, -0.0029, 0.0006); a₂ = (0.0259, 12.0993, -0.0165); a₃ = (0.0264, 4.7854, 13.4439). The density is that of r²SCAN+rVV10 in VASP at 600 eV, on a 2×2×2 mesh of k-points, and is tabulated on a grid of 160×216×240 points. A Hubbard U − J of 2.5 eV on the d shell of Fe is added, as calculated in VASP for this composition, chosen within the range tried to match HSE06's moment, and the structure is kept as it was relaxed, without a U and with the relaxation's own spins. The spins are in the lowest collinear order that was found for a cell of 48 atoms, with opposed sublattices.

```
       N       E                     dE             d eps       ncg     rms          rms(c)
DAV:   1     0.925461520781E+04    0.92546E+04   -0.22332E+05  9992   0.211E+03
DAV:   2     0.103378743034E+04   -0.82208E+04   -0.80048E+04 10456   0.834E+02
DAV:   3    -0.901896166183E+03   -0.19357E+04   -0.18154E+04 18352   0.578E+02
DAV:   4    -0.134365867902E+04   -0.44176E+03   -0.41952E+03 18680   0.252E+02
DAV:   5    -0.142104810392E+04   -0.77389E+02   -0.75621E+02 18688   0.982E+01
DAV:   6    -0.143643595061E+04   -0.15388E+02   -0.15129E+02 18688   0.455E+01    0.296E+01
DAV:   7    -0.129390408667E+04    0.14253E+03   -0.12266E+02 15832   0.916E+01    0.148E+01
DAV:   8    -0.128860631245E+04    0.52978E+01   -0.28097E+01 18632   0.633E+01    0.110E+01
DAV:   9    -0.128819982881E+04    0.40648E+00   -0.13116E+01 17776   0.117E+01    0.107E+01
DAV:  10    -0.128956372105E+04   -0.13639E+01   -0.94429E+00 17848   0.394E+01    0.103E+01
DAV:  11    -0.128851165473E+04    0.10521E+01   -0.22913E+00 16304   0.169E+01    0.610E+00
DAV:  12    -0.128834366998E+04    0.16798E+00   -0.35163E+00 18376   0.212E+01    0.368E+00
DAV:  13    -0.128837543629E+04   -0.31766E-01   -0.64100E-01 18120   0.618E+00    0.229E+00
DAV:  14    -0.128844402890E+04   -0.68593E-01   -0.18913E-01 16896   0.475E+00    0.217E+00
DAV:  15    -0.128840281479E+04    0.41214E-01   -0.14617E-01 17512   0.516E+00    0.120E+00
DAV:  16    -0.128840621166E+04   -0.33969E-02   -0.29145E-02 18248   0.824E-01    0.345E-01
DAV:  17    -0.128840636126E+04   -0.14960E-03   -0.82927E-03 18480   0.744E-01    0.125E-01
DAV:  18    -0.128840643393E+04   -0.72665E-04   -0.15873E-03 16072   0.264E-01    0.136E-01
DAV:  19    -0.128840658684E+04   -0.15291E-03   -0.10871E-03 14376   0.279E-01    0.157E-01
DAV:  20    -0.128840632425E+04    0.26259E-03   -0.10505E-03 16184   0.417E-01    0.259E-02
DAV:  21    -0.128840636450E+04   -0.40252E-04   -0.30922E-04 13512   0.123E-01    0.466E-02
DAV:  22    -0.128840632957E+04    0.34927E-04   -0.39963E-05  8168   0.884E-02    0.237E-02
DAV:  23    -0.128840632102E+04    0.85499E-05   -0.10865E-04 10600   0.507E-02
   1 F= -.12884063E+04 E0= -.12884063E+04  d E =-.174174E-30  mag=     0.0000
```

This is critic2's table, with the atoms in order of atomic number. Volumes are in bohr³, each of 0.14818 Å³. The last column has the valence electrons in each basin, and the columns cp, ncp and mult, which label the sites, aren't used. Nor are Pop and Lap, the sums of the whole density and its Laplacian, which the cusps spoil.

```
* Integrated atomic properties
# Integrable properties 1 to 4
# Id   cp   ncp   Name  Z   mult     Volume            Pop             Lap          electrons
  1    1    1      Cl   17  --   1.95782607E+02  1.79566488E+01 -3.40517914E-01  7.72144811E+00
  2    2    2      Cl   17  --   1.95863950E+02  1.74890174E+01  2.35801055E+00  7.72158760E+00
  3    3    1      Cl   17  --   1.95782665E+02  1.79566456E+01 -3.40565401E-01  7.72144857E+00
  4    4    2      Cl   17  --   1.95863835E+02  1.74890235E+01  2.35795597E+00  7.72158675E+00
  5    5    3      Sc   21  --   6.88946257E+01  2.65210964E+01 -2.11474651E+00  9.06187560E+00
  6    6    4      Sc   21  --   6.88763908E+01  2.65213573E+01 -2.61083824E+00  9.06213526E+00
  7    7    5      Fe   26  --   6.96547372E+01  4.11262386E+01  5.83655818E+00  1.44950067E+01
  8    8    6      Fe   26  --   6.96165030E+01  4.11263025E+01  6.18127540E+00  1.44950578E+01
  9    9    7      Br   35  --   2.42814971E+02  3.62033540E+01 -2.67763224E-01  7.60721437E+00
  10   10   8      Br   35  --   2.55259301E+02  3.50951827E+01  3.67565210E-01  7.68338931E+00
  11   11   9      Br   35  --   2.30744513E+02  3.42343379E+01 -1.68774920E+00  7.67392088E+00
  12   12   10     Br   35  --   2.29658697E+02  3.42933177E+01 -1.35003263E+00  7.67331213E+00
  13   13   9      Br   35  --   2.30744513E+02  3.42343369E+01 -1.68774305E+00  7.67392079E+00
  14   14   10     Br   35  --   2.29658678E+02  3.42933181E+01 -1.35004030E+00  7.67331129E+00
  15   15   7      Br   35  --   2.42814926E+02  3.62033576E+01 -2.67755203E-01  7.60721384E+00
  16   16   8      Br   35  --   2.55259290E+02  3.50951828E+01  3.67665814E-01  7.68338907E+00
  17   17   11     Br   35  --   2.57379722E+02  3.57341115E+01  3.13054302E-01  7.65755066E+00
  18   18   11     Br   35  --   2.57379671E+02  3.57341133E+01  3.13052850E-01  7.65754996E+00
  19   19   12     Br   35  --   2.19973592E+02  3.44960416E+01 -2.74119291E+00  7.59444815E+00
  20   20   13     Br   35  --   2.20357287E+02  3.47920553E+01 -9.07493767E-01  7.59460306E+00
  21   21   14     Br   35  --   2.55236552E+02  3.50350849E+01  8.07833552E-01  7.68288815E+00
  22   22   15     Br   35  --   2.42888462E+02  3.45132205E+01 -1.94695103E+00  7.60788179E+00
  23   23   16     Br   35  --   2.25510144E+02  3.41575402E+01  8.56432514E-01  7.62467100E+00
  24   24   17     Br   35  --   2.24601371E+02  3.41780863E+01 -5.79341257E-01  7.62387406E+00
  25   25   16     Br   35  --   2.25510186E+02  3.41575406E+01  8.56426831E-01  7.62467160E+00
  26   26   17     Br   35  --   2.24601358E+02  3.41780868E+01 -5.79353927E-01  7.62387452E+00
  27   27   12     Br   35  --   2.19973557E+02  3.44960425E+01 -2.74112827E+00  7.59444761E+00
  28   28   13     Br   35  --   2.20357324E+02  3.47920532E+01 -9.07638414E-01  7.59460376E+00
  29   29   14     Br   35  --   2.55236538E+02  3.50350850E+01  8.07841972E-01  7.68288763E+00
  30   30   15     Br   35  --   2.42888437E+02  3.45132224E+01 -1.94695028E+00  7.60788043E+00
  31   31   18     Br   35  --   2.57510464E+02  3.43791474E+01  2.66124811E-01  7.65736537E+00
  32   32   18     Br   35  --   2.57510398E+02  3.43791498E+01  2.66133950E-01  7.65736482E+00
  33   33   19     Tl   81  --   2.10923969E+02  7.87137643E+01 -4.33828315E-01  1.42775240E+01
  34   34   20     Tl   81  --   2.11818798E+02  8.00906220E+01 -4.22489435E-01  1.42762512E+01
  35   35   21     Tl   81  --   2.16206452E+02  7.67858727E+01 -4.07966880E-01  1.42850390E+01
  36   36   21     Tl   81  --   2.16206460E+02  7.67858737E+01 -4.07977565E-01  1.42850385E+01
  37   37   22     Tl   81  --   2.14047698E+02  8.08989493E+01  1.82415068E+00  1.43055686E+01
  38   38   23     Tl   81  --   2.13038077E+02  7.89945265E+01 -4.57909015E-01  1.42919181E+01
  39   39   22     Tl   81  --   2.14047737E+02  8.08989493E+01  1.82401417E+00  1.43055685E+01
  40   40   23     Tl   81  --   2.13038089E+02  7.89945258E+01 -4.57885534E-01  1.42919185E+01
  41   41   19     Tl   81  --   2.10923968E+02  7.87137655E+01 -4.33823559E-01  1.42775229E+01
  42   42   20     Tl   81  --   2.11818785E+02  8.00906216E+01 -4.22513450E-01  1.42762512E+01
  43   43   24     Tl   81  --   2.16107302E+02  7.72740115E+01 -5.90373437E-01  1.42848286E+01
  44   44   24     Tl   81  --   2.16107324E+02  7.72740126E+01 -5.90421304E-01  1.42848291E+01
  45   45   25     Tl   81  --   2.13046249E+02  7.74014953E+01 -7.25613920E-01  1.42928362E+01
  46   46   26     Tl   81  --   2.14130983E+02  7.74512391E+01  2.42006254E+00  1.43048446E+01
  47   47   25     Tl   81  --   2.13046240E+02  7.74014961E+01 -7.25644461E-01  1.42928360E+01
  48   48   26     Tl   81  --   2.14130979E+02  7.74512389E+01  2.42008911E+00  1.43048450E+01
------------------------------------------------------------------------------------------------
  Sum                            1.02028444E+04  2.29563026E+03 -3.76878528E-10  4.90000000E+02
```

critic2 took 38.3 s, reading the grids included, with 16 threads (AMD EPYC).

The basins hold 490.000 of the cell's 490 valence electrons, and fill 1511.91 of its 1511.91 Å³. An atom's charge is the valence count that the calculation gives it, less the electrons N in its basin. Its radius is that of a sphere of the basin's volume.

The moments are sums of VASP's spin density in soft-edged spheres round the atoms, as large as can be without overlapping (radii Fe 1.14 Å, Br 1.14 Å). They miss the spin between the spheres, so they can lie below VASP's projected moments.

| Site | Atoms | Fractional position | Valence | N | Charge (e) | Volume (Å³) | Radius (Å) | Moment in a sphere (μB) |
| --- | --- | --- | --- | --- | --- | --- | --- | --- |
| Sc1 | 1 | 0.000 0.500 0.000 | 11 | 9.062 | +1.938 | 10.21 | 1.35 | 0.00 |
| Sc2 | 1 | 0.500 0.000 0.000 | 11 | 9.062 | +1.938 | 10.21 | 1.35 | 0.00 |
| Tl1 | 2 | 0.250 0.266 0.747 | 15 | 14.277 | +0.723 | 31.26 | 1.95 | 0.00, 0.00 |
| Tl2 | 2 | 0.250 0.767 0.747 | 15 | 14.276 | +0.724 | 31.39 | 1.96 | 0.00, 0.00 |
| Tl3 | 2 | 0.771 0.491 0.753 | 15 | 14.285 | +0.715 | 32.04 | 1.97 | 0.00, 0.00 |
| Tl4 | 2 | 0.899 0.842 0.476 | 15 | 14.306 | +0.694 | 31.72 | 1.96 | -0.01, -0.01 |
| Tl5 | 2 | 0.105 0.842 0.981 | 15 | 14.292 | +0.708 | 31.57 | 1.96 | 0.00, 0.00 |
| Tl6 | 2 | 0.271 0.012 0.246 | 15 | 14.285 | +0.715 | 32.02 | 1.97 | 0.00, 0.00 |
| Tl7 | 2 | 0.396 0.343 0.978 | 15 | 14.293 | +0.707 | 31.57 | 1.96 | 0.00, 0.00 |
| Tl8 | 2 | 0.602 0.341 0.479 | 15 | 14.305 | +0.695 | 31.73 | 1.96 | +0.01, +0.01 |
| Fe1 | 1 | 0.000 0.500 0.500 | 16 | 14.495 | +1.505 | 10.32 | 1.35 | +4.06 |
| Fe2 | 1 | 0.500 0.000 0.500 | 16 | 14.495 | +1.505 | 10.32 | 1.35 | -4.06 |
| Br1 | 2 | 0.080 0.684 0.359 | 7 | 7.607 | -0.607 | 35.98 | 2.05 | +0.09, +0.09 |
| Br2 | 2 | 0.912 0.688 0.851 | 7 | 7.683 | -0.683 | 37.83 | 2.08 | 0.00, 0.00 |
| Br3 | 2 | 0.735 0.409 0.010 | 7 | 7.674 | -0.674 | 34.19 | 2.01 | 0.00, 0.00 |
| Br4 | 2 | 0.765 0.909 0.010 | 7 | 7.673 | -0.673 | 34.03 | 2.01 | 0.00, 0.00 |
| Br5 | 2 | 0.071 0.005 0.754 | 7 | 7.658 | -0.658 | 38.14 | 2.09 | 0.00, 0.00 |
| Br6 | 2 | 0.571 0.905 0.375 | 7 | 7.594 | -0.594 | 32.60 | 1.98 | -0.10, -0.10 |
| Br7 | 2 | 0.930 0.403 0.376 | 7 | 7.595 | -0.595 | 32.65 | 1.98 | +0.10, +0.10 |
| Br8 | 2 | 0.589 0.187 0.850 | 7 | 7.683 | -0.683 | 37.82 | 2.08 | 0.00, 0.00 |
| Br9 | 2 | 0.421 0.185 0.360 | 7 | 7.608 | -0.608 | 35.99 | 2.05 | -0.09, -0.09 |
| Br10 | 2 | 0.240 0.915 0.503 | 7 | 7.625 | -0.625 | 33.42 | 2.00 | -0.08, -0.08 |
| Br11 | 2 | 0.260 0.415 0.503 | 7 | 7.624 | -0.624 | 33.28 | 2.00 | +0.08, +0.08 |
| Br12 | 2 | 0.572 0.496 0.248 | 7 | 7.657 | -0.657 | 38.16 | 2.09 | 0.00, 0.00 |
| Cl1 | 2 | 0.067 0.397 0.884 | 7 | 7.721 | -0.721 | 29.01 | 1.91 | 0.00, 0.00 |
| Cl2 | 2 | 0.433 0.896 0.885 | 7 | 7.722 | -0.722 | 29.02 | 1.91 | 0.00, 0.00 |

For an error bar the charges were found again in r²SCAN+U with lighter settings: 500 eV, a 1×1×1 mesh, a grid of 128×180×200 points and no rVV10.

```
* Integrated atomic properties
# Integrable properties 1 to 4
# Id   cp   ncp   Name  Z   mult     Volume            Pop             Lap          electrons
  1    1    1      Cl   17  --   1.95531353E+02  1.71670015E+01 -9.11049705E-01  7.71864417E+00
  2    2    2      Cl   17  --   1.95609757E+02  1.73366764E+01  1.55928594E+00  7.71869934E+00
  3    3    1      Cl   17  --   1.95531353E+02  1.71670015E+01 -9.11049703E-01  7.71864417E+00
  4    4    2      Cl   17  --   1.95609757E+02  1.73366764E+01  1.55928594E+00  7.71869934E+00
  5    5    3      Sc   21  --   6.89632268E+01  3.33260544E+01 -4.37864266E+00  9.05921414E+00
  6    6    4      Sc   21  --   6.89445931E+01  3.33263502E+01 -5.09170977E+00  9.05949374E+00
  7    7    5      Fe   26  --   6.94342215E+01  5.55525004E+01  9.56290727E+00  1.44875404E+01
  8    8    6      Fe   26  --   6.93955745E+01  5.55521934E+01  1.06825971E+01  1.44875845E+01
  9    9    7      Br   35  --   2.42980237E+02  3.74701970E+01  5.20511229E+00  7.60839368E+00
  10   10   8      Br   35  --   2.55341039E+02  3.50194239E+01  3.20639850E+00  7.68258354E+00
  11   11   9      Br   35  --   2.30724645E+02  3.56148757E+01 -6.42486057E-01  7.67887721E+00
  12   12   10     Br   35  --   2.29631385E+02  3.47920456E+01 -9.47263445E-01  7.67817000E+00
  13   13   9      Br   35  --   2.30724645E+02  3.56148757E+01 -6.42486057E-01  7.67887721E+00
  14   14   10     Br   35  --   2.29631385E+02  3.47920456E+01 -9.47263446E-01  7.67817000E+00
  15   15   7      Br   35  --   2.42980237E+02  3.74701970E+01  5.20511229E+00  7.60839368E+00
  16   16   8      Br   35  --   2.55341039E+02  3.50194239E+01  3.20639850E+00  7.68258354E+00
  17   17   11     Br   35  --   2.57430185E+02  3.73993808E+01 -1.12721437E+00  7.66112914E+00
  18   18   11     Br   35  --   2.57430185E+02  3.73993808E+01 -1.12721437E+00  7.66112914E+00
  19   19   12     Br   35  --   2.19871633E+02  4.65502931E+01 -8.84480026E-01  7.59203227E+00
  20   20   13     Br   35  --   2.20252367E+02  3.46610701E+01 -3.45669426E+00  7.59214234E+00
  21   21   14     Br   35  --   2.55308535E+02  3.45933304E+01 -4.38355508E+00  7.68202251E+00
  22   22   15     Br   35  --   2.43061766E+02  3.58066765E+01 -2.08278175E+00  7.60910790E+00
  23   23   16     Br   35  --   2.25443718E+02  3.41324628E+01  8.60438258E-01  7.62796631E+00
  24   24   17     Br   35  --   2.24529785E+02  3.41191323E+01  6.34987915E-01  7.62710319E+00
  25   25   16     Br   35  --   2.25443718E+02  3.41324628E+01  8.60438257E-01  7.62796631E+00
  26   26   17     Br   35  --   2.24529785E+02  3.41191323E+01  6.34987915E-01  7.62710319E+00
  27   27   12     Br   35  --   2.19871633E+02  4.65502931E+01 -8.84480020E-01  7.59203227E+00
  28   28   13     Br   35  --   2.20252367E+02  3.46610701E+01 -3.45669425E+00  7.59214234E+00
  29   29   14     Br   35  --   2.55308535E+02  3.45933304E+01 -4.38355508E+00  7.68202251E+00
  30   30   15     Br   35  --   2.43061766E+02  3.58066765E+01 -2.08278175E+00  7.60910790E+00
  31   31   18     Br   35  --   2.57565400E+02  3.58706891E+01 -8.57210719E-01  7.66094533E+00
  32   32   18     Br   35  --   2.57565400E+02  3.58706891E+01 -8.57210718E-01  7.66094533E+00
  33   33   19     Tl   81  --   2.11033898E+02  8.30848791E+01 -1.71433680E-01  1.42747751E+01
  34   34   20     Tl   81  --   2.11928708E+02  8.17783304E+01 -6.26823103E-01  1.42734875E+01
  35   35   21     Tl   81  --   2.16211048E+02  7.51254242E+01  5.15656564E-01  1.42856625E+01
  36   36   21     Tl   81  --   2.16211048E+02  7.51254242E+01  5.15656565E-01  1.42856625E+01
  37   37   22     Tl   81  --   2.14173969E+02  7.81512923E+01 -3.97905060E+00  1.43073440E+01
  38   38   23     Tl   81  --   2.13022459E+02  7.42345172E+01 -2.72776588E+00  1.42904867E+01
  39   39   22     Tl   81  --   2.14173969E+02  7.81512923E+01 -3.97905060E+00  1.43073440E+01
  40   40   23     Tl   81  --   2.13022459E+02  7.42345172E+01 -2.72776589E+00  1.42904867E+01
  41   41   19     Tl   81  --   2.11033898E+02  8.30848791E+01 -1.71433681E-01  1.42747751E+01
  42   42   20     Tl   81  --   2.11928708E+02  8.17783304E+01 -6.26823103E-01  1.42734875E+01
  43   43   24     Tl   81  --   2.16114994E+02  7.58949232E+01  9.65646435E-01  1.42854208E+01
  44   44   24     Tl   81  --   2.16114994E+02  7.58949232E+01  9.65646434E-01  1.42854208E+01
  45   45   25     Tl   81  --   2.13023370E+02  7.38177670E+01  5.94647063E-01  1.42913196E+01
  46   46   26     Tl   81  --   2.14263127E+02  7.91415073E+01  3.86805975E+00  1.43067707E+01
  47   47   25     Tl   81  --   2.13023370E+02  7.38177670E+01  5.94647064E-01  1.42913196E+01
  48   48   26     Tl   81  --   2.14263127E+02  7.91415073E+01  3.86805975E+00  1.43067707E+01
------------------------------------------------------------------------------------------------
  Sum                            1.02028444E+04  2.36128089E+03 -1.81600068E-10  4.90000000E+02
```

critic2 took 15.9 s, reading the grids included, with 16 threads (AMD EPYC).

Then they were found with those settings in the hybrid HSE06, with no U.

```
       N       E                     dE             d eps       ncg     rms          rms(c)
DAV:   1    -0.203200346164E+03   -0.20320E+03   -0.93698E+00  1760   0.131E+01    0.190E+00
DAV:   2    -0.203283985713E+03   -0.83640E-01   -0.67738E-01  2144   0.510E+00    0.193E+00
DAV:   3    -0.203274693513E+03    0.92922E-02   -0.46289E-02  1792   0.143E+00    0.151E+00
DAV:   4    -0.203269375092E+03    0.53184E-02   -0.15501E-02  1568   0.668E-01    0.116E+00
DAV:   5    -0.203267540917E+03    0.18342E-02   -0.51169E-03  1056   0.467E-01    0.880E-01
DAV:   6    -0.203266849930E+03    0.69099E-03   -0.26661E-03   896   0.334E-01    0.663E-01
DAV:   7    -0.203266510449E+03    0.33948E-03   -0.21915E-03   864   0.320E-01    0.498E-01
DAV:   8    -0.203266323803E+03    0.18665E-03   -0.80630E-04   736   0.268E-01    0.373E-01
DAV:   9    -0.203266227164E+03    0.96640E-04   -0.63338E-04   736   0.274E-01    0.280E-01
DAV:  10    -0.203266188156E+03    0.39007E-04   -0.59538E-04   736   0.238E-01    0.211E-01
DAV:  11    -0.203266183023E+03    0.51329E-05   -0.51008E-04   736   0.264E-01    0.159E-01
DAV:  12    -0.203266196480E+03   -0.13457E-04   -0.45700E-04   736   0.220E-01    0.120E-01
DAV:  13    -0.203266218428E+03   -0.21947E-04   -0.39307E-04   688   0.235E-01    0.900E-02
DAV:  14    -0.203266242229E+03   -0.23802E-04   -0.33995E-04   688   0.199E-01
   1 F= -.20326624E+03 E0= -.20326624E+03  d E =-.280456E-40  mag=     0.0000
```

```
* Integrated atomic properties
# Integrable properties 1 to 4
# Id   cp   ncp   Name  Z   mult     Volume            Pop             Lap          electrons
  1    1    1      Cl   17  --   1.95856601E+02  1.71848582E+01 -1.69617831E+00  7.73688175E+00
  2    2    2      Cl   17  --   1.95935452E+02  1.73545152E+01  8.72134416E-01  7.73694300E+00
  3    3    1      Cl   17  --   1.95856660E+02  1.71848528E+01 -1.69595330E+00  7.73688064E+00
  4    4    2      Cl   17  --   1.95935352E+02  1.73545172E+01  8.72447636E-01  7.73694343E+00
  5    5    3      Sc   21  --   6.84412600E+01  3.32783967E+01 -3.01540458E+00  9.01172433E+00
  6    6    4      Sc   21  --   6.84226939E+01  3.32786729E+01 -3.80020151E+00  9.01199669E+00
  7    7    5      Fe   26  --   7.02714008E+01  5.55664407E+01  8.62397047E+00  1.45048057E+01
  8    8    6      Fe   26  --   7.02344635E+01  5.55665233E+01  9.98051430E+00  1.45048783E+01
  9    9    7      Br   35  --   2.43275081E+02  3.74778465E+01  4.52160738E+00  7.61405483E+00
  10   10   8      Br   35  --   2.56003580E+02  3.50374872E+01  3.13456494E+00  7.70097359E+00
  11   11   9      Br   35  --   2.31316575E+02  3.56321053E+01 -6.06452249E-01  7.69707438E+00
  12   12   10     Br   35  --   2.30221200E+02  3.48092709E+01 -8.52588390E-01  7.69634929E+00
  13   13   9      Br   35  --   2.31316473E+02  3.56321124E+01 -6.06541557E-01  7.69707203E+00
  14   14   10     Br   35  --   2.30221285E+02  3.48092593E+01 -8.52658700E-01  7.69634974E+00
  15   15   7      Br   35  --   2.43275031E+02  3.74778540E+01  4.52174172E+00  7.61405621E+00
  16   16   8      Br   35  --   2.56003477E+02  3.50374927E+01  3.13466937E+00  7.70097221E+00
  17   17   11     Br   35  --   2.58216555E+02  3.74165254E+01 -1.11426086E+00  7.67781959E+00
  18   18   11     Br   35  --   2.58216281E+02  3.74165198E+01 -1.11435290E+00  7.67781518E+00
  19   19   12     Br   35  --   2.20014680E+02  4.65562293E+01 -9.75718212E-01  7.59600358E+00
  20   20   13     Br   35  --   2.20396664E+02  3.46671166E+01 -2.70163293E+00  7.59614111E+00
  21   21   14     Br   35  --   2.55972241E+02  3.46113599E+01 -3.59200163E+00  7.70041488E+00
  22   22   15     Br   35  --   2.43354744E+02  3.58142509E+01 -2.50814175E+00  7.61476820E+00
  23   23   16     Br   35  --   2.25724439E+02  3.41419055E+01  6.50274459E-01  7.63523917E+00
  24   24   17     Br   35  --   2.24806612E+02  3.41285166E+01  4.62205583E-01  7.63427628E+00
  25   25   16     Br   35  --   2.25724589E+02  3.41418976E+01  6.50301723E-01  7.63524122E+00
  26   26   17     Br   35  --   2.24806724E+02  3.41285182E+01  4.62317602E-01  7.63427910E+00
  27   27   12     Br   35  --   2.20014809E+02  4.65562434E+01 -9.75810840E-01  7.59600562E+00
  28   28   13     Br   35  --   2.20396635E+02  3.46671138E+01 -2.70124923E+00  7.59613959E+00
  29   29   14     Br   35  --   2.55972366E+02  3.46113647E+01 -3.59225111E+00  7.70041286E+00
  30   30   15     Br   35  --   2.43354738E+02  3.58142483E+01 -2.50795983E+00  7.61477051E+00
  31   31   18     Br   35  --   2.58350400E+02  3.58878159E+01 -7.99205495E-01  7.67759086E+00
  32   32   18     Br   35  --   2.58350288E+02  3.58878190E+01 -7.99285936E-01  7.67759077E+00
  33   33   19     Tl   81  --   2.10152059E+02  8.30650734E+01 -2.97908468E-01  1.42555513E+01
  34   34   20     Tl   81  --   2.11045560E+02  8.17584809E+01 -7.04795887E-01  1.42542305E+01
  35   35   21     Tl   81  --   2.15308061E+02  7.51068634E+01  6.31263305E-01  1.42677081E+01
  36   36   21     Tl   81  --   2.15308008E+02  7.51068601E+01  6.31126339E-01  1.42677079E+01
  37   37   22     Tl   81  --   2.13431403E+02  7.81334012E+01 -3.06175530E+00  1.42886067E+01
  38   38   23     Tl   81  --   2.12310332E+02  7.42151192E+01 -2.89240273E+00  1.42731740E+01
  39   39   22     Tl   81  --   2.13431622E+02  7.81334096E+01 -3.06198575E+00  1.42886098E+01
  40   40   23     Tl   81  --   2.12309980E+02  7.42151202E+01 -2.89260103E+00  1.42731723E+01
  41   41   19     Tl   81  --   2.10151937E+02  8.30650711E+01 -2.97781695E-01  1.42555500E+01
  42   42   20     Tl   81  --   2.11045879E+02  8.17584816E+01 -7.04840502E-01  1.42542335E+01
  43   43   24     Tl   81  --   2.15211518E+02  7.58763256E+01  1.02205861E+00  1.42674650E+01
  44   44   24     Tl   81  --   2.15211068E+02  7.58763170E+01  1.02203780E+00  1.42674593E+01
  45   45   25     Tl   81  --   2.12311913E+02  7.37983924E+01  1.94285745E-01  1.42740014E+01
  46   46   26     Tl   81  --   2.13522002E+02  7.91236384E+01  4.41994007E+00  1.42880328E+01
  47   47   25     Tl   81  --   2.12311885E+02  7.37983852E+01  1.94271552E-01  1.42739997E+01
  48   48   26     Tl   81  --   2.13521798E+02  7.91236369E+01  4.42018766E+00  1.42880334E+01
------------------------------------------------------------------------------------------------
  Sum                            1.02028444E+04  2.36128423E+03 -1.70016001E-10  4.90000000E+02
```

The error bar is the root of the sum of the squares of the two changes in each element's mean. It covers the settings and the choice between these two functionals, and not the choice of how to divide space.

| Element | First run (e) | Lighter settings (e) | HSE06 (e) | ± |
| --- | --- | --- | --- | --- |
| Sc | +1.938 | +1.941 | +1.988 | 0.048 |
| Tl | +0.710 | +0.711 | +0.729 | 0.018 |
| Fe | +1.505 | +1.512 | +1.495 | 0.019 |
| Br | -0.640 | -0.642 | -0.653 | 0.012 |
| Cl | -0.721 | -0.719 | -0.737 | 0.018 |

Hirshfeld's rule divides space otherwise. It shares the density at each point among the atoms in proportion to their free, neutral densities, and usually gives smaller charges. Here it was applied to the smooth valence density of the first run.

```
* Integrated atomic properties
# Integrable properties 1 to 4
# Id   cp   ncp   Name  Z   mult     Volume            Pop             Lap          electrons
  1    1    1      Cl   17  --   1.54646928E+02  1.74437248E+01 -1.12247079E+00  7.21231081E+00
  2    2    2      Cl   17  --   1.54633949E+02  1.69759018E+01 -1.12140154E+00  7.21225233E+00
  3    3    1      Cl   17  --   1.54646928E+02  1.74437213E+01 -1.12246963E+00  7.21231169E+00
  4    4    2      Cl   17  --   1.54633949E+02  1.69759085E+01 -1.12140333E+00  7.21225083E+00
  5    5    3      Sc   21  --   1.73203143E+02  2.81901175E+01  3.08792290E+00  1.06877378E+01
  6    6    4      Sc   21  --   1.72929410E+02  2.81904406E+01  3.08493497E+00  1.06879877E+01
  7    7    5      Fe   26  --   1.28880104E+02  4.23337684E+01  1.53171401E+00  1.56594019E+01
  8    8    6      Fe   26  --   1.28861222E+02  4.23340407E+01  1.52525847E+00  1.56595796E+01
  9    9    7      Br   35  --   2.01432855E+02  3.57681756E+01 -7.76388174E-01  7.18194844E+00
  10   10   8      Br   35  --   2.05395710E+02  3.46005186E+01 -9.65748426E-01  7.19994623E+00
  11   11   9      Br   35  --   1.86726124E+02  3.37181171E+01 -1.00674032E+00  7.16962585E+00
  12   12   10     Br   35  --   1.86186320E+02  3.37772984E+01 -1.00610411E+00  7.16925757E+00
  13   13   9      Br   35  --   1.86726124E+02  3.37181161E+01 -1.00674003E+00  7.16962586E+00
  14   14   10     Br   35  --   1.86186320E+02  3.37772991E+01 -1.00610427E+00  7.16925679E+00
  15   15   7      Br   35  --   2.01432855E+02  3.57681795E+01 -7.76388519E-01  7.18194752E+00
  16   16   8      Br   35  --   2.05395710E+02  3.46005190E+01 -9.65748190E-01  7.19994628E+00
  17   17   11     Br   35  --   2.08112321E+02  3.53460859E+01 -7.71663671E-01  7.27374200E+00
  18   18   11     Br   35  --   2.08112321E+02  3.53460878E+01 -7.71664011E-01  7.27374136E+00
  19   19   12     Br   35  --   1.87015226E+02  3.40636470E+01 -7.41846186E-01  7.17325369E+00
  20   20   13     Br   35  --   1.87259322E+02  3.43598128E+01 -7.42950390E-01  7.17349212E+00
  21   21   14     Br   35  --   2.05590292E+02  3.45407069E+01 -9.64010184E-01  7.19972091E+00
  22   22   15     Br   35  --   2.01294149E+02  3.40778447E+01 -7.72346915E-01  7.18243931E+00
  23   23   16     Br   35  --   1.85921583E+02  3.36973360E+01 -8.43509617E-01  7.17416910E+00
  24   24   17     Br   35  --   1.85506606E+02  3.37179744E+01 -8.42318226E-01  7.17351265E+00
  25   25   16     Br   35  --   1.85921583E+02  3.36973360E+01 -8.43510028E-01  7.17416922E+00
  26   26   17     Br   35  --   1.85506606E+02  3.37179750E+01 -8.42318018E-01  7.17351305E+00
  27   27   12     Br   35  --   1.87015226E+02  3.40636482E+01 -7.41846179E-01  7.17325322E+00
  28   28   13     Br   35  --   1.87259322E+02  3.43598104E+01 -7.42950409E-01  7.17349276E+00
  29   29   14     Br   35  --   2.05590292E+02  3.45407074E+01 -9.64009816E-01  7.19972089E+00
  30   30   15     Br   35  --   2.01294149E+02  3.40778469E+01 -7.72346886E-01  7.18243808E+00
  31   31   18     Br   35  --   2.08202506E+02  3.39913712E+01 -7.68279528E-01  7.27380098E+00
  32   32   18     Br   35  --   2.08202506E+02  3.39913738E+01 -7.68279908E-01  7.27380022E+00
  33   33   19     Tl   81  --   2.65012442E+02  7.91633421E+01  9.99261302E-01  1.47221987E+01
  34   34   20     Tl   81  --   2.66379506E+02  8.05397851E+01  9.98215052E-01  1.47205325E+01
  35   35   21     Tl   81  --   2.76716973E+02  7.72401505E+01  9.90918316E-01  1.47348131E+01
  36   36   21     Tl   81  --   2.76716973E+02  7.72401514E+01  9.90917595E-01  1.47348124E+01
  37   37   22     Tl   81  --   2.65281603E+02  8.13553912E+01  9.77498229E-01  1.47563622E+01
  38   38   23     Tl   81  --   2.63046578E+02  7.94353251E+01  9.48485952E-01  1.47289696E+01
  39   39   22     Tl   81  --   2.65281603E+02  8.13553913E+01  9.77498481E-01  1.47563622E+01
  40   40   23     Tl   81  --   2.63046578E+02  7.94353244E+01  9.48486648E-01  1.47289702E+01
  41   41   19     Tl   81  --   2.65012442E+02  7.91633433E+01  9.99260717E-01  1.47221973E+01
  42   42   20     Tl   81  --   2.66379506E+02  8.05397848E+01  9.98215525E-01  1.47205328E+01
  43   43   24     Tl   81  --   2.76676206E+02  7.77285207E+01  9.91584955E-01  1.47348384E+01
  44   44   24     Tl   81  --   2.76676206E+02  7.77285218E+01  9.91584496E-01  1.47348388E+01
  45   45   25     Tl   81  --   2.63207897E+02  7.78421768E+01  9.46711989E-01  1.47297768E+01
  46   46   26     Tl   81  --   2.65240153E+02  7.79077329E+01  9.78188016E-01  1.47556858E+01
  47   47   25     Tl   81  --   2.63207897E+02  7.78421777E+01  9.46711758E-01  1.47297766E+01
  48   48   26     Tl   81  --   2.65240153E+02  7.79077327E+01  9.78187921E-01  1.47556862E+01
------------------------------------------------------------------------------------------------
  Sum                            1.02028444E+04  2.29563026E+03 -7.10407289E-11  4.90000000E+02
```

critic2 took 42.3 s, reading the grids included, with 16 threads (AMD EPYC).

| Element | Valence | Mean N | Hirshfeld charge (e) | Bader charge (e) |
| --- | --- | --- | --- | --- |
| Sc | 11 | 10.688 | +0.312 | +1.938 |
| Tl | 15 | 14.735 | +0.265 | +0.710 |
| Fe | 16 | 15.659 | +0.341 | +1.505 |
| Br | 7 | 7.195 | -0.195 | -0.640 |
| Cl | 7 | 7.212 | -0.212 | -0.721 |

The nominal charges are oxidation states that were assumed with the composition, and not calculated, so they need not be this structure's. Against them the mean Bader charges are Sc +1.94 for +3 (65%), Tl +0.71 for +1 (71%), Fe +1.50 for +3 (50%), Br -0.64 for -1 (64%) and Cl -0.72 for -1 (72%).

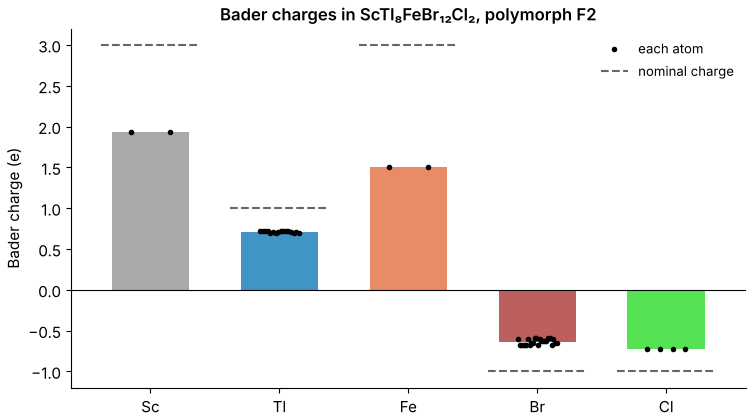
Ordering F2-1 (P-1). The Bader charge of each atom (dots) and each element's mean (bars), with the assumed nominal charges (dashed).

Neighbours are pairs with no third atom in the sphere that they span, and within 1.2 times either atom's nearest distance, with each distance scaled by the two covalent radii. A contact with under a fifth of the density of the densest one between the same elements is left out, as is one whose line dips twice. Along each pair's straight line the density of all electrons was interpolated, and its least value found. That lies close to the bond critical point of an unbent bond. It is low where closed shells touch, and higher where electrons are shared. Its place divides the distance into two radii.

| Pair | Distance (Å) | In the cell | Least density (e/Å³) | First radius (Å) | Second radius (Å) |
| --- | --- | --- | --- | --- | --- |
| Sc1–Cl1 | 2.458 | 2 | 0.377 | 1.13 | 1.33 |
| Sc2–Cl2 | 2.458 | 2 | 0.376 | 1.13 | 1.33 |
| Fe2–Br6 | 2.507 | 2 | 0.402 | 1.10 | 1.40 |
| Fe1–Br7 | 2.510 | 2 | 0.399 | 1.10 | 1.41 |
| Fe2–Br9 | 2.562 | 2 | 0.363 | 1.13 | 1.43 |
| Fe1–Br1 | 2.563 | 2 | 0.363 | 1.13 | 1.44 |
| Fe1–Br11 | 2.616 | 2 | 0.321 | 1.15 | 1.46 |
| Fe2–Br10 | 2.619 | 2 | 0.319 | 1.15 | 1.47 |
| Sc1–Br2 | 2.670 | 2 | 0.294 | 1.17 | 1.50 |
| Sc2–Br8 | 2.670 | 2 | 0.294 | 1.17 | 1.50 |
| Sc2–Br4 | 2.678 | 2 | 0.282 | 1.18 | 1.50 |
| Sc1–Br3 | 2.680 | 2 | 0.281 | 1.18 | 1.50 |
| Tl7–Br12 | 3.183 | 2 | 0.146 | 1.56 | 1.62 |
| Tl5–Br5 | 3.188 | 2 | 0.145 | 1.56 | 1.63 |
| Tl3–Br12 | 3.189 | 2 | 0.147 | 1.56 | 1.63 |
| Tl6–Br5 | 3.189 | 2 | 0.147 | 1.56 | 1.63 |
| Tl8–Br12 | 3.202 | 2 | 0.141 | 1.57 | 1.63 |
| Tl4–Br5 | 3.203 | 2 | 0.141 | 1.57 | 1.63 |
| Tl7–Br3 | 3.299 | 2 | 0.117 | 1.62 | 1.68 |
| Tl5–Br4 | 3.301 | 2 | 0.116 | 1.62 | 1.68 |
| Tl4–Br10 | 3.313 | 2 | 0.115 | 1.62 | 1.69 |
| Tl8–Br11 | 3.315 | 2 | 0.114 | 1.62 | 1.69 |
| Tl5–Br4 | 3.320 | 2 | 0.106 | 1.63 | 1.69 |
| Tl7–Br3 | 3.323 | 2 | 0.106 | 1.63 | 1.69 |
| Tl1–Br11 | 3.339 | 2 | 0.109 | 1.64 | 1.70 |
| Tl5–Br3 | 3.340 | 2 | 0.109 | 1.64 | 1.70 |
| Tl7–Br4 | 3.341 | 2 | 0.109 | 1.64 | 1.70 |
| Tl2–Br10 | 3.344 | 2 | 0.108 | 1.64 | 1.71 |
| Tl3–Br7 | 3.344 | 2 | 0.107 | 1.64 | 1.71 |
| Tl3–Br1 | 3.344 | 2 | 0.108 | 1.64 | 1.71 |
| Tl6–Br9 | 3.347 | 2 | 0.107 | 1.64 | 1.71 |
| Tl8–Br7 | 3.349 | 2 | 0.106 | 1.64 | 1.71 |
| Tl1–Br12 | 3.350 | 2 | 0.110 | 1.64 | 1.71 |
| Tl4–Br6 | 3.350 | 2 | 0.106 | 1.64 | 1.71 |
| Tl4–Br10 | 3.350 | 2 | 0.101 | 1.68 | 1.68 |
| Tl8–Br11 | 3.350 | 2 | 0.101 | 1.68 | 1.68 |
| Tl6–Br6 | 3.351 | 2 | 0.106 | 1.64 | 1.71 |
| Tl2–Br5 | 3.354 | 2 | 0.109 | 1.64 | 1.71 |
| Tl8–Br10 | 3.357 | 2 | 0.105 | 1.64 | 1.71 |
| Tl4–Br11 | 3.360 | 2 | 0.105 | 1.65 | 1.71 |
| Tl4–Br1 | 3.372 | 2 | 0.102 | 1.65 | 1.72 |
| Tl1–Br1 | 3.378 | 2 | 0.102 | 1.66 | 1.72 |
| Tl2–Br9 | 3.378 | 2 | 0.102 | 1.66 | 1.72 |
| Tl8–Br9 | 3.378 | 2 | 0.101 | 1.66 | 1.72 |
| Tl4–Br7 | 3.401 | 2 | 0.100 | 1.67 | 1.73 |
| Tl3–Br2 | 3.407 | 2 | 0.097 | 1.67 | 1.74 |
| Tl1–Br4 | 3.409 | 2 | 0.096 | 1.67 | 1.74 |
| Tl8–Br6 | 3.409 | 2 | 0.098 | 1.67 | 1.74 |
| Tl6–Br8 | 3.411 | 2 | 0.096 | 1.67 | 1.74 |
| Tl2–Br3 | 3.412 | 2 | 0.096 | 1.67 | 1.74 |
| Tl3–Br11 | 3.457 | 2 | 0.087 | 1.69 | 1.76 |
| Tl6–Br10 | 3.461 | 2 | 0.086 | 1.70 | 1.77 |
| Tl1–Br8 | 3.471 | 2 | 0.086 | 1.70 | 1.77 |
| Tl2–Br2 | 3.473 | 2 | 0.086 | 1.70 | 1.77 |
| Tl6–Br4 | 3.477 | 2 | 0.085 | 1.70 | 1.77 |
| Tl3–Br3 | 3.484 | 2 | 0.084 | 1.71 | 1.78 |
| Tl7–Br8 | 3.509 | 2 | 0.080 | 1.72 | 1.79 |
| Tl5–Br2 | 3.523 | 2 | 0.078 | 1.73 | 1.80 |
| Tl1–Br6 | 3.530 | 2 | 0.071 | 1.73 | 1.80 |
| Tl2–Br7 | 3.540 | 2 | 0.070 | 1.73 | 1.81 |
| Tl1–Br5 | 3.546 | 2 | 0.077 | 1.74 | 1.81 |
| Tl2–Br12 | 3.558 | 2 | 0.075 | 1.74 | 1.81 |
| Tl5–Br8 | 3.678 | 2 | 0.060 | 1.80 | 1.88 |
| Tl7–Br2 | 3.692 | 2 | 0.059 | 1.81 | 1.88 |
| Tl8–Br1 | 3.712 | 2 | 0.056 | 1.82 | 1.89 |
| Tl4–Br9 | 3.723 | 2 | 0.055 | 1.82 | 1.90 |
| Tl6–Br2 | 3.819 | 2 | 0.043 | 1.87 | 1.95 |
| Tl6–Cl2 | 3.298 | 2 | 0.097 | 1.65 | 1.65 |
| Tl3–Cl1 | 3.303 | 2 | 0.096 | 1.65 | 1.65 |
| Tl7–Cl2 | 3.305 | 2 | 0.098 | 1.65 | 1.65 |
| Tl5–Cl1 | 3.306 | 2 | 0.098 | 1.65 | 1.65 |
| Tl5–Cl2 | 3.316 | 2 | 0.093 | 1.66 | 1.66 |
| Tl7–Cl1 | 3.317 | 2 | 0.093 | 1.66 | 1.66 |
| Tl1–Cl1 | 3.363 | 2 | 0.081 | 1.68 | 1.68 |
| Tl2–Cl2 | 3.365 | 2 | 0.080 | 1.68 | 1.68 |
| Tl1–Tl7 | 3.956 | 2 | 0.035 | 1.98 | 1.98 |
| Tl2–Tl5 | 3.973 | 2 | 0.034 | 1.99 | 1.99 |
| Tl1–Tl4 | 4.067 | 2 | 0.030 | 2.03 | 2.03 |
| Tl2–Tl8 | 4.088 | 2 | 0.029 | 2.04 | 2.04 |

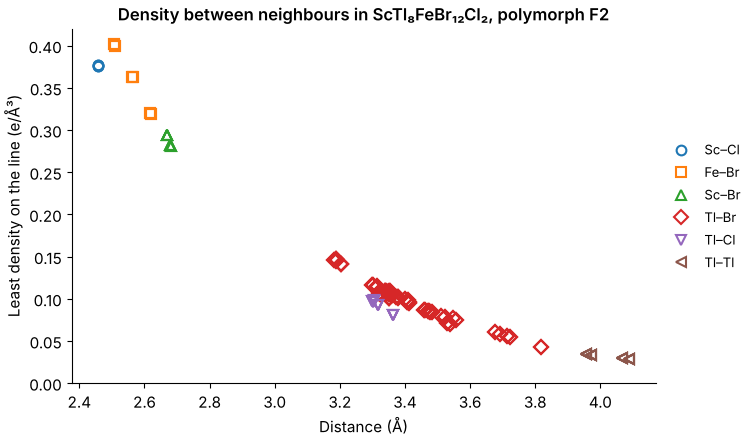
Ordering F2-1 (P-1). The least electron density on the straight line between each pair of neighbours, against their distance.

This is the density in e/Å³ along the densest contact of each pair of elements, against the share of the way from the first atom to the second.

| Share | Sc–Cl, 2.46 Å | Fe–Br, 2.51 Å | Sc–Br, 2.67 Å | Tl–Br, 3.19 Å | Tl–Cl, 3.30 Å | Tl–Tl, 3.96 Å |
| --- | --- | --- | --- | --- | --- | --- |
| 0.15 | 8.35 | 18.4 | 7.66 | 15.4 | 13.9 | 7.71 |
| 0.20 | 5.7 | 7.9 | 4.75 | 5.86 | 5.07 | 2.29 |
| 0.25 | 3.17 | 3.08 | 2.36 | 2.21 | 1.88 | 0.785 |
| 0.30 | 1.58 | 1.29 | 1.08 | 0.922 | 0.781 | 0.317 |
| 0.35 | 0.788 | 0.648 | 0.525 | 0.439 | 0.365 | 0.142 |
| 0.40 | 0.466 | 0.44 | 0.33 | 0.24 | 0.193 | 0.0716 |
| 0.45 | 0.378 | 0.402 | 0.294 | 0.162 | 0.119 | 0.0425 |
| 0.50 | 0.411 | 0.448 | 0.339 | 0.149 | 0.0982 | 0.0346 |
| 0.55 | 0.528 | 0.556 | 0.442 | 0.185 | 0.117 | 0.0416 |
| 0.60 | 0.73 | 0.735 | 0.61 | 0.275 | 0.181 | 0.0694 |
| 0.65 | 1.03 | 0.995 | 0.861 | 0.443 | 0.316 | 0.138 |
| 0.70 | 1.43 | 1.37 | 1.21 | 0.728 | 0.574 | 0.31 |
| 0.75 | 1.85 | 2.1 | 1.8 | 1.17 | 1.01 | 0.777 |
| 0.80 | 2.36 | 5.05 | 3.8 | 2.02 | 1.62 | 2.29 |
| 0.85 | 5.75 | 20.7 | 15.4 | 6.38 | 2.29 | 7.71 |

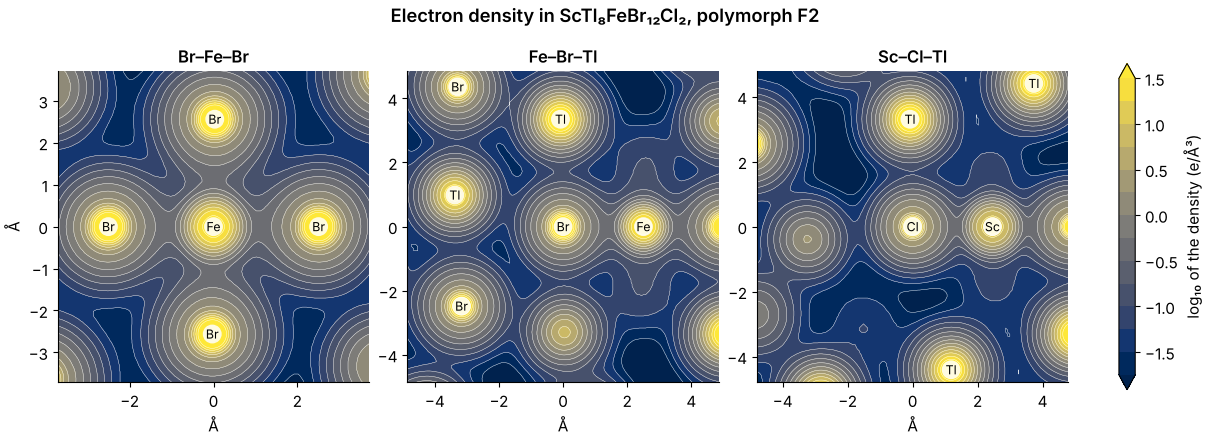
Ordering F2-1 (P-1). The density of all electrons in planes through Br–Fe–Br, Fe–Br–Tl and Sc–Cl–Tl, with contours a quarter of a decade apart. Atoms within 0.35 Å of a plane are labelled.

The electron localisation function, ELF, is near 1 where electrons pair, 0.5 in a uniform gas, and near 0 between closed shells. It was found from the smooth valence orbitals, as the mean of the two spins', on a grid of 56×72×90 points, so it is only qualitative near a nucleus, and means nothing inside the cores. These are its values along the same lines.

| Share | Sc–Cl | Fe–Br | Sc–Br | Tl–Br | Tl–Cl | Tl–Tl |
| --- | --- | --- | --- | --- | --- | --- |
| 0.25 | 0.86 | 0.53 | 0.84 | 0.28 | 0.31 | 0.41 |
| 0.30 | 0.73 | 0.33 | 0.64 | 0.38 | 0.41 | 0.38 |
| 0.35 | 0.42 | 0.19 | 0.29 | 0.35 | 0.37 | 0.31 |
| 0.40 | 0.18 | 0.22 | 0.14 | 0.22 | 0.25 | 0.16 |
| 0.45 | 0.17 | 0.38 | 0.21 | 0.13 | 0.11 | 0.05 |
| 0.50 | 0.38 | 0.58 | 0.51 | 0.14 | 0.07 | 0.02 |
| 0.55 | 0.67 | 0.74 | 0.76 | 0.34 | 0.16 | 0.04 |
| 0.60 | 0.83 | 0.83 | 0.84 | 0.65 | 0.48 | 0.14 |
| 0.65 | 0.86 | 0.85 | 0.87 | 0.81 | 0.75 | 0.28 |
| 0.70 | 0.86 | 0.85 | 0.87 | 0.87 | 0.85 | 0.37 |
| 0.75 | 0.83 | 0.81 | 0.84 | 0.88 | 0.88 | 0.40 |

| Pair | Mean ELF where the density is least |
| --- | --- |
| Sc–Cl | 0.19 |
| Fe–Br | 0.34 |
| Sc–Br | 0.18 |
| Tl–Br | 0.08 |
| Tl–Cl | 0.06 |
| Tl–Tl | 0.02 |

Its maxima above 0.6 that lie over 0.45 Å from every nucleus mark bonding pairs, lone pairs, or the closed outer shell of an anion or a cation. One this close to a heavy atom can lie inside its core. In a void with almost no density the function is unreliable. Those over 0.5 Å beyond the nearest atom's covalent radius aren't listed. This is the highest beside each site.

| Nearest site | ELF | Fractional position | Distance (Å) | Next nearest | Its distance (Å) |
| --- | --- | --- | --- | --- | --- |
| Br6 | 0.90 | 0.589 0.958 0.322 | 0.84 | Fe2 | 2.87 |
| Br7 | 0.90 | 0.089 0.542 0.678 | 0.86 | Fe1 | 2.87 |
| Br1 | 0.90 | 0.857 0.278 0.622 | 0.85 | Fe1 | 2.98 |
| Br9 | 0.90 | 0.357 0.222 0.378 | 0.83 | Fe2 | 2.98 |
| Br11 | 0.90 | 0.268 0.417 0.444 | 0.83 | Tl3 | 2.69 |
| Br10 | 0.90 | 0.232 0.917 0.444 | 0.83 | Tl6 | 2.70 |
| Br2 | 0.89 | 0.143 0.264 0.133 | 0.85 | Sc1 | 3.15 |
| Br8 | 0.89 | 0.643 0.236 0.867 | 0.87 | Tl5 | 3.13 |
| Br4 | 0.89 | 0.786 0.903 0.956 | 0.83 | Tl6 | 2.77 |
| Br3 | 0.89 | 0.286 0.597 0.044 | 0.83 | Tl3 | 2.78 |
| Cl1 | 0.89 | 0.911 0.556 0.167 | 0.78 | Sc1 | 2.80 |
| Cl2 | 0.89 | 0.589 0.069 0.167 | 0.74 | Sc2 | 2.90 |
| Br12 | 0.89 | 0.375 0.556 0.756 | 0.81 | Tl2 | 2.77 |
| Br5 | 0.89 | 0.125 0.056 0.767 | 0.86 | Tl1 | 2.73 |
| Sc1 | 0.88 | 0.946 0.486 0.000 | 0.53 | Br3 | 2.16 |
| Sc2 | 0.88 | 0.446 0.014 0.000 | 0.53 | Br4 | 2.16 |

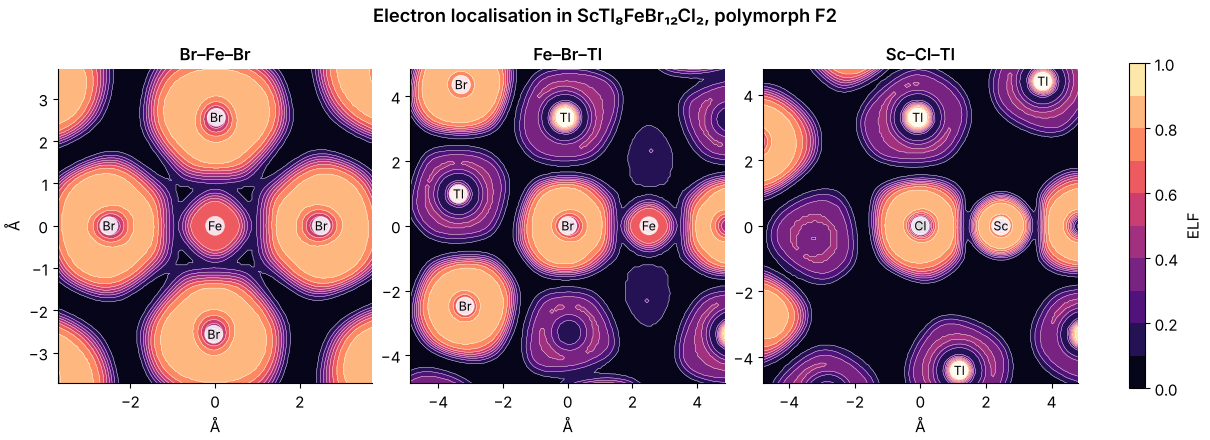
Ordering F2-1 (P-1). The electron localisation function of the valence electrons in planes through Br–Fe–Br, Fe–Br–Tl and Sc–Cl–Tl. Atoms within 0.35 Å of a plane are labelled, and values inside their cores mean nothing. Any specks or ragged edges where the density is low are numerical noise.

VASP averages an electron's electrostatic energy in the smooth density over a small sphere round each nucleus. Between atoms of one element, a lower energy tends to bind the core electrons more tightly. It isn't a core level, which also feels exchange and correlation, and the true shape of the atom's own shells inside its sphere. So calculated core levels can split by more or less. These are VASP's values in eV, with the atoms in order of atomic number.

```
 average (electrostatic) potential at core
       1-152.0843       2-152.0861       3-152.0843       4-152.0862       5-107.4902
       6-107.4878       7 -97.9562       8 -97.9547       9 -68.7457      10 -68.5991
      11 -68.9113      12 -68.9085      13 -68.9113      14 -68.9086      15 -68.7457
      16 -68.5991      17 -68.0746      18 -68.0746      19 -68.7318      20 -68.7296
      21 -68.5983      22 -68.7444      23 -68.9478      24 -68.9478      25 -68.9478
      26 -68.9478      27 -68.7318      28 -68.7296      29 -68.5983      30 -68.7444
      31 -68.0737      32 -68.0738      33 -57.2056      34 -57.2118      35 -57.0617
      36 -57.0617      37 -57.1427      38 -57.1668      39 -57.1427      40 -57.1668
      41 -57.2056      42 -57.2118      43 -57.0608      44 -57.0608      45 -57.1654
      46 -57.1433      47 -57.1654      48 -57.1432
```

| Site | Energy at the core (eV) | Below the element's mean (eV) | Madelung potential of the Bader charges (V) | Of the nominal charges (V) |
| --- | --- | --- | --- | --- |
| Sc1 | -107.490 | 0.00 | -14.17 | -21.49 |
| Sc2 | -107.488 | 0.00 | -14.17 | -21.49 |
| Tl1 | -57.206 | +0.06 | -5.72 | -8.23 |
| Tl2 | -57.212 | +0.07 | -5.72 | -8.22 |
| Tl3 | -57.062 | -0.08 | -5.54 | -7.92 |
| Tl4 | -57.143 | 0.00 | -5.23 | -7.62 |
| Tl5 | -57.167 | +0.02 | -5.32 | -7.72 |
| Tl6 | -57.061 | -0.08 | -5.54 | -7.92 |
| Tl7 | -57.165 | +0.02 | -5.30 | -7.69 |
| Tl8 | -57.143 | 0.00 | -5.25 | -7.65 |
| Fe1 | -97.956 | 0.00 | -11.73 | -21.72 |
| Fe2 | -97.955 | 0.00 | -11.73 | -21.72 |
| Br1 | -68.746 | +0.08 | +5.15 | +9.13 |
| Br2 | -68.599 | -0.07 | +5.95 | +8.70 |
| Br3 | -68.911 | +0.24 | +6.36 | +9.40 |
| Br4 | -68.909 | +0.24 | +6.35 | +9.38 |
| Br5 | -68.075 | -0.59 | +4.13 | +5.88 |
| Br6 | -68.732 | +0.06 | +5.15 | +9.36 |
| Br7 | -68.730 | +0.06 | +5.14 | +9.34 |
| Br8 | -68.598 | -0.07 | +5.94 | +8.69 |
| Br9 | -68.744 | +0.08 | +5.16 | +9.14 |
| Br10 | -68.948 | +0.28 | +5.71 | +9.74 |
| Br11 | -68.948 | +0.28 | +5.70 | +9.72 |
| Br12 | -68.074 | -0.59 | +4.13 | +5.88 |
| Cl1 | -152.084 | 0.00 | +6.85 | +9.80 |
| Cl2 | -152.086 | 0.00 | +6.85 | +9.80 |

The Madelung potentials are Ewald sums over point charges at the other nuclei. A higher one binds electrons more tightly, but it leaves out the atom's own charge and the shapes of its neighbours, so it need not follow small shifts. Their energy, E = ½ Σ qV, is -2.66 eV per atom with the Bader charges and -6.60 with the nominal ones.

### Means over the orderings

The weights are scaled to add to one: 0.566 and 0.434. The spread is the weighted standard deviation.

| Element | Bader charge (e) | Spread between orderings (e) | Volume (Å³) |
| --- | --- | --- | --- |
| Sc | +1.933 | 0.005 | 10.24 |
| Tl | +0.710 | 0.000 | 31.71 |
| Fe | +1.516 | 0.009 | 10.27 |
| Br | -0.642 | 0.002 | 35.32 |
| Cl | -0.714 | 0.007 | 29.14 |

| Pair | Distance (Å) | Least density (e/Å³) | Orderings that have it |
| --- | --- | --- | --- |
| Fe–Cl | 2.339 | 0.472 | F2-121 (P1) |
| Sc–Cl | 2.459 | 0.376 | F2-121 (P1) and F2-1 (P-1) |
| Fe–Br | 2.567 | 0.358 | F2-121 (P1) and F2-1 (P-1) |
| Sc–Br | 2.670 | 0.291 | F2-121 (P1) and F2-1 (P-1) |
| Tl–Br | 3.397 | 0.101 | F2-121 (P1) and F2-1 (P-1) |
| Tl–Cl | 3.338 | 0.089 | F2-121 (P1) and F2-1 (P-1) |
| Sc–Tl | 4.211 | 0.041 | F2-121 (P1) |
| Tl–Tl | 4.026 | 0.031 | F2-121 (P1) and F2-1 (P-1) |

## Elastic constants of ScTl8FeBr12Cl2, polymorph F2

The elastic tensor says how hard the crystal is to deform in each way, and so whether it is mechanically stable, how stiff a polycrystal or a film of it would be, and how fast sound travels in it. It is found here by straining the cell a little, relaxing the atoms and reading the stress.

The runs' final points are from VASP's build patched-r10.

This polymorph has several orderings, and the values are for one of them: F2-121, 48 atoms in P1, standing for 51% of the weight at 300 K.

### The set-up

The calculations are in VASP, with the projector augmented-wave method, plane waves up to 600 eV and r²SCAN+rVV10 with a Hubbard U of 2.5 eV on Fe's d shell (fitted to HSE06's moment in polymorph F1). The cell has 48 atoms, and its k-mesh is 2×2×2, centred on Γ. There is no spin–orbit coupling. Every distorted cell keeps that mesh and the same Fourier grids, of which the finer is 192×250×288, so that the errors of the grids cancel between cells. VASP calculates one fixed geometry at a time, which is called a point, and a quasi-Newton optimiser outside it moves the atoms between points, with a first guess at the curvatures that it corrects as it goes. The U comes from a separate calculation on this compound, and is held fixed as the cell is strained. No error bar here covers its uncertainty. The spins are parallel, since no other order had been established for this structure in a cell of this size. The cell's moment is 10.00 μB, and the moments within the atoms' spheres are 4.01, 4.03 μB on Fe.

The U and these settings move the minimum a little, so the cell was relaxed again, from where an earlier relaxation had ended, and then the atoms alone. The points' volumes were 1513.16, 1543.61, 1509.68, 1515.74, 1513.76, 1511.78, 1512.90, 1512.90, 1512.90, 1512.90, 1512.90, 1512.90, 1512.90, 1512.90, 1512.90, 1512.90, 1512.90, 1512.90, 1512.90 and 1512.90 Å³. The second is a deliberate change, which tests the stress against the energy. A soft crystal's stress depends strongly on where its atoms sit, so the limit on forces is 3 meV/Å, or 6 after eight points. VASP's input for the last of these points was:

```
ENCUT = 600
PREC = Normal
LASPH = True
GGA_COMPAT = False
LMAXMIX = 6
LREAL = False
ISIF = 2
ALGO = Normal
EDIFF = 2.4e-06
NELM = 100
NELMIN = 14
NBANDS = 293
ISMEAR = 0
SIGMA = 0.03
NGXF = 192
NGYF = 250
NGZF = 288
NGX = 60
NGY = 80
NGZ = 90
AMIX = 0.2
AMIX_MAG = 0.6
BMIX_MAG = 0.3
AMIN = 0.03
ISPIN = 2
MAGMOM = 0.0 0.0 0.0 0.0 0.0 0.0 3.876 3.892 0.0 0.0 0.0 0.0 0.0 0.0 0.0 0.0 0.0 0.0 0.0 0.0 0.0 0.0 0.0 0.0 0.0 0.0 0.0 0.0 0.0 0.0 0.0 0.0 0.0 0.0 0.0 0.0 0.0 0.0 0.0 0.0 0.0 0.0 0.0 0.0 0.0 0.0 0.0 0.0
LDAU = True
LDAUTYPE = 2
LDAUL = -1 -1 2 -1 -1
LDAUU = 0.0 0.0 2.5 0.0 0.0
LDAUJ = 0 0 0 0 0
METAGGA = R2SCAN
LUSE_VDW = True
IVDW_NL = 2
BPARAM = 11.95
CPARAM = 0.0093
```

The run was last resumed at point 14, which starts the electrons afresh. There they settled in these cycles, whose columns are the step, the energy in eV, its change, the change of the band energy, the number of evaluations, and the residuals of the orbitals and of the density:

```
DAV:   1     0.893177474294E+04    0.89318E+04   -0.22750E+05 10455   0.205E+03
DAV:   2     0.780964881881E+03   -0.81508E+04   -0.78842E+04 12990   0.833E+02
DAV:   3    -0.104137141074E+04   -0.18223E+04   -0.16999E+04 18885   0.529E+02
DAV:   4    -0.140052013742E+04   -0.35915E+03   -0.34679E+03 19200   0.213E+02
DAV:   5    -0.143681950023E+04   -0.36299E+02   -0.35697E+02 19200   0.768E+01
DAV:   6    -0.144033225222E+04   -0.35128E+01   -0.34657E+01 19095   0.225E+01    0.302E+01
DAV:   7    -0.129289374132E+04    0.14744E+03   -0.11430E+02 15330   0.892E+01    0.162E+01
DAV:   8    -0.128921056025E+04    0.36832E+01   -0.17685E+01 19185   0.444E+01    0.122E+01
DAV:   9    -0.128835691987E+04    0.85364E+00   -0.63659E+00 16545   0.731E+00    0.102E+01
DAV:  10    -0.128826665244E+04    0.90267E-01   -0.36514E+00 16845   0.197E+01    0.599E+00
DAV:  11    -0.128835446900E+04   -0.87817E-01   -0.19032E+00 17100   0.105E+01    0.268E+00
DAV:  12    -0.128828421280E+04    0.70256E-01   -0.57017E-01 18210   0.537E+00    0.214E+00
DAV:  13    -0.128830826230E+04   -0.24049E-01   -0.14998E-01 18750   0.292E+00    0.116E+00
DAV:  14    -0.128831243288E+04   -0.41706E-02   -0.15611E-02 16545   0.611E-01    0.667E-01
DAV:  15    -0.128831695843E+04   -0.45255E-02   -0.18371E-02 18300   0.638E-01    0.232E-01
DAV:  16    -0.128831767381E+04   -0.71538E-03   -0.36419E-03 18270   0.427E-01    0.115E-01
DAV:  17    -0.128831751614E+04    0.15766E-03   -0.44720E-04 15690   0.116E-01    0.791E-02
DAV:  18    -0.128831766341E+04   -0.14726E-03   -0.51110E-04 17865   0.118E-01    0.343E-02
DAV:  19    -0.128831775654E+04   -0.93129E-04   -0.78798E-05 15495   0.451E-02    0.187E-02
DAV:  20    -0.128831776073E+04   -0.41933E-05   -0.47017E-06  8460   0.203E-02    0.153E-02
DAV:  21    -0.128831774022E+04    0.20509E-04   -0.73407E-06  8745   0.306E-02    0.757E-03
DAV:  22    -0.128831772906E+04    0.11166E-04   -0.88454E-06  9210   0.184E-02    0.320E-03
DAV:  23    -0.128831773174E+04   -0.26895E-05   -0.20836E-06  7695   0.147E-02    0.236E-03
DAV:  24    -0.128831773539E+04   -0.36428E-05   -0.17161E-06  7680   0.127E-02    0.121E-03
DAV:  25    -0.128831773480E+04    0.59011E-06   -0.11353E-06  7425   0.131E-02
```

For each point the next listing has VASP's last cycle, its energy in eV and its stress, and then the largest force. The stress is in kbar, in the order xx, yy, zz, xy, yz, zx, and is positive in compression. Below, stresses are multiplied by −0.1, to be in GPa and positive in tension, and are put in the order xx, yy, zz, yz, xz, xy.

```
point 1
DAV:  23    -0.128829706659E+04   -0.17839E-05   -0.18465E-06  7665   0.148E-02
   1 F= -.12882971E+04 E0= -.12882971E+04  d E =-.698522E-67  mag=    10.0001
  in kB      -0.94851    -1.93769    -0.41162     0.14136     0.21139     0.10610
  largest force 76.7 meV/Å
point 2
DAV:  15    -0.128826085231E+04   -0.22354E-05   -0.15315E-06  6825   0.130E-02
   1 F= -.12882609E+04 E0= -.12882609E+04  d E =-.849712E-49  mag=    10.0000
  in kB      -5.22109    -5.98532    -4.39668     0.16462     0.23580     0.08716
  largest force 81.9 meV/Å
point 3
DAV:  12    -0.128830924429E+04    0.20945E-05   -0.85640E-06 10500   0.256E-02
   1 F= -.12883092E+04 E0= -.12883092E+04  d E =-.829777E-49  mag=    10.0000
  in kB      -1.64577    -1.63841    -1.75836     0.07089    -0.06475     0.01498
  largest force 136.1 meV/Å
point 4
DAV:  13    -0.128829067075E+04   -0.14838E-05   -0.38614E-06  7890   0.158E-02
   1 F= -.12882907E+04 E0= -.12882907E+04  d E =-.133535E-45  mag=    10.0000
  in kB      -1.04364    -0.64557    -1.30819    -0.12375    -0.11682    -0.09547
  largest force 248.0 meV/Å
point 5
DAV:  10    -0.128831682120E+04    0.19380E-05   -0.16183E-05 12840   0.362E-02
   1 F= -.12883168E+04 E0= -.12883168E+04  d E =-.139013E-45  mag=    10.0000
  in kB      -1.35659    -1.46599    -1.29128    -0.01691     0.02897     0.00640
  largest force 34.5 meV/Å
point 6
DAV:  10    -0.128831707904E+04    0.51616E-07   -0.30840E-06  7050   0.173E-02
   1 F= -.12883171E+04 E0= -.12883171E+04  d E =-.347563E-46  mag=    10.0000
  in kB      -1.35587    -1.27924    -1.31972     0.00213     0.01559    -0.00171
  largest force 40.8 meV/Å
point 7
DAV:  11    -0.128831773871E+04   -0.12604E-05   -0.11179E-06  6285   0.113E-02
   1 F= -.12883177E+04 E0= -.12883177E+04  d E =-.111330E-45  mag=    10.0000
  in kB      -1.25619    -1.24281    -1.29737    -0.00548    -0.00989    -0.01346
  largest force 10.2 meV/Å
point 8
DAV:  25    -0.128831773796E+04    0.70804E-06   -0.11246E-06  7425   0.137E-02
   1 F= -.12883177E+04 E0= -.12883177E+04  d E =-.393669E-71  mag=    10.0000
  in kB      -1.25795    -1.24138    -1.29034    -0.00447    -0.01043    -0.01369
  largest force 6.3 meV/Å
point 9
DAV:   7    -0.128831735908E+04    0.18717E-05   -0.16583E-06  7275   0.125E-02
   1 F= -.12883174E+04 E0= -.12883174E+04  d E =-.127666E-61  mag=    10.0000
  in kB      -1.24123    -1.23691    -1.29227    -0.00143    -0.00139    -0.01982
  largest force 30.9 meV/Å
point 10
DAV:   7    -0.128831778629E+04    0.12573E-05   -0.12627E-06  7215   0.987E-03
   1 F= -.12883178E+04 E0= -.12883178E+04  d E =-.510077E-55  mag=    10.0000
  in kB      -1.35869    -1.34340    -1.41091    -0.00354    -0.00923    -0.01695
  largest force 4.7 meV/Å
point 11
DAV:   7    -0.128831775861E+04    0.13027E-05   -0.37205E-06  7485   0.140E-02
   1 F= -.12883178E+04 E0= -.12883178E+04  d E =-.153743E-50  mag=    10.0000
  in kB      -1.30424    -1.27605    -1.35027     0.00082    -0.00865    -0.01760
  largest force 4.5 meV/Å
point 12
DAV:  14    -0.128831762286E+04   -0.24862E-06   -0.24104E-07  5565   0.569E-03
   1 F= -.12883176E+04 E0= -.12883176E+04  d E =-.102049E-46  mag=    10.0000
  in kB      -1.26716    -1.21179    -1.29883     0.00926    -0.00819    -0.01198
  largest force 9.5 meV/Å
point 13
DAV:  14    -0.128831773540E+04   -0.29453E-07   -0.26448E-07  5520   0.548E-03
   1 F= -.12883177E+04 E0= -.12883177E+04  d E =-.595373E-46  mag=    10.0000
  in kB      -1.29035    -1.24378    -1.32519     0.00055    -0.00811    -0.01110
  largest force 2.3 meV/Å
point 14
DAV:  25    -0.128831773480E+04    0.59011E-06   -0.11353E-06  7425   0.131E-02
   1 F= -.12883177E+04 E0= -.12883177E+04  d E =-.742138E-73  mag=    10.0000
  in kB      -1.28743    -1.23878    -1.31770     0.00089    -0.00820    -0.01166
  largest force 3.6 meV/Å
point 15
DAV:  14    -0.128831764870E+04    0.54133E-08   -0.33642E-07  6000   0.579E-03
   1 F= -.12883176E+04 E0= -.12883176E+04  d E =-.674149E-55  mag=    10.0000
  in kB      -1.22718    -1.22963    -1.28207    -0.00371    -0.00566    -0.02069
  largest force 17.3 meV/Å
point 16
DAV:  14    -0.128831755479E+04   -0.58528E-07   -0.32096E-07  5730   0.571E-03
   1 F= -.12883176E+04 E0= -.12883176E+04  d E =-.177415E-48  mag=    10.0000
  in kB      -1.33537    -1.35795    -1.41335    -0.01998    -0.01512    -0.02698
  largest force 25.1 meV/Å
point 17
DAV:  14    -0.128831778159E+04    0.59619E-07   -0.58052E-07  5700   0.873E-03
   1 F= -.12883178E+04 E0= -.12883178E+04  d E =-.325144E-46  mag=    10.0000
  in kB      -1.27699    -1.26958    -1.33339    -0.01111    -0.00464    -0.01628
  largest force 3.8 meV/Å
point 18
DAV:  14    -0.128831775303E+04    0.30857E-07   -0.15510E-07  5520   0.442E-03
   1 F= -.12883178E+04 E0= -.12883178E+04  d E =-.737575E-46  mag=    10.0000
  in kB      -1.30481    -1.29214    -1.35549    -0.02429    -0.00255    -0.01494
  largest force 10.5 meV/Å
point 19
DAV:  14    -0.128831778738E+04    0.10043E-06   -0.20633E-07  5520   0.457E-03
   1 F= -.12883178E+04 E0= -.12883178E+04  d E =-.103140E-45  mag=    10.0000
  in kB      -1.29788    -1.27040    -1.33528    -0.02475    -0.00698    -0.01625
  largest force 3.1 meV/Å
point 20
DAV:  14    -0.128831778750E+04   -0.67885E-08   -0.25089E-08  5520   0.165E-03
   1 F= -.12883178E+04 E0= -.12883178E+04  d E =-.114088E-45  mag=    10.0000
  in kB      -1.29520    -1.26756    -1.33248    -0.02468    -0.00690    -0.01628
  largest force 2.4 meV/Å
```

The last point's cell, and its atoms' positions in Å and forces in eV/Å, follow. The atoms are in the order 4 Cl, 2 Sc, 2 Fe, 24 Br and 16 Tl.

```
  volume of cell :     1512.90
      direct lattice vectors                 reciprocal lattice vectors
     9.300279000  0.001093100  0.005483700     0.107523721 -0.000182634 -0.000073628
     0.020360100 11.986468800  0.000816300     0.000007272  0.083429366 -0.028964423
     0.017296400  4.711705500 13.571640200    -0.000043446 -0.000004944  0.073684833

 POSITION                                       TOTAL-FORCE (eV/Angst)
 -----------------------------------------------------------------------------------
      5.32083     14.89674     11.94260        -0.000557     -0.000235     -0.000361
      2.35891     10.93588      0.10424        -0.000014      0.000673      0.000243
      5.27082      4.02507      8.39927        -0.000260      0.000786      0.000592
      0.63575      6.52429      5.18963         0.000222      0.000148      0.000041
      4.66371     16.63342     13.52855         0.000172     -0.000068     -0.000028
      0.03916      8.31283      6.74190        -0.000116      0.000008      0.000145
      0.03077     10.70777     13.57070        -0.000360     -0.000300      0.000261
      4.66876      2.38800      6.83051         0.000003     -0.000369     -0.000610
      0.66282      7.75900      1.69453        -0.000213     -0.001751     -0.001150
      4.00224      1.85476      1.66004         0.000069      0.000071      0.000077
      8.69224      8.94340     11.90490         0.000578      0.001775      0.001159
      0.85073      6.77885      8.75965        -0.000254      0.000181      0.000301
      8.50854      4.43819      1.88959         0.001228      0.001194     -0.001701
      6.95567     11.77706     13.48892         0.002179     -0.000847      0.000327
      7.09049      5.76997     13.42437         0.000092      0.000156     -0.000047
      2.39042      4.95344      0.10452        -0.002007      0.000948     -0.000049
      8.49233      9.88924      4.77729         0.000067      0.000198      0.000036
      0.84029     12.27016     11.69312        -0.001030     -0.001445      0.001622
      0.67584      1.17358      3.33704        -0.000145     -0.000278     -0.000114
      8.63573     15.50948     10.18814         0.000124     -0.000228     -0.000271
      8.69991     10.22635      8.44725         0.000000     -0.000009     -0.000092
      5.52294     10.39809      1.95978        -0.000060      0.000093      0.000327
      3.87867     12.78917      8.70211        -0.000548     -0.000450      0.000448
      2.26434      3.40749      6.72918        -0.000465      0.000056      0.000097
      2.47270      9.40173      6.61427         0.000035     -0.000251      0.000015
      7.06270     13.31947      6.90067         0.000433     -0.000061      0.000176
      6.87011      7.26951      6.89862        -0.000135      0.000239     -0.000005
      4.04132     12.60626      5.14451        -0.000089     -0.000414     -0.000063
      3.81776      6.24895     11.55484        -0.000086     -0.000008     -0.000363
      5.45296      3.92756      4.92344         0.000536      0.000373     -0.000294
      5.36463      9.51837     10.15663         0.000181     -0.000194     -0.000427
      3.96520      7.16487      3.42510         0.000041     -0.000166      0.000016
      2.36009     10.22903      3.33893        -0.000276     -0.000055      0.000330
      2.28874      4.23589      3.41087         0.000265     -0.000144      0.000108
      7.15095      7.10369      3.41790         0.000127     -0.000110     -0.000044
      2.19182      9.55327     10.16996        -0.000147      0.000088      0.000036
      8.32229      4.31434      7.11420        -0.000071     -0.000140     -0.000097
      1.01014      1.94328      0.24165        -0.000255      0.000243      0.000190
      0.99898     12.38977      6.43463         0.000284      0.000132      0.000053
      8.42105     14.73068     13.29624         0.000238      0.000027     -0.000413
      6.94452      6.46936     10.16186         0.000186     -0.000076     -0.000223
      6.96075     12.57647     10.20262        -0.000130     -0.000139      0.000058
      2.56358     15.46575     10.18027        -0.000037      0.000032     -0.000295
      6.79661      1.20780      3.38682        -0.000080      0.000118      0.000234
      3.68488      7.96682      0.32521         0.000322      0.000104      0.000129
      5.67181     10.34579      7.07085        -0.000026      0.000149      0.000011
      5.65643      8.75672     13.23828        -0.000072     -0.000082     -0.000379
      3.67733      6.33865      6.52676         0.000050      0.000030     -0.000004
 -----------------------------------------------------------------------------------
    total drift:                               -0.011712     -0.006437      0.002454
```

This is the unstrained structure of polymorph F2. Reduced by its symmetry, with the conventional cell in Å and degrees and one atom of each site, it is:

```
P1; a 9.300, b 11.986, c 14.366, α 70.9, β 89.9, γ 89.9
Sc 0.497 0.996 0.997
Sc 0.002 0.498 0.497
Tl 0.252 0.757 0.246
Tl 0.245 0.255 0.251
Tl 0.767 0.494 0.252
Tl 0.233 0.502 0.749
Tl 0.894 0.154 0.524
Tl 0.108 0.155 0.018
Tl 0.105 0.847 0.474
Tl 0.902 0.844 0.979
Tl 0.745 0.245 0.748
Tl 0.745 0.754 0.751
Tl 0.272 0.995 0.750
Tl 0.730 0.003 0.249
Tl 0.395 0.655 0.024
Tl 0.607 0.658 0.521
Tl 0.606 0.347 0.975
Tl 0.394 0.340 0.481
Fe 0.000 0.500 0.000
Fe 0.501 0.001 0.503
Br 0.070 0.598 0.125
Br 0.430 0.107 0.122
Br 0.932 0.401 0.877
Br 0.090 0.312 0.645
Br 0.914 0.316 0.139
Br 0.745 0.592 0.994
Br 0.760 0.093 0.989
Br 0.256 0.410 0.008
Br 0.911 0.687 0.352
Br 0.087 0.685 0.862
Br 0.072 0.001 0.246
Br 0.925 0.999 0.750
Br 0.933 0.609 0.622
Br 0.592 0.811 0.144
Br 0.414 0.815 0.641
Br 0.242 0.089 0.496
Br 0.264 0.593 0.487
Br 0.756 0.911 0.508
Br 0.737 0.407 0.508
Br 0.432 0.903 0.379
Br 0.409 0.187 0.851
Br 0.585 0.185 0.363
Br 0.574 0.500 0.748
Br 0.425 0.499 0.252
Cl 0.569 0.897 0.880
Cl 0.252 0.909 0.008
Cl 0.565 0.093 0.619
Cl 0.067 0.394 0.382
Sc has 6 Br/Cl at 2.44–2.69 Å; Tl has 7 or 8 Br/Cl at 3.17–3.69 Å; Fe has 6 Br/Cl at 2.35–2.61 Å.
```

Tensors and directions refer to the frame that has x along a and y along b. In it the conventional cell's vectors, in Å, are:

```
a = 9.3003 0.0011 0.0055
b = 0.0204 11.9865 0.0008
c = 0.0173 4.7117 13.5716
```

### The strained cells

Hooke's law in Voigt's notation is σ = C ε, where the indices 1 to 6 stand for xx, yy, zz, yz, xz and xy, and a shear is the engineering strain, twice the tensor's entry. The symmetry of this cell leaves 21 independent constants. Each strain gives six stresses, and 6 strains fix them all. Each is taken with both signs, and half the difference of the two stresses is used, which cancels the stress at rest and the term of second order. In each run the first point has the atoms carried along by the strain, and the later ones relax them at a fixed cell. The last geometry is calculated again, from its own orbitals, since the stress settles later than the energy. The forces' change between such repeats is their noise, and can take them a little over the limit.

Strain 1 is ε₁ = 1%.

```
point 1
DAV:  20    -0.128829376940E+04   -0.16946E-05   -0.57134E-06  8715   0.228E-02
   1 F= -.12882938E+04 E0= -.12882938E+04  d E =-.450243E-67  mag=     9.9996
  in kB      -6.60924    -3.24735    -3.13750    -0.14558     0.05239     0.00905
  largest force 112.3 meV/Å
point 2
DAV:  11    -0.128807395748E+04    0.91564E-06   -0.11931E-05 11835   0.324E-02
   1 F= -.12880740E+04 E0= -.12880740E+04  d E =-.242771E-50  mag=    10.0000
  in kB       0.51169     1.42189     2.49111     0.33418    -0.30000    -0.46630
  largest force 681.8 meV/Å
point 3
DAV:  14    -0.128829797141E+04    0.23279E-05   -0.50189E-06  8145   0.129E-02
   1 F= -.12882980E+04 E0= -.12882980E+04  d E =-.642171E-50  mag=    10.0000
  in kB      -4.44826    -2.93015    -2.64960     0.04580     0.02124    -0.00119
  largest force 70.7 meV/Å
point 4
DAV:  10    -0.128825999011E+04   -0.56608E-06   -0.93666E-06 10290   0.174E-02
   1 F= -.12882600E+04 E0= -.12882600E+04  d E =-.364354E-51  mag=    10.0000
  in kB      -3.06772    -2.96457    -2.46219     0.17836    -0.11400    -0.08175
  largest force 229.4 meV/Å
point 5
DAV:  14    -0.128830188341E+04    0.29866E-06   -0.97050E-07  6885   0.902E-03
   1 F= -.12883019E+04 E0= -.12883019E+04  d E =-.264622E-48  mag=    10.0000
  in kB      -5.06091    -2.96336    -2.65277    -0.00248     0.00402    -0.00929
  largest force 14.9 meV/Å
point 6
DAV:  14    -0.128830199872E+04   -0.39377E-07   -0.63797E-07  5640   0.783E-03
   1 F= -.12883020E+04 E0= -.12883020E+04  d E =-.762982E-47  mag=    10.0000
  in kB      -4.85668    -2.97775    -2.63553     0.02303    -0.00680    -0.01217
  largest force 3.7 meV/Å
point 7
DAV:  14    -0.128830202873E+04   -0.54497E-08   -0.19181E-07  5520   0.574E-03
   1 F= -.12883020E+04 E0= -.12883020E+04  d E =-.550609E-44  mag=    10.0000
  in kB      -4.86887    -2.95023    -2.62997     0.02158    -0.00723    -0.00482
  largest force 3.1 meV/Å
point 8
DAV:  14    -0.128830200971E+04    0.49971E-07   -0.23719E-07  5520   0.557E-03
   1 F= -.12883020E+04 E0= -.12883020E+04  d E =-.349517E-42  mag=    10.0000
  in kB      -4.89409    -2.92194    -2.64192     0.01410    -0.00342    -0.00553
  largest force 7.3 meV/Å
point 9
DAV:  14    -0.128830202666E+04   -0.85638E-07   -0.20124E-07  5520   0.530E-03
   1 F= -.12883020E+04 E0= -.12883020E+04  d E =-.145819E-41  mag=    10.0000
  in kB      -4.90228    -2.93224    -2.64544     0.00822    -0.00398    -0.00836
  largest force 4.3 meV/Å
point 10
DAV:  14    -0.128830202666E+04   -0.89567E-08   -0.23460E-08  5520   0.177E-03
   1 F= -.12883020E+04 E0= -.12883020E+04  d E =-.383156E-41  mag=    10.0000
  in kB      -4.89977    -2.93022    -2.64339     0.00820    -0.00408    -0.00844
  largest force 1.4 meV/Å
```

The last point's cell, positions and forces are:

```
  volume of cell :     1528.02
      direct lattice vectors                 reciprocal lattice vectors
     9.393281800  0.001093100  0.005483700     0.106459129 -0.000182634 -0.000073629
     0.020563700 11.986468800  0.000816300     0.000007200  0.083429366 -0.028964423
     0.017469400  4.711705500 13.571640200    -0.000043016 -0.000004944  0.073684833

 POSITION                                       TOTAL-FORCE (eV/Angst)
 -----------------------------------------------------------------------------------
      5.37850     14.89566     11.94559         0.000184     -0.000423      0.000049
      2.40416     10.93075      0.09847         0.000659      0.000107     -0.000407
      5.32863      4.02550      8.39814        -0.000404     -0.000431     -0.000855
      0.64910      6.52393      5.19160        -0.000322     -0.000009      0.000472
      4.71131     16.63273     13.52767        -0.000302     -0.000250     -0.000243
      0.04032      8.31106      6.74071         0.000045      0.000193     -0.000303
      0.03220     10.70810     13.57052        -0.001005     -0.000156      0.000427
      4.71575      2.38936      6.83243         0.000436      0.000054      0.000221
      0.67956      7.76081      1.68972         0.000013     -0.000086      0.000174
      4.03381      1.85539      1.65558         0.000265      0.000122      0.000086
      8.77121      8.94292     11.90952         0.000103     -0.000202     -0.000474
      0.84713      6.77954      8.76143         0.000012      0.000075     -0.000228
      8.61089      4.44517      1.89368        -0.000135     -0.000524      0.000189
      7.04493     11.78373     13.49630         0.000410     -0.000351     -0.000322
      7.14331      5.77495     13.43239        -0.000397     -0.000058      0.000020
      2.39573      4.94666      0.09483        -0.000252     -0.000186      0.000131
      8.59120      9.88650      4.77376         0.000181      0.000039      0.000359
      0.83406     12.26682     11.69066         0.000051      0.000239     -0.000342
      0.66788      1.17515      3.34043        -0.000105      0.000192      0.000124
      8.73151     15.50657     10.18523         0.000329      0.000084     -0.000106
      8.77688     10.22507      8.44233         0.000195      0.000226      0.000007
      5.56413     10.40012      1.96378        -0.000068      0.000129     -0.000017
      3.93187     12.79335      8.70655        -0.000111     -0.000026     -0.000292
      2.30705      3.41675      6.73704         0.000397     -0.000003      0.000032
      2.47729      9.40831      6.62199        -0.000260     -0.000114     -0.000028
      7.11340     13.31198      6.89385        -0.000393      0.000339     -0.000097
      6.95980      7.25992      6.89033         0.000469      0.000095      0.000097
      4.07385     12.60623      5.14965         0.000226      0.000629      0.000442
      3.87041      6.24486     11.55022         0.000046     -0.000058     -0.000085
      5.49482      3.92521      4.92353         0.000060      0.000293      0.000044
      5.40206      9.51710     10.15588        -0.000037     -0.000022     -0.000168
      4.01788      7.16300      3.42485        -0.000077     -0.000202      0.000033
      2.38162     10.23415      3.33912         0.000527      0.000720      0.000136
      2.31459      4.23905      3.41054        -0.000797      0.000733     -0.000472
      7.23239      7.11286      3.41122         0.000924      0.000198      0.000030
      2.19971      9.55063     10.16943        -0.000491     -0.000283     -0.000115
      8.41265      4.30349      7.11243         0.000807     -0.000501      0.000350
      1.01655      1.93532      0.24894        -0.000649     -0.000350     -0.000297
      1.00698     12.39925      6.43559        -0.001033      0.000247     -0.000403
      8.50815     14.73602     13.29131         0.000967      0.000205      0.000381
      7.01572      6.46725     10.16233        -0.000638     -0.000615      0.000064
      7.02828     12.57560     10.20088        -0.000147      0.000432      0.000713
      2.59682     15.46577     10.18139         0.000512      0.000969     -0.000149
      6.85094      1.20699      3.38746        -0.000504     -0.000979      0.000329
      3.72547      7.95799      0.33169         0.000029     -0.000629     -0.000212
      5.72213     10.33535      7.07348        -0.000684     -0.001173      0.000491
      5.70970      8.76447     13.23307         0.000410      0.000523      0.000629
      3.72591      6.34883      6.52543         0.000553      0.000788     -0.000412
 -----------------------------------------------------------------------------------
    total drift:                               -0.014921     -0.005079      0.003852
```

Strain 1 reversed is ε₁ = −1%.

```
point 1
DAV:  25    -0.128828915032E+04   -0.12801E-06   -0.11846E-06  7455   0.134E-02
   1 F= -.12882892E+04 E0= -.12882892E+04  d E =-.527706E-75  mag=    10.0000
  in kB       4.59661     0.87531     0.65322     0.11450    -0.07872    -0.04891
  largest force 120.2 meV/Å
point 2
DAV:  11    -0.128829696326E+04    0.49381E-06   -0.15940E-06  7680   0.970E-03
   1 F= -.12882970E+04 E0= -.12882970E+04  d E =-.261077E-68  mag=    10.0000
  in kB       2.29666     0.44805    -0.06540     0.00261    -0.05295    -0.03731
  largest force 45.7 meV/Å
point 3
DAV:  10    -0.128829720604E+04    0.53053E-06   -0.49360E-06  8325   0.149E-02
   1 F= -.12882972E+04 E0= -.12882972E+04  d E =-.367598E-60  mag=    10.0000
  in kB       2.52137     0.67717     0.24335    -0.08246     0.00101    -0.02093
  largest force 41.0 meV/Å
point 4
DAV:  10    -0.128829792619E+04   -0.22535E-06   -0.14286E-05 10695   0.194E-02
   1 F= -.12882979E+04 E0= -.12882979E+04  d E =-.263698E-57  mag=    10.0000
  in kB       2.79465     0.69056     0.26890    -0.05916    -0.02216    -0.01898
  largest force 22.3 meV/Å
point 5
DAV:  14    -0.128829818619E+04    0.16814E-06   -0.83823E-07  6030   0.104E-02
   1 F= -.12882982E+04 E0= -.12882982E+04  d E =-.185920E-52  mag=    10.0000
  in kB       2.64784     0.55958     0.09027    -0.04469    -0.03206    -0.02564
  largest force 9.4 meV/Å
point 6
DAV:  14    -0.128829822658E+04    0.50495E-07   -0.24961E-07  5520   0.539E-03
   1 F= -.12882982E+04 E0= -.12882982E+04  d E =-.371134E-50  mag=    10.0000
  in kB       2.65392     0.58359     0.13942    -0.06345    -0.01831    -0.02686
  largest force 3.5 meV/Å
point 7
DAV:  14    -0.128829821591E+04   -0.11212E-07   -0.27332E-07  5520   0.556E-03
   1 F= -.12882982E+04 E0= -.12882982E+04  d E =-.171803E-49  mag=    10.0000
  in kB       2.66422     0.58997     0.15498    -0.07612    -0.02739    -0.02707
  largest force 3.5 meV/Å
point 8
DAV:  14    -0.128829822591E+04    0.17310E-07   -0.21959E-07  5520   0.507E-03
   1 F= -.12882982E+04 E0= -.12882982E+04  d E =-.394546E-49  mag=    10.0000
  in kB       2.66982     0.59232     0.15354    -0.07992    -0.02620    -0.02996
  largest force 3.2 meV/Å
point 9
DAV:  14    -0.128829775348E+04    0.14575E-06   -0.48253E-07  6225   0.710E-03
   1 F= -.12882978E+04 E0= -.12882978E+04  d E =-.286743E-49  mag=    10.0000
  in kB       2.66238     0.57120     0.09007    -0.13514    -0.00912    -0.07341
  largest force 12.8 meV/Å
point 10
DAV:  14    -0.128829823663E+04   -0.41116E-07   -0.50727E-07  5970   0.771E-03
   1 F= -.12882982E+04 E0= -.12882982E+04  d E =-.645307E-49  mag=    10.0000
  in kB       2.65648     0.58007     0.13459    -0.09030    -0.02174    -0.03930
  largest force 6.5 meV/Å
point 11
DAV:  14    -0.128829822201E+04    0.34161E-07   -0.25195E-07  5520   0.511E-03
   1 F= -.12882982E+04 E0= -.12882982E+04  d E =-.736049E-49  mag=    10.0000
  in kB       2.65846     0.59405     0.14013    -0.09788    -0.02159    -0.04160
  largest force 6.1 meV/Å
point 12
DAV:  14    -0.128829821843E+04    0.30035E-07   -0.21800E-07  5520   0.464E-03
   1 F= -.12882982E+04 E0= -.12882982E+04  d E =-.740406E-49  mag=    10.0000
  in kB       2.66116     0.59448     0.14143    -0.09683    -0.02110    -0.04019
  largest force 2.6 meV/Å
point 13
DAV:  14    -0.128829821858E+04    0.38701E-07   -0.30987E-08  5430   0.194E-03
   1 F= -.12882982E+04 E0= -.12882982E+04  d E =-.762490E-49  mag=    10.0000
  in kB       2.66234     0.59552     0.14271    -0.09671    -0.02118    -0.04019
  largest force 2.0 meV/Å
```

The last point's cell, positions and forces are:

```
  volume of cell :     1497.77
      direct lattice vectors                 reciprocal lattice vectors
     9.207276200  0.001093100  0.005483700     0.108609819 -0.000182634 -0.000073628
     0.020156500 11.986468800  0.000816300     0.000007346  0.083429366 -0.028964423
     0.017123400  4.711705500 13.571640200    -0.000043885 -0.000004944  0.073684833

 POSITION                                       TOTAL-FORCE (eV/Angst)
 -----------------------------------------------------------------------------------
      5.26071     14.89606     11.94171        -0.000553     -0.001311      0.000626
      2.31156     10.94488      0.11140         0.000509      0.000274      0.000961
      5.21337      4.02315      8.40102        -0.000675      0.000649      0.000800
      0.62185      6.52332      5.18945         0.000523      0.000304      0.000794
      4.61508     16.63461     13.52991        -0.000330      0.001556     -0.000582
      0.03793      8.31477      6.74343        -0.000157     -0.001686     -0.000822
      0.02922     10.70729     13.57131         0.000608      0.000945      0.000266
      4.62440      2.38645      6.82694         0.001192      0.001289      0.000956
      0.64302      7.75702      1.70042        -0.000007      0.000062     -0.000496
      3.97265      1.85884      1.66174         0.000020     -0.000726      0.000291
      8.61464      8.94442     11.90000        -0.000178      0.000181      0.000138
      0.85316      6.77953      8.76015         0.000147     -0.000049     -0.000247
      8.40915      4.43014      1.88526        -0.000124      0.000164     -0.000127
      6.86475     11.76647     13.48272         0.000265      0.000209     -0.000164
      7.03804      5.76281     13.41471        -0.000005     -0.000234      0.000003
      2.38577      4.96452      0.11446        -0.000613     -0.000180     -0.000031
      8.39342      9.88980      4.77928         0.000183      0.000478      0.000102
      0.84367     12.27380     11.69675        -0.000191     -0.000121     -0.000398
      0.68636      1.17484      3.33758        -0.000020     -0.000575     -0.000307
      8.53822     15.50756     10.18842        -0.000156      0.000449     -0.000153
      8.62351     10.22915      8.45078         0.000429      0.000353     -0.000164
      5.47920     10.39967      1.95870        -0.000083     -0.000150     -0.000210
      3.82627     12.78328      8.69543        -0.000591     -0.000365      0.000465
      2.22356      3.39796      6.72069        -0.000245     -0.000099     -0.000060
      2.46782      9.39423      6.60564         0.000069      0.000111      0.000457
      7.01326     13.32754      6.90719         0.000352     -0.000446     -0.000087
      6.78108      7.27939      6.90831        -0.000051      0.000535     -0.000278
      4.01110     12.60816      5.13651        -0.000181     -0.000922     -0.000300
      3.76556      6.25057     11.55682         0.000173      0.000020     -0.000012
      5.41310      3.93251      4.92349        -0.000091     -0.000317     -0.000124
      5.32810      9.51338     10.14719        -0.000253      0.000029      0.000439
      3.91065      7.17112      3.43318         0.000150     -0.000338     -0.000771
      2.33229     10.22643      3.33937         0.000183     -0.000772      0.000131
      2.26708      4.23627      3.41268        -0.000313     -0.000110      0.000168
      7.06887      7.08897      3.42732         0.000184      0.000479      0.000298
      2.18313      9.55847     10.16992         0.000172     -0.000139     -0.000130
      8.23239      4.32577      7.11527         0.000103      0.000352     -0.000329
      1.00385      1.95612      0.23918         0.000122     -0.000588     -0.000163
      0.99553     12.37991      6.43596        -0.000192      0.000111     -0.000207
      8.33042     14.72184     13.29800         0.000097      0.000700      0.000099
      6.87611      6.46632     10.16044        -0.000213      0.000456     -0.000223
      6.88969     12.57213     10.20425         0.000084      0.000251     -0.000258
      2.53013     15.46150     10.18054         0.000133      0.000005     -0.000372
      6.74325      1.21425      3.38292        -0.000172      0.000014      0.000453
      3.64352      7.98017      0.32898         0.000105     -0.000623     -0.000894
      5.62317     10.35731      7.06028        -0.000214      0.000186      0.000612
      5.60179      8.74594     13.23163        -0.000536     -0.000081      0.000463
      3.62889      6.32759      6.53561         0.000340     -0.000331     -0.000610
 -----------------------------------------------------------------------------------
    total drift:                               -0.000890     -0.006617     -0.000144
```

Strain 2 is ε₂ = 1%.

```
point 1
DAV:  23    -0.128829452306E+04    0.76845E-06   -0.19618E-06  7680   0.162E-02
   1 F= -.12882945E+04 E0= -.12882945E+04  d E =-.184592E-52  mag=    10.0001
  in kB      -3.28111    -6.45897    -3.29363     0.00045    -0.13725     0.00896
  largest force 90.5 meV/Å
point 2
DAV:  13    -0.128811308634E+04   -0.14561E-05   -0.60588E-06  8325   0.162E-02
   1 F= -.12881131E+04 E0= -.12881131E+04  d E =-.110476E-40  mag=    10.0000
  in kB       1.55932    -0.13517     2.36765     0.37306     0.04751    -0.31564
  largest force 643.1 meV/Å
point 3
DAV:  13    -0.128830127897E+04    0.97539E-06   -0.74043E-06  8835   0.158E-02
   1 F= -.12883013E+04 E0= -.12883013E+04  d E =-.221217E-43  mag=    10.0000
  in kB      -2.90934    -4.13751    -2.25878    -0.00746     0.23090    -0.00019
  largest force 72.4 meV/Å
point 4
DAV:  10    -0.128827622908E+04    0.76659E-06   -0.44749E-06  9270   0.122E-02
   1 F= -.12882762E+04 E0= -.12882762E+04  d E =-.118303E-43  mag=    10.0000
  in kB      -2.98096    -3.33518    -2.02160    -0.07014     0.38277     0.05491
  largest force 205.3 meV/Å
point 5
DAV:  14    -0.128830369145E+04    0.42639E-06   -0.94822E-07  6480   0.911E-03
   1 F= -.12883037E+04 E0= -.12883037E+04  d E =-.294388E-41  mag=    10.0000
  in kB      -2.92841    -4.63279    -2.41916    -0.01237     0.06729     0.00772
  largest force 15.1 meV/Å
point 6
DAV:  14    -0.128830384002E+04    0.69122E-07   -0.56231E-07  6060   0.784E-03
   1 F= -.12883038E+04 E0= -.12883038E+04  d E =-.610479E-42  mag=    10.0000
  in kB      -2.99035    -4.48510    -2.39189    -0.00594     0.11353     0.02059
  largest force 6.4 meV/Å
point 7
DAV:  14    -0.128830389062E+04   -0.44289E-07   -0.32015E-07  5520   0.549E-03
   1 F= -.12883039E+04 E0= -.12883039E+04  d E =-.102277E-41  mag=    10.0000
  in kB      -2.95714    -4.45873    -2.36605    -0.00649     0.12272     0.01159
  largest force 2.6 meV/Å
point 8
DAV:  14    -0.128830389069E+04   -0.37180E-08   -0.36643E-08  5520   0.207E-03
   1 F= -.12883039E+04 E0= -.12883039E+04  d E =-.105035E-41  mag=    10.0000
  in kB      -2.95597    -4.45781    -2.36535    -0.00635     0.12239     0.01172
  largest force 1.7 meV/Å
```

The last point's cell, positions and forces are:

```
  volume of cell :     1528.02
      direct lattice vectors                 reciprocal lattice vectors
     9.300279000  0.001104000  0.005483700     0.107523721 -0.000180825 -0.000073628
     0.020360100 12.106333500  0.000816300     0.000007273  0.082603333 -0.028964423
     0.017296400  4.758822600 13.571640200    -0.000043446 -0.000004895  0.073684833

 POSITION                                       TOTAL-FORCE (eV/Angst)
 -----------------------------------------------------------------------------------
      5.31911     15.05088     11.95252         0.000043     -0.001093      0.000177
      2.35232     11.06611      0.10486        -0.000268     -0.000737     -0.000175
      5.26633      4.05774      8.39126         0.000410      0.001121      0.000771
      0.63327      6.59531      5.19824         0.000297     -0.000892     -0.001445
      4.66241     16.80056     13.52858        -0.000014     -0.000013     -0.000389
      0.03943      8.39502      6.74186         0.000017      0.000381     -0.000561
      0.03128     10.81680     13.57148        -0.000445      0.000102      0.000901
      4.66761      2.41094      6.82973         0.001194     -0.000696      0.000767
      0.65755      7.83451      1.68651        -0.000096      0.000765     -0.000480
      4.00661      1.87091      1.65133        -0.000033      0.000889     -0.000008
      8.69704      9.03832     11.91391         0.000220     -0.000700      0.000136
      0.84163      6.86110      8.76443         0.000220     -0.000353      0.000842
      8.52121      4.49999      1.89602         0.000185     -0.000477     -0.001119
      6.94659     11.87470     13.48831         0.000466     -0.000119      0.000225
      7.09961      5.80946     13.42434         0.000294      0.000351     -0.000155
      2.39973      5.02354      0.10614        -0.000564      0.000045     -0.000530
      8.50121      9.97203      4.77311        -0.000136      0.000472     -0.000874
      0.82839     12.37644     11.68837        -0.000096      0.000593      0.000577
      0.67724      1.18203      3.33955         0.000141     -0.000118     -0.000520
      8.63440     15.66255     10.18400        -0.000274      0.000227      0.000782
      8.70292     10.32275      8.43900         0.000044      0.000656      0.001281
      5.50996     10.51772      1.96623         0.000232     -0.000980     -0.000145
      3.88682     12.93255      8.70645        -0.000075     -0.000855      0.000127
      2.25597      3.42517      6.72613         0.000396      0.000085     -0.000221
      2.48043      9.47703      6.61229        -0.000021      0.000202     -0.000121
      7.07025     13.46798      6.90238        -0.000625     -0.000439      0.000216
      6.86232      7.35946      6.90031        -0.000056     -0.000187     -0.000045
      4.04438     12.73581      5.15161         0.000051     -0.000533     -0.000408
      3.83002      6.29540     11.54800        -0.000070      0.000905     -0.000079
      5.44477      3.95056      4.91949         0.000003      0.000667     -0.000281
      5.36596      9.61353     10.15545         0.000167      0.000092      0.000776
      3.96449      7.23026      3.42376        -0.000158      0.000023     -0.000869
      2.35009     10.33671      3.33859         0.000200      0.000196      0.000035
      2.29624      4.28140      3.40846         0.000174     -0.000035     -0.000033
      7.15485      7.17374      3.41927        -0.000048      0.000090     -0.000195
      2.18965      9.64807     10.16997        -0.000146      0.000101      0.000271
      8.30810      4.36913      7.11796         0.000051     -0.000219      0.000180
      1.01722      1.98049      0.25238        -0.000383      0.000260     -0.000062
      1.00795     12.50204      6.43393        -0.000018      0.000036     -0.000026
      8.40317     14.86365     13.28438         0.000306     -0.000098      0.000063
      6.95397      6.53821     10.16416        -0.000908     -0.001391     -0.000200
      6.96446     12.70077     10.20079        -0.000095      0.000344      0.000150
      2.56872     15.62159     10.17865        -0.000125      0.000355      0.000239
      6.79372      1.21793      3.38707        -0.000036     -0.000266      0.000038
      3.67889      8.06024      0.33603        -0.000110      0.000219      0.000104
      5.67906     10.46169      7.07648        -0.000112      0.000097     -0.000086
      5.66458      8.83057     13.23042        -0.000081      0.000490      0.000584
      3.66734      6.38732      6.51880        -0.000115      0.000438     -0.000211
 -----------------------------------------------------------------------------------
    total drift:                               -0.012305     -0.002138      0.003252
```

Strain 2 reversed is ε₂ = −1%.

```
point 1
DAV:  23    -0.128829015527E+04   -0.10821E-05   -0.28195E-06  7800   0.168E-02
   1 F= -.12882902E+04 E0= -.12882902E+04  d E =-.594566E-72  mag=    10.0001
  in kB       0.87103     4.34536     0.81460    -0.04691     0.15235    -0.04494
  largest force 94.9 meV/Å
point 2
DAV:  10    -0.128829865111E+04   -0.12608E-05   -0.46583E-06  8565   0.125E-02
   1 F= -.12882987E+04 E0= -.12882987E+04  d E =-.360511E-59  mag=    10.0000
  in kB       0.33427     1.88613    -0.47528    -0.01687    -0.17336    -0.04754
  largest force 61.6 meV/Å
point 3
DAV:  10    -0.128829536768E+04    0.16087E-05   -0.16789E-05 10545   0.244E-02
   1 F= -.12882954E+04 E0= -.12882954E+04  d E =-.239256E-52  mag=    10.0000
  in kB       0.76398     1.87392    -0.13107    -0.03707    -0.15963    -0.03668
  largest force 76.6 meV/Å
point 4
DAV:  10    -0.128829993068E+04    0.17294E-06   -0.13279E-05 11190   0.214E-02
   1 F= -.12882999E+04 E0= -.12882999E+04  d E =-.268792E-54  mag=    10.0000
  in kB       0.62254     2.25836    -0.09233    -0.00157    -0.12597    -0.03626
  largest force 15.4 meV/Å
point 5
DAV:  14    -0.128829990921E+04    0.15357E-06   -0.12037E-06  6105   0.123E-02
   1 F= -.12882999E+04 E0= -.12882999E+04  d E =-.789802E-51  mag=    10.0000
  in kB       0.58375     2.24521    -0.18591    -0.04453    -0.11152    -0.05172
  largest force 8.3 meV/Å
point 6
DAV:  14    -0.128830003858E+04   -0.56250E-07   -0.53677E-07  5565   0.645E-03
   1 F= -.12883000E+04 E0= -.12883000E+04  d E =-.564388E-49  mag=    10.0000
  in kB       0.58369     2.20616    -0.19864    -0.06974    -0.12060    -0.05646
  largest force 3.6 meV/Å
point 7
DAV:  14    -0.128830005294E+04   -0.88854E-07   -0.62077E-07  5670   0.768E-03
   1 F= -.12883001E+04 E0= -.12883001E+04  d E =-.282128E-49  mag=    10.0000
  in kB       0.56175     2.19853    -0.19606    -0.05416    -0.12966    -0.04871
  largest force 5.1 meV/Å
point 8
DAV:  14    -0.128830007907E+04    0.37173E-07   -0.38620E-07  5520   0.637E-03
   1 F= -.12883001E+04 E0= -.12883001E+04  d E =-.626272E-49  mag=    10.0000
  in kB       0.57229     2.22988    -0.18770    -0.05089    -0.12103    -0.05117
  largest force 3.1 meV/Å
point 9
DAV:  14    -0.128830007573E+04   -0.15040E-06   -0.35727E-07  5535   0.628E-03
   1 F= -.12883001E+04 E0= -.12883001E+04  d E =-.110039E-48  mag=    10.0000
  in kB       0.57356     2.23364    -0.17986    -0.05514    -0.11991    -0.05451
  largest force 2.3 meV/Å
point 10
DAV:  14    -0.128830007582E+04   -0.13511E-07   -0.41974E-08  5520   0.223E-03
   1 F= -.12883001E+04 E0= -.12883001E+04  d E =-.112354E-48  mag=    10.0000
  in kB       0.57445     2.23444    -0.17907    -0.05503    -0.12008    -0.05463
  largest force 2.3 meV/Å
```

The last point's cell, positions and forces are:

```
  volume of cell :     1497.77
      direct lattice vectors                 reciprocal lattice vectors
     9.300279000  0.001082200  0.005483700     0.107523721 -0.000184479 -0.000073628
     0.020360100 11.866604100  0.000816300     0.000007272  0.084272087 -0.028964423
     0.017296400  4.664588400 13.571640200    -0.000043446 -0.000004994  0.073684833

 POSITION                                       TOTAL-FORCE (eV/Angst)
 -----------------------------------------------------------------------------------
      5.32143     14.74150     11.93382        -0.000412      0.000237     -0.000998
      2.36565     10.80690      0.10472        -0.000184      0.000665      0.000310
      5.27566      3.99143      8.40792        -0.000307     -0.000655     -0.001312
      0.63929      6.45362      5.18243         0.000324     -0.000188      0.000412
      4.66490     16.46618     13.52889         0.000568      0.000979     -0.000099
      0.03922      8.23062      6.74282         0.000130     -0.000652      0.000089
      0.02949     10.59958     13.56969         0.000411     -0.001407     -0.000548
      4.66961      2.36611      6.83039        -0.000754     -0.000335     -0.000532
      0.66774      7.68280      1.70292         0.000695      0.001343      0.001297
      3.99857      1.83987      1.66774         0.000047     -0.000357      0.001116
      8.68697      8.84985     11.89588        -0.000176     -0.001553     -0.001271
      0.86089      6.69808      8.75649         0.000153     -0.000464     -0.000249
      8.49712      4.37754      1.88261        -0.000534     -0.001750      0.001349
      6.96525     11.67888     13.48971        -0.001121      0.000723     -0.000132
      7.08124      5.72980     13.42430        -0.000066      0.000117      0.000143
      2.38020      4.88463      0.10255         0.000778     -0.000800      0.000336
      8.48248      9.80440      4.78160        -0.000135      0.000936      0.000421
      0.85111     12.16281     11.69864         0.000829      0.001530     -0.001453
      0.67308      1.16445      3.33581         0.000239     -0.000404      0.000507
      8.63831     15.35241     10.18901        -0.000354      0.000230     -0.000587
      8.69674     10.13035      8.45505        -0.000095      0.000556     -0.000472
      5.53545     10.27998      1.95461        -0.000068      0.000225      0.000710
      3.86843     12.64622      8.69718         0.000256      0.000750     -0.001697
      2.27368      3.39164      6.73113         0.001466     -0.000216      0.000396
      2.46414      9.32714      6.61580         0.000148      0.000451     -0.000155
      7.05402     13.16996      6.89922        -0.001308      0.000362     -0.000396
      6.87968      7.17852      6.89877        -0.000404     -0.000232     -0.000065
      4.03706     12.47826      5.13681         0.000143      0.000855      0.000541
      3.80622      6.20089     11.56117        -0.000031     -0.000196     -0.000550
      5.46348      3.90482      4.92718        -0.000452     -0.001002      0.001591
      5.36268      9.41923     10.15187        -0.000122      0.000332     -0.000617
      3.96708      7.09914      3.43032         0.000136     -0.000122      0.000848
      2.36580     10.12503      3.33904        -0.000278     -0.000703     -0.000273
      2.28518      4.19261      3.41334        -0.001053      0.000866     -0.001672
      7.14883      7.03038      3.41832         0.000520      0.000469     -0.000696
      2.19311      9.46080     10.16929        -0.000490     -0.000298      0.001032
      8.33718      4.25683      7.10846         0.000485      0.001068      0.000631
      1.00125      1.90645      0.23374        -0.000250      0.000477     -0.000302
      0.98937     12.27982      6.43749        -0.000433     -0.000462     -0.000573
      8.43999     14.59876     13.30503        -0.000048     -0.001051      0.000480
      6.93915      6.39880     10.16007         0.000360      0.000988      0.000463
      6.95328     12.45046     10.20314         0.001222     -0.000883      0.001538
      2.56072     15.31058     10.18024        -0.001373     -0.000309      0.001654
      6.79771      1.19702      3.38761         0.000951      0.000206     -0.001565
      3.69309      7.87291      0.32049        -0.000468     -0.000457     -0.000128
      5.66342     10.22809      7.06123         0.000347     -0.000771      0.000463
      5.64497      8.68338     13.23988         0.001081      0.000026      0.000485
      3.68935      6.29225      6.53855        -0.000376      0.000876     -0.000467
 -----------------------------------------------------------------------------------
    total drift:                               -0.013349     -0.002306      0.001021
```

Strain 3 is ε₃ = 1%.

```
point 1
DAV:  25    -0.128829534067E+04    0.10386E-05   -0.81499E-07  7440   0.110E-02
   1 F= -.12882953E+04 E0= -.12882953E+04  d E =-.768824E-62  mag=    10.0000
  in kB      -3.16384    -3.24701    -6.21278     0.06065     0.16261    -0.05345
  largest force 92.7 meV/Å
point 2
DAV:  11    -0.128804401817E+04    0.38215E-06   -0.17380E-05 12555   0.318E-02
   1 F= -.12880440E+04 E0= -.12880440E+04  d E =-.112740E-58  mag=    10.0000
  in kB       2.64327     2.44654     1.97789     0.43149    -0.23494    -0.48900
  largest force 842.4 meV/Å
point 3
DAV:  15    -0.128830054766E+04   -0.12650E-05   -0.15083E-06  7005   0.146E-02
   1 F= -.12883005E+04 E0= -.12883005E+04  d E =-.332372E-55  mag=    10.0000
  in kB      -2.47517    -2.12053    -3.34777     0.00036    -0.00513    -0.03494
  largest force 111.3 meV/Å
point 4
DAV:  10    -0.128827042408E+04    0.10418E-05   -0.74949E-06  9975   0.169E-02
   1 F= -.12882704E+04 E0= -.12882704E+04  d E =-.445271E-57  mag=    10.0000
  in kB      -2.54465    -1.56999    -1.42470    -0.16226    -0.09114     0.09541
  largest force 216.4 meV/Å
point 5
DAV:  14    -0.128830709554E+04    0.22718E-06   -0.11638E-06  6825   0.109E-02
   1 F= -.12883071E+04 E0= -.12883071E+04  d E =-.377769E-48  mag=    10.0000
  in kB      -2.65356    -2.41278    -3.84496     0.01709     0.00997    -0.03997
  largest force 17.5 meV/Å
point 6
DAV:  14    -0.128830726384E+04    0.25973E-06   -0.11793E-06  6135   0.113E-02
   1 F= -.12883073E+04 E0= -.12883073E+04  d E =-.224959E-47  mag=    10.0000
  in kB      -2.68491    -2.31691    -3.62367     0.02568    -0.00120    -0.01607
  largest force 6.6 meV/Å
point 7
DAV:  14    -0.128830732462E+04   -0.47425E-07   -0.62615E-07  5700   0.723E-03
   1 F= -.12883073E+04 E0= -.12883073E+04  d E =-.284877E-46  mag=    10.0000
  in kB      -2.64838    -2.31497    -3.65917     0.02208     0.00473    -0.02357
  largest force 4.6 meV/Å
point 8
DAV:  14    -0.128830735546E+04   -0.97323E-07   -0.19727E-07  5520   0.525E-03
   1 F= -.12883074E+04 E0= -.12883074E+04  d E =-.709530E-46  mag=    10.0000
  in kB      -2.64294    -2.32528    -3.69371     0.03427     0.00706    -0.02953
  largest force 6.2 meV/Å
point 9
DAV:  14    -0.128830735364E+04    0.10281E-07   -0.19682E-07  5520   0.461E-03
   1 F= -.12883074E+04 E0= -.12883074E+04  d E =-.686509E-46  mag=    10.0000
  in kB      -2.63965    -2.32151    -3.68486     0.05432     0.00388    -0.02415
  largest force 7.7 meV/Å
point 10
DAV:  14    -0.128830736886E+04   -0.28180E-07   -0.19326E-07  5520   0.438E-03
   1 F= -.12883074E+04 E0= -.12883074E+04  d E =-.643329E-46  mag=    10.0000
  in kB      -2.63915    -2.31082    -3.66468     0.05525     0.00593    -0.02044
  largest force 2.4 meV/Å
point 11
DAV:  14    -0.128830736895E+04   -0.10303E-07   -0.31611E-08  5520   0.187E-03
   1 F= -.12883074E+04 E0= -.12883074E+04  d E =-.701204E-46  mag=    10.0000
  in kB      -2.64119    -2.31286    -3.66683     0.05525     0.00602    -0.02036
  largest force 1.9 meV/Å
```

The last point's cell, positions and forces are:

```
  volume of cell :     1528.02
      direct lattice vectors                 reciprocal lattice vectors
     9.300279000  0.001093100  0.005538500     0.107523721 -0.000182634 -0.000072899
     0.020360100 11.986468800  0.000824500     0.000007272  0.083429366 -0.028677647
     0.017296400  4.711705500 13.707356600    -0.000043446 -0.000004944  0.072955281

 POSITION                                       TOTAL-FORCE (eV/Angst)
 -----------------------------------------------------------------------------------
      5.30740     14.89619     12.06859         0.000333      0.000499     -0.000050
      2.35871     10.93967      0.11893        -0.000103     -0.000004     -0.000141
      5.26424      4.03083      8.46929         0.000607      0.001306      0.000398
      0.62726      6.52513      5.24744         0.000252      0.000277     -0.000355
      4.66191     16.63329     13.66435        -0.000065      0.000305      0.000226
      0.03963      8.31224      6.80992         0.000213     -0.000565      0.000244
      0.03036     10.70903     13.70702        -0.000529      0.001073     -0.001466
      4.66939      2.38751      6.89849         0.000650     -0.000101      0.000167
      0.65334      7.76684      1.70174         0.000111      0.000467     -0.000002
      4.01288      1.85546      1.67391        -0.000300     -0.000367     -0.000080
      8.69942      8.94106     12.03250        -0.000145      0.000134      0.000540
      0.85887      6.77866      8.82682        -0.000197     -0.000331      0.000161
      8.50446      4.44310      1.89039        -0.000024     -0.000228      0.000801
      6.95760     11.77545     13.61346        -0.000420      0.000358      0.000194
      7.08816      5.76860     13.54488         0.000002     -0.000121      0.000130
      2.38718      4.95597      0.11808         0.000466     -0.000143     -0.000009
      8.48628      9.88875      4.84678        -0.000164     -0.000139     -0.000381
      0.84567     12.26556     11.82766         0.000194     -0.000323      0.000465
      0.67521      1.17501      3.37532         0.000020      0.000010     -0.000148
      8.63752     15.50705     10.28618        -0.000039     -0.000099      0.000277
      8.71064     10.22595      8.52803        -0.000049     -0.000340      0.000319
      5.52856     10.39887      1.95915         0.000084     -0.000304      0.000021
      3.87437     12.79473      8.77255         0.000036      0.000190      0.000016
      2.26688      3.40553      6.78454         0.000238     -0.000052     -0.000401
      2.47167      9.40079      6.66949         0.000012     -0.000096     -0.000144
      7.06071     13.31918      6.98192        -0.000261      0.000006     -0.000066
      6.87189      7.26966      6.97901         0.000097      0.000044     -0.000423
      4.04940     12.60056      5.20496         0.000016     -0.000363     -0.000117
      3.81051      6.25093     11.69324        -0.000302      0.000254      0.000137
      5.45986      3.92068      4.98725        -0.000149     -0.000234      0.000175
      5.36341      9.51930     10.26112        -0.000007     -0.000102      0.000617
      3.96780      7.16220      3.45295         0.000027      0.000162     -0.000658
      2.36276     10.22877      3.37380        -0.000053     -0.000050      0.000312
      2.28842      4.23274      3.44298         0.000517     -0.000009      0.000670
      7.16462      7.10740      3.45368        -0.000418     -0.000103      0.000106
      2.17902      9.54602     10.27748         0.000229     -0.000314     -0.000697
      8.32517      4.31404      7.20762        -0.000472     -0.000061     -0.000381
      1.00477      1.94674      0.27575         0.000324     -0.000848      0.000040
      0.99590     12.38696      6.47846        -0.000079      0.000296     -0.000170
      8.42366     14.72908     13.39991        -0.000118      0.000206     -0.000046
      6.94462      6.47184     10.26464         0.000242      0.000159     -0.000155
      6.96063     12.57259     10.30555        -0.000660      0.000330     -0.000624
      2.57761     15.47879     10.26852         0.000189     -0.000473     -0.000436
      6.78441      1.19909      3.42460        -0.000261      0.000189      0.000487
      3.68564      7.96944      0.34843         0.000534      0.000031      0.000658
      5.66782     10.34629      7.17145        -0.000191      0.000325     -0.000678
      5.65214      8.75436     13.34964        -0.000298     -0.000248     -0.000157
      3.68091      6.33832      6.55653        -0.000090     -0.000603      0.000625
 -----------------------------------------------------------------------------------
    total drift:                               -0.012567     -0.006500      0.007843
```

Strain 3 reversed is ε₃ = −1%.

```
point 1
DAV:  23    -0.128829201451E+04   -0.12305E-05   -0.20146E-06  7680   0.155E-02
   1 F= -.12882920E+04 E0= -.12882920E+04  d E =-.260317E-80  mag=    10.0001
  in kB       0.66633     0.87208     3.99700    -0.11331    -0.23542     0.02274
  largest force 98.0 meV/Å
point 2
DAV:  10    -0.128830042292E+04   -0.94895E-06   -0.64769E-06  9660   0.193E-02
   1 F= -.12883004E+04 E0= -.12883004E+04  d E =-.981555E-74  mag=    10.0000
  in kB      -0.29101    -0.49405     0.65139    -0.05326    -0.04291    -0.00234
  largest force 104.6 meV/Å
point 3
DAV:  11    -0.128829481561E+04    0.21141E-05   -0.28665E-06  7905   0.336E-02
   1 F= -.12882948E+04 E0= -.12882948E+04  d E =-.756180E-57  mag=    10.0000
  in kB       0.29757    -0.21095     0.55112    -0.05168     0.12793    -0.00220
  largest force 113.7 meV/Å
point 4
DAV:  12    -0.128830402449E+04    0.23177E-05   -0.11155E-05 10410   0.359E-02
   1 F= -.12883040E+04 E0= -.12883040E+04  d E =-.383153E-56  mag=    10.0000
  in kB       0.06222    -0.09059     1.16355    -0.01823    -0.00860     0.00591
  largest force 31.0 meV/Å
point 5
DAV:  14    -0.128830462755E+04   -0.94464E-07   -0.11006E-06  6000   0.116E-02
   1 F= -.12883046E+04 E0= -.12883046E+04  d E =-.493631E-47  mag=    10.0000
  in kB       0.10483    -0.08481     1.35853    -0.03983    -0.01817    -0.00218
  largest force 9.2 meV/Å
point 6
DAV:  14    -0.128830473250E+04   -0.78173E-07   -0.48596E-07  5610   0.700E-03
   1 F= -.12883047E+04 E0= -.12883047E+04  d E =-.143248E-44  mag=    10.0000
  in kB       0.16214    -0.13530     1.29825    -0.08323    -0.01741    -0.01845
  largest force 6.0 meV/Å
point 7
DAV:  14    -0.128830478484E+04   -0.97607E-07   -0.24555E-07  5520   0.559E-03
   1 F= -.12883048E+04 E0= -.12883048E+04  d E =-.958410E-45  mag=    10.0000
  in kB       0.13670    -0.13541     1.25393    -0.08997    -0.01274    -0.01900
  largest force 5.3 meV/Å
point 8
DAV:  14    -0.128830477735E+04    0.66531E-07   -0.28572E-07  5520   0.643E-03
   1 F= -.12883048E+04 E0= -.12883048E+04  d E =-.536048E-45  mag=    10.0000
  in kB       0.12784    -0.10776     1.25479    -0.09927    -0.00664    -0.01933
  largest force 7.0 meV/Å
point 9
DAV:  14    -0.128830478719E+04    0.55283E-07   -0.15998E-07  5520   0.441E-03
   1 F= -.12883048E+04 E0= -.12883048E+04  d E =-.644498E-45  mag=    10.0000
  in kB       0.13434    -0.11154     1.26433    -0.11500    -0.00869    -0.02756
  largest force 4.1 meV/Å
point 10
DAV:  14    -0.128830478744E+04    0.32305E-08   -0.24327E-08  5520   0.186E-03
   1 F= -.12883048E+04 E0= -.12883048E+04  d E =-.644949E-45  mag=    10.0000
  in kB       0.13564    -0.11057     1.26565    -0.11500    -0.00877    -0.02757
  largest force 1.9 meV/Å
```

The last point's cell, positions and forces are:

```
  volume of cell :     1497.77
      direct lattice vectors                 reciprocal lattice vectors
     9.300279000  0.001093100  0.005428900     0.107523721 -0.000182634 -0.000074372
     0.020360100 11.986468800  0.000808100     0.000007273  0.083429366 -0.029256993
     0.017296400  4.711705500 13.435923800    -0.000043446 -0.000004944  0.074429125

 POSITION                                       TOTAL-FORCE (eV/Angst)
 -----------------------------------------------------------------------------------
      5.33063     14.89495     11.81795         0.000887     -0.000426      0.000238
      2.35827     10.93371      0.09435        -0.000187      0.000177     -0.000797
      5.27741      4.01963      8.32841        -0.001078     -0.000978      0.000224
      0.64492      6.52326      5.13368        -0.000834     -0.000789     -0.000016
      4.66496     16.63347     13.39281         0.000262      0.000307     -0.000181
      0.03898      8.31383      6.67421         0.000048      0.000001      0.000371
      0.03127     10.70663     13.43412        -0.000312      0.000092     -0.000837
      4.66901      2.38837      6.76247        -0.001858      0.000165     -0.000166
      0.67177      7.75097      1.68684         0.000284     -0.000180      0.000358
      3.99282      1.85636      1.64439         0.000031      0.000506     -0.000104
      8.68478      8.94638     11.77750         0.000119      0.000044     -0.000013
      0.84332      6.77982      8.69328         0.000006      0.000447      0.000485
      8.51298      4.43364      1.88793         0.000141     -0.000175      0.000235
      6.95401     11.77815     13.36376         0.000368     -0.000496      0.000227
      7.09265      5.77033     13.30098         0.000358      0.000378      0.000395
      2.39312      4.95171      0.09153         0.000026      0.000403     -0.000157
      8.49780      9.88926      4.70769        -0.000157     -0.000512     -0.000454
      0.83436     12.27477     11.55907         0.000076     -0.000005      0.000404
      0.67662      1.17351      3.29980         0.000071     -0.000320     -0.000529
      8.63313     15.50916     10.08836        -0.000032      0.000129      0.000260
      8.68953     10.22828      8.36482         0.000154     -0.000012      0.000369
      5.51784     10.39871      1.96095        -0.000341      0.000102      0.000197
      3.88207     12.78354      8.63164        -0.000500     -0.000099     -0.000092
      2.26259      3.41064      6.67226         0.000358      0.000054     -0.000001
      2.47377      9.40294      6.55777         0.000056     -0.000030     -0.000145
      7.06489     13.31906      6.82115        -0.000760      0.000353      0.000148
      6.86912      7.26942      6.82041         0.000075     -0.000055     -0.000098
      4.03366     12.61198      5.08439         0.000047      0.000386      0.000034
      3.82402      6.24504     11.41534         0.000405      0.000122     -0.000324
      5.44804      3.93453      4.85958         0.000407      0.000256      0.000135
      5.36538      9.51370     10.04797         0.000337      0.000004      0.000039
      3.96345      7.16924      3.40014        -0.000016     -0.000170     -0.000117
      2.35499     10.23048      3.30421         0.000878      0.000002      0.000708
      2.29018      4.24127      3.37801         0.000653     -0.000782      0.000676
      7.13868      7.09770      3.38405         0.000140      0.000745     -0.001008
      2.20366      9.56154     10.06273         0.000072      0.000018      0.000056
      8.31842      4.31355      7.01936         0.001752      0.000071     -0.000107
      1.01510      1.94074      0.20768        -0.000461     -0.000398      0.000926
      1.00429     12.39413      6.39196        -0.001037     -0.000102      0.000105
      8.41791     14.73142     13.19245         0.000293      0.000783     -0.000621
      6.94684      6.46480     10.05902        -0.000835     -0.000297     -0.000619
      6.95972     12.57737     10.10093         0.000182      0.000025     -0.000278
      2.54913     15.45272     10.08992        -0.000413      0.000310      0.000437
      6.80811      1.21701      3.34925         0.000273     -0.000173     -0.000132
      3.68342      7.96502      0.30449         0.001400     -0.000090     -0.000134
      5.67596     10.34439      6.96759        -0.000020     -0.000456      0.000203
      5.66096      8.75899     13.12379        -0.001300      0.000194      0.000148
      3.67475      6.34011      6.49995        -0.000016      0.000471     -0.000444
 -----------------------------------------------------------------------------------
    total drift:                               -0.011333     -0.004789     -0.004612
```

Strain 4 is ε₄ = 1.5%.

```
point 1
DAV:  25    -0.128830087465E+04    0.33020E-06   -0.10657E-06  7440   0.135E-02
   1 F= -.12883009E+04 E0= -.12883009E+04  d E =-.125013E-49  mag=    10.0000
  in kB      -1.15694    -1.38892    -0.94557     0.01925    -2.42605     0.13818
  largest force 100.3 meV/Å
point 2
DAV:  10    -0.128830692558E+04    0.15667E-05   -0.23741E-06  8220   0.108E-02
   1 F= -.12883069E+04 E0= -.12883069E+04  d E =-.486892E-46  mag=    10.0000
  in kB      -0.94943    -0.69487    -0.98776     0.04088    -0.86447     0.03520
  largest force 106.8 meV/Å
point 3
DAV:  14    -0.128820944563E+04    0.23216E-05   -0.14328E-06  6960   0.140E-02
   1 F= -.12882094E+04 E0= -.12882094E+04  d E =-.244384E-44  mag=    10.0000
  in kB      -2.61013    -1.47530    -3.03849    -0.10150     0.87868    -0.18249
  largest force 453.1 meV/Å
point 4
DAV:  14    -0.128831021617E+04   -0.48697E-06   -0.15943E-06  6960   0.988E-03
   1 F= -.12883102E+04 E0= -.12883102E+04  d E =-.372691E-43  mag=    10.0000
  in kB      -1.36277    -1.20364    -1.45274     0.01776    -1.11035     0.02866
  largest force 24.2 meV/Å
point 5
DAV:  14    -0.128830989508E+04   -0.67819E-07   -0.34006E-07  5820   0.619E-03
   1 F= -.12883099E+04 E0= -.12883099E+04  d E =-.191840E-42  mag=    10.0000
  in kB      -1.17147    -0.98532    -1.21525     0.04775    -1.09255     0.02313
  largest force 25.2 meV/Å
point 6
DAV:  14    -0.128831031688E+04   -0.65302E-07   -0.55825E-07  5550   0.735E-03
   1 F= -.12883103E+04 E0= -.12883103E+04  d E =-.988470E-43  mag=    10.0000
  in kB      -1.26188    -1.04158    -1.30031     0.03474    -1.06704     0.02619
  largest force 4.7 meV/Å
point 7
DAV:  14    -0.128831025062E+04    0.71705E-07   -0.32705E-07  5520   0.660E-03
   1 F= -.12883103E+04 E0= -.12883103E+04  d E =-.801060E-43  mag=    10.0000
  in kB      -1.19974    -0.99544    -1.23526     0.04612    -1.07336     0.03140
  largest force 13.2 meV/Å
point 8
DAV:  14    -0.128831031084E+04   -0.63221E-07   -0.31331E-07  5520   0.656E-03
   1 F= -.12883103E+04 E0= -.12883103E+04  d E =-.107169E-42  mag=    10.0000
  in kB      -1.23793    -1.04611    -1.28531     0.04396    -1.08328     0.02973
  largest force 4.0 meV/Å
point 9
DAV:  14    -0.128831029762E+04   -0.29780E-07   -0.25535E-07  5520   0.547E-03
   1 F= -.12883103E+04 E0= -.12883103E+04  d E =-.117900E-42  mag=    10.0000
  in kB      -1.27586    -1.07678    -1.32962     0.05234    -1.08091     0.03308
  largest force 5.7 meV/Å
point 10
DAV:  14    -0.128831029753E+04   -0.87020E-08   -0.33783E-08  5520   0.206E-03
   1 F= -.12883103E+04 E0= -.12883103E+04  d E =-.118124E-42  mag=    10.0000
  in kB      -1.27490    -1.07530    -1.32813     0.05232    -1.08059     0.03303
  largest force 6.2 meV/Å
```

The last point's cell, positions and forces are:

```
  volume of cell :     1512.81
      direct lattice vectors                 reciprocal lattice vectors
     9.300279000  0.001134200  0.005491900     0.107523721 -0.000182092 -0.000072263
     0.020360100 11.986474900  0.090714800     0.000007273  0.083651305 -0.029591808
     0.017296400  4.813492800 13.606978000    -0.000043446 -0.000557612  0.073689015

 POSITION                                       TOTAL-FORCE (eV/Angst)
 -----------------------------------------------------------------------------------
      5.32918     15.00312     12.06053         0.000531     -0.000178     -0.000218
      2.35937     10.93361      0.18624        -0.000139     -0.000102     -0.000447
      5.27648      4.06939      8.42006        -0.000449     -0.001189     -0.002321
      0.64426      6.57950      5.24768        -0.000630      0.000463      0.000088
      4.66450     16.73423     13.65123         0.000272     -0.000423      0.000230
      0.03969      8.36192      6.80434        -0.000183      0.000054     -0.000460
      0.01387      5.99965      0.04791        -0.000143     -0.001782     -0.000130
      4.66759      2.43728      6.84784         0.000634      0.000549     -0.000300
      0.66924      7.76052      1.74526        -0.000633     -0.001351     -0.001697
      3.99603      1.84729      1.66452         0.000214     -0.000271      0.000340
      8.68569      9.05380     11.98454         0.000728      0.001112      0.001525
      0.85267      6.83472      8.82311        -0.000035      0.000011     -0.000580
      8.50608      4.44886      1.93718         0.000665      0.001301     -0.000831
      6.95501     11.88393     13.57896         0.001573     -0.001011     -0.000325
      7.09125      5.87496     13.46787        -0.000025     -0.000249      0.000010
      2.39079      4.95412      0.14482        -0.001818      0.000534      0.000183
      8.49132      9.93333      4.83969        -0.000011      0.000431      0.000249
      0.84236     12.36825     11.77511        -0.000592     -0.001925      0.001419
      0.67494      1.20393      3.35084         0.000099      0.000133      0.000762
      8.63405     15.58163     10.29378        -0.000106     -0.000127     -0.000373
      8.69213     10.26911      8.51589        -0.000058      0.000130     -0.000492
      5.52720     10.40271      2.04699        -0.000278      0.000073      0.000448
      3.87381     12.84364      8.80911         0.001682      0.002546     -0.002940
      2.26207      3.46084      6.75611         0.003947     -0.001884      0.000291
      2.47304      9.45371      6.68677         0.000045      0.000441     -0.000066
      7.06189     13.36617      6.99928        -0.003078      0.001596     -0.000486
      6.86922      7.31771      6.95067         0.000064     -0.000340      0.000016
      4.03233     12.66169      5.24639         0.001509      0.004207      0.004326
      3.81365      6.34241     11.58895         0.000068     -0.000123      0.000058
      5.45433      3.97310      4.94066        -0.001160     -0.002599      0.003369
      5.36463      9.59080     10.22740        -0.000289      0.000160     -0.000390
      3.96315      7.19468      3.48313         0.000170     -0.000344      0.000118
      2.35703     10.25557      3.41540         0.000911     -0.000140      0.000183
      2.29638      4.25741      3.44606        -0.002550      0.001026     -0.002345
      7.15390      7.13559      3.46998         0.000806     -0.000902      0.000944
      2.18753      9.62778     10.24349        -0.000191      0.000211      0.000076
      8.31681      4.36505      7.13459        -0.000489     -0.001252      0.001318
      1.01131      1.94586      0.25879         0.000726      0.000863     -0.000632
      1.00263     12.44132      6.53455        -0.001570     -0.001089     -0.000691
      8.41916     14.83304     13.39648        -0.000182     -0.000751      0.001238
      6.95026      6.54539     10.20967        -0.000517      0.001164      0.000059
      6.96251     12.64675     10.29515         0.000227      0.000053      0.000117
      2.56917     15.54084     10.29655        -0.000726     -0.000239     -0.000835
      6.79312      1.22849      3.39582        -0.000001      0.000734      0.000213
      3.68538      7.96963      0.38651        -0.000442      0.000802     -0.000347
      5.67239     10.39621      7.14616        -0.000317     -0.000500      0.000539
      5.65795      8.85908     13.30653         0.001152      0.000998     -0.000042
      3.67462      6.38814      6.57825         0.000591     -0.000819     -0.001171
 -----------------------------------------------------------------------------------
    total drift:                               -0.011024     -0.005943      0.003181
```

Strain 4 reversed is ε₄ = −1.5%.

```
point 1
DAV:  20    -0.128830055256E+04   -0.74199E-06   -0.58559E-06  8835   0.200E-02
   1 F= -.12883006E+04 E0= -.12883006E+04  d E =-.182703E-85  mag=     9.9998
  in kB      -1.30121    -0.90326    -1.48945    -0.07973     2.44340    -0.17186
  largest force 105.1 meV/Å
point 2
DAV:  10    -0.128830963511E+04    0.16550E-05   -0.13515E-05 11220   0.166E-02
   1 F= -.12883096E+04 E0= -.12883096E+04  d E =-.135647E-70  mag=    10.0000
  in kB      -1.18431    -1.33907    -1.17592    -0.06340     0.98002    -0.08666
  largest force 22.3 meV/Å
point 3
DAV:   9    -0.128830941842E+04   -0.11799E-06   -0.14099E-06  7215   0.832E-03
   1 F= -.12883094E+04 E0= -.12883094E+04  d E =-.323455E-61  mag=    10.0000
  in kB      -1.48602    -1.59103    -1.51374    -0.09831     1.07750    -0.03637
  largest force 28.6 meV/Å
point 4
DAV:   8    -0.128830985153E+04   -0.44407E-06   -0.16868E-05 13080   0.161E-02
   1 F= -.12883099E+04 E0= -.12883099E+04  d E =-.181333E-54  mag=    10.0000
  in kB      -1.25382    -1.39957    -1.26873    -0.06601     1.06420    -0.07581
  largest force 12.2 meV/Å
point 5
DAV:  14    -0.128830986269E+04    0.32524E-08   -0.25167E-07  5520   0.489E-03
   1 F= -.12883099E+04 E0= -.12883099E+04  d E =-.121592E-48  mag=    10.0000
  in kB      -1.34276    -1.46833    -1.39174    -0.07612     1.14884    -0.06292
  largest force 19.4 meV/Å
point 6
DAV:  14    -0.128830981907E+04    0.99142E-07   -0.31925E-07  5520   0.529E-03
   1 F= -.12883098E+04 E0= -.12883098E+04  d E =-.202158E-48  mag=    10.0000
  in kB      -1.25082    -1.37878    -1.30143    -0.08164     1.14291    -0.05595
  largest force 13.5 meV/Å
point 7
DAV:  14    -0.128830989726E+04   -0.31447E-07   -0.40244E-07  5505   0.665E-03
   1 F= -.12883099E+04 E0= -.12883099E+04  d E =-.290456E-48  mag=    10.0000
  in kB      -1.26388    -1.39261    -1.28831    -0.07650     1.10051    -0.06680
  largest force 6.6 meV/Å
point 8
DAV:  14    -0.128830992357E+04    0.31832E-07   -0.26121E-07  5520   0.534E-03
   1 F= -.12883099E+04 E0= -.12883099E+04  d E =-.242324E-48  mag=    10.0000
  in kB      -1.28617    -1.42141    -1.33248    -0.07610     1.12897    -0.06705
  largest force 4.5 meV/Å
point 9
DAV:  14    -0.128830991724E+04   -0.65520E-07   -0.21160E-07  5520   0.516E-03
   1 F= -.12883099E+04 E0= -.12883099E+04  d E =-.230059E-48  mag=    10.0000
  in kB      -1.27804    -1.41460    -1.32693    -0.08034     1.13306    -0.06336
  largest force 4.7 meV/Å
point 10
DAV:  14    -0.128830991736E+04   -0.20809E-08   -0.24647E-08  5520   0.166E-03
   1 F= -.12883099E+04 E0= -.12883099E+04  d E =-.232602E-48  mag=    10.0000
  in kB      -1.27726    -1.41397    -1.32630    -0.08036     1.13326    -0.06327
  largest force 2.9 meV/Å
```

The last point's cell, positions and forces are:

```
  volume of cell :     1512.81
      direct lattice vectors                 reciprocal lattice vectors
     9.300279000  0.001052000  0.005475500     0.107523721 -0.000183196 -0.000075002
     0.020360100 11.986462700 -0.089082200     0.000007272  0.083216814 -0.028340297
     0.017296400  4.609918200 13.536302400    -0.000043446  0.000547723  0.073688941

 POSITION                                       TOTAL-FORCE (eV/Angst)
 -----------------------------------------------------------------------------------
      5.30977     14.79036     11.82371         0.000394      0.000503      0.000282
      2.35739     10.93971      0.02322         0.000680     -0.000125     -0.000477
      5.26509      3.97878      8.37875        -0.000485     -0.000025      0.000298
      0.62815      6.47098      5.13084        -0.000468     -0.000070      0.000295
      4.66212     16.53286     13.40519         0.000710     -0.000534     -0.000085
      0.03879      8.26362      6.67993        -0.000383      0.000022      0.000149
      0.03005     10.60352     13.48722         0.002111      0.000204     -0.000537
      4.67048      2.33778      6.81280        -0.002790     -0.000150     -0.000766
      0.65666      7.75879      1.64319        -0.000023      0.000466      0.000448
      4.00951      1.86230      1.65525         0.000066      0.000076      0.000018
      8.69783      8.83501     11.82639         0.000088     -0.000290     -0.000314
      0.84918      6.72158      8.69591         0.000049      0.000188     -0.000210
      8.51191      4.42968      1.84307         0.000291      0.000179     -0.000239
      6.95648     11.67143     13.40003        -0.000116      0.000327      0.000228
      7.08952      5.66520     13.38022         0.000163      0.000081     -0.000198
      2.38968      4.95350      0.06416         0.000006      0.000050     -0.000350
      8.49293      9.84665      4.71645        -0.000003     -0.000444      0.000174
      0.83796     12.17245     11.61129        -0.000198     -0.000298      0.000700
      0.67753      1.14587      3.32769        -0.000069     -0.000335      0.000120
      8.63592     15.43271     10.07522        -0.000217      0.000278      0.000274
      8.70804     10.18194      8.37978         0.000105      0.000198      0.000362
      5.51880     10.39319      1.87121        -0.000268     -0.000097     -0.000507
      3.88023     12.73327      8.59497         0.000486      0.001311     -0.001066
      2.26680      3.35623      6.70152         0.000837     -0.000223      0.000357
      2.47209      9.35042      6.54259        -0.000093     -0.000004      0.000070
      7.06330     13.26995      6.80293        -0.000342      0.000308      0.000125
      6.87173      7.22020      6.84614         0.000094      0.000003     -0.000009
      4.05006     12.55093      5.04157         0.000029     -0.000343      0.000043
      3.82119      6.15571     11.52033         0.000269     -0.000340     -0.000128
      5.45435      3.88200      4.90608        -0.000303     -0.000523      0.001338
      5.36511      9.44239     10.08340         0.000023      0.000131      0.000186
      3.96658      7.13678      3.37020         0.000141      0.000168     -0.000204
      2.35849     10.20430      3.26251         0.000643      0.000282      0.000692
      2.28651      4.21562      3.37702         0.000794     -0.000768      0.001001
      7.14695      7.07657      3.36355        -0.000256     -0.000130      0.000411
      2.19675      9.47693     10.09845         0.000288     -0.000000     -0.000441
      8.32665      4.26223      7.08447         0.000255     -0.000295     -0.000139
      1.00735      1.94192      0.22890        -0.000144     -0.000063      0.000144
      0.99846     12.34009      6.34205         0.000465      0.000612      0.000262
      8.42473     14.62942     13.19018        -0.000602      0.000319     -0.000547
      6.94226      6.38867     10.11323        -0.000655     -0.000709     -0.000710
      6.95704     12.50157     10.11107        -0.000567      0.000411     -0.001024
      2.55668     15.39167     10.06299        -0.000144     -0.000432     -0.000166
      6.80161      1.18431      3.37800        -0.000183      0.000022      0.000595
      3.68585      7.96376      0.26619        -0.000944      0.000359      0.000085
      5.67112     10.29389      6.99348         0.000391      0.000006     -0.000324
      5.65384      8.65429     13.16868        -0.000172     -0.000117     -0.000131
      3.67974      6.29116      6.48008         0.000049     -0.000188     -0.000087
 -----------------------------------------------------------------------------------
    total drift:                               -0.012569     -0.003584      0.000348
```

Strain 5 is ε₅ = 1.5%.

```
point 1
DAV:  25    -0.128830338268E+04    0.64621E-06   -0.11839E-06  7440   0.138E-02
   1 F= -.12883034E+04 E0= -.12883034E+04  d E =-.577474E-62  mag=    10.0000
  in kB      -1.17961    -1.19176    -1.35408     0.02627     0.14541    -2.05559
  largest force 44.1 meV/Å
point 2
DAV:  10    -0.128831105940E+04    0.47162E-06   -0.15744E-05 11535   0.184E-02
   1 F= -.12883111E+04 E0= -.12883111E+04  d E =-.470262E-55  mag=    10.0000
  in kB      -1.19104    -1.17030    -1.24913     0.14225     0.04514    -0.84702
  largest force 25.8 meV/Å
point 3
DAV:   9    -0.128830256027E+04    0.31696E-06   -0.16478E-05 13335   0.175E-02
   1 F= -.12883026E+04 E0= -.12883026E+04  d E =-.597851E-52  mag=    10.0000
  in kB      -1.73518    -1.61947    -1.78751     0.22739    -0.03897    -0.62473
  largest force 150.5 meV/Å
point 4
DAV:  10    -0.128831155890E+04    0.10675E-05   -0.14126E-06  7140   0.955E-03
   1 F= -.12883116E+04 E0= -.12883116E+04  d E =-.483969E-48  mag=    10.0000
  in kB      -1.25761    -1.20557    -1.31158     0.18554     0.03380    -0.88016
  largest force 3.4 meV/Å
point 5
DAV:  14    -0.128831170080E+04    0.89800E-07   -0.49292E-07  5625   0.765E-03
   1 F= -.12883117E+04 E0= -.12883117E+04  d E =-.639166E-46  mag=    10.0000
  in kB      -1.28234    -1.21821    -1.33633     0.25302     0.03617    -0.90202
  largest force 5.2 meV/Å
point 6
DAV:  14    -0.128831171952E+04    0.15578E-07   -0.25421E-07  5520   0.545E-03
   1 F= -.12883117E+04 E0= -.12883117E+04  d E =-.732978E-46  mag=    10.0000
  in kB      -1.24561    -1.18717    -1.29207     0.26939     0.03905    -0.87951
  largest force 4.6 meV/Å
point 7
DAV:  14    -0.128831171003E+04   -0.93925E-07   -0.31747E-07  5550   0.618E-03
   1 F= -.12883117E+04 E0= -.12883117E+04  d E =-.749260E-46  mag=    10.0000
  in kB      -1.24364    -1.19305    -1.28510     0.31925     0.04136    -0.84300
  largest force 4.7 meV/Å
point 8
DAV:  14    -0.128831174547E+04    0.15883E-07   -0.21098E-07  5520   0.493E-03
   1 F= -.12883117E+04 E0= -.12883117E+04  d E =-.961473E-46  mag=    10.0000
  in kB      -1.25907    -1.20190    -1.30493     0.29915     0.03956    -0.86364
  largest force 2.6 meV/Å
point 9
DAV:  14    -0.128831170673E+04    0.20125E-07   -0.16230E-07  5520   0.462E-03
   1 F= -.12883117E+04 E0= -.12883117E+04  d E =-.109004E-45  mag=    10.0000
  in kB      -1.26666    -1.20398    -1.31462     0.26268     0.03590    -0.89419
  largest force 3.0 meV/Å
point 10
DAV:  14    -0.128831170685E+04   -0.37107E-09   -0.26147E-08  5520   0.184E-03
   1 F= -.12883117E+04 E0= -.12883117E+04  d E =-.109646E-45  mag=    10.0000
  in kB      -1.26504    -1.20254    -1.31319     0.26259     0.03593    -0.89413
  largest force 2.4 meV/Å
```

The last point's cell, positions and forces are:

```
  volume of cell :     1512.81
      direct lattice vectors                 reciprocal lattice vectors
     9.300320100  0.001093100  0.075235800     0.107530322 -0.000182634 -0.000880106
     0.020366200 11.986468800  0.000969000     0.000224518  0.083429366 -0.028966107
     0.119083700  4.711705500 13.571769900    -0.000596116 -0.000004944  0.073689304

 POSITION                                       TOTAL-FORCE (eV/Angst)
 -----------------------------------------------------------------------------------
      5.41688     14.90547     11.96754        -0.000485     -0.000934     -0.000398
      2.35649     10.93760      0.13507         0.000166     -0.000190      0.000788
      5.32659      4.03077      8.42415        -0.000334     -0.000218      0.000430
      0.68026      6.53012      5.18147         0.000487     -0.000743      0.001096
      4.76409     16.63435     13.56184        -0.000319      0.000262      0.000418
      0.08756      8.31175      6.74135         0.000563      0.000020      0.000272
      0.13598     10.70884     13.57025        -0.000628     -0.000424     -0.001410
      4.72234      2.38614      6.86273        -0.000792      0.001504      0.001259
      0.66886      7.76950      1.68604        -0.000640     -0.001078     -0.001472
      4.00440      1.84603      1.70255         0.000281     -0.000201      0.001233
      8.79413      8.93482     11.98387         0.000658      0.001528      0.001781
      0.90840      6.77318      8.75227        -0.000051     -0.000594     -0.001295
      8.51784      4.44563      1.96812        -0.000274      0.000511      0.000530
      7.06341     11.77840     13.55432         0.002094     -0.001150     -0.000224
      7.19396      5.76863     13.46200         0.000104     -0.000033      0.000164
      2.39058      4.95262      0.10782        -0.001752      0.000628      0.000253
      8.53213      9.89364      4.85515         0.000197      0.000357      0.001074
      0.93930     12.26386     11.68445        -0.000130     -0.000929     -0.000178
      0.69979      1.19397      3.38799         0.000562      0.000534      0.001212
      8.71171     15.49210     10.21802        -0.000282     -0.000248     -0.001507
      8.75145     10.21511      8.52606         0.000077      0.000336     -0.000735
      5.53024     10.39253      1.98449        -0.000316      0.000502     -0.000013
      3.93639     12.79493      8.74529        -0.001090     -0.001090      0.001536
      2.32092      3.40684      6.75805        -0.000652      0.000387      0.000201
      2.52350      9.39872      6.61594         0.000246      0.000242     -0.000465
      7.11248     13.31515      6.93894         0.001087     -0.000594     -0.000342
      6.91649      7.26781      6.96491        -0.000091     -0.000304     -0.000086
      4.09180     12.59452      5.18739        -0.000082     -0.000678     -0.000172
      3.90851      6.25516     11.59697         0.000331     -0.000406      0.000425
      5.50232      3.91989      4.94834         0.001073      0.001010     -0.001159
      5.44090      9.53629     10.24153        -0.000044      0.001379     -0.000216
      3.98876      7.14910      3.41720        -0.000113     -0.001056      0.000228
      2.38001     10.23505      3.35574        -0.000309     -0.000497     -0.000543
      2.31307      4.23705      3.42798        -0.001282      0.000888     -0.000807
      7.17379      7.11059      3.48491        -0.000272      0.000770     -0.000258
      2.26922      9.54982     10.16815         0.000118     -0.000167     -0.000122
      8.37477      4.30798      7.15288        -0.000407     -0.000769     -0.001060
      1.01058      1.94969      0.27826         0.000035     -0.000391     -0.000315
      1.04943     12.39414      6.47117         0.000437      0.000229      0.000995
      8.52137     14.72640     13.33698         0.000182     -0.000091     -0.000521
      7.02397      6.46768     10.21408         0.001108      0.001371      0.000380
      7.03134     12.57684     10.25544         0.000387      0.000217     -0.000230
      2.63880     15.47529     10.21146         0.000279      0.001152     -0.000518
      6.82172      1.20341      3.41914         0.000207     -0.000366      0.000437
      3.68804      7.96334      0.32824         0.001178      0.000009     -0.000298
      5.72261     10.34783      7.14085        -0.000457     -0.000407      0.000284
      5.75999      8.76280     13.30877        -0.000987      0.000438      0.000190
      3.72613      6.33486      6.52854        -0.000069     -0.000719     -0.000841
 -----------------------------------------------------------------------------------
    total drift:                               -0.011301     -0.008040     -0.001426
```

Strain 5 reversed is ε₅ = −1.5%.

```
point 1
DAV:  25    -0.128830363898E+04    0.71262E-06   -0.10870E-06  7500   0.133E-02
   1 F= -.12883036E+04 E0= -.12883036E+04  d E =-.265466E-65  mag=    10.0000
  in kB      -1.26931    -1.27180    -1.23871    -0.07431    -0.16133     2.02365
  largest force 45.5 meV/Å
point 2
DAV:  11    -0.128830932651E+04   -0.49433E-07   -0.23661E-06  7755   0.111E-02
   1 F= -.12883093E+04 E0= -.12883093E+04  d E =-.398877E-53  mag=    10.0000
  in kB      -0.89331    -0.98962    -0.87139    -0.14318    -0.06987     0.79967
  largest force 80.3 meV/Å
point 3
DAV:  11    -0.128816274325E+04    0.22663E-05   -0.10348E-05 11640   0.161E-02
   1 F= -.12881627E+04 E0= -.12881627E+04  d E =-.501187E-50  mag=    10.0000
  in kB      -2.69261    -2.59304    -2.86111    -0.61714    -0.03890    -1.32768
  largest force 532.0 meV/Å
point 4
DAV:  11    -0.128831082553E+04   -0.41365E-06   -0.62866E-06  9675   0.158E-02
   1 F= -.12883108E+04 E0= -.12883108E+04  d E =-.406270E-47  mag=    10.0000
  in kB      -1.61847    -1.55891    -1.65921    -0.31082    -0.02006     0.79199
  largest force 48.9 meV/Å
point 5
DAV:  14    -0.128831096948E+04    0.72323E-07   -0.31864E-07  6240   0.541E-03
   1 F= -.12883110E+04 E0= -.12883110E+04  d E =-.221420E-46  mag=    10.0000
  in kB      -1.23489    -1.25475    -1.25917    -0.31616    -0.06686     0.92017
  largest force 41.0 meV/Å
point 6
DAV:  14    -0.128831193322E+04   -0.63279E-07   -0.24146E-07  5685   0.557E-03
   1 F= -.12883119E+04 E0= -.12883119E+04  d E =-.468101E-46  mag=    10.0000
  in kB      -1.26889    -1.27347    -1.27587    -0.29853    -0.05879     0.86010
  largest force 6.3 meV/Å
point 7
DAV:  14    -0.128831195585E+04   -0.59816E-07   -0.53063E-07  5625   0.689E-03
   1 F= -.12883120E+04 E0= -.12883120E+04  d E =-.865673E-46  mag=    10.0000
  in kB      -1.31982    -1.32106    -1.34622    -0.35026    -0.05837     0.84524
  largest force 6.4 meV/Å
point 8
DAV:  14    -0.128831198679E+04    0.11714E-07   -0.38803E-07  5520   0.588E-03
   1 F= -.12883120E+04 E0= -.12883120E+04  d E =-.491917E-46  mag=    10.0000
  in kB      -1.30708    -1.31406    -1.32755    -0.34413    -0.06006     0.85119
  largest force 3.2 meV/Å
point 9
DAV:  14    -0.128831198256E+04    0.77998E-08   -0.18036E-07  5520   0.479E-03
   1 F= -.12883120E+04 E0= -.12883120E+04  d E =-.396348E-46  mag=    10.0000
  in kB      -1.28951    -1.29739    -1.30878    -0.34333    -0.05963     0.84884
  largest force 4.6 meV/Å
point 10
DAV:  14    -0.128831198266E+04    0.18066E-07   -0.26495E-08  5520   0.194E-03
   1 F= -.12883120E+04 E0= -.12883120E+04  d E =-.404597E-46  mag=    10.0000
  in kB      -1.29180    -1.29950    -1.31079    -0.34314    -0.05961     0.84888
  largest force 2.5 meV/Å
```

The last point's cell, positions and forces are:

```
  volume of cell :     1512.81
      direct lattice vectors                 reciprocal lattice vectors
     9.300237900  0.001093100 -0.064268400     0.107529217 -0.000182634  0.000732841
     0.020354000 11.986468800  0.000663600    -0.000209973  0.083429366 -0.028965998
    -0.084490900  4.711705500 13.571510500     0.000509219 -0.000004944  0.073688652

 POSITION                                       TOTAL-FORCE (eV/Angst)
 -----------------------------------------------------------------------------------
      5.22421     14.88770     11.91835        -0.000245      0.000070      0.000723
      2.36132     10.93568      0.07432        -0.000609     -0.000312     -0.000031
      5.21361      4.01776      8.37615         0.001244      0.001238      0.000651
      0.59139      6.51823      5.19890         0.000131      0.000270     -0.000628
      4.56319     16.63333     13.49471        -0.000254      0.000076     -0.000140
     -0.01016      8.31389      6.74267         0.000212      0.000052      0.000123
     -0.07230     10.70743     13.57125        -0.002301     -0.000796     -0.000344
      4.61556      2.38909      6.79846         0.002286      0.000360     -0.000902
      0.65786      7.74735      1.70504        -0.000121     -0.000505     -0.000328
      4.00099      1.86596      1.61576        -0.000237      0.000240     -0.000488
      8.59081      8.95500     11.82437        -0.000165      0.000562      0.000491
      0.79257      6.78626      8.76841         0.000046      0.000430      0.000474
      8.50167      4.42990      1.80932         0.000064      0.000595     -0.000687
      6.84937     11.77629     13.42526        -0.000057     -0.000262      0.000143
      6.98689      5.77223     13.38497        -0.000014      0.000058      0.000034
      2.39123      4.95517      0.10049        -0.000391      0.000260     -0.000156
      8.45077      9.88301      4.69887         0.000198     -0.000263     -0.000050
      0.74227     12.27833     11.70395        -0.000305     -0.000778      0.000617
      0.64987      1.15089      3.28399        -0.000093     -0.000029     -0.000657
      8.56034     15.52468     10.15915         0.000250      0.000102      0.000685
      8.64778     10.23871      8.36740         0.000177     -0.000311      0.000567
      5.51559     10.40607      1.93548         0.000056     -0.000241     -0.000555
      3.81930     12.78188      8.65697        -0.000251     -0.001271      0.001911
      2.20827      3.40871      6.70036        -0.001212      0.000644     -0.000402
      2.42053      9.40558      6.61180        -0.000051      0.000024      0.000181
      7.01166     13.32288      6.86379         0.001506     -0.000835      0.000437
      6.82379      7.27010      6.83289         0.000259      0.000586      0.000140
      3.99044     12.62005      5.09982        -0.000060     -0.001117     -0.001056
      3.72575      6.24119     11.51122        -0.000189      0.000445      0.000425
      5.40534      3.93617      4.90126         0.000548      0.000869     -0.001860
      5.28617      9.49591     10.06683        -0.000025      0.000071      0.000777
      3.94414      7.18175      3.43620        -0.000267      0.000212     -0.000575
      2.33922     10.22336      3.32285         0.000377      0.000827      0.000250
      2.26718      4.23496      3.39416         0.000888     -0.000377      0.001057
      7.12945      7.09278      3.35217        -0.000346     -0.000177      0.000498
      2.11390      9.55990     10.17054         0.000373      0.000086     -0.000449
      8.27030      4.31943      7.07700        -0.000151     -0.000217     -0.000049
      1.00926      1.93833      0.20362         0.000103     -0.000232      0.000060
      0.94852     12.38642      6.39662        -0.000372      0.000189     -0.000068
      8.32091     14.73591     13.25772         0.000002      0.000046     -0.000107
      6.86417      6.46790     10.10874        -0.000867     -0.001385     -0.000631
      6.88815     12.57293     10.15121        -0.000577      0.000431     -0.000632
      2.48742     15.45284     10.15086         0.000224     -0.000200     -0.000249
      6.77139      1.21493      3.35272        -0.000269      0.000209      0.000326
      3.68211      7.97117      0.32538         0.000357      0.000286      0.000515
      5.62099     10.34246      6.99644        -0.000107      0.000489     -0.000388
      5.55421      8.75193     13.16372         0.000148     -0.000130     -0.000068
      3.62784      6.34381      6.52907         0.000088     -0.000288      0.000417
 -----------------------------------------------------------------------------------
    total drift:                               -0.007706     -0.004753      0.002372
```

Strain 6 is ε₆ = 1.5%.

```
point 1
DAV:  23    -0.128830170553E+04   -0.19065E-05   -0.40550E-06  8175   0.164E-02
   1 F= -.12883017E+04 E0= -.12883017E+04  d E =-.193739E-64  mag=    10.0000
  in kB      -1.42285    -1.12004    -1.14481    -2.23432     0.04929     0.03276
  largest force 50.2 meV/Å
point 2
DAV:  10    -0.128830982895E+04    0.11146E-05   -0.19862E-05 12240   0.195E-02
   1 F= -.12883098E+04 E0= -.12883098E+04  d E =-.355023E-51  mag=    10.0000
  in kB      -1.03023    -1.02128    -1.04547    -1.02017     0.04736     0.12673
  largest force 54.7 meV/Å
point 3
DAV:  11    -0.128827446752E+04    0.55943E-06   -0.11028E-05 11175   0.296E-02
   1 F= -.12882745E+04 E0= -.12882745E+04  d E =-.243814E-51  mag=    10.0000
  in kB      -1.93028    -1.99999    -2.29137     0.43196    -0.02396     0.39662
  largest force 274.8 meV/Å
point 4
DAV:  11    -0.128831242448E+04    0.75369E-06   -0.31085E-06  8550   0.225E-02
   1 F= -.12883124E+04 E0= -.12883124E+04  d E =-.251424E-47  mag=    10.0000
  in kB      -1.27273    -1.28018    -1.36751    -0.78404     0.05966     0.25636
  largest force 14.9 meV/Å
point 5
DAV:  14    -0.128831271696E+04   -0.10565E-07   -0.34307E-07  6000   0.619E-03
   1 F= -.12883127E+04 E0= -.12883127E+04  d E =-.377379E-47  mag=    10.0000
  in kB      -1.13675    -1.13122    -1.15030    -0.73340     0.04030     0.26292
  largest force 22.4 meV/Å
point 6
DAV:  14    -0.128831300711E+04   -0.34321E-07   -0.42135E-07  5820   0.656E-03
   1 F= -.12883130E+04 E0= -.12883130E+04  d E =-.236654E-47  mag=    10.0000
  in kB      -1.23957    -1.15736    -1.19902    -0.69119     0.04602     0.29418
  largest force 5.0 meV/Å
point 7
DAV:  14    -0.128831303302E+04   -0.43183E-07   -0.25948E-07  5520   0.522E-03
   1 F= -.12883130E+04 E0= -.12883130E+04  d E =-.560263E-47  mag=    10.0000
  in kB      -1.23234    -1.15924    -1.20980    -0.68501     0.04929     0.31109
  largest force 5.9 meV/Å
point 8
DAV:  14    -0.128831305633E+04    0.20664E-08   -0.17555E-07  5520   0.535E-03
   1 F= -.12883131E+04 E0= -.12883131E+04  d E =-.503364E-47  mag=    10.0000
  in kB      -1.21373    -1.14962    -1.20143    -0.65198     0.05161     0.33279
  largest force 3.9 meV/Å
point 9
DAV:  14    -0.128831291142E+04   -0.55523E-07   -0.51074E-07  5895   0.793E-03
   1 F= -.12883129E+04 E0= -.12883129E+04  d E =-.297018E-47  mag=    10.0000
  in kB      -1.19520    -1.14586    -1.18393    -0.53186     0.04956     0.38480
  largest force 6.0 meV/Å
point 10
DAV:  14    -0.128831306742E+04   -0.13533E-08   -0.52915E-07  5775   0.843E-03
   1 F= -.12883131E+04 E0= -.12883131E+04  d E =-.332675E-47  mag=    10.0000
  in kB      -1.22290    -1.16111    -1.20893    -0.62428     0.04850     0.33414
  largest force 2.3 meV/Å
point 11
DAV:  14    -0.128831301471E+04   -0.42084E-07   -0.16402E-07  5520   0.422E-03
   1 F= -.12883130E+04 E0= -.12883130E+04  d E =-.217053E-47  mag=    10.0000
  in kB      -1.23695    -1.17743    -1.22241    -0.58892     0.04581     0.34173
  largest force 5.0 meV/Å
point 12
DAV:  14    -0.128831301478E+04   -0.40309E-08   -0.22112E-08  5520   0.178E-03
   1 F= -.12883130E+04 E0= -.12883130E+04  d E =-.219397E-47  mag=    10.0000
  in kB      -1.23460    -1.17534    -1.22012    -0.58876     0.04598     0.34166
  largest force 4.6 meV/Å
```

The last point's cell, positions and forces are:

```
  volume of cell :     1512.81
      direct lattice vectors                 reciprocal lattice vectors
     9.300287200  0.070845200  0.005483700     0.107531139 -0.000989117 -0.000073628
     0.110258600 11.986621500  0.000816300    -0.000618483  0.083434005 -0.028964423
     0.052634200  4.711835200 13.571640200    -0.000043411 -0.000004619  0.073684833

 POSITION                                       TOTAL-FORCE (eV/Angst)
 -----------------------------------------------------------------------------------
      5.43511     14.96152     11.91039        -0.001203     -0.000063      0.000082
      2.44200     10.96966      0.09186        -0.000748      0.000097     -0.001246
      5.30090      4.08739      8.36731        -0.000614     -0.003168     -0.003337
      0.68725      6.55040      5.15876        -0.001077      0.001142     -0.001388
      4.78546     16.66943     13.52555         0.001415     -0.000100      0.001243
      0.10075      8.31167      6.73962         0.000544     -0.001381      0.000491
      0.11187     10.70865     13.56993        -0.001480      0.000856     -0.001090
      4.68840      2.42176      6.82567         0.001204     -0.000422      0.002952
      0.72042      7.79458      1.66323         0.000057     -0.003529     -0.000501
      4.01448      1.85797      1.69085         0.000411      0.000847     -0.000842
      8.76116      8.97913     11.93651        -0.000612      0.003228      0.000907
      0.90684      6.74145      8.73173        -0.000663      0.000875     -0.001369
      8.54985      4.54599      1.91627         0.001074      0.001917      0.000234
      7.04523     11.84391     13.47635         0.001597     -0.002124     -0.000152
      7.13086      5.80775     13.43253        -0.000038      0.000362      0.000083
      2.42823      4.95745      0.11430        -0.000684      0.000594      0.000336
      8.56075      9.99440      4.80142         0.000717     -0.000644      0.002048
      0.92615     12.23160     11.66388        -0.000551     -0.000968     -0.001375
      0.68371      1.22122      3.42733         0.000134      0.001000      0.001019
      8.75168     15.55138     10.11213        -0.000095     -0.000592     -0.001113
      8.77300     10.26141      8.47747         0.000141     -0.000198     -0.000508
      5.60214     10.39669      1.93088        -0.000225      0.000414     -0.001047
      3.97696     12.86234      8.72652         0.000314      0.000310      0.001404
      2.29384      3.44066      6.70971        -0.000071     -0.000411     -0.000169
      2.54002      9.40407      6.62061        -0.000427      0.000018      0.000365
      7.16194     13.35063      6.90989        -0.000668      0.000650      0.000130
      6.92632      7.33152      6.88692         0.000559      0.000404     -0.000359
      4.13743     12.60565      5.17250        -0.000757      0.000773      0.000977
      3.85919      6.32226     11.57961         0.000476     -0.000321      0.001546
      5.48241      3.92317      4.89231         0.000671      0.000005     -0.000288
      5.43350      9.59416     10.23729         0.000277      0.001185      0.000746
      4.02069      7.17597      3.36163        -0.000228     -0.001221     -0.000892
      2.43394     10.25225      3.34053         0.000876      0.000795      0.000830
      2.32397      4.25861      3.40904         0.000977     -0.000339      0.001420
      7.20568      7.25724      3.37925        -0.000598     -0.000505      0.001417
      2.26218      9.46583     10.20860         0.001422     -0.000139     -0.001407
      8.33508      4.36109      7.03429        -0.000256      0.000170      0.002565
      1.00360      1.95804      0.32494         0.000200     -0.001419     -0.001410
      1.11617     12.40591      6.52157        -0.000338      0.000594     -0.002733
      8.54358     14.78484     13.21754        -0.000343      0.001960      0.002355
      6.99800      6.52628     10.16232        -0.001321     -0.001041     -0.001238
      7.05430     12.62936     10.20291        -0.001323      0.000698     -0.002435
      2.56744      3.60163     10.13512         0.000604     -0.001391     -0.000062
      6.91803     13.13762      3.42561         0.000051      0.000147      0.000589
      3.72536      7.98799      0.25850         0.000286      0.000351      0.001840
      5.72741     10.39135      7.14779        -0.000263      0.000912     -0.000696
      5.74145      8.80750     13.31590         0.000191     -0.000344     -0.001524
      3.74541      6.35668      6.45814         0.000382      0.000013      0.001603
 -----------------------------------------------------------------------------------
    total drift:                               -0.010283     -0.008453      0.002004
```

Strain 6 reversed is ε₆ = −1.5%.

```
point 1
DAV:  23    -0.128830230991E+04   -0.20680E-05   -0.19767E-06  7665   0.159E-02
   1 F= -.12883023E+04 E0= -.12883023E+04  d E =-.431768E-59  mag=    10.0001
  in kB      -1.03974    -1.19708    -1.41130     2.18784    -0.05131    -0.06696
  largest force 53.2 meV/Å
point 2
DAV:  11    -0.128831125161E+04   -0.15161E-05   -0.20590E-06  7515   0.112E-02
   1 F= -.12883113E+04 E0= -.12883113E+04  d E =-.560098E-47  mag=    10.0000
  in kB      -1.43047    -1.34990    -1.53861     0.98530    -0.05044    -0.18204
  largest force 31.9 meV/Å
point 3
DAV:  13    -0.128816022362E+04   -0.41202E-06   -0.14514E-05 11565   0.198E-02
   1 F= -.12881602E+04 E0= -.12881602E+04  d E =-.630385E-44  mag=    10.0000
  in kB       0.55493     0.82329     0.97288    -0.89235     0.05234    -0.55793
  largest force 687.5 meV/Å
point 4
DAV:  14    -0.128831308403E+04   -0.34328E-07   -0.20552E-07  5565   0.410E-03
   1 F= -.12883131E+04 E0= -.12883131E+04  d E =-.210908E-44  mag=    10.0000
  in kB      -1.40345    -1.22293    -1.37801     0.57165    -0.06144    -0.31271
  largest force 19.8 meV/Å
point 5
DAV:  14    -0.128831308997E+04   -0.95279E-07   -0.51922E-07  6105   0.762E-03
   1 F= -.12883131E+04 E0= -.12883131E+04  d E =-.122926E-44  mag=    10.0000
  in kB      -1.52287    -1.36699    -1.59421     0.56917    -0.07024    -0.34666
  largest force 37.9 meV/Å
point 6
DAV:  14    -0.128831352331E+04   -0.14459E-06   -0.31172E-07  5775   0.604E-03
   1 F= -.12883135E+04 E0= -.12883135E+04  d E =-.269530E-44  mag=    10.0000
  in kB      -1.27083    -1.20286    -1.39147     0.66616    -0.08147    -0.35448
  largest force 11.8 meV/Å
point 7
DAV:  14    -0.128831364976E+04   -0.10455E-06   -0.56744E-07  5655   0.676E-03
   1 F= -.12883136E+04 E0= -.12883136E+04  d E =-.238421E-44  mag=    10.0000
  in kB      -1.37529    -1.24756    -1.45924     0.60851    -0.07567    -0.34898
  largest force 8.0 meV/Å
point 8
DAV:  14    -0.128831367096E+04    0.19092E-07   -0.32528E-07  5520   0.561E-03
   1 F= -.12883137E+04 E0= -.12883137E+04  d E =-.226248E-44  mag=    10.0000
  in kB      -1.37439    -1.25937    -1.47681     0.59142    -0.07568    -0.36139
  largest force 7.3 meV/Å
point 9
DAV:  14    -0.128831366316E+04    0.13172E-06   -0.23039E-07  5520   0.561E-03
   1 F= -.12883137E+04 E0= -.12883137E+04  d E =-.236996E-44  mag=    10.0000
  in kB      -1.36269    -1.25408    -1.46840     0.59046    -0.07884    -0.36139
  largest force 4.0 meV/Å
point 10
DAV:  14    -0.128831366332E+04   -0.32378E-08   -0.31961E-08  5520   0.208E-03
   1 F= -.12883137E+04 E0= -.12883137E+04  d E =-.236760E-44  mag=    10.0000
  in kB      -1.36676    -1.25802    -1.47220     0.59025    -0.07904    -0.36137
  largest force 3.1 meV/Å
```

The last point's cell, positions and forces are:

```
  volume of cell :     1512.81
      direct lattice vectors                 reciprocal lattice vectors
     9.300270800 -0.068659000  0.005483700     0.107528400  0.000623829 -0.000073628
    -0.069538400 11.986316100  0.000816300     0.000633028  0.083434114 -0.028964423
    -0.018041400  4.711575800 13.571640200    -0.000043486 -0.000005270  0.073684833

 POSITION                                       TOTAL-FORCE (eV/Angst)
 -----------------------------------------------------------------------------------
      5.20939     14.83341     11.97438        -0.000011     -0.000819     -0.000068
      2.27639     10.90176      0.11537        -0.000182     -0.000436     -0.000231
      5.24350      3.96412      8.42863         0.000591     -0.001529     -0.001242
      0.58727      6.49967      5.22146         0.000337      0.000445      0.000576
      4.54163     16.59700     13.53091         0.000080     -0.000218      0.000053
     -0.02242      8.31375      6.74482         0.000015      0.000238     -0.000372
     -0.03227      5.99574      0.00107        -0.000283     -0.002219      0.000905
      4.64938      2.35427      6.83433        -0.000702     -0.000224     -0.001081
      0.60797      7.72609      1.72349         0.000018      0.000698      0.000881
      3.98748      1.84933      1.62947         0.000336     -0.000250     -0.000251
      8.62094      8.90699     11.87713        -0.000184     -0.001393     -0.000851
      0.79432      6.81809      8.78909         0.000291      0.000262     -0.000536
      8.46973      4.33589      1.86591        -0.000712     -0.001320      0.001027
      6.86767     11.71120     13.50302        -0.001853      0.000013     -0.000011
      7.04942      5.73275     13.41722         0.000149      0.000118     -0.000117
      2.35127      4.94858      0.09478         0.000023      0.000394      0.000284
      8.42477      9.78222      4.75335        -0.000101     -0.000172     -0.000163
      0.75260     12.30440     11.72248         0.000543      0.000947     -0.000834
      0.65928      1.12717      3.25259         0.000544     -0.000050      0.000064
      8.52520     15.46379     10.25657        -0.000209      0.000157     -0.000054
      8.62422     10.18933      8.41773         0.000271      0.000021      0.000062
      5.44172     10.40116      1.98896         0.000134      0.000104      0.000287
      3.78065     12.72043      8.67936         0.000408      0.001374     -0.001866
      2.23612      3.37668      6.74857         0.002725     -0.001316      0.000356
      2.40397      9.40088      6.60870         0.000277      0.000387     -0.000184
      6.96205     13.28476      6.89113        -0.001774      0.001436      0.000023
      6.81539      7.20554      6.90985         0.000117     -0.000513     -0.000023
      3.94261     12.60525      5.11808         0.000543      0.002192      0.001904
      3.77837      6.17350     11.52908        -0.000110      0.000022      0.000259
      5.42311      3.92776      4.95215        -0.000394     -0.000684      0.001558
      5.28806      9.44060     10.07654         0.000116     -0.000155     -0.000684
      3.91496      7.15415      3.48770        -0.000526      0.000382      0.000065
      2.28285     10.20912      3.33769        -0.000223     -0.000286     -0.000427
      2.25727      4.21573      3.41218        -0.000934      0.000594     -0.001096
      7.09708      6.95664      3.45453         0.000343      0.000122     -0.001233
      2.12051      9.63877     10.13365        -0.000488      0.000221      0.000880
      8.30873      4.26256      7.18397         0.000058      0.000553     -0.000303
      1.01391      1.92705      0.16610         0.000508      0.000643      0.000571
      0.88325     12.37767      6.35604        -0.000776     -0.000706      0.000598
      8.30072     14.67823     13.36670        -0.000387     -0.000645      0.000112
      6.89627      6.40879     10.16150         0.000331      0.001239      0.000748
      6.86584     12.52008     10.20292         0.001151     -0.000569      0.001399
      2.44923     15.34985     10.22072        -0.000770      0.000271      0.000473
      6.78537      1.26064      3.34961         0.000418      0.000187     -0.000465
      3.64588      7.94367      0.39039         0.000020      0.000056     -0.000951
      5.61419     10.29635      6.99569         0.000263     -0.001002      0.000782
      5.56954      8.70758     13.16131         0.000365      0.000560      0.000410
      3.61108      6.32394      6.59437        -0.000356      0.000874     -0.001233
 -----------------------------------------------------------------------------------
    total drift:                               -0.010284     -0.007222      0.005233
```

### From the stresses to their changes

With a finite basis, VASP's normal stresses carry an offset, which its energies don't, and which falls as one over the volume. It can be read from any strain that changes the volume, provided that both its cells settled and stayed in the same state. Between the two signs, Simpson's rule gives the work per volume as (σ₊ + 4σ₀ + σ₋)·ε/3, and the excess of that over the rise in energy per volume, divided by the change in relative volume, is the offset.

| strain | work (MPa) | rise in energy (MPa) | change in relative volume | offset (GPa) |
| --- | --- | --- | --- | --- |
| 1 | 2.47 | -0.40 | 0.020 | 0.144 |
| 2 | 2.43 | -0.40 | 0.020 | 0.142 |
| 3 | 2.58 | -0.27 | 0.020 | 0.143 |

Their median, 0.143 GPa, times the unstrained volume over the cell's own, is taken off every normal stress from here on. The values span 0.002 GPa. That leaves the unstrained cell with a stress of -0.013 -0.016 -0.009 0.001 0.002 0.002 GPa.

Strain 1. Less the offset, the relaxed stress is 0.349 0.152 0.123 0.000 0.001 -0.001 GPa, and the opposite strain's -0.410 -0.204 -0.158 0.002 0.004 0.010. Half their difference is 0.380 0.178 0.141 -0.001 -0.002 -0.005 GPa. From the first points, with the atoms clamped, it is 0.562 0.208 0.191 -0.007 -0.003 0.013 GPa. The atoms relaxed away from where the strain put them. Taking half the difference between the two signs, the root mean square and the largest shift of each element are, in mÅ: Cl 13.5 and 24.6; Sc 2.3 and 2.4; Fe 2.5 and 3.3; Br 17.0 and 24.5; Tl 11.4 and 17.7.

Strain 2. Less the offset, the relaxed stress is 0.154 0.305 0.095 -0.012 -0.001 0.001 GPa, and the opposite strain's -0.201 -0.367 -0.126 0.012 0.005 0.006. Half their difference is 0.178 0.336 0.111 -0.012 -0.003 -0.002 GPa. From the first points, with the atoms clamped, it is 0.209 0.542 0.207 0.014 -0.003 -0.002 GPa. The atoms relaxed away from where the strain put them. Taking half the difference between the two signs, the root mean square and the largest shift of each element are, in mÅ: Cl 14.3 and 21.3; Sc 1.3 and 1.5; Fe 1.9 and 2.0; Br 16.5 and 22.3; Tl 14.7 and 25.8.

Strain 3. Less the offset, the relaxed stress is 0.123 0.090 0.226 -0.001 0.002 -0.006 GPa, and the opposite strain's -0.158 -0.133 -0.271 0.001 0.003 0.012. Half their difference is 0.140 0.112 0.248 -0.001 0.000 -0.009 GPa. From the first points, with the atoms clamped, it is 0.193 0.207 0.512 -0.020 0.004 -0.009 GPa. The atoms relaxed away from where the strain put them. Taking half the difference between the two signs, the root mean square and the largest shift of each element are, in mÅ: Cl 12.9 and 16.1; Sc 1.3 and 1.6; Fe 1.1 and 1.5; Br 14.7 and 24.5; Tl 21.4 and 37.1.

Strain 4. Less the offset, the relaxed stress is -0.015 -0.035 -0.010 0.108 -0.003 -0.005 GPa, and the opposite strain's -0.015 -0.001 -0.010 -0.113 0.006 0.008. Half their difference is 0.000 -0.017 0.000 0.111 -0.005 -0.007 GPa. From the first points, with the atoms clamped, it is -0.007 0.024 -0.027 0.243 -0.016 -0.005 GPa. The atoms relaxed away from where the strain put them. Taking half the difference between the two signs, the root mean square and the largest shift of each element are, in mÅ: Cl 17.8 and 20.9; Sc 1.9 and 2.2; Fe 3.6 and 4.7; Br 13.4 and 24.2; Tl 5.2 and 9.0.

Strain 5. Less the offset, the relaxed stress is -0.016 -0.022 -0.011 -0.004 0.089 -0.026 GPa, and the opposite strain's -0.013 -0.013 -0.011 0.006 -0.085 0.034. Half their difference is -0.001 -0.005 0.000 -0.005 0.087 -0.030 GPa. From the first points, with the atoms clamped, it is -0.004 -0.004 0.006 -0.015 0.204 -0.005 GPa. The atoms relaxed away from where the strain put them. Taking half the difference between the two signs, the root mean square and the largest shift of each element are, in mÅ: Cl 16.6 and 18.9; Sc 2.0 and 2.2; Fe 3.3 and 3.9; Br 25.2 and 51.6; Tl 21.9 and 30.8.

Strain 6. Less the offset, the relaxed stress is -0.019 -0.025 -0.021 -0.005 -0.034 0.059 GPa, and the opposite strain's -0.006 -0.017 0.005 0.008 0.036 -0.059. Half their difference is -0.007 -0.004 -0.013 -0.006 -0.035 0.059 GPa. From the first points, with the atoms clamped, it is 0.019 -0.004 -0.013 -0.005 -0.005 0.221 GPa. The atoms relaxed away from where the strain put them. Taking half the difference between the two signs, the root mean square and the largest shift of each element are, in mÅ: Cl 34.8 and 40.1; Sc 3.6 and 4.1; Fe 3.6 and 4.8; Br 49.7 and 97.0; Tl 77.5 and 112.3.

### Checks

The energies give a second estimate of each strain's stiffness, ε·Cε/|ε|², which owes nothing to the stresses. It can be much noisier, since the number of plane waves changes in steps with the cell, and so is only a check against gross errors. The sag is the work done on a cell, by the trapezoid rule, less its rise in energy, as a mean over the two signs. It is near zero if the response is linear, and large if the atoms or electrons fell into another state.

| strain | stiffness from the stresses (GPa) | from the energies (GPa) | mean sag (meV/atom) | largest shift of an atom (mÅ) | largest stress that the fit misses (GPa) |
| --- | --- | --- | --- | --- | --- |
| 1 | 38.0 | 37.4 | 0.005 | 26.4 | 0.001 |
| 2 | 33.6 | 33.5 | 0.001 | 25.9 | 0.001 |
| 3 | 24.8 | 24.8 | 0.000 | 38.6 | 0.001 |
| 4 | 7.4 | 7.2 | 0.003 | 25.4 | 0.000 |
| 5 | 5.8 | 5.6 | 0.005 | 54.5 | 0.002 |
| 6 | 3.9 | 4.2 | -0.006 | 114.3 | 0.002 |

To test the k-mesh, strain 1's relaxed cells were calculated again on a 3×3×2 mesh, without relaxing further. Less the offset, the stress came out, in GPa, as:

```
strain 1          0.3604 0.1531 0.1255 0.0016 0.0002 -0.0017
strain 1 reversed -0.3948 -0.1982 -0.1517 0.0036 0.0030 0.0085
```

Divided by the strain's smallest component, 1%, the change in half their difference moves a constant by at most 0.21 GPa.

To test the strain's size, strain 6 was repeated at half of it.

For ε₆ = 0.75%, the points were:

```
point 1
DAV:  25    -0.128831379313E+04    0.58933E-06   -0.11172E-06  7365   0.135E-02
   1 F= -.12883138E+04 E0= -.12883138E+04  d E =-.706371E-66  mag=    10.0000
  in kB      -1.37412    -1.21681    -1.24811    -1.12866     0.01841     0.00802
  largest force 25.9 meV/Å
point 2
DAV:  10    -0.128831539922E+04    0.33559E-06   -0.33243E-06  7650   0.132E-02
   1 F= -.12883154E+04 E0= -.12883154E+04  d E =-.153309E-55  mag=    10.0000
  in kB      -1.08496    -1.09603    -1.11615    -0.51797     0.01964     0.05173
  largest force 42.7 meV/Å
point 3
DAV:  11    -0.128829776876E+04   -0.19181E-05   -0.44639E-06  9015   0.226E-02
   1 F= -.12882978E+04 E0= -.12882978E+04  d E =-.405554E-53  mag=    10.0000
  in kB      -1.58876    -1.74642    -1.94837     0.67096    -0.03407     0.20119
  largest force 186.2 meV/Å
point 4
DAV:  10    -0.128831654817E+04    0.70578E-06   -0.16561E-05 12150   0.179E-02
   1 F= -.12883165E+04 E0= -.12883165E+04  d E =-.390920E-49  mag=    10.0000
  in kB      -1.27959    -1.28732    -1.35157    -0.32893     0.02192     0.12827
  largest force 11.9 meV/Å
point 5
DAV:  14    -0.128831641137E+04    0.31454E-07   -0.36292E-07  5835   0.714E-03
   1 F= -.12883164E+04 E0= -.12883164E+04  d E =-.198096E-47  mag=    10.0000
  in kB      -1.20846    -1.19737    -1.23084    -0.46481     0.01846     0.09990
  largest force 15.3 meV/Å
point 6
DAV:  14    -0.128831659216E+04   -0.73211E-07   -0.20502E-07  5520   0.488E-03
   1 F= -.12883166E+04 E0= -.12883166E+04  d E =-.606772E-47  mag=    10.0000
  in kB      -1.26132    -1.22861    -1.27116    -0.41299     0.01978     0.11430
  largest force 5.1 meV/Å
point 7
DAV:  14    -0.128831661671E+04    0.54206E-07   -0.22941E-07  5520   0.561E-03
   1 F= -.12883166E+04 E0= -.12883166E+04  d E =-.143506E-46  mag=    10.0000
  in kB      -1.23192    -1.20582    -1.24925    -0.37674     0.02707     0.13314
  largest force 6.0 meV/Å
point 8
DAV:  14    -0.128831655736E+04   -0.67666E-07   -0.48785E-07  5610   0.733E-03
   1 F= -.12883166E+04 E0= -.12883166E+04  d E =-.201209E-46  mag=    10.0000
  in kB      -1.20413    -1.19137    -1.22092    -0.30503     0.02463     0.16268
  largest force 10.2 meV/Å
point 9
DAV:  14    -0.128831664016E+04   -0.87115E-07   -0.30734E-07  5550   0.600E-03
   1 F= -.12883166E+04 E0= -.12883166E+04  d E =-.150384E-46  mag=    10.0000
  in kB      -1.25475    -1.22554    -1.26878    -0.36311     0.02215     0.14285
  largest force 3.8 meV/Å
point 10
DAV:  14    -0.128831664040E+04   -0.90949E-09   -0.29776E-08  5520   0.194E-03
   1 F= -.12883166E+04 E0= -.12883166E+04  d E =-.162832E-46  mag=    10.0000
  in kB      -1.24921    -1.21996    -1.26325    -0.36311     0.02234     0.14283
  largest force 2.3 meV/Å
```

For ε₆ = −0.75%, the points were:

```
point 1
DAV:  23    -0.128831418511E+04   -0.21853E-05   -0.18303E-06  7680   0.152E-02
   1 F= -.12883142E+04 E0= -.12883142E+04  d E =-.253848E-76  mag=    10.0001
  in kB      -1.18053    -1.25427    -1.37935     1.08215    -0.03157    -0.04144
  largest force 25.7 meV/Å
point 2
DAV:  10    -0.128831634048E+04   -0.60931E-06   -0.44960E-06  8055   0.139E-02
   1 F= -.12883163E+04 E0= -.12883163E+04  d E =-.266776E-60  mag=    10.0000
  in kB      -1.23761    -1.22710    -1.31903     0.50112    -0.02905    -0.10703
  largest force 18.8 meV/Å
point 3
DAV:  12    -0.128829182510E+04    0.72246E-06   -0.21668E-05 11070   0.212E-02
   1 F= -.12882918E+04 E0= -.12882918E+04  d E =-.154033E-55  mag=    10.0000
  in kB      -2.23520    -1.87460    -2.10633    -0.64280    -0.10008    -0.25901
  largest force 245.9 meV/Å
point 4
DAV:  10    -0.128831688731E+04    0.10032E-05   -0.13483E-05 11970   0.204E-02
   1 F= -.12883169E+04 E0= -.12883169E+04  d E =-.400537E-49  mag=    10.0000
  in kB      -1.35172    -1.27876    -1.38104     0.29473    -0.03186    -0.15241
  largest force 8.2 meV/Å
point 5
DAV:  14    -0.128831689443E+04    0.22294E-07   -0.35241E-07  5535   0.665E-03
   1 F= -.12883169E+04 E0= -.12883169E+04  d E =-.101434E-46  mag=    10.0000
  in kB      -1.33925    -1.28307    -1.38877     0.39333    -0.03789    -0.14043
  largest force 9.4 meV/Å
point 6
DAV:  14    -0.128831695836E+04   -0.11234E-07   -0.22649E-07  5520   0.539E-03
   1 F= -.12883170E+04 E0= -.12883170E+04  d E =-.170892E-45  mag=    10.0000
  in kB      -1.30226    -1.25603    -1.36571     0.37747    -0.03641    -0.14649
  largest force 2.9 meV/Å
point 7
DAV:  14    -0.128831697484E+04   -0.46421E-07   -0.51009E-07  5745   0.796E-03
   1 F= -.12883170E+04 E0= -.12883170E+04  d E =-.689696E-45  mag=    10.0000
  in kB      -1.31058    -1.25666    -1.38077     0.29853    -0.04316    -0.18024
  largest force 9.9 meV/Å
point 8
DAV:  14    -0.128831703583E+04   -0.85354E-07   -0.31853E-07  5520   0.617E-03
   1 F= -.12883170E+04 E0= -.12883170E+04  d E =-.531780E-45  mag=    10.0000
  in kB      -1.32257    -1.26915    -1.38947     0.30372    -0.04125    -0.18117
  largest force 6.7 meV/Å
point 9
DAV:  14    -0.128831702773E+04   -0.64538E-08   -0.19509E-07  5520   0.512E-03
   1 F= -.12883170E+04 E0= -.12883170E+04  d E =-.445538E-45  mag=    10.0000
  in kB      -1.31292    -1.25682    -1.37233     0.30595    -0.03949    -0.17651
  largest force 5.7 meV/Å
point 10
DAV:  14    -0.128831702792E+04   -0.39654E-08   -0.28226E-08  5520   0.179E-03
   1 F= -.12883170E+04 E0= -.12883170E+04  d E =-.475305E-45  mag=    10.0000
  in kB      -1.31353    -1.25756    -1.37302     0.30577    -0.03945    -0.17658
  largest force 3.2 meV/Å
```

Less the offset, the relaxed stress is -0.018 -0.021 -0.016 -0.002 -0.014 0.036 GPa, and the opposite strain's -0.011 -0.017 -0.005 0.004 0.018 -0.031. Half their difference is -0.003 -0.002 -0.005 -0.003 -0.016 0.033 GPa. Doubled, that is -0.006 -0.004 -0.011 -0.006 -0.032 0.067 GPa, against the whole strain's -0.007 -0.004 -0.013 -0.006 -0.035 0.059. The difference has a part of 0.0007 GPa that is common to the three normal stresses, and at most 0.0079 GPa besides. The first is read as noise in the pressure, which any strain would have, and over a normal strain of 1% it is 0.07 GPa in a constant. The second holds noise as well as any curvature, and over the whole strain's smallest component, 1.5%, it is 0.53 GPa.

### The tensor

A least-squares fit of a tensor with the crystal's symmetry to all these stresses has 15 to spare. It leaves at most 0.24 GPa unexplained in a constant, and a standard deviation of 0.07 GPa. With the atoms relaxed it is, in GPa:

```
    38.0     17.8     14.0      0.0     -0.1     -0.5
    17.8     33.6     11.1     -1.2     -0.3     -0.3
    14.0     11.1     24.8      0.0      0.0     -0.8
     0.0     -1.2      0.0      7.4     -0.3     -0.4
    -0.1     -0.3      0.0     -0.3      5.8     -2.2
    -0.5     -0.3     -0.8     -0.4     -2.2      3.9
```

With the atoms clamped it is:

```
    56.2     20.8     19.2     -0.5     -0.3      1.3
    20.8     54.2     20.7      1.6     -0.3     -0.3
    19.2     20.7     51.2     -1.9      0.4     -0.9
    -0.5      1.6     -1.9     16.2     -1.0     -0.3
    -0.3     -0.3      0.4     -1.0     13.6     -0.3
     1.3     -0.3     -0.9     -0.3     -0.3     14.7
```

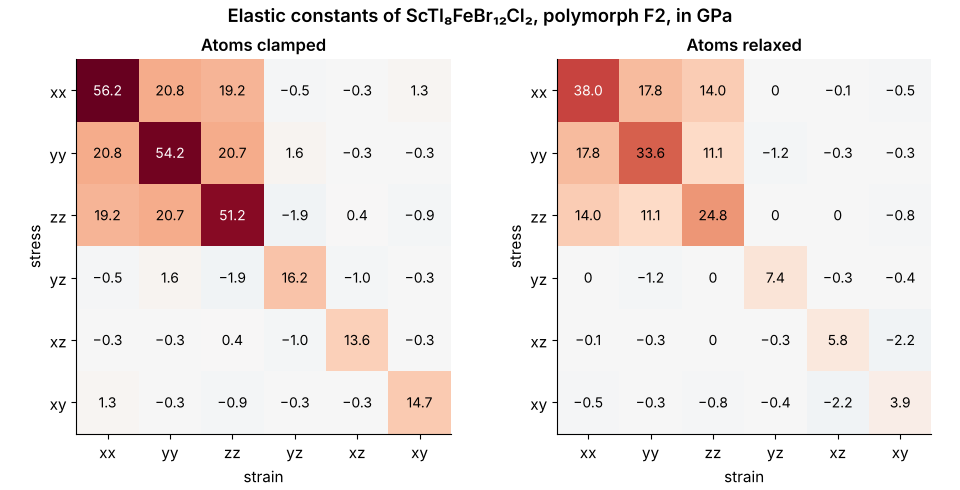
The elastic constants of polymorph F2 in GPa, with the atoms carried along by the strain (left) and after they relax (right). The atoms' own relaxation lowers the six diagonal constants by 32 to 73%.

The error bar of a constant is taken as the root of the summed squares of the fit's scatter, the change with the mesh and the change with the size of the strain, which is √(0.07² + 0.21² + 0.53²) = 0.57 GPa. A constant with an index of 1, 2 or 3 also has the noise in the pressure, which makes √(0.57² + 0.07²) = 0.58 GPa. It covers those alone, as far as the runs here test them. It leaves out the cutoff, the Fourier grids, the limit on forces, the stress left in the unstrained cell, the functional's error and the effect of temperature.

A crystal is mechanically stable if every strain costs energy, which needs all six eigenvalues to be positive in Kelvin's form, where each shear's row and column is multiplied by √2. They are 4.8, 14.2, 14.6, 16.0, 18.7 and 62.3 GPa. It is mechanically stable, since the tensor's least eigenvalue is 4.8 GPa, for a strain in the proportions ε₄ = 0.13, ε₅ = 0.65, ε₆ = 1. This tests uniform strains only. The atoms relax within each strained cell's own size and symmetry, so an unstable vibration need not show.

### A polycrystal's moduli

The compliance is the tensor's inverse. In 1/TPa it is:

```
   39.44   -15.93   -15.21    -2.38    -0.33    -0.10
  -15.93    41.62    -9.58     6.61     2.82     1.15
  -15.21    -9.58    53.59    -0.66     3.23    10.77
   -2.38     6.61    -0.66   138.72    17.25    24.76
   -0.33     2.82     3.23    17.25   220.11   124.90
   -0.10     1.15    10.77    24.76   124.90   328.86
```

Voigt's bound gives every grain the same strain. With A = C₁₁ + C₂₂ + C₃₃ = 96.4, B = C₁₂ + C₁₃ + C₂₃ = 42.9 and D = C₄₄ + C₅₅ + C₆₆ = 17.1 GPa, the bulk modulus is (A + 2B)/9 = 20.3 GPa and the shear modulus (A − B + 3D)/15 = 7.0 GPa. Reuss's bound gives every grain the same stress. The same sums of the compliance are A′ = 134.64, B′ = -40.71 and D′ = 687.69 per TPa, so the bulk modulus is 1/(A′ + 2B′) = 18.8 GPa and the shear modulus 15/(4A′ − 4B′ + 3D′) = 5.4 GPa.

Hill's means of the two bounds are K = 19.5 GPa and G = 6.2 GPa. Young's modulus is then 9KG/(3K + G) = 16.8 GPa, and Poisson's ratio (3K − 2G)/(6K + 2G) = 0.356. The universal index of anisotropy comes from the ratios of the bounds, as 5 × 6.985/5.426 + 20.251/18.792 − 6 = 1.51, where an isotropic solid has 0.

Pugh's ratio K/G is 3.15. The larger it is, the more easily the crystal shears for its resistance to compression.

### How it depends on direction

Written with four indices, C_ijkl is the entry of Voigt's matrix, and S_ijkl is that of the compliance above, halved for each of its two pairs of indices that is a shear. Along a unit vector n, Young's modulus is 1/(S_ijkl n_i n_j n_k n_l), and the linear compressibility, by which a pressure shortens that direction, is S_ijkk n_i n_j. The shear modulus and Poisson's ratio also depend on a second direction at right angles, so the table has their ranges. The squares of the three sound speeds are the eigenvalues of C_ijkl n_j n_l over the density. The directions are those of the conventional cell.

| direction | Young's modulus (GPa) | linear compressibility (1/TPa) | shear modulus (GPa) | Poisson's ratio | sound speeds (km/s) |
| --- | --- | --- | --- | --- | --- |
| [1 0 0] | 25.4 | 8.31 | 2.4 to 7.2 | 0.36 to 0.43 | 0.64, 1.09, 2.50 |
| [0 1 0] | 24.0 | 16.13 | 3.0 to 7.4 | 0.22 to 0.39 | 0.80, 1.10, 2.35 |
| [0 0 1] | 18.3 | 28.55 | 3.2 to 7.4 | 0.10 to 0.38 | 0.83, 1.11, 2.03 |
| [1 1 0] | 10.8 | 18.90 | 5.3 to 8.2 | 0.01 to 0.79 | 1.01, 1.19, 2.23 |
| [1 −1 0] | 11.0 | 7.46 | 6.4 to 8.1 | 0.06 to 0.85 | 1.07, 1.20, 2.27 |
| [1 0 1] | 10.3 | 26.79 | 5.3 to 7.5 | 0.01 to 0.72 | 1.05, 1.13, 2.01 |
| [1 0 −1] | 12.6 | 18.34 | 5.3 to 7.3 | 0.00 to 0.77 | 1.06, 1.12, 2.08 |
| [0 1 1] | 17.9 | 22.93 | 2.4 to 8.9 | 0.28 to 0.31 | 0.64, 1.22, 2.12 |
| [0 1 −1] | 18.4 | 24.48 | 7.1 to 8.7 | 0.24 to 0.31 | 1.09, 1.21, 2.08 |
| [1 1 1] | 9.7 | 25.26 | 4.2 to 8.9 | 0.17 to 0.59 | 0.97, 1.21, 2.02 |
| [1 1 −1] | 18.0 | 20.39 | 5.8 to 8.1 | 0.23 to 0.41 | 1.12, 1.16, 2.15 |
| [1 −1 1] | 19.2 | 19.93 | 4.7 to 7.8 | 0.24 to 0.38 | 1.06, 1.15, 2.19 |
| [1 −1 −1] | 12.9 | 15.97 | 3.5 to 8.4 | 0.16 to 0.63 | 0.92, 1.19, 2.12 |

Over all directions, given as Cartesian unit vectors, Young's modulus runs from 7.8 GPa along (0.66, 0.59, 0.46) to 25.4 GPa along (1.00, 0.00, 0.01), and the linear compressibility runs from 5.00 per TPa along (0.89, -0.46, -0.07) to 29.73 per TPa along (0.19, 0.21, 0.96). The shear modulus runs from 2.4 to 9.0 GPa, and Poisson's ratio from -0.11 to 0.88. For some directions of pull it widens sideways, with a negative Poisson's ratio.

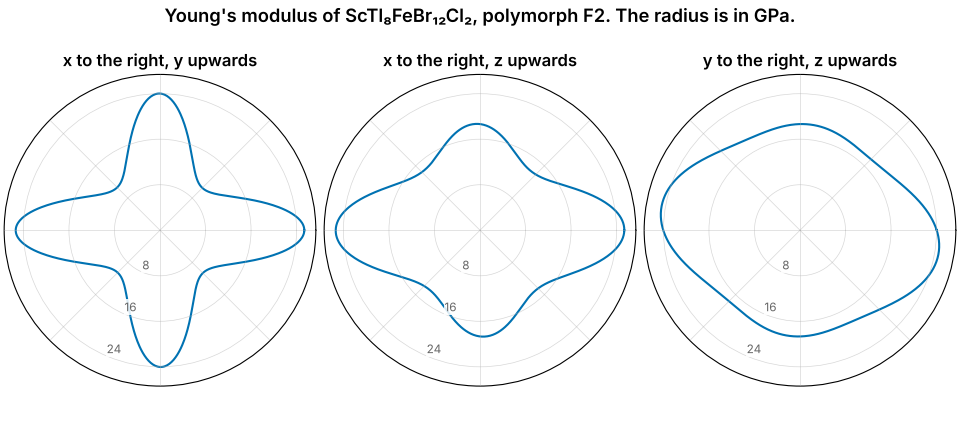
Young's modulus of polymorph F2 along each direction in the three Cartesian planes. An isotropic solid would give three equal circles. Over all directions, in these planes or not, it runs from 7.8 to 25.4 GPa.

### Sound and the Debye temperature

With the standard atomic masses, the cell's 5531.18 u in 1512.90 Å³ make a density ρ of 6.071 g/cm³. In a polycrystal the longitudinal speed is √((K + 4G/3)/ρ) = 2.140 km/s and the transverse √(G/ρ) = 1.011 km/s. With these as v_l and v_t, Debye's mean speed is v = [(2/v_t³ + 1/v_l³)/3]^(−1/3) = 1.138 km/s. Averaging the single crystal's own 1/v³ over directions gives 1.130 km/s instead. With 48 atoms in the cell, Debye's wave number is k_D = (6π² N/V)^(1/3) = 1.2339 per Å, and the Debye temperature is ħ k_D v/k_B = 107 K. It governs the lattice's heat capacity at low temperatures, and ignores the optical branches.

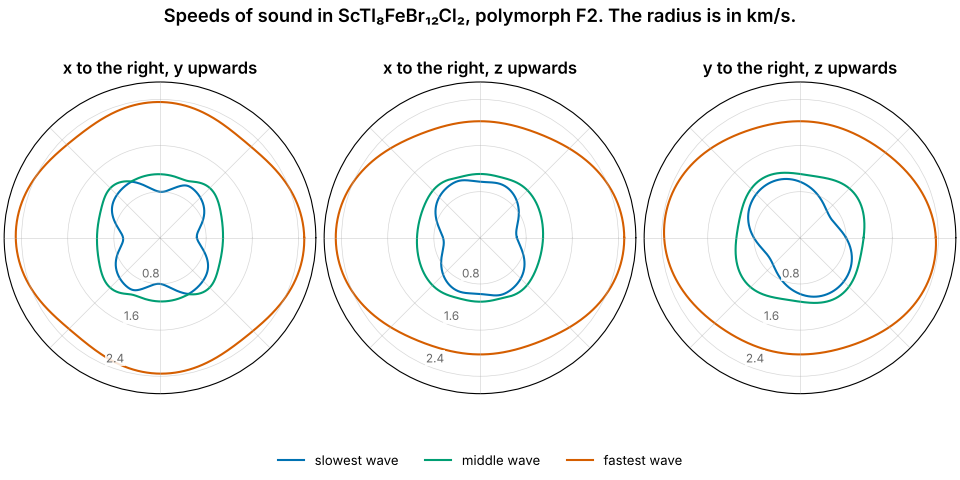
The phase speeds of the three sound waves of polymorph F2 along each direction in the three Cartesian planes. In these planes the slowest falls to 0.63 km/s, and the fastest reaches 2.50 km/s.

For error bars, the working above was repeated on 1,000 tensors. In each, every independent constant was shifted by a Gaussian draw with a standard deviation of 0.57 GPa. The noise in the pressure, 0.07 GPa, was drawn once for all the constants whose indices are both at most 3, and separately for each that has one such index. Half the range that holds the middle 68% of the results gives K = 19.5 ± 0.3 GPa, G = 6.2 ± 0.4 GPa, a Young's modulus of 16.8 ± 1.1 GPa, a Poisson's ratio of 0.356 ± 0.009, a longitudinal speed of 2.14 ± 0.03 km/s, a transverse speed of 1.01 ± 0.04 km/s and a Debye temperature of 107 ± 4 K. These leave out the uncertainty of Hill's mean itself, which the bounds put within ±0.7 GPa for K and ±0.8 GPa for G.

### Films

A film that is held to a substrate has an equal strain e in its plane and no stress on its faces. Its energy per volume is M e², where M is the plane's biaxial modulus, and its strain along the normal is proportional to e. The tensor gives these for the low-index planes:

| plane | biaxial modulus (GPa) | normal strain over e | energy at a misfit of 2% (meV/atom) |
| --- | --- | --- | --- |
| (1 0 0) | 26.8 | -0.84 | 2.1 |
| (0 1 0) | 33.4 | -0.86 | 2.6 |
| (0 0 1) | 40.7 | -1.01 | 3.2 |
| (1 1 0) | 23.6 | -1.05 | 1.9 |
| (1 0 1) | 26.4 | -1.06 | 2.1 |
| (1 0 −1) | 25.5 | -1.04 | 2.0 |
| (1 −1 0) | 19.9 | -1.07 | 1.6 |
| (0 1 1) | 31.7 | -1.02 | 2.5 |
| (0 1 −1) | 34.0 | -1.02 | 2.7 |
| (1 1 1) | 16.7 | -1.38 | 1.3 |
| (1 1 −1) | 28.8 | -1.01 | 2.3 |
| (1 −1 1) | 27.2 | -0.97 | 2.1 |
| (1 −1 −1) | 16.5 | -1.24 | 1.3 |

### How far to trust it

These are the constants of a perfect crystal at 0 K without vibrations. Warming usually softens a crystal, and pores soften a polycrystal much more. No error bar here covers the functional's own error. The cell has no centre of inversion, so a strain may polarise it. These constants are at zero electric field, and the sound speeds leave out the stiffening that such a polarisation would bring.

## Compression and biaxial strain of ScTl8FeBr12Cl2, polymorph F2

The elastic constants hold for small strains. These calculations go further, to see how the crystal stiffens under pressure, which of its bonds give way, and what it would cost to hold it to a substrate. They also follow its gap.

The runs' final points are from VASP's build patched-r10.

This polymorph has several orderings, and the values are for one of them: F2-121, 48 atoms in P1, standing for 51% of the weight at 300 K.

### The set-up

The settings and the unstrained structure are those of the elastic constants: VASP with plane waves up to 600 eV and r²SCAN+rVV10 with a Hubbard U of 2.5 eV on Fe's d shell (fitted to HSE06's moment in polymorph F1), in a cell of 48 atoms with a 2×2×2 k-mesh. There is no spin–orbit coupling. The spins are parallel, since no other order had been established for this structure in a cell of this size. Normal stresses first have the finite basis's offset taken off, which the strained cells put at 0.143 GPa, with tension positive, times the unstrained volume over the cell's own. The unstrained cell keeps a stress of -0.013 -0.016 -0.009 0.001 0.002 0.002 GPa, with tension positive and in the order xx, yy, zz, yz, xz, xy. All pressures, stresses and energies here are counted from the unstrained cell's. A gap is the least over the k-mesh and the two k-points at which an earlier k-mesh had its band edges, so an edge that moved elsewhere, or to another k-point that was equivalent before the strain, would be missed. That earlier run had no U, so the true gap may be smaller even at rest. The k-points are in the calculated cell's reciprocal vectors. A relaxation starts from a guess in the open learned potential PET-OMat, as far as that stays near the start, and DFT takes it to forces under 10 meV/Å, or 20 after eight points. One that doesn't get there may end by repeating its best geometry. For each point the listings have VASP's last cycle, its energy in eV and its stress, and then the largest force. The stress is in kbar, in the order xx, yy, zz, xy, yz, zx, and is positive in compression, so a tenth of the mean of the first three is a pressure in GPa. The unstrained cell's last point was:

```
DAV:  14    -0.128831778750E+04   -0.67885E-08   -0.25089E-08  5520   0.165E-03
   1 F= -.12883178E+04 E0= -.12883178E+04  d E =-.114088E-45  mag=    10.0000
  in kB      -1.29520    -1.26756    -1.33248    -0.02468    -0.00690    -0.01628
```

The levels, in eV, are:

```
on the mesh  k = 0.5000 0.5000 0.0000  spin 2  highest filled 0.3695  lowest empty 1.7920
on the mesh  k = 0.0000 0.0000 0.0000  spin 2  highest filled 0.2469  lowest empty 1.7876
at an edge   k = 0.3333 0.5000 0.0000  spin 1  highest filled 0.2670  lowest empty 3.3443
at an edge   k = 0.3333 0.5000 0.0000  spin 1  highest filled 0.2670  lowest empty 3.3444
at an edge   k = 0.3333 0.5000 0.0000  spin 2  highest filled 0.2857  lowest empty 1.7975
```

The gap is 1.7876 − 0.3695 = 1.4181 eV.

### Under pressure

At each pressure the cell and the atoms relax to the least enthalpy, E + PV. The cell keeps its atoms and whatever symmetry it has, so a transition that needs a larger or less symmetric one would not show. Space groups are those found within 0.01 Å.

At a target of 0.50 GPa the points were:

```
point 1
DAV:  25    -0.128825749960E+04   -0.80880E-07   -0.10870E-06  7350   0.127E-02
   1 F= -.12882575E+04 E0= -.12882575E+04  d E =-.271554E-81  mag=    10.0000
  in kB       4.10850     4.00769     3.79091     0.01234    -0.02136    -0.00597
  largest force 32.4 meV/Å
point 2
DAV:   9    -0.128825956613E+04    0.18725E-05   -0.15407E-05 11715   0.277E-02
   1 F= -.12882596E+04 E0= -.12882596E+04  d E =-.242624E-71  mag=    10.0000
  in kB       3.63715     3.64249     3.56085    -0.03067    -0.02234    -0.01654
  largest force 38.0 meV/Å
point 3
DAV:  10    -0.128826088848E+04   -0.76817E-06   -0.14203E-05 11070   0.175E-02
   1 F= -.12882609E+04 E0= -.12882609E+04  d E =-.177103E-51  mag=    10.0000
  in kB       3.57669     3.63115     3.60696    -0.04406    -0.00728    -0.03190
  largest force 10.9 meV/Å
point 4
DAV:   7    -0.128826024159E+04   -0.17665E-05   -0.11058E-05 10410   0.233E-02
   1 F= -.12882602E+04 E0= -.12882602E+04  d E =-.117494E-49  mag=    10.0000
  in kB       3.68752     3.74579     3.69930    -0.03874    -0.00302    -0.01740
  largest force 6.0 meV/Å
```

The last point's cell, positions and forces are:

```
  volume of cell :     1476.22
      direct lattice vectors                 reciprocal lattice vectors
     9.261884222 -0.023264257 -0.010584234     0.107969774  0.000101029  0.000113396
    -0.011123920 11.898460889 -0.009187572     0.000177596  0.084022046 -0.029273090
    -0.018430863  4.665785755 13.392012707     0.000085455  0.000057723  0.074651382

 POSITION                                       TOTAL-FORCE (eV/Angst)
 -----------------------------------------------------------------------------------
      5.24764     14.74536     11.76543         0.001212      0.000578     -0.000325
      2.31542     10.83014      0.08113         0.001311     -0.000196     -0.000649
      5.23561      3.96594      8.31553         0.000350      0.000620      0.002858
      0.61579      6.45466      5.11631        -0.000257     -0.000858      0.002060
      4.58044     16.48756     13.33225        -0.000142      0.000816     -0.000309
      0.00654      8.24901      6.64886        -0.000575      0.000198     -0.000088
     -0.02286     10.61446     13.38538        -0.001745      0.000015      0.000160
      4.63258      2.35410      6.73448         0.001124      0.000742      0.000579
      0.64985      7.67807      1.69783         0.002050      0.003767      0.004192
      3.96920      1.84655      1.62653         0.000277     -0.000263     -0.000037
      8.59788      8.85552     11.69662        -0.000836     -0.003261     -0.003791
      0.81621      6.72787      8.67508        -0.000626     -0.000335      0.000015
      8.44756      4.34703      1.85029         0.000929     -0.001510      0.003377
      6.86746     11.66872     13.30524        -0.000727      0.001626     -0.001224
      7.02607      5.71490     13.24473        -0.000211     -0.000332      0.000748
      2.37002      4.90193      0.08204         0.002180     -0.001252      0.001486
      8.42101      9.78581      4.65838        -0.000179      0.000592      0.000191
      0.78907     12.20069     11.52791        -0.000782      0.001418     -0.003037
      0.66845      1.13967      3.24157        -0.001104     -0.000746      0.000797
      8.53684     15.37726     10.06959         0.000629      0.000389     -0.001144
      8.61645     10.14260      8.31296        -0.000553      0.000696     -0.001717
      5.47710     10.31308      1.95014        -0.000256      0.000559      0.000651
      3.80821     12.64423      8.57593        -0.000621     -0.000732      0.001258
      2.22914      3.37800      6.65102        -0.000106      0.001198     -0.000175
      2.43119      9.33879      6.52896        -0.000403      0.000394      0.001144
      6.99260     13.19654      6.77719         0.000207     -0.000906      0.000064
      6.80931      7.18018      6.78229        -0.000452     -0.000740     -0.000764
      3.97132     12.51530      5.02972        -0.001905     -0.001490     -0.002865
      3.76219      6.17373     11.35782         0.000828     -0.000569     -0.001103
      5.41448      3.91665      4.84632        -0.000816     -0.000091     -0.000299
      5.30521      9.40191      9.95946        -0.001300      0.000198     -0.002179
      3.91888      7.11861      3.41079         0.001363     -0.000306      0.002061
      2.32107     10.13810      3.28177         0.000774     -0.000760     -0.000182
      2.25750      4.19814      3.36269        -0.000403     -0.000735     -0.000537
      7.07526      6.98688      3.36468        -0.000101     -0.000852     -0.000162
      2.16155      9.51608     10.01449         0.000247      0.000185      0.000052
      8.27648      4.25501      7.00491         0.000077      0.000794      0.002327
      1.00883      1.90909      0.15280         0.000037     -0.001221     -0.002741
      0.94324     12.29764      6.33162        -0.000103     -0.000970     -0.002857
      8.32713     14.60385     13.17585        -0.000425      0.001029      0.002221
      6.87697      6.38892     10.00926        -0.000046      0.001261      0.000400
      6.87954     12.45702     10.05082         0.000877      0.000147      0.000470
      2.46972     15.28403     10.05652        -0.000385     -0.000072      0.000608
      6.78064      1.23165      3.31734         0.000518      0.000889     -0.001329
      3.65666      7.89278      0.30375        -0.000147     -0.000097     -0.000515
      5.61962     10.23962      6.88060         0.000443     -0.000185      0.000164
      5.57758      8.67219     13.04577        -0.000041      0.000180      0.000480
      3.62898      6.29029      6.51489        -0.000187      0.000189     -0.000336
 -----------------------------------------------------------------------------------
    total drift:                               -0.009438     -0.001287     -0.001551
```

The levels, in eV, are:

```
on the mesh  k = 0.5000 0.5000 0.0000  spin 2  highest filled 0.5918  lowest empty 1.9474
on the mesh  k = 0.0000 0.0000 0.0000  spin 2  highest filled 0.4412  lowest empty 1.9452
at an edge   k = 0.3333 0.5000 0.0000  spin 1  highest filled 0.4826  lowest empty 3.5047
at an edge   k = 0.3333 0.5000 0.0000  spin 1  highest filled 0.4826  lowest empty 3.5044
at an edge   k = 0.3333 0.5000 0.0000  spin 2  highest filled 0.5007  lowest empty 1.9533
```

The gap is 1.9452 − 0.5918 = 1.3534 eV.

At a target of 1.00 GPa the points were:

```
point 1
DAV:  20    -0.128807133141E+04   -0.15612E-05   -0.92148E-06  9825   0.190E-02
   1 F= -.12880713E+04 E0= -.12880713E+04  d E =-.499099E-84  mag=     9.9998
  in kB       9.38841     9.72141     9.28233     0.27507     0.10194    -0.24087
  largest force 137.5 meV/Å
point 2
DAV:  14    -0.128782062018E+04    0.14826E-05   -0.45739E-06  8415   0.145E-02
   1 F= -.12878206E+04 E0= -.12878206E+04  d E =-.634648E-67  mag=    10.0000
  in kB       6.45809     6.41534     5.48142     0.12969    -0.21964    -0.19084
  largest force 866.8 meV/Å
point 3
DAV:  14    -0.128809845573E+04    0.99238E-06   -0.30632E-06  7380   0.947E-03
   1 F= -.12880985E+04 E0= -.12880985E+04  d E =-.347015E-57  mag=    10.0000
  in kB       8.20982     8.18512     8.29867    -0.05429    -0.01891    -0.05888
  largest force 40.3 meV/Å
point 4
DAV:  10    -0.128809439509E+04   -0.84320E-06   -0.20853E-06  6990   0.153E-02
   1 F= -.12880944E+04 E0= -.12880944E+04  d E =-.313216E-56  mag=    10.0000
  in kB       8.50161     8.57068     8.52839    -0.05255    -0.01109    -0.02180
  largest force 15.2 meV/Å
point 5
DAV:  10    -0.128809030481E+04   -0.11984E-05   -0.19409E-06  6510   0.152E-02
   1 F= -.12880903E+04 E0= -.12880903E+04  d E =-.206583E-55  mag=    10.0000
  in kB       8.61923     8.68545     8.59076    -0.03284     0.00439    -0.01669
  largest force 4.9 meV/Å
```

The last point's cell, positions and forces are:

```
  volume of cell :     1439.52
      direct lattice vectors                 reciprocal lattice vectors
     9.222839365 -0.133225390 -0.117962431     0.108464656  0.001403735  0.001399450
    -0.152682702 11.823368788 -0.025864287     0.000842914  0.084524488 -0.029558145
    -0.230006581  4.616833547 13.195740615     0.000971265  0.000178221  0.075736604

 POSITION                                       TOTAL-FORCE (eV/Angst)
 -----------------------------------------------------------------------------------
      4.92136     14.50167     11.58870        -0.002873     -0.000802      0.001427
      2.18325     10.68773      0.02190        -0.001181      0.000688      0.000831
      5.10840      3.81294      8.23241         0.000017     -0.002410     -0.002400
      0.48519      6.33726      5.10670         0.001441      0.001579     -0.001358
      4.21911     16.30392     13.06824        -0.000547      0.000327      0.000156
     -0.16242      8.19367      6.54821         0.000342     -0.000403      0.000399
      9.13709      5.77040     -0.12156        -0.001144      0.000406     -0.000866
      4.50348      2.28102      6.59451        -0.000435     -0.001870     -0.001170
      0.57336      7.53581      1.75663         0.000965      0.002605      0.003037
      3.90712      1.85036      1.47668         0.000543      0.000974     -0.001453
      8.26661      8.74995     11.32850        -0.000315     -0.000810     -0.001893
      0.63783      6.75983      8.64181         0.000109      0.000722      0.000521
      8.32605      4.13088      1.67906        -0.000659     -0.002588      0.001355
      6.53110     11.48885     13.04494        -0.001258      0.000894     -0.000568
      6.76996      5.61987     12.98652         0.000434      0.000410      0.000153
      2.29232      4.83917      0.03920         0.001048     -0.000633      0.000641
      8.22112      9.53136      4.38119         0.000322     -0.000824     -0.000590
      0.49432     12.18056     11.40677         0.000473      0.002413     -0.001791
      0.42499     12.80030      2.87676        -0.000892      0.000473     -0.001382
      8.22622     15.24674     10.03215         0.001026     -0.000556      0.000816
      8.36794     10.04931      8.00587         0.000074     -0.000431      0.001270
      5.31774     10.26507      1.94909         0.000620     -0.000273     -0.000850
      3.54782     12.42554      8.34390         0.001363      0.001522     -0.001933
      2.09014      3.32086      6.55875         0.001571     -0.000256     -0.000427
      2.23257      9.29369      6.41603        -0.000039     -0.000845      0.000124
      6.72810     13.03944      6.57415        -0.001156      0.000293      0.001236
      6.62906      7.01677      6.58448         0.000005      0.000513     -0.000145
      3.69856     12.46445      4.80569        -0.000242      0.000356      0.000075
      3.55194      5.97547     11.03711        -0.000464      0.000232      0.000265
      5.27329      3.90749      4.77222        -0.001789     -0.001189      0.001678
      5.02491      9.15428      9.48796         0.000390     -0.000465      0.000204
      3.79652      7.09110      3.51431        -0.000479      0.000582     -0.000554
      2.16782     10.02761      3.18995         0.001476     -0.001682     -0.000016
      2.16543      4.13546      3.29346        -0.000915      0.001120     -0.002548
      6.90392      6.67332      3.25992         0.000203      0.000434     -0.000951
      1.94028      9.61867      9.80314        -0.000477     -0.000883      0.001397
      8.14807      4.13532      6.96262         0.003758      0.000024      0.002812
      0.78038      6.44642     13.04017         0.000299      0.000556     -0.000302
      0.66571     12.20493      6.02105        -0.003499     -0.001175     -0.003159
      8.18581      9.82894     -0.05064         0.000654      0.000753      0.002745
      6.65809      6.24181      9.77779        -0.002181      0.000686     -0.000172
      6.59628     12.28572      9.81782         0.002395     -0.000640      0.003035
      2.14033     14.94506      9.91631        -0.002126     -0.000655      0.003177
      6.71457      1.33587      3.15493         0.001990     -0.000277     -0.003043
      3.58057      7.79334      0.38729        -0.000141      0.000215     -0.001040
      5.43110     10.06273      6.42966         0.000418     -0.001323      0.000899
      5.24341      8.52986     12.60608         0.001058      0.000639      0.001177
      3.43908      6.25336      6.64331        -0.000181      0.001575     -0.000821
 -----------------------------------------------------------------------------------
    total drift:                                0.002727      0.000599      0.004778
```

The levels, in eV, are:

```
on the mesh  k = 0.5000 0.5000 0.0000  spin 2  highest filled 0.8348  lowest empty 2.1254
on the mesh  k = 0.0000 0.5000 0.5000  spin 2  highest filled 0.5013  lowest empty 2.1135
at an edge   k = 0.3333 0.5000 0.0000  spin 1  highest filled 0.7117  lowest empty 3.6985
at an edge   k = 0.3333 0.5000 0.0000  spin 1  highest filled 0.7117  lowest empty 3.6984
at an edge   k = 0.3333 0.5000 0.0000  spin 2  highest filled 0.7304  lowest empty 2.1300
```

The gap is 2.1135 − 0.8348 = 1.2787 eV.

At a target of 2.00 GPa the points were:

```
point 1
DAV:  23    -0.128741225160E+04   -0.16880E-05   -0.24991E-06  7785   0.148E-02
   1 F= -.12874123E+04 E0= -.12874123E+04  d E =-.207668E-59  mag=    10.0001
  in kB      20.79913    21.55158    21.58143     0.21777     0.12094    -0.35061
  largest force 771.7 meV/Å
point 2
DAV:  14    -0.128757822163E+04    0.12810E-05   -0.66690E-06  9120   0.133E-02
   1 F= -.12875782E+04 E0= -.12875782E+04  d E =-.101776E-53  mag=    10.0000
  in kB      16.72309    17.41983    16.72486     0.33270    -0.18551    -0.40890
  largest force 430.5 meV/Å
point 3
DAV:  11    -0.128761313260E+04    0.19773E-05   -0.87383E-06  9555   0.532E-02
   1 F= -.12876131E+04 E0= -.12876131E+04  d E =-.218258E-52  mag=    10.0000
  in kB      18.01268    18.13826    18.12264    -0.13386     0.02151    -0.09832
  largest force 60.1 meV/Å
point 4
DAV:  10    -0.128758919460E+04    0.12705E-05   -0.36915E-06  8160   0.255E-02
   1 F= -.12875892E+04 E0= -.12875892E+04  d E =-.458301E-53  mag=    10.0000
  in kB      18.71152    18.85545    18.72070    -0.04721     0.03466    -0.12290
  largest force 26.8 meV/Å
point 5
DAV:  11    -0.128758267725E+04    0.11643E-06   -0.64569E-06  8340   0.139E-02
   1 F= -.12875827E+04 E0= -.12875827E+04  d E =-.101402E-51  mag=    10.0000
  in kB      18.85041    18.96035    18.87396    -0.06677     0.02616    -0.07978
  largest force 27.8 meV/Å
point 6
DAV:  13    -0.128756122176E+04    0.85145E-06   -0.40380E-06  7950   0.117E-02
   1 F= -.12875612E+04 E0= -.12875612E+04  d E =-.492599E-45  mag=    10.0000
  in kB      18.45806    18.60968    18.63302     0.07981     0.03841     0.12376
  largest force 39.0 meV/Å
point 7
DAV:  13    -0.128759206225E+04    0.19836E-06   -0.17783E-06  7065   0.125E-02
   1 F= -.12875921E+04 E0= -.12875921E+04  d E =-.503611E-49  mag=    10.0000
  in kB      18.57004    18.54030    18.48149    -0.07186    -0.02686    -0.02893
  largest force 5.8 meV/Å
```

The last point's cell, positions and forces are:

```
  volume of cell :     1385.44
      direct lattice vectors                 reciprocal lattice vectors
     9.154247408 -0.194429254 -0.205853404     0.109340623  0.002153086  0.002489598
    -0.229590461 11.686985341 -0.023906217     0.001139425  0.085526058 -0.030109720
    -0.384811648  4.565093764 12.952495689     0.001739848  0.000192073  0.077189192

 POSITION                                       TOTAL-FORCE (eV/Angst)
 -----------------------------------------------------------------------------------
      4.67329     14.25692     11.34995         0.000656     -0.002039      0.001089
      2.09213     10.51061     -0.02279        -0.000958     -0.000772      0.000680
      5.02114      3.70298      8.08973         0.000475      0.001433      0.000991
      0.40207      6.22396      5.04701         0.000740     -0.002122     -0.001747
      3.95506     16.08206     12.78128         0.000001      0.000442     -0.000375
     -0.27150      8.10497      6.43019        -0.000195      0.001237      0.000704
      9.01775      5.63367     -0.20419        -0.001345     -0.001600      0.000769
      4.39371      2.22683      6.42939        -0.000169      0.001884     -0.000688
      0.54843      7.39082      1.78475         0.000531     -0.003633     -0.004001
      3.84508      1.83344      1.37356        -0.000716      0.001387     -0.001383
      7.97833      8.62500     10.97932         0.000602      0.003976      0.003250
      0.51138      6.71541      8.55821         0.000306     -0.000671      0.001491
      8.19319      3.98604      1.56986         0.000919      0.000116     -0.001317
      6.27474     11.33355     12.74881         0.002268     -0.001252     -0.001377
      6.54952      5.54433     12.69706         0.000669      0.000224      0.000899
      2.22570      4.73234      0.01352        -0.003071      0.003377      0.000928
      8.05937      9.33734      4.13957         0.000021     -0.000235     -0.001581
      0.30453     12.07134     11.20803        -0.000714      0.000238      0.001738
      0.28489     12.57709      2.64646         0.001671     -0.003077     -0.004654
      7.99064     15.07554      9.92594        -0.002165      0.000481      0.003681
      8.16021      9.92115      7.74021        -0.001168      0.001274      0.000197
      5.19601     10.13326      1.93320         0.000266     -0.000814      0.000151
      3.34907     12.22438      8.14818         0.000638     -0.001396     -0.000016
      2.00041      3.30010      6.42445        -0.001438      0.002226     -0.001524
      2.09081      9.21768      6.29707         0.000178      0.000965      0.002076
      6.52184     12.82031      6.38724         0.002421     -0.001107     -0.000045
      6.48226      6.85805      6.37459         0.000671     -0.000871     -0.000620
      3.49218     12.33462      4.62441        -0.000306      0.000678     -0.001040
      3.38244      5.84573     10.71214         0.000229      0.000540      0.000021
      5.17855      3.85748      4.63582        -0.001589      0.000811      0.000868
      4.80761      8.94723      9.09303        -0.000130     -0.002519     -0.003358
      3.70918      7.04467      3.56591         0.000022      0.000080      0.001007
      2.06577      9.89061      3.10640        -0.001364     -0.001252     -0.002037
      2.10020      4.08901      3.22032        -0.000649      0.001746     -0.000566
      6.75376      6.47438      3.12440        -0.000258     -0.001498     -0.000482
      1.79246      9.58327      9.61246        -0.001398      0.001313      0.000204
      8.02436      4.01942      6.82437         0.000851     -0.000455     -0.000861
      0.60122      6.30088     12.55118         0.002201     -0.000117      0.002235
      0.48594     12.08617      5.81733         0.000026     -0.000242      0.001461
      8.06804      9.72047      0.10535        -0.000602      0.000842     -0.000504
      6.47552      6.11868      9.52768         0.000590      0.002199      0.001452
      6.37724     12.10765      9.57828         0.000267     -0.000067      0.000866
      1.90177     14.67028      9.71209         0.000828     -0.002058     -0.000766
      6.64966      1.34468      3.03723        -0.001779      0.002225     -0.000296
      3.51652      7.65642      0.40114         0.001841     -0.000096      0.000525
      5.26950      9.85259      6.02340         0.001701      0.000319      0.000605
      4.98348      8.41133     12.24140         0.000131     -0.001144      0.001103
      3.31810      6.22920      6.73206        -0.001706     -0.000976      0.000244
 -----------------------------------------------------------------------------------
    total drift:                                0.003384     -0.001517     -0.011171
```

The levels, in eV, are:

```
on the mesh  k = 0.5000 0.5000 0.0000  spin 2  highest filled 1.1957  lowest empty 2.4188
on the mesh  k = 0.0000 0.5000 0.5000  spin 2  highest filled 0.8413  lowest empty 2.4035
at an edge   k = 0.3333 0.5000 0.0000  spin 1  highest filled 1.0690  lowest empty 3.9974
at an edge   k = 0.3333 0.5000 0.0000  spin 2  highest filled 1.0894  lowest empty 2.4228
```

The gap is 2.4035 − 1.1957 = 1.2078 eV.

Together, the points are:

| pressure (GPa) | volume (Å³/atom) | energy (meV/atom) | a, b, c (Å) | space group | gap (eV) | cell's moment (μB) | largest atom's moment (μB) | Fe–Br (Å) | Fe–Cl (Å) | Sc–Br (Å) | Sc–Cl (Å) | Tl–Br (Å) | Tl–Cl (Å) |
| --- | --- | --- | --- | --- | --- | --- | --- | --- | --- | --- | --- | --- | --- |
| 0.000 | 31.519 | 0.00 | 9.3003, 11.9865, 14.3663 | P1 | 1.418 | 10.00 | 4.03 | 2.5721 | 2.3460 | 2.6652 | 2.4598 | 3.3812 | 3.3421 |
| 0.504 | 30.755 | 1.20 | 9.2619, 11.8985, 14.1815 | P1 | 1.353 | 10.00 | 4.02 | 2.5676 | 2.3370 | 2.6591 | 2.4556 | 3.3582 | 3.3179 |
| 1.000 | 29.990 | 4.74 | 9.2246, 11.8244, 13.9820 | P1 | 1.279 | 10.00 | 4.01 | 2.5625 | 2.3228 | 2.6512 | 2.4514 | 3.3451 | 3.3015 |
| 1.996 | 28.863 | 15.12 | 9.1586, 11.6893, 13.7388 | P1 | 1.208 | 10.00 | 3.99 | 2.5514 | 2.3086 | 2.6395 | 2.4418 | 3.3238 | 3.2789 |

By 2.00 GPa the crystal's lengths have changed by -2.89% on average, and its mean bond lengths by -0.80% for Fe–Br, -1.59% for Fe–Cl, -0.97% for Sc–Br, -0.73% for Sc–Cl, -1.70% for Tl–Br and -1.89% for Tl–Cl. The columns of bonds follow the same pairs of atoms at every pressure, those that at rest are within 1.2 times an atom's nearest distance and under 1 Å longer than the sum of the covalent radii, or else under 1.1 times that sum, counting only a cation's distances to anions. No kind of bond shortens nearly as much as the cell, so the volume is lost largely by bending or from the spaces between the polyhedra.

The Birch–Murnaghan equation of third order is P = (3K/2)(x⁷ − x⁵)[1 + (3/4)(K′ − 4)(x² − 1)], with x = (V₀/V)^(1/3). With V₀ held at 31.519 Å³/atom, a fit to 4 points gives K = 18.2 ± 1.3 GPa and K′ = 4.92 ± 1.78, where the error bars are the standard errors of the fit. It returns the pressures 0.000 0.475 1.023 1.991 GPa, and misses none by more than 0.030. A single crystal under pressure has the same stress everywhere, so K should equal Reuss's bound from the elastic tensor, which is 18.8 GPa.

The parabola through the three points nearest to zero pressure gives the gap a slope of -117.0 ± 48.2 meV/GPa. Against the logarithm of the volume the slope, which is the gap's deformation potential, is +2.47 ± 0.70 eV. The error bar is the largest change as further points join the fit.

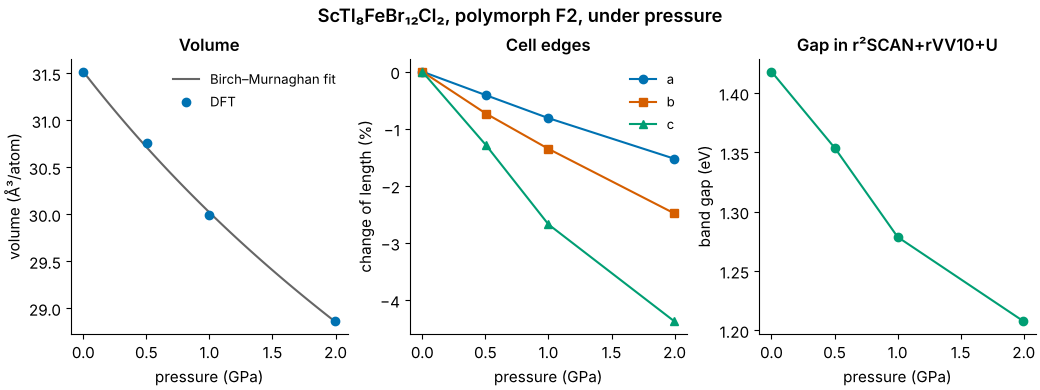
The volume of polymorph F2 against pressure (left), and the change in its cell's edges (middle) and its gap in DFT (right). That is the conventional P1 cell of these runs, whose a, b and c at rest are 9.30, 11.99 and 14.37 Å. At 2.00 GPa the volume is 8.4% smaller than at rest.

### As a strained film

The (0 0 1) planes are the lattice's most widely spaced, with the normal (0.00, 0.00, 1.00), and are the one orientation tried for a film. That plane is stretched or squeezed equally in all directions, as a substrate would hold it, with a positive misfit for a stretch, while the atoms, the thickness and the tilt of the cell's third axis relax. The cell is bulk crystal, with no surface or interface.

At a misfit of -2.0% the points were:

```
point 1
DAV:  25    -0.128815098287E+04    0.51076E-06   -0.10425E-06  7305   0.120E-02
   1 F= -.12881510E+04 E0= -.12881510E+04  d E =-.122142E-68  mag=    10.0000
  in kB       7.22718     7.50677    -1.44778    -0.16848     0.12823    -0.10131
  largest force 30.3 meV/Å
point 2
DAV:  11    -0.128815284506E+04    0.22123E-06   -0.18793E-06  7020   0.232E-02
   1 F= -.12881528E+04 E0= -.12881528E+04  d E =-.325114E-63  mag=    10.0000
  in kB       7.31555     7.35437    -1.42159    -0.08522    -0.01558    -0.01289
  largest force 19.5 meV/Å
point 3
DAV:   9    -0.128815299201E+04   -0.51995E-06   -0.22661E-05 13320   0.325E-02
   1 F= -.12881530E+04 E0= -.12881530E+04  d E =-.371774E-60  mag=    10.0000
  in kB       7.43362     7.47757    -1.25587    -0.03809    -0.02027    -0.00487
  largest force 18.1 meV/Å
point 4
DAV:   9    -0.128815319848E+04    0.15770E-05   -0.88073E-06 10290   0.167E-02
   1 F= -.12881532E+04 E0= -.12881532E+04  d E =-.281264E-58  mag=    10.0000
  in kB       7.39567     7.45847    -1.32276    -0.09121     0.01083    -0.01585
  largest force 12.1 meV/Å
point 5
DAV:   7    -0.128815320994E+04    0.15918E-05   -0.16404E-06  7755   0.111E-02
   1 F= -.12881532E+04 E0= -.12881532E+04  d E =-.197050E-57  mag=    10.0000
  in kB       7.35736     7.45236    -1.30673    -0.07574     0.04112    -0.02077
  largest force 7.8 meV/Å
```

The last point's cell, positions and forces are:

```
  volume of cell :     1486.90
      direct lattice vectors                 reciprocal lattice vectors
     9.114266863  0.001074888 -0.004228459     0.109718140 -0.000186629  0.000048191
     0.019984817 11.746733601 -0.008711701    -0.000023138  0.085109146 -0.028237167
     0.001737212  4.606595226 13.884655803     0.000033399  0.000053344  0.072004249

 POSITION                                       TOTAL-FORCE (eV/Angst)
 -----------------------------------------------------------------------------------
      5.15424     14.57165     12.20200         0.000614     -0.001182      0.001072
      2.28057     10.70019      0.15025         0.000855      0.000159      0.001643
      5.14188      3.96690      8.57592        -0.004548     -0.002742     -0.001285
      0.58640      6.37412      5.30568         0.000872     -0.001183      0.000122
      4.54889     16.28990     13.83185         0.000033     -0.000583      0.000534
      0.03262      8.14545      6.89914        -0.000225     -0.000057      0.000184
      9.11911     10.48359     13.87413         0.001729      0.000992     -0.006054
      4.57775      2.33637      6.97625        -0.000056      0.004121      0.001503
      0.60623      7.62202      1.73173         0.000694      0.005461      0.005498
      3.95947      1.83495      1.70553         0.000176     -0.000033     -0.000805
      8.52819      8.73748     12.15889        -0.001006     -0.004304     -0.004726
      0.89512      6.61575      8.90485        -0.000633      0.000299     -0.001332
      8.26275      4.31475      1.85584        -0.001389     -0.003587      0.005680
      6.78082     11.54789     13.73489        -0.004643      0.002198      0.000329
      6.94147      5.66278     13.66833        -0.000857      0.000193     -0.000347
      2.34644      4.83918      0.15707         0.005801     -0.002249     -0.000134
      8.25075      9.71138      4.93473         0.000456      0.000073      0.000527
      0.87195     12.03910     12.01349         0.002040      0.003201     -0.003111
      0.68503      1.14426      3.40707        -0.000242      0.000428      0.001306
      8.44077     15.19323     10.41526         0.000340     -0.000064     -0.001051
      8.56481     10.03756      8.63965        -0.000510      0.000339     -0.001084
      5.47778     10.16725      1.93348        -0.000362      0.000824     -0.001723
      3.73567     12.50304      8.82792        -0.000971      0.001303     -0.000463
      2.20183      3.34378      6.82949         0.001061     -0.000390      0.000904
      2.43731      9.22785      6.70925        -0.000016      0.000082     -0.000800
      6.93666     13.03411      7.09263        -0.000013      0.000694     -0.001021
      6.70997      7.10464      7.10032        -0.000059      0.000766      0.000358
      3.99089     12.33187      5.24141        -0.000870     -0.000414     -0.001671
      3.65195      6.14527     11.88473        -0.000002      0.000159      0.001030
      5.40766      3.86796      5.07289         0.000226     -0.002804      0.003588
      5.27092      9.31384     10.36735         0.000853      0.000394      0.000600
      3.86514      7.02426      3.49577        -0.001160      0.000141     -0.000872
      2.32774     10.00598      3.40955        -0.001025     -0.000643     -0.001611
      2.22221      4.13875      3.48606         0.002720     -0.001224      0.000003
      7.01078      6.93848      3.50613         0.000073     -0.001598      0.001190
      2.13681      9.34876     10.41719        -0.000949      0.000314      0.000766
      8.17040      4.22050      7.32461         0.001297      0.001435     -0.000980
      0.97026      1.89391      0.28858        -0.000957      0.002684      0.001226
      0.96054     12.13628      6.51998        -0.001155     -0.000863      0.001128
      8.25997     14.43775     13.54907         0.000047     -0.002246     -0.000701
      6.78017      6.33185     10.38485        -0.000298     -0.000487      0.001031
      6.79890     12.31179     10.42642         0.000916     -0.000415      0.001909
      2.51077     15.16569     10.36927         0.000055      0.002144     -0.000894
      6.66113      1.17814      3.46336         0.000813     -0.001517     -0.000919
      3.61488      7.80628      0.36047        -0.000381     -0.001433     -0.001353
      5.54357     10.13134      7.26099         0.001086     -0.001312      0.001499
      5.50158      8.57424     13.48428        -0.000225      0.001810      0.000180
      3.60536      6.21450      6.61799        -0.000205      0.001117     -0.000872
 -----------------------------------------------------------------------------------
    total drift:                                0.004790     -0.001347      0.007489
```

The levels, in eV, are:

```
on the mesh  k = 0.5000 0.5000 0.0000  spin 2  highest filled 0.5645  lowest empty 1.9025
on the mesh  k = 0.0000 0.0000 0.0000  spin 2  highest filled 0.4399  lowest empty 1.8937
at an edge   k = 0.3333 0.5000 0.0000  spin 1  highest filled 0.4554  lowest empty 3.4657
at an edge   k = 0.3333 0.5000 0.0000  spin 1  highest filled 0.4554  lowest empty 3.4656
at an edge   k = 0.3333 0.5000 0.0000  spin 2  highest filled 0.4709  lowest empty 1.9065
```

The gap is 1.8937 − 0.5645 = 1.3292 eV.

At a misfit of +2.0% the points were:

```
point 1
DAV:  24    -0.128812974386E+04   -0.19569E-05   -0.17017E-06  7770   0.110E-02
   1 F= -.12881297E+04 E0= -.12881297E+04  d E =-.802407E-46  mag=    10.0001
  in kB     -10.83184   -10.29806    -3.60629    -0.26860     0.04756     0.21411
  largest force 243.4 meV/Å
point 2
DAV:  14    -0.128816702299E+04   -0.23570E-06   -0.11073E-06  6885   0.113E-02
   1 F= -.12881670E+04 E0= -.12881670E+04  d E =-.409339E-43  mag=    10.0000
  in kB      -7.73279    -7.65595    -0.39829     0.10020    -0.19253    -0.27428
  largest force 121.0 meV/Å
point 3
DAV:  10    -0.128817815209E+04   -0.20898E-06   -0.61907E-06  9405   0.160E-02
   1 F= -.12881782E+04 E0= -.12881782E+04  d E =-.556620E-40  mag=    10.0000
  in kB      -8.89798    -8.24534    -1.32250     0.07916     0.07052     0.06964
  largest force 18.6 meV/Å
point 4
DAV:  10    -0.128817836785E+04   -0.55188E-06   -0.16203E-06  6660   0.161E-02
   1 F= -.12881784E+04 E0= -.12881784E+04  d E =-.861639E-37  mag=    10.0000
  in kB      -8.82553    -8.31815    -1.32517     0.05497    -0.01610    -0.05393
  largest force 13.6 meV/Å
point 5
DAV:   8    -0.128817838844E+04   -0.10517E-05   -0.25111E-06  7635   0.143E-02
   1 F= -.12881784E+04 E0= -.12881784E+04  d E =-.146896E-35  mag=    10.0000
  in kB      -8.78168    -8.28021    -1.31716     0.06654     0.00065    -0.03823
  largest force 8.7 meV/Å
```

The last point's cell, positions and forces are:

```
  volume of cell :     1545.45
      direct lattice vectors                 reciprocal lattice vectors
     9.486274062  0.001114145  0.017475345     0.105415871 -0.000178737 -0.000208581
     0.020797447 12.226195939  0.034087989     0.000045146  0.081874394 -0.029726615
     0.034603753  4.842899473 13.338586470    -0.000138224 -0.000209003  0.075046705

 POSITION                                       TOTAL-FORCE (eV/Angst)
 -----------------------------------------------------------------------------------
      5.47297     15.24037     11.78990         0.000317      0.001136      0.000268
      2.43795     11.17906      0.10958         0.000136     -0.000093     -0.000139
      5.40026      4.10575      8.25985        -0.000881      0.002229      0.001723
      0.67840      6.68052      5.12972         0.000167      0.001056     -0.000005
      4.77636     17.00318     13.33112         0.000644     -0.000610      0.000047
      0.04813      8.49359      6.63825        -0.000051     -0.000145     -0.000319
      0.05740     10.96073     13.35544        -0.008576      0.000632     -0.001569
      4.76986      2.45571      6.72273         0.003129      0.000729     -0.000646
      0.70443      7.90552      1.66953        -0.000452     -0.002321     -0.002366
      4.05592      1.88475      1.61582        -0.000511     -0.001912     -0.000202
      8.86512      9.16867     11.74578         0.001363      0.002895      0.003122
      0.82753      6.97185      8.67445         0.000272     -0.000763     -0.000181
      8.74319      4.57420      1.94212        -0.000081      0.001512     -0.000965
      7.13413     12.02687     13.31145         0.001899     -0.000763     -0.000201
      7.23375      5.89729     13.23769        -0.000546     -0.001115     -0.000274
      2.42331      5.07426      0.08597         0.004080     -0.002852     -0.000138
      8.71557     10.06076      4.66880         0.000360      0.001079     -0.000019
      0.81583     12.51491     11.45923        -0.001107     -0.001242      0.000863
      0.66580      1.20040      3.29329        -0.000261     -0.001383     -0.001367
      8.83458     15.84214     10.04422         0.000506      0.001152      0.001105
      8.84921     10.43623      8.30979         0.000455     -0.000426     -0.000443
      5.57162     10.64063      2.01846         0.000236     -0.000721     -0.000159
      4.01460     13.10348      8.64383        -0.000577     -0.000334      0.003071
      2.34257      3.48533      6.64320        -0.004153      0.001897      0.000157
      2.50427      9.58672      6.53825        -0.000491     -0.000411     -0.000193
      7.18848     13.61790      6.79626         0.002983     -0.000633      0.000472
      7.03843      7.44769      6.78134         0.000701      0.000595     -0.000311
      4.10611     12.88859      5.11048         0.000845     -0.000282      0.000665
      3.97216      6.36125     11.29838         0.000204      0.000464      0.000232
      5.52425      3.98872      4.80607        -0.000028     -0.000311     -0.001309
      5.45553      9.74276     10.01812        -0.000992     -0.000768     -0.000145
      4.07082      7.29259      3.37860         0.000923     -0.001368     -0.000086
      2.37955     10.47336      3.30165         0.000041      0.002559      0.000536
      2.36108      4.35020      3.35996        -0.000136      0.000512     -0.000154
      7.30559      7.26451      3.37511        -0.000437      0.000236      0.000095
      2.23593      9.77758     10.00258         0.000389     -0.000001     -0.000631
      8.46650      4.41831      6.96430         0.002251      0.000154      0.000927
      1.05161      1.99450      0.22855         0.000029     -0.000202     -0.000086
      1.05495     12.66301      6.40044        -0.001020      0.000101     -0.000849
      8.55991     15.04442     13.12246         0.000124      0.001293     -0.000024
      7.11737      6.62441     10.01065        -0.000613     -0.001570     -0.000755
      7.11893     12.85982     10.05621        -0.000230     -0.000017     -0.000277
      2.62869     15.79367     10.05943        -0.000012      0.000708     -0.000535
      6.92091      1.23461      3.33570        -0.000167     -0.000021      0.000519
      3.74721      8.13015      0.32855         0.000539      0.000237      0.001484
      5.80440     10.57205      6.96044         0.000340     -0.000652     -0.000917
      5.81924      8.96826     13.06262        -0.001734     -0.000630     -0.000892
      3.75106      6.47718      6.45878         0.000124      0.000370      0.000870
 -----------------------------------------------------------------------------------
    total drift:                               -0.007207     -0.005198     -0.001263
```

The levels, in eV, are:

```
on the mesh  k = 0.5000 0.5000 0.0000  spin 2  highest filled 0.1534  lowest empty 1.6570
at an edge   k = 0.3333 0.5000 0.0000  spin 1  highest filled 0.0629  lowest empty 3.2079
at an edge   k = 0.3333 0.5000 0.0000  spin 1  highest filled 0.0629  lowest empty 3.2080
at an edge   k = 0.3333 0.5000 0.0000  spin 2  highest filled 0.0850  lowest empty 1.6637
```

The gap is 1.6570 − 0.1534 = 1.5036 eV.

The stress that the unstrained cell keeps does work on any strain, which would favour one sign. So the strain energy is the energy less V₀ σ₀:ε, where ε is the whole strain of the relaxed cell. Together, the points are:

| misfit (%) | energy (meV/atom) | strain energy (meV/atom) | from the elastic tensor (meV/atom) | mean tension in the plane (GPa) | strain along the normal (%) | space group | gap (eV) | cell's moment (μB) | largest atom's moment (μB) |
| --- | --- | --- | --- | --- | --- | --- | --- | --- | --- |
| -2.0 | 3.43 | 3.36 | 3.20 | -0.871 | 2.33 | P1 | 1.329 | 10.00 | 4.02 |
| 0.0 | 0.00 | 0.00 | 0.00 | 0.000 | 0.00 | P1 | 1.418 | 10.00 | 4.03 |
| 2.0 | 2.90 | 2.98 | 3.20 | 0.728 | -1.81 | P1 | 1.504 | 10.00 | 4.03 |

The elastic tensor gives this plane a biaxial modulus M of 40.7 GPa, an energy of M e² per volume, and a strain along the normal of -1.01 e. The strain energies depart from that as the response stops being linear.

A strain can split a band edge or change which band it is, so the gap's slope is given for each side, from the unstrained point and the nearest other. For each 1% by which the misfit rises it is +44 meV when squeezed and +43 meV when stretched.

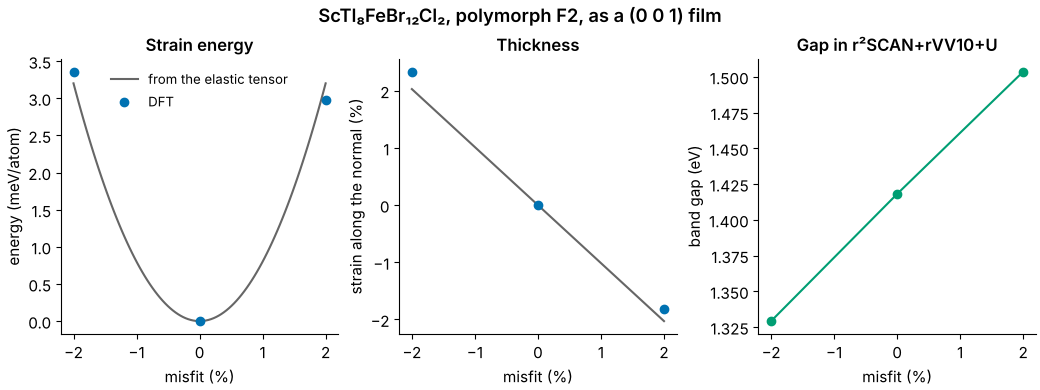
The strain energy of polymorph F2 when its (0 0 1) plane is stretched or squeezed equally in all directions (left), and its strain along the normal (middle) and its gap in DFT (right). The grey lines are what the elastic tensor predicts.

### How far to trust it

The error bars are those of the fits, and leave out the functional's error and the effect of temperature. These runs follow this polymorph alone, in its own cell and symmetry, so they would miss most transitions. These gaps are those of r²SCAN+rVV10+U, which are usually too small, so their changes mean more than their sizes.

## Ideal strength of ScTl8FeBr12Cl2, polymorph F2

The ideal strength is the highest stress that a perfect crystal bears before it gives way. A real one fails at its flaws far sooner, but the ideal strength sets the limit, and shows which bonds go first and whether shear or tension is the easier way to fail.

The runs' final points are from VASP's build patched-r10.

This polymorph has several orderings, and the values are for one of them: F2-121, 48 atoms in P1, standing for 51% of the weight at 300 K.

The settings and the unstrained structure are those of the elastic constants: VASP with plane waves up to 600 eV and r²SCAN+rVV10 with a Hubbard U of 2.5 eV on Fe's d shell (fitted to HSE06's moment in polymorph F1), in a cell of 48 atoms with a 2×2×2 k-mesh. There is no spin–orbit coupling. The spins are parallel, since no other order had been established for this structure in a cell of this size. A load is applied in steps, each to the last one's relaxed cell. One strain is imposed, and the other five and the atoms relax until those stresses match the unstrained cell's, to forces under 10 meV/Å, or 20 after eight points. A relaxation starts from a guess in the open learned potential PET-OMat, where that stays near the start. That guess could break a bond too soon, so where the stress falls by over 3% straight after its highest, the step is done again without it. So only the first peak is found, which may be a slip or a change of structure rather than a fracture. The first pull is across the most widely spaced planes. The shear slides the most widely spaced planes along their shortest repeat, in one sense only. The cell keeps whatever symmetry the load leaves it, so a weaker way of failing that breaks that symmetry, or needs a larger cell, would be missed. The numbers of k-points and of points in the Fourier grids stay as they were, so along a stretch the k-mesh gets finer and the grids coarser.

For each point the listings have VASP's last cycle, its energy in eV and its stress, and then the largest force. The stress is in kbar, in the order xx, yy, zz, xy, yz, zx, and is positive in compression. In the tables it is multiplied by −0.1 and resolved on the load. It is the true stress, and the strain is the engineering one. Normal stresses first have the finite basis's offset taken off, which is 0.143 GPa, with tension positive, times the unstrained volume over the cell's own. The unstrained cell keeps a stress of -0.013 -0.016 -0.009 0.001 0.002 0.002 GPa, with tension positive and in the order xx, yy, zz, yz, xz, xy. Indices are the conventional cell's, and Cartesian directions refer to the frame that has x along a and y along b. The unstrained cell's last point was:

```
DAV:  14    -0.128831778750E+04   -0.67885E-08   -0.25089E-08  5520   0.165E-03
   1 F= -.12883178E+04 E0= -.12883178E+04  d E =-.114088E-45  mag=    10.0000
  in kB      -1.29520    -1.26756    -1.33248    -0.02468    -0.00690    -0.01628
```

Gaps are followed on the k-mesh alone, whose points are in the calculated cell's reciprocal vectors, so the true one may be smaller.

The levels, in eV, are:

```
on the mesh  k = 0.5000 0.5000 0.0000  spin 2  highest filled 0.3695  lowest empty 1.7920
on the mesh  k = 0.0000 0.0000 0.0000  spin 2  highest filled 0.2469  lowest empty 1.7876
```

The gap is 1.7876 − 0.3695 = 1.4181 eV.

### The pull across (0 0 1)

In Cartesian axes the pull is along (0.00, 0.00, 1.00). Each step adds a strain of 4% to the last cell. Step 4, where the stress falls, started without a guess.

Step 1:

```
point 1
DAV:  20    -0.128817727755E+04    0.15769E-05   -0.16196E-05 11475   0.268E-02
   1 F= -.12881773E+04 E0= -.12881773E+04  d E =-.235357E-62  mag=     9.9996
  in kB      -2.24420    -1.85175    -8.07570     0.07140     0.12118    -0.07029
  largest force 193.1 meV/Å
point 2
DAV:  11    -0.128817032631E+04   -0.22284E-05   -0.17149E-05 12930   0.427E-02
   1 F= -.12881703E+04 E0= -.12881703E+04  d E =-.458737E-60  mag=    10.0000
  in kB       0.36950     0.04858    -6.26095    -0.09050    -0.01695    -0.09859
  largest force 250.5 meV/Å
point 3
DAV:  10    -0.128819737620E+04    0.14049E-05   -0.18136E-05 12750   0.256E-02
   1 F= -.12881974E+04 E0= -.12881974E+04  d E =-.405271E-55  mag=    10.0000
  in kB      -1.16519    -1.01234    -7.02946     0.04067     0.02618    -0.04868
  largest force 19.5 meV/Å
point 4
DAV:  11    -0.128819749963E+04    0.12714E-05   -0.24405E-06  7155   0.256E-02
   1 F= -.12881975E+04 E0= -.12881975E+04  d E =-.897403E-55  mag=    10.0000
  in kB      -1.49179    -1.56541    -7.43824    -0.05520    -0.03781     0.03911
  largest force 25.1 meV/Å
point 5
DAV:  10    -0.128819853191E+04    0.17027E-05   -0.32695E-06  7485   0.137E-02
   1 F= -.12881985E+04 E0= -.12881985E+04  d E =-.117126E-52  mag=    10.0000
  in kB      -1.31755    -1.35861    -7.28860    -0.04501    -0.01933    -0.01072
  largest force 8.2 meV/Å
```

The last point's cell, positions and forces are:

```
  volume of cell :     1545.78
      direct lattice vectors                 reciprocal lattice vectors
     9.184835199  0.015371060 -0.002147985     0.108875712 -0.000352786  0.000023326
     0.038635697 11.924100375  0.007182382    -0.000146901  0.083881048 -0.027895657
     0.012187800  4.694783654 14.116949351     0.000016641 -0.000042730  0.070851030

 POSITION                                       TOTAL-FORCE (eV/Angst)
 -----------------------------------------------------------------------------------
      5.19889     14.82924     12.44758        -0.000630      0.000364     -0.000472
      2.31873     10.89562      0.19147         0.001367     -0.000096      0.001474
      5.17826      4.04885      8.67025         0.001331      0.000469      0.002497
      0.58881      6.49020      5.42461         0.001694      0.000898      0.000763
      4.60549     16.56074     14.07967         0.000264     -0.000058      0.001389
      0.05038      8.27336      7.02213         0.000357     -0.000211     -0.000328
      9.20875     10.67881     14.11812        -0.000839     -0.000665      0.000544
      4.62080      2.38698      7.08654         0.000333      0.002462      0.002369
      0.60655      7.75185      1.73267         0.000544      0.001275     -0.000129
      4.00403      1.86013      1.71575        -0.000027     -0.000932     -0.000368
      8.61982      8.89633     12.41238        -0.000789     -0.001206      0.000620
      0.91326      6.73923      9.02850         0.000141     -0.000634     -0.000542
      8.35202      4.43840      1.88408        -0.001473     -0.001892      0.003787
      6.85702     11.73049     13.95692        -0.006354      0.002807     -0.001485
      6.99999      5.75180     13.88050        -0.000198     -0.000272     -0.000421
      2.36607      4.93701      0.18535         0.005731     -0.003024      0.002612
      8.34048      9.86015      5.06163        -0.000144      0.000860      0.000225
      0.88145     12.19787     12.24220         0.003561      0.004156     -0.006084
      0.68460      1.17643      3.49016        -0.000062      0.000248      0.000721
      8.54096     15.44442     10.59139         0.000007      0.000216     -0.000636
      8.66526     10.19538      8.77643        -0.000677     -0.001129      0.000398
      5.51995     10.34680      1.95275         0.000321     -0.000570     -0.001214
      3.80634     12.75388      8.97352        -0.001368     -0.001381      0.004652
      2.23386      3.38989      6.91736        -0.002973      0.001678     -0.000858
      2.46901      9.35243      6.80881         0.000255     -0.000193     -0.000062
      7.00935     13.26452      7.24503         0.002884     -0.001440      0.000338
      6.78146      7.25336      7.24803        -0.000171      0.000586      0.000207
      4.05757     12.52284      5.37990        -0.000984     -0.003196     -0.002815
      3.69835      6.24772     12.11703        -0.000460      0.000314      0.000587
      5.44865      3.89994      5.16993         0.001194      0.000623     -0.003398
      5.31799      9.49102     10.57892        -0.000116      0.000035      0.000680
      3.91643      7.12752      3.53466        -0.000151      0.000032     -0.000818
      2.35594     10.17030      3.48024         0.000569      0.000312     -0.000008
      2.25178      4.20718      3.53819         0.001667     -0.000598      0.001105
      7.11104      7.08592      3.56943        -0.002776     -0.000035      0.003261
      2.13640      9.46752     10.62555         0.002767      0.000141     -0.005411
      8.23269      4.31451      7.48472        -0.000017     -0.000378     -0.001210
      0.97365      1.94692      0.36725         0.000757     -0.002035      0.001420
      0.99794     12.31542      6.62031        -0.000155      0.000689      0.000973
      8.33552     14.66627     13.72651        -0.000446      0.001568     -0.001435
      6.85536      6.46644     10.57290        -0.000373     -0.000131     -0.000354
      6.88654     12.51616     10.61285        -0.002496      0.000874     -0.001395
      2.55442      3.53368     10.51390        -0.001070      0.000556     -0.000521
      6.72203     13.10515      3.53707         0.000603     -0.001741      0.000363
      3.64679      7.94325      0.41168         0.000351      0.000636     -0.002269
      5.59886     10.31704      7.46658         0.000908     -0.000903      0.000490
      5.56768      8.71645     13.69564        -0.001474     -0.000345      0.000783
      3.65181      6.30490      6.65428        -0.001383      0.001266     -0.000024
 -----------------------------------------------------------------------------------
    total drift:                               -0.000129     -0.005289      0.004544
```

The levels, in eV, are:

```
on the mesh  k = 0.5000 0.5000 0.0000  spin 2  highest filled 0.2171  lowest empty 1.6628
on the mesh  k = 0.0000 0.0000 0.0000  spin 2  highest filled 0.1244  lowest empty 1.6493
```

The gap is 1.6493 − 0.2171 = 1.4322 eV.

Step 2:

```
point 1
DAV:  24    -0.128786392246E+04   -0.12628E-05   -0.25448E-06  7980   0.113E-02
   1 F= -.12878639E+04 E0= -.12878639E+04  d E =-.109448E-66  mag=    10.0000
  in kB      -2.33799    -2.06637   -10.89169     0.07450    -0.03484    -0.04057
  largest force 212.8 meV/Å
point 2
DAV:  11    -0.128789260190E+04    0.14664E-05   -0.62158E-06  9555   0.276E-02
   1 F= -.12878926E+04 E0= -.12878926E+04  d E =-.170764E-66  mag=    10.0000
  in kB      -0.81170    -0.81385   -10.01883    -0.03252     0.04333    -0.10857
  largest force 84.7 meV/Å
point 3
DAV:  10    -0.128790022933E+04   -0.13340E-05   -0.13000E-05 11400   0.258E-02
   1 F= -.12879002E+04 E0= -.12879002E+04  d E =-.897657E-63  mag=    10.0000
  in kB      -1.07212    -1.05830   -10.47302     0.00051    -0.03163    -0.07025
  largest force 18.1 meV/Å
point 4
DAV:  10    -0.128790244667E+04   -0.20909E-05   -0.42628E-06  8445   0.197E-02
   1 F= -.12879024E+04 E0= -.12879024E+04  d E =-.892962E-61  mag=    10.0000
  in kB      -1.41663    -1.40328   -10.71305     0.00683    -0.02960    -0.00096
  largest force 30.4 meV/Å
point 5
DAV:  10    -0.128790355653E+04    0.50483E-06   -0.15235E-05 12570   0.242E-02
   1 F= -.12879036E+04 E0= -.12879036E+04  d E =-.123837E-58  mag=    10.0000
  in kB      -1.39945    -1.39618   -10.58591    -0.01371    -0.03218     0.02216
  largest force 37.8 meV/Å
point 6
DAV:  11    -0.128790369482E+04   -0.53027E-06   -0.53407E-06  8460   0.147E-02
   1 F= -.12879037E+04 E0= -.12879037E+04  d E =-.700392E-56  mag=    10.0000
  in kB      -1.14405    -1.12256   -10.30927    -0.02221    -0.01777     0.01858
  largest force 15.3 meV/Å
point 7
DAV:  13    -0.128789679871E+04    0.89340E-06   -0.50623E-06  8820   0.126E-02
   1 F= -.12878968E+04 E0= -.12878968E+04  d E =-.392076E-51  mag=    10.0000
  in kB      -0.76250    -0.62673    -9.83390    -0.05151    -0.02710     0.05256
  largest force 52.8 meV/Å
point 8
DAV:  12    -0.128790354871E+04   -0.16097E-05   -0.57837E-06  8835   0.137E-02
   1 F= -.12879035E+04 E0= -.12879035E+04  d E =-.117195E-49  mag=    10.0000
  in kB      -1.11530    -1.07466   -10.30194    -0.00730     0.02462     0.01840
  largest force 13.8 meV/Å
point 9
DAV:   9    -0.128790396575E+04   -0.10637E-07   -0.64780E-06  8535   0.130E-02
   1 F= -.12879040E+04 E0= -.12879040E+04  d E =-.423237E-50  mag=    10.0000
  in kB      -1.17546    -1.12650   -10.37567    -0.02243     0.00184     0.02825
  largest force 5.7 meV/Å
```

The last point's cell, positions and forces are:

```
  volume of cell :     1576.89
      direct lattice vectors                 reciprocal lattice vectors
     9.041508716  0.045507508 -0.031949441     0.110606045 -0.000724316  0.000393016
     0.077718817 11.882526951  0.026809290    -0.000519181  0.084221414 -0.026963663
    -0.021398591  4.702492922 14.688720532     0.000241527 -0.000155293  0.068129517

 POSITION                                       TOTAL-FORCE (eV/Angst)
 -----------------------------------------------------------------------------------
      5.01284     14.82241     12.97224         0.000793      0.002048     -0.001505
      2.27795     10.88223      0.33806        -0.001297     -0.000204     -0.001621
      5.06502      4.11961      8.90942        -0.000213      0.001378     -0.003898
      0.53046      6.48326      5.68212        -0.001753      0.000457     -0.004383
      4.51260     16.53689     14.66092         0.000160     -0.000199      0.000376
      0.07125      8.25998      7.32237        -0.000252     -0.000094      0.000543
      9.04776      5.99347     -0.01700        -0.000352     -0.000009      0.005706
      4.55363      2.41390      7.34085        -0.000487     -0.000741     -0.002323
      0.53014      7.77836      1.74662         0.001143      0.001386      0.001601
      4.00650      1.86262      1.76721         0.000158     -0.000155     -0.000336
      8.50056      8.86625     12.96788        -0.001665     -0.002785     -0.001892
      1.03523      6.71852      9.28997        -0.000528     -0.000217      0.000815
      8.12834      4.49633      1.87734        -0.001398     -0.001382      0.001785
      6.70344     11.73550     14.36792        -0.002877      0.000433      0.001244
      6.84823      5.75941     14.30769         0.000935      0.000119      0.000326
      2.33133      4.92429      0.32731         0.002617     -0.000837     -0.000998
      8.12637      9.87811      5.37025        -0.000786     -0.000334     -0.000202
      0.92129     12.12731     12.81348         0.001216      0.002075     -0.004121
      0.69097      1.19499      3.68542         0.000328      0.000440     -0.000052
      8.34353      3.55993     10.95753        -0.000500     -0.000758      0.000939
      8.63320     10.19552      9.10904         0.000368      0.000816      0.002204
      5.54372     10.30834      1.92329        -0.000083     -0.001240      0.001234
      3.71110     12.79601      9.27016         0.002686      0.002115     -0.002849
      2.19436      3.40552      7.05972         0.003901     -0.002266      0.000100
      2.46667      9.32936      6.95964         0.001292     -0.000006     -0.000660
      6.95171     13.25066      7.64140        -0.004627      0.001354      0.000449
      6.68181      7.27758      7.65607        -0.001258     -0.000183      0.000699
      4.07983     12.46232      5.65856         0.001802      0.002071      0.003290
      3.48191      6.28029     12.72084         0.000839      0.001098     -0.000519
      5.45696      3.86884      5.40068        -0.001906     -0.002045      0.003170
      5.24783      9.50466     11.02903         0.001411     -0.000072      0.002475
      3.85234      7.11195      3.62147        -0.001495     -0.000295     -0.001803
      2.36758     10.14660      3.61755         0.001721      0.001170      0.001210
      2.22795      4.18567      3.67562        -0.000238     -0.000415      0.000880
      7.04779      7.12875      3.70697         0.001222      0.003401     -0.001794
      2.07194      9.35811     11.14426        -0.001002     -0.002142      0.001389
      8.11506      4.34846      7.81943        -0.000889     -0.000690     -0.001113
      0.91405      1.95483      0.53395         0.000501     -0.001815      0.000827
      1.01500     12.27831      6.86398        -0.000034      0.000013      0.000226
      8.20980     14.65014     14.14167         0.000373      0.001521     -0.001623
      6.72183      6.49758     10.99907        -0.000928     -0.001626     -0.000511
      6.78412     12.50740     11.02155         0.000513      0.000163     -0.000768
      2.52559      3.67323     10.81634         0.001749      0.001753     -0.002161
      6.62922     12.99301      3.72330        -0.001239     -0.002304      0.003206
      3.59282      7.93574      0.46734         0.000726     -0.000017     -0.001394
      5.50772     10.32532      7.89538        -0.000661      0.001016     -0.000677
      5.43418      8.71513     14.19975        -0.001065     -0.000807      0.001416
      3.63727      6.30088      6.76226         0.001080     -0.001189      0.001090
 -----------------------------------------------------------------------------------
    total drift:                                0.004561      0.005468     -0.013687
```

The levels, in eV, are:

```
on the mesh  k = 0.5000 0.5000 0.0000  spin 2  highest filled 0.0781  lowest empty 1.5474
on the mesh  k = 0.0000 0.0000 0.0000  spin 2  highest filled 0.0166  lowest empty 1.5325
```

The gap is 1.5325 − 0.0781 = 1.4544 eV.

Step 3:

```
point 1
DAV:  24    -0.128746647000E+04    0.21923E-05   -0.24611E-06  7920   0.153E-02
   1 F= -.12874665E+04 E0= -.12874665E+04  d E =-.147959E-80  mag=     9.9999
  in kB      -2.12883    -1.82334   -11.32351     0.14139     0.07021     0.05434
  largest force 190.4 meV/Å
point 2
DAV:  14    -0.128749920601E+04    0.99192E-06   -0.55103E-06  8910   0.131E-02
   1 F= -.12874992E+04 E0= -.12874992E+04  d E =-.281144E-70  mag=    10.0000
  in kB      -1.16918    -0.89197   -10.60980    -0.04716     0.02043    -0.07459
  largest force 55.0 meV/Å
point 3
DAV:  11    -0.128750684559E+04   -0.13040E-05   -0.20074E-06  8055   0.115E-02
   1 F= -.12875068E+04 E0= -.12875068E+04  d E =-.630998E-65  mag=    10.0000
  in kB      -1.04524    -1.02488   -11.03634     0.00274    -0.00960    -0.08131
  largest force 34.2 meV/Å
point 4
DAV:  13    -0.128751299134E+04    0.24868E-06   -0.43634E-06  8355   0.137E-02
   1 F= -.12875130E+04 E0= -.12875130E+04  d E =-.241705E-65  mag=    10.0000
  in kB      -1.36837    -1.35888   -11.77239    -0.00820     0.00784    -0.02095
  largest force 40.3 meV/Å
point 5
DAV:  11    -0.128751644539E+04   -0.18974E-06   -0.71979E-06  9750   0.156E-02
   1 F= -.12875164E+04 E0= -.12875164E+04  d E =-.160444E-66  mag=    10.0000
  in kB      -1.24118    -1.34856   -11.82846    -0.02880     0.02759    -0.01405
  largest force 32.1 meV/Å
point 6
DAV:  11    -0.128751945504E+04    0.58797E-06   -0.14004E-05 12390   0.199E-02
   1 F= -.12875195E+04 E0= -.12875195E+04  d E =-.283713E-65  mag=    10.0000
  in kB      -1.00382    -1.08949   -11.44146    -0.06012    -0.00212     0.01839
  largest force 17.8 meV/Å
point 7
DAV:  10    -0.128752074057E+04    0.79222E-06   -0.21377E-06  8085   0.107E-02
   1 F= -.12875207E+04 E0= -.12875207E+04  d E =-.535975E-64  mag=    10.0000
  in kB      -1.13411    -1.10498   -11.29580    -0.01821    -0.00692     0.01503
  largest force 23.2 meV/Å
point 8
DAV:   9    -0.128752128175E+04    0.10153E-05   -0.13138E-05 11625   0.217E-02
   1 F= -.12875213E+04 E0= -.12875213E+04  d E =-.127132E-61  mag=    10.0000
  in kB      -1.19876    -1.15280   -11.32555    -0.01303    -0.00514     0.00654
  largest force 21.0 meV/Å
point 9
DAV:   9    -0.128752127558E+04   -0.13218E-05   -0.42840E-06  8310   0.140E-02
   1 F= -.12875213E+04 E0= -.12875213E+04  d E =-.106767E-61  mag=    10.0000
  in kB      -1.24773    -1.19327   -11.39208    -0.03613     0.00388     0.06950
  largest force 9.1 meV/Å
```

The last point's cell, positions and forces are:

```
  volume of cell :     1606.48
      direct lattice vectors                 reciprocal lattice vectors
     8.856156279  0.052250827 -0.084257024     0.112930598 -0.000817147  0.001048320
     0.085263668 11.886432196  0.080208761    -0.000747754  0.084312438 -0.026310378
    -0.107452231  4.771976169 15.295002204     0.000626033 -0.000446646  0.065524584

 POSITION                                       TOTAL-FORCE (eV/Angst)
 -----------------------------------------------------------------------------------
      4.66075     14.88430     13.60259        -0.001646      0.003536      0.001955
      2.14904     10.90467      0.56087         0.005809      0.000031      0.001003
      4.90267      4.17263      9.15029         0.001675     -0.002360      0.008591
      0.44467      6.47996      6.01922         0.001776      0.000155     -0.000625
      4.25460     16.62621     15.28502        -0.001179     -0.000485      0.001371
      0.06034      8.28724      7.64018         0.001740     -0.000345      0.000456
      8.80169      6.03833     -0.00793         0.006580     -0.001271      0.001459
      4.45041      2.43804      7.61941        -0.000608     -0.000293      0.002400
      0.37872      7.83084      1.79775        -0.002579     -0.004341     -0.005611
      3.95294      1.89918      1.76518         0.003560     -0.001457      0.000370
      8.26825      8.94025     13.56226        -0.000431      0.000990     -0.001811
      1.14135      6.77480      9.60556        -0.002348      0.000285      0.000119
      7.75984      4.55579      1.83926         0.001334      0.002922     -0.004810
      6.40281     11.81867     14.78361         0.006765      0.000114     -0.004607
      6.53875      5.83872     14.65762        -0.001541     -0.001322      0.000316
      2.23185      4.94860      0.52921        -0.005215      0.001535      0.001252
      7.81515      9.88416      5.69049        -0.002319     -0.000218     -0.001404
      0.88252     12.17219     13.47756         0.002246     -0.000400      0.002926
      0.77154     13.09731      3.94497        -0.002556      0.001310     -0.000732
      8.20622     15.49076     11.44882         0.001072     -0.001214      0.000110
      8.52790     10.21818      9.43275        -0.000477     -0.001098     -0.002412
      5.50002     10.36623      1.91795         0.001268      0.001498     -0.002285
      3.54236     12.86570      9.58791        -0.002464     -0.000064     -0.000537
      2.12071      3.41239      7.19098        -0.002025      0.000726      0.002062
      2.42194      9.33707      7.11594        -0.001186      0.001257     -0.000690
      6.83140     13.28463      8.09190         0.000015     -0.001212     -0.001508
      6.52173      7.31473      8.08790        -0.000471     -0.000832     -0.000321
      4.06190     12.46632      5.96809         0.001126      0.003628     -0.001942
      3.02306      6.33103     13.37721         0.001648     -0.002476      0.001431
      5.44409      3.85910      5.65927        -0.002479     -0.000035      0.002013
      5.11401      9.50952     11.43134        -0.004640     -0.000338     -0.002412
      3.72898      7.14220      3.77692         0.000717     -0.001144      0.001087
      2.42488     10.23190      3.77156        -0.005231     -0.004128     -0.001261
      2.23961      4.14868      3.83891         0.007107     -0.002643      0.002584
      6.91200      7.10910      3.88986         0.001633     -0.000282     -0.003687
      1.96453      9.36251     11.69763         0.000726      0.005978     -0.003799
      7.95374      4.38019      8.19366        -0.000239     -0.000644      0.001531
      0.78476      1.98279      0.67362        -0.001806      0.000139     -0.000471
      0.97382     12.28021      7.10713        -0.001728      0.001528      0.000137
      7.92472     14.73719     14.62819         0.001674      0.000206      0.003263
      6.91844      6.74513     11.37348         0.000448      0.001270     -0.002046
      6.66010     12.50485     11.44904        -0.007531      0.002878      0.001598
      2.47258      3.79712     11.20053        -0.001303      0.000967      0.002531
      6.45519     13.01837      3.88162         0.000334     -0.004949      0.002229
      3.49394      7.96368      0.59976         0.000057     -0.001783      0.001498
      5.35354     10.36936      8.28671        -0.001391     -0.001718      0.002750
      5.14492      8.77083     14.65684         0.004315      0.002359     -0.003058
      3.58220      6.30290      6.94051        -0.000231      0.003741     -0.001013
 -----------------------------------------------------------------------------------
    total drift:                                0.007372      0.001962      0.005521
```

The levels, in eV, are:

```
on the mesh  k = 0.5000 0.5000 0.0000  spin 2  highest filled -0.0797  lowest empty 1.4534
on the mesh  k = 0.0000 0.0000 0.0000  spin 2  highest filled -0.0927  lowest empty 1.4396
```

The gap is 1.4396 − (-0.0797) = 1.5193 eV.

Step 4:

```
point 1
DAV:  24    -0.128682653776E+04    0.28680E-06   -0.16467E-06  7695   0.127E-02
   1 F= -.12868265E+04 E0= -.12868265E+04  d E =-.142364E-68  mag=    10.0000
  in kB      -7.82761    -7.33394   -25.16034     0.24545     0.27187    -0.14958
  largest force 352.2 meV/Å
point 2
DAV:  13    -0.128702964632E+04    0.54840E-06   -0.94461E-06 10785   0.165E-02
   1 F= -.12870296E+04 E0= -.12870296E+04  d E =-.260272E-75  mag=    10.0000
  in kB      -2.04885    -0.80914   -17.03851    -0.00531     0.27723    -0.15665
  largest force 81.8 meV/Å
point 3
DAV:  13    -0.128710404527E+04   -0.76937E-06   -0.14356E-06  7590   0.976E-03
   1 F= -.12871040E+04 E0= -.12871040E+04  d E =-.170807E-70  mag=    10.0000
  in kB      -2.13495    -1.13686   -13.61005    -0.01731    -0.01234    -0.02546
  largest force 59.5 meV/Å
point 4
DAV:  12    -0.128712876140E+04   -0.78144E-07   -0.18872E-05 13155   0.190E-02
   1 F= -.12871288E+04 E0= -.12871288E+04  d E =-.170776E-70  mag=    10.0000
  in kB      -1.30879    -1.00283   -11.59573    -0.08573     0.00537    -0.07233
  largest force 71.9 meV/Å
point 5
DAV:  13    -0.128714229975E+04    0.13803E-06   -0.64225E-06  8835   0.146E-02
   1 F= -.12871423E+04 E0= -.12871423E+04  d E =-.297406E-75  mag=    10.0000
  in kB      -0.74007    -0.99374   -10.34504    -0.04834     0.11436    -0.10305
  largest force 36.3 meV/Å
point 6
DAV:  11    -0.128715061674E+04   -0.19200E-05   -0.16702E-05 13650   0.241E-02
   1 F= -.12871506E+04 E0= -.12871506E+04  d E =-.502249E-76  mag=    10.0000
  in kB      -1.01627    -1.23913    -9.51232    -0.01094     0.16936    -0.01331
  largest force 26.8 meV/Å
point 7
DAV:  12    -0.128715396710E+04   -0.13698E-05   -0.54474E-06  8580   0.129E-02
   1 F= -.12871540E+04 E0= -.12871540E+04  d E =-.415577E-71  mag=    10.0000
  in kB      -1.48758    -1.38265    -9.21505    -0.06205     0.11810     0.08927
  largest force 30.8 meV/Å
point 8
DAV:  11    -0.128715715372E+04   -0.17649E-05   -0.13298E-05 10920   0.163E-02
   1 F= -.12871572E+04 E0= -.12871572E+04  d E =-.982005E-64  mag=    10.0000
  in kB      -1.35201    -1.27307    -9.11027    -0.04223    -0.01916     0.01985
  largest force 25.3 meV/Å
point 9
DAV:  10    -0.128715633900E+04   -0.18491E-05   -0.92008E-06 10635   0.222E-02
   1 F= -.12871563E+04 E0= -.12871563E+04  d E =-.160285E-66  mag=    10.0000
  in kB      -0.99634    -1.06734    -8.76478    -0.04864    -0.14241     0.05762
  largest force 30.9 meV/Å
point 10
DAV:  10    -0.128715850808E+04   -0.12215E-05   -0.35245E-06  8460   0.165E-02
   1 F= -.12871585E+04 E0= -.12871585E+04  d E =-.148474E-61  mag=    10.0000
  in kB      -1.02330    -1.06118    -8.90785    -0.00770    -0.09239     0.02206
  largest force 14.5 meV/Å
point 11
DAV:  10    -0.128715852651E+04    0.19043E-06   -0.12573E-05 11685   0.198E-02
   1 F= -.12871585E+04 E0= -.12871585E+04  d E =-.908559E-62  mag=    10.0000
  in kB      -1.08685    -1.10699    -8.76719    -0.00644    -0.06598     0.05193
  largest force 24.6 meV/Å
point 12
DAV:  10    -0.128715949507E+04   -0.44551E-06   -0.16850E-06  7515   0.103E-02
   1 F= -.12871595E+04 E0= -.12871595E+04  d E =-.527087E-61  mag=    10.0000
  in kB      -1.31406    -1.24290    -8.72143    -0.03928    -0.04951     0.05769
  largest force 15.8 meV/Å
```

The last point's cell, positions and forces are:

```
  volume of cell :     1622.67
      direct lattice vectors                 reciprocal lattice vectors
     8.596703794  0.031003755 -0.188068586     0.116377529 -0.000622692  0.002359995
     0.056088548 11.905011257  0.375301497    -0.000905495  0.084866286 -0.027400111
    -0.297309570  5.170839532 16.025451870     0.001386968 -0.001994799  0.063070118

 POSITION                                       TOTAL-FORCE (eV/Angst)
 -----------------------------------------------------------------------------------
      4.17273     15.29087     14.60062         0.000558     -0.002700     -0.004258
      2.04146     10.93633      1.02874        -0.000259      0.000240     -0.005417
      4.50497      4.35068      9.48732        -0.001846      0.006201      0.002174
      0.13334      6.67436      6.55138        -0.001018      0.001361      0.002029
      3.87107     17.05647     16.24279        -0.000217      0.002732      0.002535
      8.45106      8.51534      7.96214         0.002169     -0.002334     -0.000003
      8.50861      6.08402      0.07087        -0.003028      0.003419      0.015137
      4.13670      2.62929      7.96667        -0.003164     -0.010169     -0.008754
      0.26010      7.88117      1.95583        -0.001138      0.002377     -0.003426
      3.93514      1.89794      1.73025         0.001059     -0.001195     -0.001314
      7.87439      9.45685     14.29076         0.001880     -0.004351     -0.004799
      1.21696      7.04279     10.02406        -0.001274      0.000764     -0.001217
      7.27252      4.62082      1.79478         0.004876      0.004141     -0.006683
      5.97369     12.28999     15.38352         0.002868     -0.000607     -0.002183
      6.08581      6.28540     15.05919         0.000574     -0.000899      0.001253
      2.13146      4.96718      0.86091        -0.000485      0.000587      0.002561
      7.07986      9.98581      6.21355         0.002243     -0.001077      0.000035
      0.84709     12.61980     14.43550         0.001739      0.001302      0.003018
      0.72290     13.11849      4.30932         0.000748     -0.000458      0.000542
      7.72614     15.79743     12.21407         0.000452      0.000534     -0.005735
      8.23594     10.40400      9.86786         0.001510     -0.004073     -0.005591
      5.52722     10.45580      2.08007         0.000990      0.000308     -0.003745
      3.00201     13.09922     10.10092        -0.000121      0.001425     -0.002055
      1.87609      3.64174      7.29415         0.002724     -0.001434      0.000200
      2.11977      9.57039      7.34246        -0.004204     -0.000199      0.000072
      6.43245     13.45767      8.89508        -0.004282     -0.001462      0.005003
      6.16966      7.48033      8.83617         0.000205      0.000199     -0.003011
      3.82671     12.73104      6.52611         0.001033     -0.000211      0.000163
      2.43078      6.65008     14.11936         0.003127     -0.000002     -0.000374
      5.35447      4.03120      6.05536        -0.005472      0.001627     -0.004420
      4.87990      9.68375     12.01942         0.001980      0.003887     -0.000240
      3.48287      7.24050      4.11160         0.000488      0.002111     -0.001809
      2.72065     10.50830      4.11328        -0.003354     -0.001353      0.006862
      2.57773      3.97441      4.08901        -0.000246      0.000597      0.001112
      6.65734      7.19334      4.05962        -0.000976     -0.001082      0.001899
      1.81287      9.57051     12.34769         0.001102     -0.000907     -0.002423
      7.60019      4.55199      8.63948         0.001329      0.000743      0.005232
      0.64298      2.04183      0.79024        -0.000518     -0.000396      0.003407
      0.69849     12.49600      7.55149         0.002119     -0.000777      0.001388
      7.51557     15.18820     15.39119         0.001483     -0.003759      0.004763
      7.07031      7.16939     11.95439        -0.000712      0.000109      0.000065
      6.74626     12.49333     12.18342        -0.006266      0.005454      0.002167
      2.26896      4.06662     11.75625        -0.002480     -0.000040      0.002248
      6.22860     12.96497      4.34215         0.000822      0.000352     -0.000700
      3.40948      7.98302      0.91276         0.000687      0.001033     -0.000139
      4.91897     10.56729      8.89561        -0.000665      0.000559     -0.000340
      4.72623      9.20686     15.29071         0.000465     -0.000136      0.000691
      3.37778      6.52304      7.26710         0.002494     -0.002441      0.004083
 -----------------------------------------------------------------------------------
    total drift:                                0.002539     -0.001627      0.005789
```

The levels, in eV, are:

```
on the mesh  k = 0.0000 0.0000 0.0000  spin 2  highest filled -0.1562  lowest empty 1.4465
on the mesh  k = 0.0000 0.5000 0.5000  spin 2  highest filled -0.3168  lowest empty 1.4414
```

The gap is 1.4414 − (-0.1562) = 1.5976 eV.

The table follows the longest of each kind of bond that the unstrained crystal has, which are the contacts within 1.2 times an atom's nearest distance and under 1 Å longer than the sum of the covalent radii, or else under 1.1 times that sum, counting only a cation's distances to anions. Together, the steps are:

| strain (%) | stress (GPa) | energy (meV/atom) | volume (Å³/atom) | space group | gap on the mesh (eV) | cell's moment (μB) | largest atom's moment (μB) | longest Fe–Br (Å) | longest Fe–Cl (Å) | longest Sc–Br (Å) | longest Sc–Cl (Å) | longest Tl–Br (Å) | longest Tl–Cl (Å) |
| --- | --- | --- | --- | --- | --- | --- | --- | --- | --- | --- | --- | --- | --- |
| 0.00 | -0.009 | 0.00 | 31.519 | P1 | 1.418 | 10.00 | 4.03 | 2.614 | 2.346 | 2.695 | 2.495 | 3.635 | 3.447 |
| 4.00 | 0.589 | 2.48 | 32.204 | P1 | 1.432 | 10.00 | 4.04 | 2.595 | 2.362 | 2.683 | 2.483 | 3.833 | 3.504 |
| 8.16 | 0.901 | 8.62 | 32.852 | P1 | 1.454 | 10.00 | 4.04 | 2.592 | 2.373 | 2.686 | 2.476 | 4.203 | 3.573 |
| 12.47 | 1.005 | 16.59 | 33.468 | P1 | 1.519 | 10.00 | 4.03 | 2.617 | 2.357 | 2.705 | 2.475 | 4.605 | 3.953 |
| 17.00 | 0.739 | 24.13 | 33.806 | P1 | 1.598 | 10.00 | 4.02 | 2.665 | 2.326 | 2.729 | 2.466 | 5.146 | 4.540 |

In the relaxed steps the other five stresses stay within 0.012 GPa of the unstrained cell's. The first step's rise in stress over its strain is 15.0 GPa, where the elastic tensor, calculated separately, gives 18.7 for a very small one. The work of a step is the mean of stress times volume at its two ends, times its logarithmic strain, summed over the components. Up to step 3 that comes to 16.1 meV per atom, against a rise in energy of 16.6.

The highest stress is 1.00 GPa, at step 3, so the peak lies at a strain between 8.2 and 17.0%. If the curve bends downwards, no step rises by more than the one before it, so the peak is at most 2 × 0.901 − 0.589 = 1.21 GPa. The strength is then 1.00 to 1.21 GPa. At step 4 the bond that has stretched most in proportion, which need not be the longest, is Tl–Br, from 3.43 Å at rest to 5.15.

### The shear on (0 0 −1) along [1 0 0]

In Cartesian axes the plane's normal is (0.00, 0.00, -1.00), and the side that it faces slides along (1.00, 0.00, 0.00). Each step adds a strain of 5.3% to the last cell.

Step 1:

```
point 1
DAV:  23    -0.128822434572E+04    0.42837E-06   -0.17262E-06  7680   0.190E-02
   1 F= -.12882243E+04 E0= -.12882243E+04  d E =-.136119E-61  mag=    10.0001
  in kB      -3.56558    -2.87400    -2.92074     0.12193     0.21088     3.01785
  largest force 230.4 meV/Å
point 2
DAV:  13    -0.128817136396E+04   -0.18343E-05   -0.22132E-06  7440   0.161E-02
   1 F= -.12881714E+04 E0= -.12881714E+04  d E =-.699349E-65  mag=    10.0000
  in kB       3.93349     2.79912     2.50542    -0.27141    -0.39877     2.44620
  largest force 355.9 meV/Å
point 3
DAV:  13    -0.128824254014E+04    0.12450E-05   -0.23137E-06  7290   0.144E-02
   1 F= -.12882425E+04 E0= -.12882425E+04  d E =-.355413E-56  mag=    10.0000
  in kB      -2.48027    -2.05728    -2.02971     0.09925     0.11321     2.91935
  largest force 163.0 meV/Å
point 4
DAV:  11    -0.128821724389E+04   -0.10847E-06   -0.75763E-06  8850   0.201E-02
   1 F= -.12882172E+04 E0= -.12882172E+04  d E =-.117299E-57  mag=    10.0000
  in kB       1.57413     1.40137     1.47131     0.12474    -0.10934     2.64947
  largest force 267.5 meV/Å
point 5
DAV:  11    -0.128825350669E+04    0.20745E-05   -0.47617E-06  8265   0.206E-02
   1 F= -.12882535E+04 E0= -.12882535E+04  d E =-.194524E-55  mag=    10.0000
  in kB      -1.72467    -1.42591    -1.38744     0.07307     0.04593     2.84803
  largest force 40.0 meV/Å
point 6
DAV:  10    -0.128825656031E+04    0.13539E-05   -0.74634E-06  9915   0.195E-02
   1 F= -.12882566E+04 E0= -.12882566E+04  d E =-.170131E-56  mag=    10.0000
  in kB      -1.41835    -1.34424    -1.40489    -0.03034     0.00294     2.69844
  largest force 13.8 meV/Å
point 7
DAV:  10    -0.128825710706E+04    0.98852E-06   -0.18154E-06  6840   0.159E-02
   1 F= -.12882571E+04 E0= -.12882571E+04  d E =-.244736E-55  mag=    10.0000
  in kB      -1.29400    -1.28283    -1.37682    -0.04066    -0.01807     2.63550
  largest force 15.8 meV/Å
point 8
DAV:  10    -0.128825723224E+04   -0.26119E-06   -0.29763E-06  6930   0.184E-02
   1 F= -.12882572E+04 E0= -.12882572E+04  d E =-.433608E-55  mag=    10.0000
  in kB      -1.25477    -1.23427    -1.34632    -0.06247    -0.01183     2.64301
  largest force 16.4 meV/Å
point 9
DAV:   7    -0.128825725587E+04   -0.15584E-05   -0.99432E-06 10215   0.157E-02
   1 F= -.12882573E+04 E0= -.12882573E+04  d E =-.571681E-55  mag=    10.0000
  in kB      -1.29923    -1.26338    -1.36114    -0.03138    -0.00347     2.64531
  largest force 3.1 meV/Å
```

The last point's cell, positions and forces are:

```
  volume of cell :     1507.19
      direct lattice vectors                 reciprocal lattice vectors
     9.291371115 -0.113544024  0.005450503     0.107637455  0.001149372  0.005680416
    -0.126762458 11.990230066 -0.024089898     0.001035559  0.083354164 -0.028877790
    -0.763661326  4.693723776 13.520792330    -0.000041546  0.000148048  0.073906421

 POSITION                                       TOTAL-FORCE (eV/Angst)
 -----------------------------------------------------------------------------------
      4.46538     14.75063     11.97047         0.000173     -0.001112      0.000920
      2.22331     10.87680      0.05084         0.000732     -0.002143     -0.000328
      4.80330      3.89710      8.46271         0.000512     -0.001044     -0.000606
      0.25395      6.45953      5.25278         0.000393     -0.001085      0.001840
      3.73715     16.55721     13.45688         0.000045      0.000079      0.000342
     -0.41508      8.31375      6.71036        -0.000054      0.000259     -0.000229
      9.21804      5.87905      0.00214        -0.002001     -0.000977     -0.002167
      4.27196      2.32807      6.81591         0.000541     -0.000771      0.000764
      0.50119      7.67042      1.77441         0.000536     -0.000610      0.000916
      3.92295      1.87239      1.55974         0.000319      0.000028     -0.001167
      7.88960      8.89668     11.75584         0.000123      0.001310      0.001090
      0.32503      6.86769      8.81673         0.000609      0.000906      0.000175
      8.35091      4.25116      1.79236        -0.000014      0.001804     -0.002255
      6.06390     11.65302     13.40055         0.000883     -0.000957      0.000936
      6.28440      5.70030     13.40320        -0.000113      0.000245     -0.000684
      2.31556      4.94297      0.13453        -0.000488      0.001408      0.000306
      8.09490      9.68562      4.65309        -0.001028     -0.000423      0.000146
      0.03589     12.32621     11.73533         0.000601     -0.000820      0.002081
      0.34138     12.99901      3.00810        -0.000601     -0.001889     -0.002105
      8.03686      3.50182     10.38757        -0.000211     -0.000037      0.001823
      8.16350     10.19654      8.31217        -0.000044      0.001286     -0.000334
      5.30347     10.43149      2.03274         0.000464      0.000298     -0.000350
      3.27826     12.65971      8.56239         0.000788      0.001507     -0.001220
      1.84879      3.35788      6.68314         0.001905     -0.000628     -0.000749
      1.99603      9.41148      6.61064        -0.000626      0.001011      0.000236
      6.53151     13.26315      6.89386        -0.002457      0.001918      0.000066
      6.42832      7.15757      6.83632        -0.000019     -0.000016      0.000348
      3.56717     12.63900      5.01036        -0.000108      0.002077      0.000225
      3.10916      6.07950     11.41258         0.000000     -0.000890     -0.000803
      5.10926      3.93623      4.99694        -0.000432     -0.001651      0.000131
      4.68471      9.31037      9.82967        -0.000909     -0.000777     -0.001138
      3.70639      7.20119      3.62683         0.000080      0.000078      0.001286
      2.07279     10.18292      3.30621        -0.000341      0.000048      0.000072
      2.06771      4.19644      3.39543         0.000042      0.000080      0.000546
      6.86969      6.83528      3.40545        -0.000020     -0.001183      0.000983
      1.54196      9.69577     10.12857         0.000410      0.000883     -0.000844
      7.91741      4.23875      7.26905        -0.000333     -0.000166      0.000307
      1.00920      1.88799      0.00376        -0.000273     -0.000090     -0.000715
      0.47341     12.35579      6.17956         0.000127     -0.000343     -0.000256
      7.49544     14.65421     13.43498        -0.000100      0.000726      0.000940
      6.29914      6.35785     10.11608         0.000356      0.000381     -0.000037
      6.27612     12.47423     10.14903        -0.000030      0.000027     -0.000233
      1.81798     15.23149     10.13662        -0.000124     -0.000619      0.000792
      6.61025      1.29878      3.37256         0.000139      0.001536     -0.000624
      3.58378      7.93949      0.48231        -0.000119      0.000868      0.000266
      5.21031     10.24045      6.80703         0.000230     -0.000341     -0.001011
      4.80216      8.64584     12.97814        -0.000013     -0.000133     -0.000598
      3.21298      6.33368      6.70272         0.000446     -0.000059      0.000918
 -----------------------------------------------------------------------------------
    total drift:                               -0.000478     -0.000452     -0.000437
```

The levels, in eV, are:

```
on the mesh  k = 0.5000 0.5000 0.0000  spin 2  highest filled 0.4039  lowest empty 1.8205
on the mesh  k = 0.0000 0.5000 0.5000  spin 2  highest filled 0.1244  lowest empty 1.8070
```

The gap is 1.8070 − 0.4039 = 1.4031 eV.

Step 2:

```
point 1
DAV:  23    -0.128799063059E+04   -0.49738E-06   -0.18842E-06  7665   0.201E-02
   1 F= -.12879906E+04 E0= -.12879906E+04  d E =-.119718E-54  mag=    10.0001
  in kB      -5.85604    -4.63095    -4.25124     0.30985     0.25113     5.05885
  largest force 265.5 meV/Å
point 2
DAV:  13    -0.128805838531E+04   -0.15320E-05   -0.19441E-06  7455   0.172E-02
   1 F= -.12880584E+04 E0= -.12880584E+04  d E =-.108814E-47  mag=    10.0000
  in kB       1.07265     0.19148     0.15668    -0.08448    -0.57622     4.91478
  largest force 204.8 meV/Å
point 3
DAV:  11    -0.128807410996E+04   -0.15607E-05   -0.23140E-05 13560   0.279E-02
   1 F= -.12880741E+04 E0= -.12880741E+04  d E =-.148476E-52  mag=    10.0000
  in kB      -1.06593    -0.96724    -0.94918    -0.02674     0.05183     4.96174
  largest force 152.0 meV/Å
point 4
DAV:  13    -0.128807006672E+04   -0.87784E-06   -0.61553E-06  8385   0.202E-02
   1 F= -.12880701E+04 E0= -.12880701E+04  d E =-.587947E-49  mag=    10.0000
  in kB      -2.62372    -2.17509    -2.16595    -0.02642     0.29866     4.98514
  largest force 136.2 meV/Å
point 5
DAV:  12    -0.128808048063E+04    0.10532E-05   -0.66318E-06  8670   0.182E-02
   1 F= -.12880805E+04 E0= -.12880805E+04  d E =-.479655E-50  mag=    10.0000
  in kB      -1.48886    -1.34445    -1.31036     0.01612     0.02688     4.94014
  largest force 43.8 meV/Å
point 6
DAV:   9    -0.128808211356E+04    0.15962E-05   -0.20490E-05 13005   0.416E-02
   1 F= -.12880821E+04 E0= -.12880821E+04  d E =-.295028E-48  mag=    10.0000
  in kB      -1.13055    -1.18243    -1.21838    -0.07452     0.03659     4.94476
  largest force 39.2 meV/Å
point 7
DAV:  10    -0.128808235063E+04   -0.15995E-05   -0.60683E-06  9090   0.145E-02
   1 F= -.12880824E+04 E0= -.12880824E+04  d E =-.187068E-48  mag=    10.0000
  in kB      -1.20682    -1.18191    -1.28555    -0.05430    -0.00304     4.95244
  largest force 34.3 meV/Å
point 8
DAV:  10    -0.128808258642E+04   -0.32864E-06   -0.26291E-06  7230   0.132E-02
   1 F= -.12880826E+04 E0= -.12880826E+04  d E =-.449068E-48  mag=    10.0000
  in kB      -1.32570    -1.26442    -1.34080    -0.02548    -0.00608     4.95537
  largest force 20.4 meV/Å
point 9
DAV:   8    -0.128808264904E+04    0.78721E-06   -0.17103E-06  7650   0.110E-02
   1 F= -.12880826E+04 E0= -.12880826E+04  d E =-.535798E-48  mag=    10.0000
  in kB      -1.33718    -1.30681    -1.38949    -0.03737     0.00463     4.94626
  largest force 16.2 meV/Å
```

The last point's cell, positions and forces are:

```
  volume of cell :     1500.97
      direct lattice vectors                 reciprocal lattice vectors
     9.277049612 -0.251263699  0.006525931     0.107859284  0.002751187  0.011545972
    -0.300283601 12.084417823 -0.074322431     0.002258232  0.082630400 -0.028764271
    -1.550783218  4.695899748 13.368044083    -0.000040099  0.000458058  0.074639702

 POSITION                                       TOTAL-FORCE (eV/Angst)
 -----------------------------------------------------------------------------------
      3.56964     14.67001     11.90264        -0.000870      0.000479      0.000129
      2.06192     10.83783     -0.01217        -0.000741     -0.000042     -0.000371
      4.40263      3.70296      8.46583        -0.001032      0.003218     -0.002723
     -0.13946      6.43295      5.31026         0.000146      0.000317     -0.000506
      2.74195     16.57347     13.24907        -0.000343      0.000665      0.000062
     -0.92075      8.38307      6.62017        -0.000490      0.000500     -0.000811
      7.53605     10.45775     13.32090         0.002454      0.002049     -0.001425
      3.88406      2.25541      6.70729        -0.004707     -0.004495      0.014872
      0.34816      7.58153      1.83366         0.000776     -0.000664     -0.000720
      3.79912      1.86468      1.41642        -0.000187     -0.000883      0.000579
      7.03891      8.87533     11.47816         0.000944     -0.000462     -0.001616
     -0.21998      7.07318      8.82743        -0.000152      0.000472     -0.000041
      8.20806      4.05833      1.66983        -0.000896     -0.001585     -0.000063
      5.16547     11.56040     13.18115        -0.000400     -0.000509     -0.000342
      5.42534      5.64878     13.22287        -0.000466     -0.000225      0.000126
      2.22243      4.95341      0.10256         0.001966     -0.001288     -0.000659
      7.62235      9.44727      4.45883         0.000695     -0.000362     -0.001419
     -0.79102     12.42997     11.65541         0.000295     -0.001537      0.000812
     -0.13954     12.70413      2.57349        -0.000078      0.000538      0.000841
      7.53308      3.56400     10.58009        -0.000265     -0.000240     -0.000208
      7.57079     10.21073      8.08666        -0.000093      0.000584     -0.000629
      5.05424     10.57366      2.07175        -0.000301     -0.000261     -0.000269
      2.70482     12.58937      8.32811         0.004346      0.004551     -0.004310
      1.48528      3.32206      6.58932         0.000848     -0.001693     -0.000164
      1.45818      9.49885      6.47829         0.000216      0.000375      0.000078
      5.98934     13.26686      6.74759        -0.000015      0.000762      0.001246
      5.96952      7.02493      6.73621         0.000281      0.000654     -0.000343
      3.05363     12.74556      4.78660         0.001347     -0.000336     -0.000728
      2.35282      5.81905     11.13368        -0.000796     -0.000278      0.000038
      4.78887      3.91904      4.99142         0.002891      0.001549     -0.002623
      3.85811      8.91726      9.36824        -0.000590      0.000274     -0.000140
      3.50034      7.35641      3.83008        -0.000641     -0.000439      0.000599
      1.80527     10.17636      3.21960        -0.000193     -0.001037      0.000062
      1.88250      4.59279      3.40990        -0.001083     -0.000024     -0.000040
      6.57551      6.53217      3.36015         0.000381     -0.000027     -0.000216
      0.88809      9.97267      9.95936         0.000130      0.000799     -0.000327
      7.51263      4.15907      7.35346         0.000400     -0.000343      0.000298
     -0.55494      6.50854     13.10480         0.000109     -0.000275     -0.000542
     -0.07131     12.40568      5.82796         0.000016     -0.000242      0.000226
      8.05416     10.03718      0.31414        -0.000103      0.000148      0.000995
      5.66838      6.24161      9.99042        -0.000930     -0.001049     -0.000043
      5.61029     12.85325     10.04372        -0.000505      0.000677      0.000729
      1.02982     14.99490      9.99268         0.000292     -0.000365      0.000502
      6.43311      1.41575      3.27705         0.000860      0.001004     -0.001655
      3.47044      7.94715      0.59339        -0.001384     -0.000806     -0.000614
      4.71850     10.16371      6.48525        -0.000449     -0.000473      0.000412
      3.91844      8.55540     12.59680        -0.000918      0.000550     -0.000560
      2.69526      6.47051      7.10299        -0.000767     -0.000227      0.001505
 -----------------------------------------------------------------------------------
    total drift:                                0.009568      0.003390     -0.011401
```

The levels, in eV, are:

```
on the mesh  k = 0.5000 0.5000 0.0000  spin 2  highest filled 0.3776  lowest empty 1.8824
on the mesh  k = 0.0000 0.5000 0.5000  spin 2  highest filled 0.2032  lowest empty 1.8643
```

The gap is 1.8643 − 0.3776 = 1.4867 eV.

Step 3:

```
point 1
DAV:  23    -0.128767671368E+04    0.29275E-06   -0.17976E-06  7680   0.176E-02
   1 F= -.12876767E+04 E0= -.12876767E+04  d E =-.491259E-75  mag=    10.0000
  in kB      -5.01964    -4.13620    -3.77268     0.09735     0.14489     8.56282
  largest force 237.6 meV/Å
point 2
DAV:  14    -0.128770223251E+04    0.32831E-06   -0.17392E-06  7035   0.142E-02
   1 F= -.12877022E+04 E0= -.12877022E+04  d E =-.214796E-53  mag=    10.0000
  in kB       1.50705     0.40529     0.24611    -0.13132    -0.66430     8.45649
  largest force 292.6 meV/Å
point 3
DAV:  15    -0.128771068743E+04    0.74061E-06   -0.15152E-06  6690   0.129E-02
   1 F= -.12877107E+04 E0= -.12877107E+04  d E =-.185437E-57  mag=    10.0000
  in kB       0.05578    -0.29181    -0.27916    -0.08457    -0.06172     8.36507
  largest force 346.3 meV/Å
point 4
DAV:  14    -0.128771580267E+04   -0.87993E-06   -0.19963E-06  7095   0.133E-02
   1 F= -.12877158E+04 E0= -.12877158E+04  d E =-.686735E-58  mag=    10.0000
  in kB      -3.65042    -2.73751    -2.45207     0.15511     0.47514     8.44858
  largest force 206.7 meV/Å
point 5
DAV:  12    -0.128774541036E+04   -0.20100E-05   -0.82604E-06  9795   0.165E-02
   1 F= -.12877454E+04 E0= -.12877454E+04  d E =-.314524E-55  mag=    10.0000
  in kB      -1.74856    -1.51556    -1.50819     0.07462    -0.02126     8.39904
  largest force 76.6 meV/Å
point 6
DAV:  12    -0.128774311163E+04    0.17543E-05   -0.23659E-06  7230   0.139E-02
   1 F= -.12877431E+04 E0= -.12877431E+04  d E =-.999505E-57  mag=    10.0000
  in kB      -0.68791    -0.92025    -0.95101    -0.07656     0.03593     8.35524
  largest force 100.5 meV/Å
point 7
DAV:  11    -0.128774728592E+04   -0.22125E-05   -0.55097E-06  9030   0.139E-02
   1 F= -.12877473E+04 E0= -.12877473E+04  d E =-.757300E-55  mag=    10.0000
  in kB      -1.28495    -1.23525    -1.23398    -0.00272     0.00876     8.41723
  largest force 17.4 meV/Å
point 8
DAV:  10    -0.128774755793E+04   -0.18058E-06   -0.38970E-06  7980   0.110E-02
   1 F= -.12877476E+04 E0= -.12877476E+04  d E =-.169167E-55  mag=    10.0000
  in kB      -1.23862    -1.24187    -1.24427    -0.01652     0.01598     8.37395
  largest force 28.4 meV/Å
point 9
DAV:  10    -0.128774776521E+04    0.38481E-06   -0.39381E-06  7725   0.112E-02
   1 F= -.12877478E+04 E0= -.12877478E+04  d E =-.334196E-56  mag=    10.0000
  in kB      -1.25435    -1.24195    -1.26785    -0.03211     0.00456     8.36240
  largest force 26.9 meV/Å
point 10
DAV:   8    -0.128774780884E+04    0.76508E-06   -0.24445E-06  7590   0.127E-02
   1 F= -.12877478E+04 E0= -.12877478E+04  d E =-.604611E-56  mag=    10.0000
  in kB      -1.33389    -1.30665    -1.35932    -0.06212     0.02318     8.37438
  largest force 9.1 meV/Å
```

The last point's cell, positions and forces are:

```
  volume of cell :     1508.74
      direct lattice vectors                 reciprocal lattice vectors
     9.239797312 -0.295145011  0.007913930     0.108317965  0.003294534  0.017225510
    -0.350043131 12.138900436 -0.120522141     0.002649089  0.082176227 -0.028196083
    -2.275811904  4.676748764 13.416358171    -0.000040096  0.000736264  0.074272423

 POSITION                                       TOTAL-FORCE (eV/Angst)
 -----------------------------------------------------------------------------------
      2.75972     14.63076     11.92038         0.000940      0.000363      0.000443
      1.98785     10.87773     -0.04602         0.001072      0.000499     -0.000135
      3.93919      3.64916      8.52018        -0.001784     -0.002161      0.000656
     -0.53708      6.41464      5.33527         0.000715     -0.001405     -0.001151
      1.93931     16.57637     13.23466         0.000233     -0.000240      0.000274
      7.93088      8.11234      6.62259         0.000057     -0.000074      0.001386
      6.73073     10.41415     13.34389         0.001062      0.001342     -0.005201
      3.51097      2.21644      6.72747        -0.002801      0.005543     -0.006647
      0.19020      7.59640      1.84218        -0.002320     -0.000139      0.002972
      3.78771      1.86014      1.38528        -0.000189      0.000905      0.000087
      6.36295      8.83852     11.46668        -0.000163     -0.000377      0.000203
     -0.63105      7.14911      8.84493         0.000807     -0.000245     -0.000207
      8.05495      4.01843      1.59702        -0.000701     -0.000118      0.000249
      4.36524     11.49751     13.10304         0.000916     -0.000205      0.001481
      4.67419      5.57805     13.23123         0.000805      0.001159     -0.000348
      2.18181      4.97859      0.18793        -0.007326      0.002782      0.000388
      7.19957      9.38033      4.44429        -0.000372     -0.000084      0.000101
     -1.47892     12.43896     11.72177        -0.001254     -0.002440      0.003552
     -0.33918     12.67353      2.49270        -0.000169     -0.000233     -0.000458
      6.96757      3.60673     10.68557        -0.000037     -0.000789     -0.000512
      7.18266     10.22479      8.06792         0.000972     -0.000539      0.000955
      4.93814     10.63669      2.03200         0.000231      0.000386     -0.000070
      2.18966     12.59347      8.24779        -0.002965     -0.001341      0.001460
      1.12195      3.28454      6.52408         0.002884     -0.003167      0.001253
      1.07298      9.49238      6.38456         0.000282     -0.000777     -0.001029
      5.56090     13.28435      6.83078         0.005957     -0.001513     -0.001224
      5.55096      7.01250      6.79413        -0.000182     -0.000404      0.000010
      2.74362     12.77930      4.72375         0.001085     -0.000094      0.001698
      1.65608      5.71933     11.13717         0.000167      0.000784      0.000080
      4.50940      3.88505      5.05097        -0.005011     -0.001572      0.004033
      3.26936      8.86161      9.33586        -0.000210      0.000175     -0.000103
      3.29609      7.42296      3.86891         0.000556      0.000382     -0.001424
      1.65772     10.20327      3.16223         0.001405     -0.000404     -0.000525
      1.65553      4.70622      3.45526        -0.000006     -0.001112     -0.001339
      6.31014      6.46931      3.29452         0.000749      0.000721     -0.001169
      0.34591     10.00931     10.07467        -0.000426      0.000041      0.000857
      7.07286      4.15576      7.41230         0.002346      0.000430     -0.000446
     -1.28924      6.47258     13.14879        -0.000214      0.000748      0.000444
     -0.40467     12.39313      5.76240         0.000027      0.001994      0.000427
      7.94209     10.04976      0.30083        -0.000658     -0.000636     -0.000475
      5.07643      6.20590     10.02226         0.000981      0.001305      0.000359
      4.96450     12.99643     10.08306         0.000836      0.001388      0.000855
      0.37571     14.96269      9.90284        -0.000529     -0.000345     -0.002111
      6.27184      1.39187      3.35073         0.000450     -0.001275      0.000101
      3.36871      7.98105      0.60043         0.000686     -0.000664     -0.000424
      4.31184     10.15259      6.50846         0.000364      0.000203      0.001738
      3.19867      8.47754     12.58667         0.000323      0.000656     -0.000053
      2.26193      6.49340      7.15847         0.000413      0.000550     -0.001007
 -----------------------------------------------------------------------------------
    total drift:                               -0.014562     -0.013517      0.002074
```

The levels, in eV, are:

```
on the mesh  k = 0.0000 0.0000 0.0000  spin 2  highest filled 0.3632  lowest empty 1.8466
on the mesh  k = 0.0000 0.5000 0.5000  spin 2  highest filled 0.2251  lowest empty 1.8459
```

The gap is 1.8459 − 0.3632 = 1.4827 eV.

Step 4:

```
point 1
DAV:  24    -0.128712567596E+04   -0.82740E-06   -0.15596E-06  7500   0.123E-02
   1 F= -.12871257E+04 E0= -.12871257E+04  d E =-.253345E-73  mag=    10.0000
  in kB      -0.49206    -0.70108     0.36213    -0.23984    -0.27638    16.47428
  largest force 187.5 meV/Å
point 2
DAV:  13    -0.128726536525E+04    0.97424E-06   -0.21639E-06  7770   0.119E-02
   1 F= -.12872654E+04 E0= -.12872654E+04  d E =-.898744E-59  mag=    10.0000
  in kB      -1.77719    -1.50064    -1.18600     0.02337    -0.28973    11.32171
  largest force 48.2 meV/Å
point 3
DAV:  13    -0.128728655948E+04    0.38998E-06   -0.14082E-06  7155   0.118E-02
   1 F= -.12872866E+04 E0= -.12872866E+04  d E =-.367772E-60  mag=    10.0000
  in kB      -1.26872    -1.35747    -0.93452     0.18728    -0.15676     9.90500
  largest force 76.0 meV/Å
point 4
DAV:  13    -0.128729023275E+04    0.47428E-06   -0.68382E-06  9555   0.162E-02
   1 F= -.12872902E+04 E0= -.12872902E+04  d E =-.683147E-71  mag=    10.0000
  in kB      -1.17391    -1.73236    -1.42890     0.30363     0.07743     8.57538
  largest force 102.4 meV/Å
point 5
DAV:  11    -0.128731133009E+04   -0.18272E-05   -0.14572E-05 11130   0.294E-02
   1 F= -.12873113E+04 E0= -.12873113E+04  d E =-.224663E-67  mag=    10.0000
  in kB      -1.81045    -1.96265    -1.76951     0.23020     0.23613     8.71867
  largest force 75.1 meV/Å
point 6
DAV:  13    -0.128731399271E+04    0.10141E-05   -0.38070E-06  7800   0.135E-02
   1 F= -.12873140E+04 E0= -.12873140E+04  d E =-.471596E-66  mag=    10.0000
  in kB       0.48347     0.55247     1.03029     0.10913     0.09738     8.72746
  largest force 179.4 meV/Å
point 7
DAV:  13    -0.128735779097E+04   -0.61691E-06   -0.18146E-06  7125   0.136E-02
   1 F= -.12873578E+04 E0= -.12873578E+04  d E =-.138484E-68  mag=    10.0000
  in kB      -1.17604    -1.10291    -0.82676     0.11889     0.15640     7.89371
  largest force 119.7 meV/Å
point 8
DAV:  13    -0.128738180970E+04    0.81140E-06   -0.17524E-06  7020   0.150E-02
   1 F= -.12873818E+04 E0= -.12873818E+04  d E =-.528790E-71  mag=    10.0000
  in kB      -2.44792    -2.38987    -2.33479     0.15070     0.14766     7.04993
  largest force 117.5 meV/Å
point 9
DAV:  13    -0.128740247155E+04   -0.11625E-05   -0.24636E-06  7515   0.148E-02
   1 F= -.12874025E+04 E0= -.12874025E+04  d E =-.341768E-69  mag=    10.0000
  in kB      -2.32791    -1.93052    -2.30800     0.02093     0.14260     6.48395
  largest force 102.1 meV/Å
point 10
DAV:  14    -0.128741792211E+04    0.45256E-08   -0.13802E-06  6960   0.112E-02
   1 F= -.12874179E+04 E0= -.12874179E+04  d E =-.299560E-62  mag=    10.0000
  in kB      -1.31592    -0.86696    -1.40438    -0.22955     0.01083     5.87114
  largest force 120.6 meV/Å
point 11
DAV:  13    -0.128741430591E+04   -0.93112E-06   -0.32869E-06  8040   0.142E-02
   1 F= -.12874143E+04 E0= -.12874143E+04  d E =-.703380E-59  mag=    10.0000
  in kB      -0.43702    -0.42617    -0.23737     0.04614     0.17472     5.72548
  largest force 76.2 meV/Å
point 12
DAV:  13    -0.128742657976E+04   -0.92448E-07   -0.89680E-06 10545   0.167E-02
   1 F= -.12874266E+04 E0= -.12874266E+04  d E =-.335067E-62  mag=    10.0000
  in kB      -1.42091    -0.97080    -1.34887    -0.10356     0.12262     5.85366
  largest force 35.1 meV/Å
point 13
DAV:  11    -0.128743161368E+04   -0.63900E-06   -0.32845E-06  7980   0.112E-02
   1 F= -.12874316E+04 E0= -.12874316E+04  d E =-.284843E-61  mag=    10.0000
  in kB      -1.41193    -1.15087    -1.19844     0.01110     0.15766     5.78063
  largest force 36.8 meV/Å
point 14
DAV:  11    -0.128743531889E+04   -0.19352E-05   -0.61271E-06  8925   0.144E-02
   1 F= -.12874353E+04 E0= -.12874353E+04  d E =-.388482E-58  mag=    10.0000
  in kB      -1.34160    -1.22498    -1.12150     0.03001     0.09337     5.56843
  largest force 38.8 meV/Å
point 15
DAV:  13    -0.128743833014E+04   -0.17783E-05   -0.26439E-06  6975   0.164E-02
   1 F= -.12874383E+04 E0= -.12874383E+04  d E =-.757979E-52  mag=    10.0000
  in kB      -1.12742    -1.12164    -0.93791    -0.06361     0.04613     5.32057
  largest force 45.5 meV/Å
point 16
DAV:  25    -0.128743833061E+04    0.97726E-06   -0.13773E-06  7170   0.147E-02
   1 F= -.12874383E+04 E0= -.12874383E+04  d E =-.237291E-62  mag=     9.9999
  in kB      -1.12925    -1.11258    -0.92726    -0.05908     0.04777     5.31854
  largest force 45.1 meV/Å
point 17
DAV:  11    -0.128744898250E+04   -0.14859E-05   -0.76614E-06 10215   0.146E-02
   1 F= -.12874490E+04 E0= -.12874490E+04  d E =-.184213E-55  mag=    10.0000
  in kB      -1.42593    -1.48384    -1.49267    -0.03123    -0.04266     5.54461
  largest force 43.4 meV/Å
point 18
DAV:  13    -0.128745406485E+04   -0.89791E-06   -0.82260E-06 10035   0.139E-02
   1 F= -.12874541E+04 E0= -.12874541E+04  d E =-.142096E-44  mag=    10.0000
  in kB      -1.17669    -1.19350    -1.35159    -0.08219    -0.02673     5.73113
  largest force 78.7 meV/Å
point 19
DAV:  11    -0.128746271145E+04    0.11068E-05   -0.79657E-06 10500   0.200E-02
   1 F= -.12874627E+04 E0= -.12874627E+04  d E =-.672769E-37  mag=    10.0000
  in kB      -1.40954    -1.32973    -1.59880    -0.03436    -0.06300     5.67452
  largest force 60.4 meV/Å
```

The last point's cell, positions and forces are:

```
  volume of cell :     1554.16
      direct lattice vectors                 reciprocal lattice vectors
     9.107239907 -0.032633146  0.008559441     0.109783242  0.000242894  0.021683879
     0.000671921 11.945700047 -0.137212912     0.000323673  0.083409009 -0.026388073
    -2.820857620  4.513251235 14.231155698    -0.000062909  0.000804061  0.070000893

 POSITION                                       TOTAL-FORCE (eV/Angst)
 -----------------------------------------------------------------------------------
      2.32200     14.63669     12.44694        -0.006388      0.024001      0.004468
      2.26862     10.83188      0.06055         0.010224     -0.004373     -0.014111
      3.41298      3.83032      8.88628         0.029742      0.043465      0.024840
     -0.97772      6.30900      5.44521        -0.006932      0.004269     -0.001622
      1.65960     16.39374     14.07003         0.023300      0.003458     -0.014519
     -1.37780      8.19701      6.98502        -0.002330      0.007970      0.006787
      6.25034     10.43819     14.12812         0.007596      0.010007     -0.021416
      3.13834      2.25201      7.14279        -0.001365      0.013246      0.016845
      0.39917      7.67600      1.76143         0.013067     -0.012177     -0.023711
      3.85689      1.83443      1.75903         0.006902     -0.011613     -0.011130
      5.88521      8.67292     12.35957        -0.002061      0.008565      0.016014
     -0.26197      6.75290      8.90635         0.010610     -0.010452     -0.005467
      8.00803      4.35623      1.65181         0.001915      0.017257     -0.006497
      3.97060     11.53970     13.69762         0.023762     -0.001217      0.004094
      4.03481      5.59763     13.99442        -0.023953      0.005592     -0.011048
      2.30327      4.91486      0.35424        -0.007546      0.006312     -0.003889
      6.52509      9.61586      5.15042        -0.000196     -0.008872     -0.004923
     -1.74432     12.05306     12.42582        -0.026359     -0.024904      0.021539
     -0.21281     12.08919      2.74148         0.000595      0.002114      0.005915
      6.41922      3.85096     11.16592         0.003483      0.013034     -0.000541
      7.32300     10.20467      8.64846         0.008322     -0.009360     -0.004549
      5.38954     10.35293      1.81754        -0.002917     -0.000794     -0.006309
      1.97149     12.61620      8.64699        -0.034712     -0.002428      0.018896
      0.83321      3.30075      6.60422        -0.041174      0.025812     -0.014078
      0.98262      9.24276      6.29095        -0.007195     -0.006806     -0.008238
      5.45639     13.15683      7.51936         0.036107     -0.013052      0.015018
      5.36226      7.13035      7.72926         0.005032     -0.000378      0.011060
      2.83717     12.51355      5.16180         0.014572     -0.039297     -0.043536
      0.80570      6.00514     12.25741        -0.013954     -0.011521      0.006397
      4.33693      3.80373      5.49332         0.012555      0.020920     -0.013140
      2.86300      9.23030     10.31757        -0.001495     -0.024723      0.018107
      3.41084      7.04308      3.79909         0.021730     -0.000913     -0.012306
      2.16638     10.05871      3.23837         0.004422      0.004583      0.014168
      1.72788      4.40573      3.50465        -0.001736     -0.029405     -0.000002
      6.48553      7.15321      3.02505        -0.020117      0.001636      0.018361
     -0.17019      9.19418     11.07582         0.024723     -0.008937     -0.004195
      6.71592      4.27021      7.80633        -0.007976     -0.007113      0.008602
      0.88682      1.84948      0.28818        -0.012398      0.001003     -0.007128
     -0.34947     12.11563      6.15252         0.007348      0.002429      0.007083
      8.26810     10.10586     -0.05811        -0.000070      0.000655     -0.002945
      4.20238      6.24224     10.76015        -0.007420      0.015895      0.000224
      4.67467     13.09377     10.69502        -0.016996     -0.002981     -0.019908
      0.41942      3.45552     10.21965        -0.011315      0.007288      0.012462
      5.94161     12.88967      3.83954        -0.009583     -0.006295      0.014055
      3.51869      7.92924      0.37419         0.003990     -0.004199      0.000530
      4.00530     10.17037      7.54289        -0.012385      0.001511      0.021731
      2.72450      8.53274     13.56609         0.000825      0.004031     -0.016338
      2.33921      6.27847      6.76522         0.007751     -0.003244      0.004350
 -----------------------------------------------------------------------------------
    total drift:                               -0.002742      0.003681      0.014374
```

The levels, in eV, are:

```
on the mesh  k = 0.5000 0.5000 0.0000  spin 2  highest filled 0.2877  lowest empty 1.6074
on the mesh  k = 0.0000 0.0000 0.0000  spin 2  highest filled 0.0880  lowest empty 1.5777
```

The gap is 1.5777 − 0.2877 = 1.2900 eV.

The table follows the longest of each kind of bond that the unstrained crystal has, which are the contacts within 1.2 times an atom's nearest distance and under 1 Å longer than the sum of the covalent radii, or else under 1.1 times that sum, counting only a cation's distances to anions. Together, the steps are:

| strain (%) | stress (GPa) | energy (meV/atom) | volume (Å³/atom) | space group | gap on the mesh (eV) | cell's moment (μB) | largest atom's moment (μB) | longest Fe–Br (Å) | longest Fe–Cl (Å) | longest Sc–Br (Å) | longest Sc–Cl (Å) | longest Tl–Br (Å) | longest Tl–Cl (Å) |
| --- | --- | --- | --- | --- | --- | --- | --- | --- | --- | --- | --- | --- | --- |
| 0.00 | -0.002 | 0.00 | 31.519 | P1 | 1.418 | 10.00 | 4.03 | 2.614 | 2.346 | 2.695 | 2.495 | 3.635 | 3.447 |
| 5.33 | 0.265 | 1.26 | 31.400 | P1 | 1.403 | 10.00 | 4.02 | 2.636 | 2.336 | 2.674 | 2.485 | 3.625 | 3.444 |
| 10.63 | 0.495 | 4.90 | 31.270 | P1 | 1.487 | 10.00 | 4.02 | 2.640 | 2.336 | 2.661 | 2.476 | 4.397 | 3.554 |
| 15.82 | 0.837 | 11.87 | 31.432 | P1 | 1.483 | 10.00 | 4.02 | 2.649 | 2.334 | 2.667 | 2.491 | 4.562 | 3.642 |
| 20.85 | 0.567 | 17.81 | 32.378 | P1 | 1.290 | 10.00 | 4.03 | 2.603 | 2.368 | 2.686 | 2.482 | 5.132 | 3.835 |

At step 4 the atoms were still moving when the relaxation stopped, with a force of 60 meV/Å, so that row is no relaxed state. In the relaxed steps the other five stresses stay within 0.005 GPa of the unstrained cell's. The first step's rise in stress over its strain is 5.0 GPa, where the elastic tensor, calculated separately, gives 4.5 for a very small one. The work of a step is the mean of stress times volume at its two ends, times its logarithmic strain, summed over the components. Up to step 3 that comes to 12.2 meV per atom, against a rise in energy of 11.9.

The stress was at its highest in the last relaxed step, and the next step did not settle, so that stress, 0.84 GPa at a strain of 15.8%, is only a lower bound on this path's strength. By the last relaxed step a new bond has formed, Tl–Br, from 5.05 Å at rest to 3.34, so the structure is rearranging and not only stretching. A contact that was no bond at rest counts as a new one once it comes from beyond 1.25 to within 1.15 times its atom's nearest distance at rest, or from beyond 1.5 to within 1.2, if it is then under 1 Å longer than the sum of the covalent radii.

### All the loads

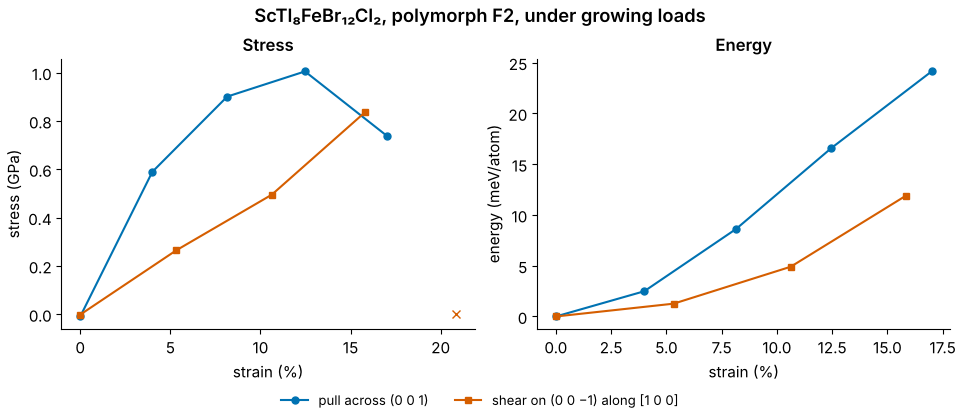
The stress (left) and the energy (right) of polymorph F2 along each load, with the other strains and the atoms relaxed at every step. A curve's peak, which lies near its highest point, is its ideal strength. A curve that ends without a peak gives only a lower bound on its strength. A cross at zero stress marks the strain of a further step, which isn't drawn since its atoms didn't settle.

In the shear on (0 0 −1) along [1 0 0], the atoms were still moving when the last step stopped, with a force of 60 meV/Å. By then the volume had changed by +3.0% in that step and one Tl–Br contact had come from 5.05 Å at rest to a bond's 3.48, so the structure may have been changing into another. These strengths are for a perfect crystal at 0 K, with its symmetry kept, and along these loads alone. The weakest direction may be another, and vibrations and flaws would lower them all. Their ranges come from the steps' size alone, and leave out the k-mesh and the functional's error.

## Vibrations at the zone centre, in DFT: polymorph F2 of ScTl8FeBr12Cl2

Polymorph F2 of ScTl8FeBr12Cl2 has several orderings, and each that is calculated stands for those nearest to it. At 300 K, ordering F2-121 (P1) stands for 51% and ordering F2-1 (P2_1/c) stands for 39% of the polymorph. Orderings that stand for the other 9% weren't taken further.

### Ordering F2-121 (P1)

#### The relaxed cell

A calculation with spin can converge on a state that isn't the lowest. With a U, here 4.15 eV on Fe, several fillings of a partly filled shell can each be self-consistent too. So a single point in r²SCAN+rVV10+U came before the relaxation, on a coarse k-mesh and with scf.lower_state_search set to standard. At that setting our DFT code can try other magnetic orders of the same cell and keep a lower one. It doesn't always try any, and no setting proves that a state is the lowest.

That run ended at an energy of -267913.5724 eV, with a net moment of 0.00 μB in its cell. It left the order that it started from, going from parallel moments on 2 Fe to opposed moments (1 Fe up, 1 Fe down). The relaxed cell has a net moment of 0.00 μB, with opposed moments (1 Fe up, 1 Fe down). The table has each atom that was given a starting moment or ended either run with at least 0.3 μB. These moments needn't add up to the cell's.

| Atom | Start (μB) | After the single point (μB) | Relaxed (μB) |
|---|---:|---:|---:|
| Fe1 | 3.88 | 4.03 | 4.04 |
| Fe2 | 3.88 | -3.99 | -4.00 |

Frequencies are curvatures of the energy at its minimum, and a low one moves a lot with a small error in the structure. So the cell and the atoms were relaxed again with the settings that give the forces: r²SCAN+rVV10 with a Hubbard U of 4.15 eV on Fe in our DFT code, with projector-augmented waves up to 500 eV and a mesh of 3×3×2 k-points through Γ. All the runs here are without spin–orbit coupling. Our DFT code's steps follow, between which the energy can also shift slightly as the basis follows the cell. The aim was forces under 0.004 eV/Å and stresses under 0.01 GPa.

| Step | Energy above the lowest (meV/atom) | Largest force component (eV/Å) | Pressure (GPa) |
| --- | --- | --- | --- |
| 1 | 0.630 | 0.1191 | 0.034 |
| 2 | 0.148 | 0.0726 | -0.026 |
| 3 | 0.032 | 0.0148 | -0.003 |
| 4 | 0.003 | 0.0044 | -0.003 |
| 5 | 0.001 | 0.0055 | 0.002 |
| 6 | 0.000 | 0.0017 | 0.000 |

The volume went from 31.524 to 31.467 Å³ per atom. The total energy at rest is -5581.5336 eV per atom, which compares only with runs of the same build and settings and the same U. The space group is P1 and the point group 1. The gap on this mesh is 1.28 eV. The primitive cell that it returned, averaged over that symmetry, has these vectors, as rows in Å. They fix the Cartesian axes x, y and z of every tensor below:

```
 9.2955   0.0065   0.0107
 0.0274  11.9774   0.0011
 0.0276   4.7085  13.5666
```

| Atom | Fractional coordinates in the primitive cell | Moment (μB) |
| --- | --- | --- |
| Cl1 | 0.56894 0.89692 0.87967 | 0.00 |
| Cl2 | 0.25164 0.90911 0.00753 | 0.00 |
| Cl3 | 0.56636 0.09336 0.61919 | -0.09 |
| Cl4 | 0.06732 0.39386 0.38234 | 0.00 |
| Sc1 | 0.49728 0.99590 0.99658 | 0.00 |
| Sc2 | 0.00213 0.49819 0.49673 | 0.00 |
| Fe1 | 1.00048 0.50037 0.99998 | 4.04 |
| Fe2 | 0.50127 0.00151 0.50304 | -4.00 |
| Br1 | 0.07067 0.59864 0.12540 | 0.09 |
| Br2 | 0.42920 0.10670 0.12212 | 0.00 |
| Br3 | 0.93132 0.40100 0.87622 | 0.10 |
| Br4 | 0.08955 0.31159 0.64540 | 0.00 |
| Br5 | 0.91371 0.31483 0.13908 | 0.10 |
| Br6 | 0.74463 0.59231 0.99419 | 0.08 |
| Br7 | 0.75991 0.09284 0.98895 | 0.00 |
| Br8 | 0.25637 0.40986 0.00697 | 0.09 |
| Br9 | 0.91086 0.68690 0.35158 | 0.00 |
| Br10 | 0.08773 0.68574 0.86116 | 0.10 |
| Br11 | 0.07176 0.00126 0.24626 | 0.00 |
| Br12 | 0.92542 0.99871 0.75008 | 0.00 |
| Br13 | 0.93227 0.60857 0.62193 | 0.00 |
| Br14 | 0.59156 0.81053 0.14415 | 0.00 |
| Br15 | 0.41381 0.81449 0.64120 | -0.10 |
| Br16 | 0.24237 0.08980 0.49606 | -0.08 |
| Br17 | 0.26331 0.59314 0.48721 | 0.00 |
| Br18 | 0.75678 0.91099 0.50754 | -0.09 |
| Br19 | 0.73713 0.40634 0.50808 | 0.00 |
| Br20 | 0.43120 0.90242 0.37827 | -0.09 |
| Br21 | 0.40843 0.18700 0.85130 | 0.00 |
| Br22 | 0.58596 0.18576 0.36205 | -0.10 |
| Br23 | 0.57371 0.50016 0.74817 | 0.00 |
| Br24 | 0.42537 0.49841 0.25214 | 0.00 |
| Tl1 | 0.25134 0.75709 0.24589 | 0.00 |
| Tl2 | 0.24534 0.25482 0.25112 | 0.00 |
| Tl3 | 0.76781 0.49401 0.25174 | 0.00 |
| Tl4 | 0.23246 0.50201 0.74895 | 0.00 |
| Tl5 | 0.89347 0.15355 0.52403 | -0.01 |
| Tl6 | 0.10765 0.15474 0.01790 | 0.00 |
| Tl7 | 0.10469 0.84752 0.47411 | -0.01 |
| Tl8 | 0.90215 0.84440 0.97914 | 0.00 |
| Tl9 | 0.74469 0.24512 0.74849 | 0.00 |
| Tl10 | 0.74551 0.75355 0.75149 | 0.00 |
| Tl11 | 0.27270 0.99616 0.75007 | 0.00 |
| Tl12 | 0.72977 0.00220 0.24884 | 0.00 |
| Tl13 | 0.39492 0.65487 0.02402 | 0.01 |
| Tl14 | 0.60705 0.65786 0.52071 | 0.00 |
| Tl15 | 0.60559 0.34755 0.97490 | 0.01 |
| Tl16 | 0.39415 0.34019 0.48081 | 0.00 |

The spins are collinear and not all parallel, with 0.0 μB in the cell: opposed moments (1 Fe up, 1 Fe down), reached from a parallel start; the magnetic calculations found this polymorph's lowest order in another arrangement of its atoms, so it isn't used here.

The U is the same as in the magnetic calculations, where it is calculated by linear response. A U belongs to its program's projectors, so this one is our DFT code's alone.

The tensors are averaged over the crystal's symmetry without its spins, which this order may break slightly.

#### Displaced cells and force constants

Each atom that symmetry doesn't relate to an earlier one was moved by 0.015 Å, in as many directions as its site's symmetry needs, and in both senses unless symmetry turns one into the other. That takes 288 cells, where there would be 288 without symmetry. Our DFT code returned these energies in eV (at zero smearing) and forces along x, y and z in eV/Å, with the shifts in Å:

```
at rest; energy -267913.614300
Cl1 0.00051 0.00054 0.00018
Cl2 -0.00021 0.00013 0.00021
Cl3 -0.00038 0.00039 0.00054
Cl4 0.00001 0.00098 0.00067
Sc1 0.00027 0.00008 0.00077
Sc2 -0.00013 -0.00010 -0.00074
Fe1 0.00034 0.00018 0.00127
Fe2 0.00083 0.00074 -0.00062
Br1 -0.00006 0.00014 -0.00042
Br2 0.00008 -0.00049 -0.00061
Br3 0.00001 -0.00070 -0.00032
Br4 -0.00029 -0.00016 0.00019
Br5 -0.00003 0.00033 -0.00032
Br6 -0.00055 0.00026 -0.00005
Br7 -0.00015 -0.00028 -0.00034
Br8 0.00043 -0.00041 -0.00049
Br9 0.00033 0.00008 0.00042
Br10 -0.00002 -0.00006 -0.00046
Br11 -0.00009 -0.00094 -0.00070
Br12 0.00004 0.00117 0.00088
Br13 0.00035 -0.00078 -0.00010
Br14 -0.00037 -0.00009 -0.00074
Br15 -0.00010 -0.00023 0.00082
Br16 -0.00132 0.00071 0.00011
Br17 -0.00028 -0.00009 -0.00015
Br18 0.00106 -0.00064 -0.00001
Br19 0.00020 0.00021 0.00021
Br20 0.00016 -0.00085 -0.00021
Br21 0.00050 0.00045 -0.00011
Br22 0.00016 -0.00011 0.00021
Br23 0.00008 -0.00133 0.00046
Br24 0.00002 0.00148 -0.00002
Tl1 0.00041 -0.00035 0.00089
Tl2 -0.00031 -0.00060 0.00060
Tl3 -0.00016 -0.00028 -0.00019
Tl4 -0.00020 0.00046 0.00014
Tl5 -0.00072 -0.00064 -0.00058
Tl6 -0.00015 0.00050 0.00048
Tl7 0.00027 0.00067 -0.00033
Tl8 -0.00012 -0.00063 0.00018
Tl9 -0.00023 0.00019 -0.00042
Tl10 -0.00033 -0.00014 -0.00032
Tl11 0.00041 -0.00043 -0.00172
Tl12 -0.00012 0.00070 0.00105
Tl13 -0.00027 -0.00049 0.00057
Tl14 -0.00026 0.00097 -0.00081
Tl15 0.00011 0.00033 0.00018
Tl16 0.00029 -0.00088 -0.00026

Cl1 moved by 0.01500 0.00001 0.00002; energy -267913.614056
Cl1 -0.03313 0.01955 0.01654
Cl2 0.01021 -0.00175 -0.00594
Cl3 -0.00075 0.00046 0.00017
Cl4 0.00017 0.00083 0.00058
Sc1 0.01142 -0.01284 -0.01025
Sc2 -0.00044 0.00045 -0.00056
Fe1 -0.00080 0.00088 0.00133
Fe2 0.00155 0.00064 -0.00045
Br1 0.00101 -0.00087 0.00001
Br2 0.00132 -0.00306 -0.00259
Br3 0.00014 -0.00090 -0.00029
Br4 0.00000 -0.00045 0.00039
Br5 0.00021 0.00008 -0.00010
Br6 0.00071 -0.00146 0.00072
Br7 0.00041 0.00396 0.00224
Br8 0.00115 -0.00012 -0.00035
Br9 0.00039 0.00009 0.00038
Br10 0.00045 -0.00056 -0.00055
Br11 0.00011 -0.00092 -0.00089
Br12 0.00660 0.00218 -0.00229
Br13 0.00084 -0.00160 -0.00079
Br14 -0.00226 0.00074 0.00011
Br15 -0.00039 0.00002 0.00101
Br16 -0.00150 0.00090 0.00111
Br17 -0.00016 -0.00009 -0.00032
Br18 0.00085 -0.00040 -0.00051
Br19 0.00016 0.00020 0.00014
Br20 0.00003 -0.00081 -0.00028
Br21 0.00117 -0.00361 0.00057
Br22 0.00001 -0.00006 0.00009
Br23 -0.00035 -0.00190 0.00053
Br24 -0.00016 0.00169 -0.00111
Tl1 0.00033 -0.00061 0.00153
Tl2 -0.00061 -0.00034 0.00064
Tl3 0.00013 -0.00029 -0.00046
Tl4 -0.00040 0.00078 0.00005
Tl5 -0.00079 -0.00085 -0.00024
Tl6 -0.00149 0.00105 0.00050
Tl7 0.00005 0.00046 -0.00015
Tl8 -0.00123 0.00076 0.00059
Tl9 0.00003 -0.00053 0.00008
Tl10 0.00054 -0.00089 -0.00060
Tl11 0.00181 -0.00230 -0.00048
Tl12 0.00019 0.00061 0.00088
Tl13 0.00116 0.00003 -0.00036
Tl14 -0.00002 0.00101 -0.00059
Tl15 0.00097 0.00065 0.00014
Tl16 0.00038 -0.00082 -0.00019

Cl1 moved by -0.01500 -0.00001 -0.00002; energy -267913.614041
Cl1 0.03410 -0.01871 -0.01633
Cl2 -0.01079 0.00211 0.00654
Cl3 0.00000 0.00032 0.00093
Cl4 -0.00016 0.00113 0.00076
Sc1 -0.01072 0.01323 0.01199
Sc2 0.00017 -0.00064 -0.00091
Fe1 0.00148 -0.00051 0.00121
Fe2 0.00010 0.00084 -0.00080
Br1 -0.00111 0.00112 -0.00084
Br2 -0.00115 0.00201 0.00132
Br3 -0.00013 -0.00049 -0.00036
Br4 -0.00058 0.00013 -0.00002
Br5 -0.00027 0.00057 -0.00054
Br6 -0.00180 0.00196 -0.00081
Br7 -0.00074 -0.00448 -0.00289
Br8 -0.00027 -0.00070 -0.00063
Br9 0.00026 0.00008 0.00045
Br10 -0.00048 0.00042 -0.00037
Br11 -0.00030 -0.00096 -0.00051
Br12 -0.00640 0.00019 0.00398
Br13 -0.00013 0.00003 0.00059
Br14 0.00149 -0.00092 -0.00169
Br15 0.00019 -0.00048 0.00062
Br16 -0.00112 0.00052 -0.00090
Br17 -0.00039 -0.00010 0.00002
Br18 0.00127 -0.00088 0.00048
Br19 0.00023 0.00023 0.00028
Br20 0.00028 -0.00089 -0.00015
Br21 -0.00014 0.00449 -0.00077
Br22 0.00030 -0.00017 0.00032
Br23 0.00050 -0.00077 0.00040
Br24 0.00021 0.00128 0.00106
Tl1 0.00048 -0.00010 0.00024
Tl2 -0.00002 -0.00086 0.00058
Tl3 -0.00044 -0.00028 0.00008
Tl4 0.00000 0.00014 0.00022
Tl5 -0.00063 -0.00044 -0.00090
Tl6 0.00118 -0.00005 0.00047
Tl7 0.00049 0.00088 -0.00051
Tl8 0.00116 -0.00200 -0.00014
Tl9 -0.00047 0.00091 -0.00093
Tl10 -0.00119 0.00058 -0.00007
Tl11 -0.00124 0.00151 -0.00314
Tl12 -0.00042 0.00081 0.00122
Tl13 -0.00174 -0.00108 0.00157
Tl14 -0.00049 0.00093 -0.00102
Tl15 -0.00073 0.00002 0.00022
Tl16 0.00020 -0.00094 -0.00032

Cl1 moved by 0.00003 0.01500 0.00000; energy -267913.613853
Cl1 0.02011 -0.06049 -0.03748
Cl2 -0.00586 -0.00256 0.00158
Cl3 -0.00046 0.00005 0.00001
Cl4 -0.00014 0.00127 0.00085
Sc1 -0.01153 0.03657 0.02890
Sc2 -0.00001 -0.00084 -0.00128
Fe1 0.00149 -0.00167 0.00115
Fe2 0.00072 0.00130 -0.00193
Br1 0.00120 0.00049 -0.00097
Br2 -0.00165 0.00709 0.00477
Br3 0.00029 0.00022 -0.00015
Br4 -0.00025 0.00002 -0.00014
Br5 -0.00010 0.00133 -0.00072
Br6 -0.00295 0.00323 -0.00122
Br7 0.00599 0.00604 0.00324
Br8 0.00048 0.00164 -0.00038
Br9 0.00036 -0.00009 0.00071
Br10 -0.00047 0.00014 -0.00092
Br11 -0.00003 -0.00108 0.00013
Br12 0.00010 0.00027 0.00069
Br13 -0.00047 0.00062 0.00107
Br14 0.00053 -0.00358 0.00164
Br15 0.00043 -0.00030 0.00236
Br16 -0.00120 0.00067 0.00033
Br17 -0.00032 -0.00010 0.00002
Br18 0.00119 -0.00095 0.00118
Br19 0.00019 0.00035 -0.00012
Br20 0.00009 -0.00063 0.00059
Br21 -0.00486 0.01000 -0.00280
Br22 0.00014 -0.00008 0.00071
Br23 0.00061 -0.00002 -0.00013
Br24 -0.00019 0.00200 -0.00253
Tl1 0.00065 0.00061 0.00035
Tl2 0.00004 -0.00183 0.00005
Tl3 -0.00013 -0.00012 0.00015
Tl4 0.00016 -0.00048 0.00044
Tl5 -0.00068 -0.00038 -0.00075
Tl6 0.00047 -0.00050 0.00016
Tl7 0.00032 0.00086 -0.00104
Tl8 0.00134 0.00147 0.00133
Tl9 -0.00146 -0.00051 0.00143
Tl10 -0.00054 -0.00010 -0.00056
Tl11 -0.00136 0.00195 -0.00176
Tl12 -0.00065 0.00055 -0.00049
Tl13 -0.00076 0.00037 0.00183
Tl14 -0.00041 0.00065 -0.00120
Tl15 -0.00059 -0.00237 0.00079
Tl16 0.00019 -0.00107 0.00010

Cl1 moved by -0.00003 -0.01500 0.00000; energy -267913.613846
Cl1 -0.01819 0.05976 0.03560
Cl2 0.00549 0.00275 -0.00122
Cl3 -0.00029 0.00075 0.00109
Cl4 0.00015 0.00068 0.00049
Sc1 0.01115 -0.03459 -0.02512
Sc2 -0.00027 0.00067 -0.00018
Fe1 -0.00083 0.00203 0.00140
Fe2 0.00094 0.00014 0.00067
Br1 -0.00135 -0.00019 0.00013
Br2 0.00181 -0.00800 -0.00597
Br3 -0.00028 -0.00162 -0.00050
Br4 -0.00033 -0.00036 0.00052
Br5 0.00005 -0.00068 0.00008
Br6 0.00193 -0.00278 0.00116
Br7 -0.00620 -0.00650 -0.00383
Br8 0.00038 -0.00247 -0.00060
Br9 0.00030 0.00026 0.00012
Br10 0.00043 -0.00025 0.00000
Br11 -0.00016 -0.00081 -0.00153
Br12 -0.00002 0.00208 0.00110
Br13 0.00119 -0.00220 -0.00128
Br14 -0.00127 0.00337 -0.00320
Br15 -0.00064 -0.00016 -0.00075
Br16 -0.00143 0.00075 -0.00008
Br17 -0.00024 -0.00008 -0.00032
Br18 0.00092 -0.00033 -0.00122
Br19 0.00020 0.00008 0.00055
Br20 0.00022 -0.00107 -0.00102
Br21 0.00572 -0.00888 0.00254
Br22 0.00017 -0.00014 -0.00029
Br23 -0.00046 -0.00265 0.00105
Br24 0.00024 0.00096 0.00252
Tl1 0.00017 -0.00132 0.00143
Tl2 -0.00065 0.00063 0.00114
Tl3 -0.00019 -0.00045 -0.00054
Tl4 -0.00056 0.00140 -0.00017
Tl5 -0.00076 -0.00090 -0.00042
Tl6 -0.00077 0.00152 0.00080
Tl7 0.00021 0.00048 0.00038
Tl8 -0.00155 -0.00278 -0.00094
Tl9 0.00101 0.00093 -0.00227
Tl10 -0.00007 -0.00027 -0.00015
Tl11 0.00213 -0.00283 -0.00170
Tl12 0.00041 0.00086 0.00259
Tl13 0.00016 -0.00144 -0.00062
Tl14 -0.00010 0.00129 -0.00041
Tl15 0.00082 0.00303 -0.00043
Tl16 0.00039 -0.00068 -0.00062

Cl1 moved by 0.00003 0.00492 0.01417; energy -267913.613645
Cl1 0.02301 -0.05535 -0.07429
Cl2 -0.00840 -0.00073 0.00203
Cl3 0.00005 -0.00021 0.00501
Cl4 -0.00015 0.00126 0.00131
Sc1 -0.01506 0.04204 0.04348
Sc2 -0.00004 -0.00041 -0.00240
Fe1 0.00113 -0.00091 0.00224
Fe2 0.00064 -0.00014 -0.00381
Br1 -0.00008 -0.00007 -0.00070
Br2 -0.00197 0.00758 0.00592
Br3 0.00015 -0.00022 -0.00069
Br4 -0.00025 -0.00047 0.00040
Br5 -0.00009 0.00093 -0.00065
Br6 -0.00106 0.00077 -0.00062
Br7 0.00502 0.00500 0.00086
Br8 -0.00013 0.00005 -0.00067
Br9 0.00044 -0.00026 0.00132
Br10 -0.00048 0.00015 -0.00175
Br11 0.00001 -0.00097 0.00028
Br12 -0.00061 0.00033 0.00127
Br13 -0.00053 0.00075 0.00134
Br14 0.00070 -0.00091 0.01285
Br15 0.00036 0.00010 0.00308
Br16 -0.00130 0.00073 0.00136
Br17 -0.00034 -0.00018 0.00031
Br18 0.00109 -0.00078 0.00134
Br19 0.00017 0.00020 0.00028
Br20 0.00020 -0.00004 0.00131
Br21 -0.00123 0.00307 -0.00440
Br22 -0.00002 -0.00014 0.00156
Br23 0.00075 -0.00011 -0.00021
Br24 -0.00004 0.00123 -0.00007
Tl1 0.00143 0.00025 -0.00051
Tl2 0.00010 -0.00151 -0.00052
Tl3 -0.00042 0.00021 -0.00044
Tl4 -0.00021 -0.00001 0.00064
Tl5 -0.00061 -0.00009 -0.00154
Tl6 0.00046 -0.00052 0.00079
Tl7 0.00023 0.00059 -0.00149
Tl8 0.00230 0.00095 0.00382
Tl9 -0.00054 0.00129 0.00081
Tl10 -0.00005 -0.00121 -0.00053
Tl11 -0.00117 0.00062 -0.00052
Tl12 -0.00104 -0.00028 -0.00088
Tl13 -0.00189 -0.00125 0.00417
Tl14 -0.00036 0.00048 -0.00163
Tl15 -0.00032 -0.00150 0.00143
Tl16 0.00016 -0.00037 -0.00090

Cl1 moved by -0.00003 -0.00492 -0.01417; energy -267913.613653
Cl1 -0.02073 0.05314 0.07198
Cl2 0.00790 0.00095 -0.00164
Cl3 -0.00081 0.00104 -0.00405
Cl4 0.00016 0.00069 0.00003
Sc1 0.01425 -0.03854 -0.03943
Sc2 -0.00023 0.00024 0.00094
Fe1 -0.00044 0.00125 0.00029
Fe2 0.00102 0.00160 0.00258
Br1 -0.00003 0.00038 -0.00016
Br2 0.00211 -0.00847 -0.00704
Br3 -0.00014 -0.00116 0.00005
Br4 -0.00033 0.00014 -0.00003
Br5 0.00003 -0.00026 -0.00001
Br6 -0.00006 -0.00022 0.00051
Br7 -0.00527 -0.00551 -0.00154
Br8 0.00101 -0.00085 -0.00031
Br9 0.00022 0.00042 -0.00049
Br10 0.00045 -0.00027 0.00084
Br11 -0.00019 -0.00092 -0.00169
Br12 0.00070 0.00202 0.00052
Br13 0.00126 -0.00234 -0.00155
Br14 -0.00142 0.00072 -0.01396
Br15 -0.00058 -0.00059 -0.00150
Br16 -0.00134 0.00070 -0.00113
Br17 -0.00022 -0.00001 -0.00061
Br18 0.00103 -0.00050 -0.00137
Br19 0.00022 0.00022 0.00014
Br20 0.00011 -0.00166 -0.00175
Br21 0.00225 -0.00223 0.00414
Br22 0.00033 -0.00007 -0.00116
Br23 -0.00060 -0.00256 0.00115
Br24 0.00008 0.00174 -0.00002
Tl1 -0.00060 -0.00094 0.00230
Tl2 -0.00071 0.00028 0.00173
Tl3 0.00009 -0.00077 0.00007
Tl4 -0.00019 0.00094 -0.00038
Tl5 -0.00083 -0.00120 0.00039
Tl6 -0.00075 0.00152 0.00018
Tl7 0.00031 0.00074 0.00084
Tl8 -0.00242 -0.00224 -0.00343
Tl9 0.00009 -0.00089 -0.00166
Tl10 -0.00057 0.00085 -0.00017
Tl11 0.00195 -0.00147 -0.00297
Tl12 0.00079 0.00168 0.00298
Tl13 0.00128 0.00020 -0.00297
Tl14 -0.00016 0.00147 0.00002
Tl15 0.00054 0.00215 -0.00107
Tl16 0.00042 -0.00139 0.00040

Cl2 moved by 0.01500 0.00001 0.00002; energy -267913.613700
Cl1 0.01109 -0.00521 -0.00658
Cl2 -0.08047 -0.02052 0.00517
Cl3 -0.00069 0.00023 0.00049
Cl4 -0.00001 0.00098 0.00060
Sc1 0.04588 0.01712 -0.00177
Sc2 -0.00050 -0.00020 -0.00065
Fe1 0.00022 -0.00082 0.00084
Fe2 0.00105 0.00083 -0.00067
Br1 0.00095 0.00206 -0.00045
Br2 0.00035 0.00565 0.00273
Br3 0.00081 -0.00089 0.00028
Br4 -0.00020 -0.00007 0.00004
Br5 0.00068 -0.00001 -0.00091
Br6 0.00085 0.00220 -0.00015
Br7 0.00868 0.00326 -0.00062
Br8 -0.00100 -0.00196 -0.00041
Br9 0.00058 -0.00004 0.00055
Br10 0.00029 0.00094 -0.00025
Br11 0.00053 -0.00159 -0.00186
Br12 0.00048 0.00088 0.00171
Br13 0.00046 -0.00080 -0.00014
Br14 0.00769 -0.00289 0.00513
Br15 -0.00025 -0.00010 0.00088
Br16 -0.00143 0.00072 0.00038
Br17 -0.00016 0.00017 -0.00079
Br18 0.00108 -0.00061 0.00014
Br19 0.00028 0.00028 -0.00004
Br20 -0.00004 -0.00105 -0.00025
Br21 0.00014 0.00477 -0.00450
Br22 0.00003 0.00003 0.00045
Br23 0.00009 -0.00102 0.00020
Br24 -0.00021 0.00155 0.00033
Tl1 0.00218 -0.00085 0.00330
Tl2 0.00045 -0.00092 0.00053
Tl3 -0.00085 0.00020 0.00010
Tl4 0.00032 0.00003 0.00005
Tl5 -0.00088 -0.00051 -0.00071
Tl6 0.00034 0.00105 0.00014
Tl7 0.00028 0.00062 -0.00005
Tl8 -0.00181 0.00060 -0.00010
Tl9 -0.00100 -0.00002 0.00042
Tl10 -0.00122 0.00030 -0.00030
Tl11 0.00267 -0.00013 -0.00307
Tl12 -0.00135 0.00003 0.00000
Tl13 0.00392 -0.00309 0.00034
Tl14 -0.00021 0.00097 -0.00079
Tl15 -0.00053 -0.00122 0.00047
Tl16 0.00043 -0.00097 -0.00021

Cl2 moved by -0.01500 -0.00001 -0.00002; energy -267913.613726
Cl1 -0.00992 0.00619 0.00676
Cl2 0.07612 0.01914 -0.00442
Cl3 -0.00008 0.00055 0.00059
Cl4 0.00003 0.00097 0.00074
Sc1 -0.04153 -0.01507 0.00302
Sc2 0.00022 0.00000 -0.00083
Fe1 0.00044 0.00118 0.00170
Fe2 0.00061 0.00065 -0.00057
Br1 -0.00107 -0.00179 -0.00038
Br2 -0.00023 -0.00659 -0.00392
Br3 -0.00079 -0.00049 -0.00092
Br4 -0.00038 -0.00026 0.00033
Br5 -0.00074 0.00067 0.00027
Br6 -0.00198 -0.00172 0.00005
Br7 -0.00885 -0.00378 -0.00006
Br8 0.00189 0.00117 -0.00057
Br9 0.00009 0.00021 0.00028
Br10 -0.00032 -0.00108 -0.00068
Br11 -0.00070 -0.00030 0.00047
Br12 -0.00039 0.00147 0.00002
Br13 0.00025 -0.00076 -0.00005
Br14 -0.00830 0.00267 -0.00646
Br15 0.00004 -0.00035 0.00076
Br16 -0.00120 0.00070 -0.00013
Br17 -0.00039 -0.00034 0.00046
Br18 0.00104 -0.00067 -0.00016
Br19 0.00011 0.00016 0.00046
Br20 0.00035 -0.00065 -0.00018
Br21 0.00079 -0.00387 0.00426
Br22 0.00027 -0.00025 -0.00004
Br23 0.00006 -0.00164 0.00073
Br24 0.00024 0.00142 -0.00040
Tl1 -0.00138 0.00014 -0.00148
Tl2 -0.00107 -0.00030 0.00067
Tl3 0.00054 -0.00076 -0.00049
Tl4 -0.00072 0.00089 0.00023
Tl5 -0.00055 -0.00078 -0.00044
Tl6 -0.00069 0.00000 0.00083
Tl7 0.00026 0.00072 -0.00061
Tl8 0.00136 -0.00188 0.00046
Tl9 0.00055 0.00038 -0.00124
Tl10 0.00055 -0.00056 -0.00033
Tl11 -0.00185 -0.00073 -0.00042
Tl12 0.00110 0.00136 0.00208
Tl13 -0.00441 0.00195 0.00084
Tl14 -0.00030 0.00097 -0.00082
Tl15 0.00078 0.00187 -0.00011
Tl16 0.00015 -0.00079 -0.00030

Cl2 moved by 0.00003 0.01500 0.00000; energy -267913.613997
Cl1 -0.00142 -0.00211 0.00021
Cl2 -0.02048 -0.04051 0.00314
Cl3 -0.00060 0.00031 0.00054
Cl4 -0.00002 0.00109 0.00056
Sc1 0.01616 0.01492 0.00001
Sc2 -0.00047 -0.00041 -0.00030
Fe1 0.00043 -0.00293 0.00086
Fe2 0.00098 0.00084 -0.00071
Br1 0.00141 0.00262 -0.00072
Br2 0.00407 0.00624 0.00291
Br3 -0.00021 0.00132 -0.00049
Br4 -0.00011 0.00000 -0.00015
Br5 -0.00039 0.00218 -0.00011
Br6 -0.00214 0.00177 0.00007
Br7 0.00309 0.00102 -0.00051
Br8 0.00197 0.00338 -0.00058
Br9 0.00060 0.00009 0.00023
Br10 0.00052 0.00126 -0.00019
Br11 -0.00003 -0.00141 0.00037
Br12 0.00004 0.00080 0.00123
Br13 0.00034 -0.00080 -0.00019
Br14 -0.00148 -0.00227 -0.00042
Br15 -0.00003 -0.00032 0.00087
Br16 -0.00132 0.00077 0.00039
Br17 -0.00012 0.00016 -0.00099
Br18 0.00101 -0.00065 0.00019
Br19 0.00023 0.00030 -0.00010
Br20 -0.00007 -0.00113 -0.00029
Br21 0.00424 0.00560 -0.00559
Br22 0.00016 -0.00006 0.00045
Br23 0.00011 -0.00070 0.00003
Br24 0.00012 0.00178 -0.00177
Tl1 0.00044 0.00057 0.00101
Tl2 -0.00017 -0.00175 0.00009
Tl3 -0.00015 -0.00049 0.00013
Tl4 0.00005 -0.00019 0.00024
Tl5 -0.00079 -0.00061 -0.00063
Tl6 -0.00135 0.00536 0.00080
Tl7 0.00016 0.00097 -0.00054
Tl8 -0.00082 0.00044 -0.00017
Tl9 -0.00101 0.00029 0.00038
Tl10 -0.00051 -0.00032 -0.00080
Tl11 0.00092 0.00068 -0.00208
Tl12 -0.00058 0.00105 0.00037
Tl13 -0.00258 0.00260 0.00222
Tl14 -0.00021 0.00099 -0.00063
Tl15 -0.00033 -0.00156 0.00049
Tl16 0.00032 -0.00120 0.00017

Cl2 moved by -0.00003 -0.01500 0.00000; energy -267913.613995
Cl1 0.00239 0.00322 0.00017
Cl2 0.01943 0.04053 -0.00272
Cl3 -0.00015 0.00048 0.00054
Cl4 0.00003 0.00087 0.00078
Sc1 -0.01493 -0.01471 0.00150
Sc2 0.00020 0.00021 -0.00118
Fe1 0.00024 0.00329 0.00169
Fe2 0.00068 0.00063 -0.00053
Br1 -0.00158 -0.00239 -0.00009
Br2 -0.00380 -0.00712 -0.00405
Br3 0.00021 -0.00271 -0.00016
Br4 -0.00047 -0.00033 0.00052
Br5 0.00032 -0.00151 -0.00053
Br6 0.00108 -0.00124 -0.00018
Br7 -0.00346 -0.00160 -0.00017
Br8 -0.00112 -0.00423 -0.00040
Br9 0.00006 0.00008 0.00060
Br10 -0.00058 -0.00141 -0.00076
Br11 -0.00015 -0.00048 -0.00178
Br12 0.00005 0.00154 0.00055
Br13 0.00036 -0.00076 -0.00001
Br14 0.00068 0.00211 -0.00108
Br15 -0.00018 -0.00013 0.00077
Br16 -0.00132 0.00065 -0.00015
Br17 -0.00043 -0.00034 0.00068
Br18 0.00111 -0.00063 -0.00021
Br19 0.00017 0.00013 0.00053
Br20 0.00038 -0.00057 -0.00014
Br21 -0.00317 -0.00464 0.00527
Br22 0.00015 -0.00016 -0.00003
Br23 0.00004 -0.00196 0.00089
Br24 -0.00008 0.00119 0.00176
Tl1 0.00037 -0.00129 0.00079
Tl2 -0.00045 0.00055 0.00110
Tl3 -0.00016 -0.00008 -0.00052
Tl4 -0.00045 0.00112 0.00005
Tl5 -0.00064 -0.00068 -0.00053
Tl6 0.00086 -0.00394 0.00020
Tl7 0.00037 0.00036 -0.00012
Tl8 0.00058 -0.00173 0.00054
Tl9 0.00055 0.00010 -0.00122
Tl10 -0.00015 0.00002 0.00017
Tl11 -0.00011 -0.00155 -0.00139
Tl12 0.00034 0.00036 0.00173
Tl13 0.00221 -0.00391 -0.00108
Tl14 -0.00030 0.00095 -0.00098
Tl15 0.00055 0.00224 -0.00013
Tl16 0.00026 -0.00055 -0.00069

Cl2 moved by 0.00003 0.00492 0.01417; energy -267913.614123
Cl1 -0.00595 0.00100 0.00157
Cl2 -0.00226 -0.01037 -0.02164
Cl3 -0.00109 0.00064 0.00164
Cl4 -0.00005 0.00077 0.00081
Sc1 0.00398 0.00419 0.00828
Sc2 0.00055 0.00092 -0.00177
Fe1 0.00043 -0.00073 0.00217
Fe2 0.00121 -0.00016 -0.00231
Br1 -0.00021 -0.00010 -0.00080
Br2 0.00373 0.00528 0.00066
Br3 -0.00016 0.00000 -0.00059
Br4 -0.00024 -0.00070 0.00075
Br5 -0.00008 0.00072 -0.00054
Br6 -0.00099 0.00089 -0.00019
Br7 0.00019 -0.00025 -0.00020
Br8 0.00080 0.00057 -0.00053
Br9 -0.00023 -0.00025 0.00104
Br10 0.00046 0.00110 -0.00070
Br11 -0.00049 -0.00011 -0.00004
Br12 0.00049 0.00114 0.00100
Br13 0.00024 -0.00063 0.00024
Br14 0.00378 -0.00091 -0.00002
Br15 -0.00060 0.00044 0.00165
Br16 -0.00145 0.00093 0.00167
Br17 -0.00058 -0.00086 0.00204
Br18 0.00097 -0.00049 0.00034
Br19 0.00003 0.00000 0.00042
Br20 0.00041 0.00002 0.00066
Br21 -0.00177 -0.00255 0.00053
Br22 0.00010 -0.00006 0.00068
Br23 0.00004 -0.00142 0.00046
Br24 0.00039 0.00084 -0.00103
Tl1 0.00096 -0.00030 0.00468
Tl2 -0.00016 -0.00106 0.00018
Tl3 -0.00025 -0.00004 -0.00008
Tl4 -0.00029 0.00037 -0.00021
Tl5 -0.00078 -0.00044 -0.00116
Tl6 -0.00056 0.00221 0.00166
Tl7 0.00032 0.00017 -0.00114
Tl8 0.00008 -0.00061 0.00125
Tl9 0.00005 0.00061 -0.00048
Tl10 -0.00021 -0.00083 -0.00077
Tl11 0.00050 -0.00104 -0.00209
Tl12 -0.00033 0.00049 0.00068
Tl13 -0.00095 0.00019 0.00218
Tl14 -0.00035 0.00082 -0.00129
Tl15 0.00006 -0.00005 0.00096
Tl16 0.00023 -0.00035 -0.00063

Cl2 moved by -0.00003 -0.00492 -0.01417; energy -267913.614116
Cl1 0.00706 0.00009 -0.00120
Cl2 0.00191 0.01073 0.02193
Cl3 0.00036 0.00015 -0.00058
Cl4 0.00006 0.00118 0.00053
Sc1 -0.00361 -0.00412 -0.00677
Sc2 -0.00081 -0.00110 0.00029
Fe1 0.00025 0.00110 0.00036
Fe2 0.00043 0.00164 0.00107
Br1 0.00010 0.00039 -0.00005
Br2 -0.00349 -0.00617 -0.00187
Br3 0.00017 -0.00140 -0.00005
Br4 -0.00034 0.00038 -0.00038
Br5 0.00002 -0.00006 -0.00011
Br6 -0.00011 -0.00037 0.00009
Br7 -0.00057 -0.00035 -0.00047
Br8 0.00007 -0.00139 -0.00045
Br9 0.00088 0.00042 -0.00020
Br10 -0.00052 -0.00126 -0.00023
Br11 0.00029 -0.00175 -0.00136
Br12 -0.00042 0.00120 0.00078
Br13 0.00047 -0.00092 -0.00043
Br14 -0.00452 0.00073 -0.00149
Br15 0.00041 -0.00092 -0.00002
Br16 -0.00118 0.00049 -0.00147
Br17 0.00001 0.00066 -0.00230
Br18 0.00115 -0.00080 -0.00037
Br19 0.00036 0.00042 0.00001
Br20 -0.00009 -0.00171 -0.00110
Br21 0.00276 0.00343 -0.00070
Br22 0.00021 -0.00016 -0.00028
Br23 0.00012 -0.00125 0.00047
Br24 -0.00034 0.00212 0.00098
Tl1 -0.00014 -0.00049 -0.00259
Tl2 -0.00046 -0.00015 0.00104
Tl3 -0.00007 -0.00053 -0.00029
Tl4 -0.00011 0.00056 0.00047
Tl5 -0.00065 -0.00085 0.00001
Tl6 0.00024 -0.00116 -0.00071
Tl7 0.00023 0.00117 0.00048
Tl8 -0.00030 -0.00065 -0.00088
Tl9 -0.00051 -0.00023 -0.00037
Tl10 -0.00045 0.00056 0.00012
Tl11 0.00032 0.00019 -0.00152
Tl12 0.00009 0.00092 0.00142
Tl13 0.00040 -0.00118 -0.00102
Tl14 -0.00017 0.00112 -0.00033
Tl15 0.00017 0.00072 -0.00060
Tl16 0.00035 -0.00141 0.00012

Cl3 moved by 0.01500 0.00001 0.00002; energy -267913.614018
Cl1 0.00013 0.00045 0.00066
Cl2 -0.00051 -0.00010 -0.00047
Cl3 -0.03726 -0.01440 -0.01143
Cl4 0.00104 0.00205 0.00025
Sc1 0.00102 0.00025 0.00049
Sc2 -0.00119 -0.00101 -0.00081
Fe1 0.00013 -0.00019 0.00123
Fe2 0.01127 0.01158 0.00847
Br1 0.00005 0.00021 -0.00035
Br2 -0.00004 -0.00052 -0.00052
Br3 0.00025 -0.00022 0.00007
Br4 0.00020 0.00034 0.00033
Br5 0.00003 0.00034 -0.00033
Br6 -0.00055 0.00026 0.00001
Br7 -0.00031 -0.00048 0.00007
Br8 0.00050 -0.00041 -0.00037
Br9 0.00055 0.00032 0.00024
Br10 0.00022 0.00024 -0.00070
Br11 0.00008 -0.00094 -0.00049
Br12 0.00639 0.00029 0.00400
Br13 0.00050 -0.00054 -0.00012
Br14 -0.00051 -0.00016 -0.00062
Br15 0.00104 0.00552 0.00007
Br16 0.01251 0.00232 0.00722
Br17 0.00033 -0.00034 -0.00024
Br18 0.00271 -0.00612 -0.00335
Br19 0.00118 0.00161 -0.00046
Br20 0.00033 -0.00010 0.00039
Br21 0.00023 0.00027 -0.00011
Br22 -0.00183 -0.00074 -0.00051
Br23 -0.00027 -0.00091 0.00042
Br24 -0.00019 0.00127 0.00096
Tl1 0.00023 -0.00048 0.00087
Tl2 -0.00036 -0.00041 0.00007
Tl3 0.00012 -0.00028 0.00010
Tl4 -0.00037 0.00015 0.00021
Tl5 -0.00094 -0.00157 -0.00183
Tl6 -0.00030 0.00062 0.00035
Tl7 -0.00086 0.00012 -0.00036
Tl8 -0.00025 -0.00044 -0.00009
Tl9 0.00004 0.00035 -0.00062
Tl10 -0.00018 0.00063 -0.00080
Tl11 0.00212 0.00142 -0.00358
Tl12 0.00013 0.00077 0.00125
Tl13 -0.00020 -0.00051 0.00050
Tl14 0.00055 0.00072 -0.00088
Tl15 0.00026 0.00026 0.00003
Tl16 0.00197 -0.00148 0.00076

Cl3 moved by -0.01500 -0.00001 -0.00002; energy -267913.614029
Cl1 0.00088 0.00062 -0.00032
Cl2 0.00010 0.00035 0.00090
Cl3 0.03657 0.01548 0.01275
Cl4 -0.00102 -0.00006 0.00108
Sc1 -0.00048 -0.00009 0.00106
Sc2 0.00093 0.00079 -0.00067
Fe1 0.00054 0.00056 0.00130
Fe2 -0.00951 -0.01033 -0.00992
Br1 -0.00017 0.00008 -0.00049
Br2 0.00021 -0.00046 -0.00069
Br3 -0.00024 -0.00116 -0.00071
Br4 -0.00076 -0.00066 0.00004
Br5 -0.00009 0.00032 -0.00032
Br6 -0.00055 0.00027 -0.00011
Br7 0.00000 -0.00009 -0.00074
Br8 0.00037 -0.00041 -0.00061
Br9 0.00011 -0.00014 0.00060
Br10 -0.00027 -0.00037 -0.00021
Br11 -0.00026 -0.00095 -0.00091
Br12 -0.00620 0.00204 -0.00216
Br13 0.00020 -0.00101 -0.00007
Br14 -0.00024 -0.00002 -0.00085
Br15 -0.00119 -0.00597 0.00155
Br16 -0.01539 -0.00100 -0.00721
Br17 -0.00088 0.00016 -0.00006
Br18 -0.00062 0.00479 0.00330
Br19 -0.00079 -0.00116 0.00087
Br20 -0.00002 -0.00157 -0.00080
Br21 0.00076 0.00062 -0.00012
Br22 0.00212 0.00052 0.00105
Br23 0.00042 -0.00174 0.00050
Br24 0.00024 0.00169 -0.00100
Tl1 0.00059 -0.00023 0.00091
Tl2 -0.00027 -0.00080 0.00114
Tl3 -0.00043 -0.00028 -0.00048
Tl4 -0.00004 0.00077 0.00007
Tl5 -0.00025 0.00027 0.00055
Tl6 -0.00001 0.00038 0.00061
Tl7 0.00139 0.00123 -0.00030
Tl8 0.00001 -0.00082 0.00045
Tl9 -0.00049 0.00004 -0.00020
Tl10 -0.00047 -0.00091 0.00016
Tl11 -0.00157 -0.00235 0.00034
Tl12 -0.00036 0.00063 0.00083
Tl13 -0.00035 -0.00046 0.00064
Tl14 -0.00105 0.00121 -0.00073
Tl15 -0.00002 0.00040 0.00033
Tl16 -0.00143 -0.00019 -0.00134

Cl3 moved by 0.00003 0.01500 0.00000; energy -267913.613895
Cl1 0.00058 0.00019 -0.00038
Cl2 -0.00037 0.00004 0.00049
Cl3 -0.01490 -0.05403 -0.02872
Cl4 -0.00091 0.00136 0.00026
Sc1 0.00037 0.00068 -0.00087
Sc2 -0.00106 -0.00214 -0.00078
Fe1 0.00027 -0.00030 0.00078
Fe2 0.00924 0.03144 0.02206
Br1 0.00004 0.00037 -0.00023
Br2 0.00015 -0.00031 0.00019
Br3 0.00048 0.00018 0.00043
Br4 0.00014 0.00009 -0.00010
Br5 -0.00006 0.00019 -0.00008
Br6 -0.00051 0.00035 -0.00032
Br7 -0.00025 -0.00057 0.00078
Br8 0.00044 -0.00043 -0.00040
Br9 0.00040 0.00099 0.00002
Br10 -0.00011 0.00005 -0.00069
Br11 -0.00014 -0.00108 0.00003
Br12 0.00016 0.00036 0.00076
Br13 0.00007 0.00015 0.00008
Br14 -0.00035 -0.00007 -0.00021
Br15 0.00666 0.01248 -0.00202
Br16 0.00443 -0.00149 0.00171
Br17 -0.00043 0.00206 -0.00010
Br18 -0.00633 0.00712 0.00480
Br19 0.00224 0.00285 -0.00094
Br20 0.00079 0.00211 0.00196
Br21 -0.00005 0.00052 0.00159
Br22 -0.00063 -0.00351 0.00255
Br23 -0.00047 -0.00007 -0.00006
Br24 0.00038 0.00188 -0.00249
Tl1 0.00022 -0.00129 0.00050
Tl2 -0.00048 0.00022 0.00027
Tl3 -0.00021 -0.00010 0.00015
Tl4 -0.00050 -0.00046 0.00043
Tl5 -0.00229 0.00121 0.00049
Tl6 -0.00013 0.00059 -0.00014
Tl7 -0.00008 -0.00013 -0.00066
Tl8 -0.00018 -0.00039 -0.00003
Tl9 -0.00071 -0.00058 -0.00122
Tl10 0.00072 -0.00061 0.00124
Tl11 0.00229 0.00179 -0.00191
Tl12 0.00031 0.00055 -0.00035
Tl13 -0.00016 -0.00064 0.00086
Tl14 0.00032 -0.00154 -0.00042
Tl15 0.00018 0.00001 -0.00013
Tl16 0.00045 -0.00010 0.00084

Cl3 moved by -0.00003 -0.01500 0.00000; energy -267913.613874
Cl1 0.00044 0.00089 0.00070
Cl2 -0.00005 0.00021 -0.00009
Cl3 0.01502 0.05666 0.03193
Cl4 0.00090 0.00058 0.00108
Sc1 0.00017 -0.00047 0.00243
Sc2 0.00077 0.00194 -0.00070
Fe1 0.00040 0.00065 0.00175
Fe2 -0.00840 -0.03164 -0.02541
Br1 -0.00016 -0.00008 -0.00062
Br2 0.00001 -0.00067 -0.00140
Br3 -0.00046 -0.00155 -0.00105
Br4 -0.00072 -0.00043 0.00047
Br5 0.00000 0.00047 -0.00056
Br6 -0.00058 0.00018 0.00022
Br7 -0.00006 0.00000 -0.00144
Br8 0.00043 -0.00039 -0.00057
Br9 0.00027 -0.00082 0.00081
Br10 0.00007 -0.00017 -0.00024
Br11 -0.00004 -0.00081 -0.00143
Br12 -0.00008 0.00198 0.00099
Br13 0.00063 -0.00170 -0.00027
Br14 -0.00040 -0.00011 -0.00127
Br15 -0.00706 -0.01329 0.00370
Br16 -0.00701 0.00296 -0.00143
Br17 -0.00014 -0.00223 -0.00020
Br18 0.00860 -0.00855 -0.00495
Br19 -0.00179 -0.00234 0.00132
Br20 -0.00047 -0.00382 -0.00238
Br21 0.00103 0.00037 -0.00178
Br22 0.00094 0.00330 -0.00204
Br23 0.00062 -0.00258 0.00099
Br24 -0.00033 0.00109 0.00241
Tl1 0.00060 0.00058 0.00129
Tl2 -0.00014 -0.00142 0.00093
Tl3 -0.00011 -0.00046 -0.00052
Tl4 0.00011 0.00139 -0.00016
Tl5 0.00087 -0.00245 -0.00165
Tl6 -0.00017 0.00042 0.00111
Tl7 0.00061 0.00145 0.00000
Tl8 -0.00007 -0.00088 0.00041
Tl9 0.00027 0.00101 0.00041
Tl10 -0.00138 0.00030 -0.00188
Tl11 -0.00152 -0.00262 -0.00152
Tl12 -0.00054 0.00085 0.00244
Tl13 -0.00039 -0.00034 0.00029
Tl14 -0.00084 0.00347 -0.00118
Tl15 0.00005 0.00065 0.00048
Tl16 0.00007 -0.00156 -0.00141

Cl3 moved by 0.00003 0.00492 0.01417; energy -267913.613698
Cl1 0.00016 -0.00011 0.00477
Cl2 -0.00031 0.00010 0.00141
Cl3 -0.01608 -0.04478 -0.06943
Cl4 0.00004 0.00072 0.00039
Sc1 0.00046 -0.00085 -0.00302
Sc2 -0.00089 -0.00126 0.00032
Fe1 0.00030 0.00004 -0.00013
Fe2 0.01206 0.03486 0.03699
Br1 0.00003 0.00037 0.00016
Br2 0.00009 0.00030 0.00095
Br3 0.00051 0.00029 0.00065
Br4 0.00018 0.00012 -0.00101
Br5 -0.00012 0.00004 0.00044
Br6 -0.00050 0.00024 0.00002
Br7 -0.00013 -0.00042 0.00100
Br8 0.00047 -0.00048 -0.00017
Br9 0.00042 0.00065 0.00013
Br10 -0.00013 -0.00040 -0.00017
Br11 -0.00019 -0.00101 0.00025
Br12 0.00062 0.00055 0.00117
Br13 0.00023 -0.00030 -0.00049
Br14 -0.00022 -0.00015 0.00064
Br15 0.00239 0.00382 -0.00356
Br16 0.00787 0.00035 0.00249
Br17 0.00016 0.00048 -0.00033
Br18 -0.00544 0.00634 0.00248
Br19 0.00076 0.00071 -0.00041
Br20 0.00094 0.00240 0.00224
Br21 -0.00001 0.00090 0.00225
Br22 -0.00125 -0.00149 0.01729
Br23 -0.00064 -0.00011 -0.00018
Br24 0.00013 0.00124 -0.00012
Tl1 0.00019 -0.00103 -0.00005
Tl2 -0.00113 -0.00008 -0.00053
Tl3 0.00016 0.00019 -0.00044
Tl4 -0.00019 -0.00009 0.00061
Tl5 -0.00385 0.00060 0.00333
Tl6 -0.00006 0.00037 -0.00058
Tl7 -0.00013 -0.00022 -0.00020
Tl8 -0.00025 -0.00009 -0.00080
Tl9 -0.00119 -0.00169 -0.00117
Tl10 -0.00012 0.00124 0.00079
Tl11 0.00201 0.00054 -0.00003
Tl12 0.00068 -0.00018 -0.00073
Tl13 -0.00009 0.00001 -0.00013
Tl14 0.00008 -0.00077 0.00017
Tl15 0.00015 -0.00013 -0.00051
Tl16 0.00186 -0.00181 0.00323

Cl3 moved by -0.00003 -0.00492 -0.01417; energy -267913.613660
Cl1 0.00085 0.00114 -0.00429
Cl2 -0.00011 0.00015 -0.00099
Cl3 0.01650 0.04880 0.07343
Cl4 -0.00002 0.00122 0.00095
Sc1 0.00008 0.00101 0.00455
Sc2 0.00063 0.00108 -0.00178
Fe1 0.00037 0.00031 0.00265
Fe2 -0.01167 -0.03663 -0.04086
Br1 -0.00015 -0.00008 -0.00100
Br2 0.00008 -0.00128 -0.00216
Br3 -0.00049 -0.00166 -0.00127
Br4 -0.00075 -0.00045 0.00136
Br5 0.00006 0.00062 -0.00109
Br6 -0.00059 0.00029 -0.00012
Br7 -0.00017 -0.00015 -0.00167
Br8 0.00040 -0.00034 -0.00080
Br9 0.00024 -0.00049 0.00071
Br10 0.00009 0.00028 -0.00075
Br11 0.00001 -0.00087 -0.00164
Br12 -0.00053 0.00178 0.00058
Br13 0.00047 -0.00127 0.00029
Br14 -0.00053 -0.00003 -0.00211
Br15 -0.00256 -0.00423 0.00523
Br16 -0.01061 0.00110 -0.00225
Br17 -0.00071 -0.00068 0.00003
Br18 0.00767 -0.00774 -0.00253
Br19 -0.00039 -0.00031 0.00084
Br20 -0.00063 -0.00412 -0.00269
Br21 0.00097 0.00002 -0.00241
Br22 0.00160 0.00131 -0.01739
Br23 0.00079 -0.00254 0.00110
Br24 -0.00009 0.00172 0.00011
Tl1 0.00063 0.00034 0.00182
Tl2 0.00052 -0.00113 0.00172
Tl3 -0.00048 -0.00076 0.00004
Tl4 -0.00021 0.00101 -0.00032
Tl5 0.00254 -0.00186 -0.00449
Tl6 -0.00023 0.00063 0.00154
Tl7 0.00066 0.00156 -0.00047
Tl8 -0.00001 -0.00117 0.00117
Tl9 0.00074 0.00210 0.00037
Tl10 -0.00054 -0.00153 -0.00143
Tl11 -0.00123 -0.00140 -0.00337
Tl12 -0.00092 0.00159 0.00282
Tl13 -0.00045 -0.00098 0.00126
Tl14 -0.00059 0.00272 -0.00178
Tl15 0.00008 0.00079 0.00087
Tl16 -0.00133 0.00012 -0.00378

Cl4 moved by 0.01500 0.00001 0.00002; energy -267913.614052
Cl1 0.00067 0.00039 0.00007
Cl2 -0.00023 0.00011 0.00016
Cl3 0.00066 -0.00053 0.00088
Cl4 -0.03311 0.01838 0.01522
Sc1 -0.00005 0.00061 0.00097
Sc2 0.00941 -0.01231 -0.01032
Fe1 0.00098 0.00010 0.00142
Fe2 -0.00029 0.00147 -0.00054
Br1 -0.00042 0.00024 -0.00083
Br2 0.00054 -0.00128 -0.00127
Br3 -0.00011 -0.00067 -0.00038
Br4 -0.00210 0.00059 0.00104
Br5 -0.00029 0.00052 -0.00016
Br6 -0.00075 0.00042 0.00073
Br7 -0.00004 -0.00027 -0.00052
Br8 0.00024 -0.00018 -0.00099
Br9 0.00087 -0.00379 0.00101
Br10 -0.00015 0.00000 -0.00058
Br11 -0.00048 -0.00149 -0.00064
Br12 -0.00022 0.00142 -0.00033
Br13 0.00160 -0.00292 -0.00181
Br14 -0.00011 -0.00035 -0.00055
Br15 0.00015 -0.00049 0.00102
Br16 -0.00003 -0.00088 0.00087
Br17 0.00038 0.00399 0.00228
Br18 0.00177 -0.00028 0.00014
Br19 0.01157 -0.00128 -0.00563
Br20 0.00030 -0.00107 -0.00018
Br21 0.00057 0.00044 -0.00014
Br22 0.00065 -0.00061 0.00009
Br23 0.00030 -0.00137 0.00020
Br24 0.00621 0.00249 -0.00302
Tl1 0.00062 -0.00085 0.00128
Tl2 0.00066 -0.00152 0.00018
Tl3 0.00068 -0.00191 0.00095
Tl4 0.00005 0.00036 -0.00003
Tl5 0.00100 -0.00002 -0.00171
Tl6 0.00008 0.00055 0.00068
Tl7 0.00109 0.00098 -0.00036
Tl8 -0.00004 -0.00064 0.00032
Tl9 -0.00029 -0.00004 0.00023
Tl10 -0.00059 0.00006 -0.00027
Tl11 0.00069 -0.00040 -0.00201
Tl12 -0.00033 0.00100 0.00096
Tl13 -0.00033 -0.00067 0.00086
Tl14 -0.00143 0.00158 -0.00081
Tl15 -0.00008 0.00015 0.00037
Tl16 -0.00026 -0.00005 0.00118

Cl4 moved by -0.01500 -0.00001 -0.00002; energy -267913.614053
Cl1 0.00034 0.00068 0.00029
Cl2 -0.00019 0.00015 0.00026
Cl3 -0.00140 0.00129 0.00020
Cl4 0.03301 -0.01657 -0.01402
Sc1 0.00059 -0.00044 0.00058
Sc2 -0.00951 0.01228 0.00898
Fe1 -0.00031 0.00026 0.00112
Fe2 0.00194 0.00002 -0.00069
Br1 0.00029 0.00004 0.00001
Br2 -0.00037 0.00030 0.00004
Br3 0.00012 -0.00072 -0.00026
Br4 0.00151 -0.00091 -0.00078
Br5 0.00023 0.00014 -0.00049
Br6 -0.00034 0.00010 -0.00085
Br7 -0.00026 -0.00030 -0.00015
Br8 0.00063 -0.00064 0.00001
Br9 -0.00017 0.00394 -0.00016
Br10 0.00011 -0.00013 -0.00035
Br11 0.00029 -0.00040 -0.00076
Br12 0.00031 0.00093 0.00210
Br13 -0.00088 0.00128 0.00156
Br14 -0.00064 0.00017 -0.00092
Br15 -0.00035 0.00002 0.00062
Br16 -0.00260 0.00227 -0.00062
Br17 -0.00095 -0.00413 -0.00256
Br18 0.00036 -0.00100 -0.00016
Br19 -0.01136 0.00181 0.00623
Br20 0.00001 -0.00063 -0.00025
Br21 0.00042 0.00045 -0.00008
Br22 -0.00033 0.00038 0.00032
Br23 -0.00014 -0.00129 0.00072
Br24 -0.00606 0.00050 0.00289
Tl1 0.00021 0.00015 0.00049
Tl2 -0.00126 0.00028 0.00099
Tl3 -0.00122 0.00141 -0.00149
Tl4 -0.00043 0.00058 0.00031
Tl5 -0.00248 -0.00135 0.00063
Tl6 -0.00038 0.00046 0.00029
Tl7 -0.00055 0.00037 -0.00031
Tl8 -0.00021 -0.00062 0.00005
Tl9 -0.00018 0.00041 -0.00107
Tl10 -0.00008 -0.00033 -0.00037
Tl11 0.00014 -0.00046 -0.00143
Tl12 0.00008 0.00041 0.00113
Tl13 -0.00020 -0.00031 0.00029
Tl14 0.00091 0.00035 -0.00081
Tl15 0.00031 0.00051 -0.00001
Tl16 0.00106 -0.00169 -0.00156

Cl4 moved by 0.00003 0.01500 0.00000; energy -267913.613847
Cl1 0.00036 0.00083 0.00038
Cl2 -0.00020 0.00023 -0.00004
Cl3 0.00067 0.00079 0.00013
Cl4 0.01795 -0.06183 -0.03591
Sc1 0.00041 -0.00063 0.00019
Sc2 -0.01075 0.03797 0.02723
Fe1 0.00025 0.00078 0.00002
Fe2 0.00192 -0.00110 -0.00077
Br1 -0.00022 -0.00009 -0.00151
Br2 -0.00070 0.00091 0.00054
Br3 -0.00006 -0.00049 0.00045
Br4 0.00057 -0.00371 0.00285
Br5 0.00042 0.00019 0.00114
Br6 -0.00045 0.00023 0.00020
Br7 -0.00019 -0.00031 -0.00015
Br8 0.00060 -0.00073 0.00076
Br9 -0.00484 0.00948 -0.00237
Br10 -0.00003 0.00000 0.00002
Br11 0.00041 0.00033 -0.00127
Br12 -0.00031 0.00172 -0.00187
Br13 -0.00166 0.00704 0.00557
Br14 -0.00032 0.00007 -0.00104
Br15 -0.00019 0.00078 0.00040
Br16 -0.00382 0.00364 -0.00113
Br17 0.00594 0.00602 0.00318
Br18 0.00117 0.00159 0.00013
Br19 -0.00532 -0.00218 0.00154
Br20 0.00046 0.00007 -0.00004
Br21 0.00051 0.00026 0.00020
Br22 -0.00027 0.00006 -0.00025
Br23 0.00016 -0.00146 0.00128
Br24 0.00005 0.00065 -0.00025
Tl1 -0.00064 -0.00101 0.00254
Tl2 -0.00045 -0.00064 0.00029
Tl3 -0.00182 0.00191 -0.00021
Tl4 -0.00078 0.00030 -0.00140
Tl5 -0.00069 0.00012 0.00044
Tl6 -0.00031 0.00023 0.00010
Tl7 -0.00049 -0.00210 0.00028
Tl8 -0.00022 -0.00085 0.00055
Tl9 -0.00007 0.00114 -0.00088
Tl10 0.00004 -0.00139 -0.00088
Tl11 0.00050 -0.00026 -0.00137
Tl12 0.00024 -0.00020 0.00133
Tl13 -0.00022 -0.00025 0.00038
Tl14 0.00026 -0.00007 -0.00110
Tl15 0.00017 0.00052 -0.00053
Tl16 0.00199 0.00141 0.00088

Cl4 moved by -0.00003 -0.01500 0.00000; energy -267913.613827
Cl1 0.00066 0.00024 -0.00002
Cl2 -0.00021 0.00002 0.00047
Cl3 -0.00144 0.00002 0.00094
Cl4 -0.01704 0.06179 0.03492
Sc1 0.00012 0.00081 0.00136
Sc2 0.00958 -0.03616 -0.02641
Fe1 0.00043 -0.00046 0.00250
Fe2 -0.00028 0.00257 -0.00046
Br1 0.00010 0.00037 0.00069
Br2 0.00088 -0.00191 -0.00178
Br3 0.00007 -0.00090 -0.00109
Br4 -0.00114 0.00335 -0.00256
Br5 -0.00049 0.00047 -0.00181
Br6 -0.00064 0.00030 -0.00028
Br7 -0.00012 -0.00026 -0.00053
Br8 0.00026 -0.00008 -0.00175
Br9 0.00536 -0.00909 0.00316
Br10 -0.00001 -0.00013 -0.00093
Br11 -0.00060 -0.00222 -0.00014
Br12 0.00040 0.00061 0.00368
Br13 0.00236 -0.00853 -0.00573
Br14 -0.00043 -0.00026 -0.00043
Br15 0.00000 -0.00124 0.00123
Br16 0.00127 -0.00230 0.00141
Br17 -0.00640 -0.00611 -0.00340
Br18 0.00094 -0.00288 -0.00016
Br19 0.00574 0.00255 -0.00117
Br20 -0.00015 -0.00177 -0.00039
Br21 0.00048 0.00064 -0.00043
Br22 0.00059 -0.00027 0.00067
Br23 0.00000 -0.00120 -0.00035
Br24 -0.00001 0.00232 0.00023
Tl1 0.00145 0.00033 -0.00076
Tl2 -0.00011 -0.00065 0.00086
Tl3 0.00145 -0.00250 -0.00019
Tl4 0.00038 0.00064 0.00167
Tl5 -0.00081 -0.00151 -0.00152
Tl6 0.00002 0.00077 0.00088
Tl7 0.00103 0.00344 -0.00094
Tl8 -0.00003 -0.00040 -0.00019
Tl9 -0.00039 -0.00077 0.00005
Tl10 -0.00070 0.00111 0.00023
Tl11 0.00032 -0.00060 -0.00207
Tl12 -0.00048 0.00160 0.00077
Tl13 -0.00031 -0.00072 0.00075
Tl14 -0.00077 0.00202 -0.00052
Tl15 0.00006 0.00014 0.00089
Tl16 -0.00137 -0.00321 -0.00137

Cl4 moved by 0.00003 0.00492 0.01417; energy -267913.613654
Cl1 0.00037 0.00080 0.00082
Cl2 -0.00027 0.00006 0.00030
Cl3 -0.00041 0.00014 0.00025
Cl4 0.02017 -0.05444 -0.07392
Sc1 0.00038 -0.00020 -0.00087
Sc2 -0.01371 0.04290 0.04061
Fe1 0.00011 -0.00072 -0.00160
Fe2 0.00162 -0.00029 0.00029
Br1 0.00027 -0.00117 0.00479
Br2 -0.00076 0.00105 0.00080
Br3 0.00007 0.00014 0.00116
Br4 0.00090 -0.00074 0.01429
Br5 0.00035 0.00051 0.00169
Br6 -0.00052 0.00027 0.00106
Br7 -0.00019 -0.00039 0.00012
Br8 0.00047 -0.00057 0.00091
Br9 -0.00140 0.00266 -0.00371
Br10 -0.00019 -0.00004 0.00094
Br11 0.00053 0.00025 -0.00132
Br12 -0.00005 0.00094 0.00075
Br13 -0.00186 0.00713 0.00644
Br14 -0.00030 -0.00037 -0.00057
Br15 -0.00016 0.00037 0.00050
Br16 -0.00189 0.00115 -0.00043
Br17 0.00480 0.00480 0.00084
Br18 0.00052 -0.00014 -0.00016
Br19 -0.00731 -0.00043 0.00195
Br20 0.00031 -0.00037 -0.00057
Br21 0.00059 0.00010 0.00079
Br22 -0.00030 0.00001 -0.00109
Br23 0.00021 -0.00137 0.00146
Br24 -0.00048 0.00071 0.00021
Tl1 0.00012 0.00043 0.00212
Tl2 -0.00005 -0.00152 0.00034
Tl3 -0.00182 0.00070 0.00115
Tl4 -0.00115 -0.00055 -0.00178
Tl5 -0.00259 -0.00175 0.00321
Tl6 -0.00026 0.00008 -0.00033
Tl7 -0.00020 -0.00119 0.00087
Tl8 -0.00037 -0.00006 -0.00053
Tl9 0.00064 0.00081 -0.00173
Tl10 0.00007 -0.00104 -0.00144
Tl11 0.00017 0.00007 -0.00193
Tl12 -0.00012 0.00026 0.00155
Tl13 -0.00006 0.00000 -0.00031
Tl14 0.00027 -0.00007 -0.00057
Tl15 0.00008 0.00028 -0.00095
Tl16 0.00342 0.00077 0.00363

Cl4 moved by -0.00003 -0.00492 -0.01417; energy -267913.613643
Cl1 0.00064 0.00027 -0.00047
Cl2 -0.00014 0.00020 0.00012
Cl3 -0.00033 0.00066 0.00081
Cl4 -0.01905 0.05305 0.07273
Sc1 0.00015 0.00038 0.00243
Sc2 0.01223 -0.03971 -0.03971
Fe1 0.00057 0.00107 0.00416
Fe2 0.00005 0.00175 -0.00155
Br1 -0.00040 0.00153 -0.00577
Br2 0.00094 -0.00206 -0.00203
Br3 -0.00005 -0.00153 -0.00180
Br4 -0.00145 0.00041 -0.01354
Br5 -0.00044 0.00013 -0.00239
Br6 -0.00058 0.00026 -0.00116
Br7 -0.00012 -0.00017 -0.00080
Br8 0.00040 -0.00025 -0.00189
Br9 0.00208 -0.00255 0.00451
Br10 0.00015 -0.00008 -0.00187
Br11 -0.00072 -0.00215 -0.00007
Br12 0.00013 0.00141 0.00098
Br13 0.00254 -0.00861 -0.00653
Br14 -0.00045 0.00019 -0.00090
Br15 -0.00004 -0.00083 0.00112
Br16 -0.00077 0.00030 0.00065
Br17 -0.00530 -0.00494 -0.00115
Br18 0.00161 -0.00112 0.00014
Br19 0.00763 0.00083 -0.00155
Br20 0.00001 -0.00133 0.00015
Br21 0.00040 0.00079 -0.00101
Br22 0.00062 -0.00023 0.00152
Br23 -0.00005 -0.00129 -0.00054
Br24 0.00053 0.00226 -0.00023
Tl1 0.00070 -0.00112 -0.00035
Tl2 -0.00051 0.00024 0.00081
Tl3 0.00147 -0.00126 -0.00157
Tl4 0.00074 0.00147 0.00206
Tl5 0.00109 0.00037 -0.00432
Tl6 -0.00004 0.00093 0.00130
Tl7 0.00074 0.00252 -0.00153
Tl8 0.00013 -0.00121 0.00091
Tl9 -0.00110 -0.00042 0.00091
Tl10 -0.00072 0.00074 0.00080
Tl11 0.00065 -0.00092 -0.00149
Tl12 -0.00012 0.00115 0.00053
Tl13 -0.00049 -0.00097 0.00145
Tl14 -0.00078 0.00200 -0.00103
Tl15 0.00015 0.00038 0.00132
Tl16 -0.00270 -0.00255 -0.00413

Sc1 moved by 0.01500 0.00001 0.00002; energy -267913.613405
Cl1 0.01146 -0.01077 -0.01132
Cl2 0.04158 0.01467 -0.00109
Cl3 0.00037 0.00049 0.00069
Cl4 -0.00031 0.00112 0.00074
Sc1 -0.11943 0.00297 0.00416
Sc2 0.00099 -0.00017 -0.00043
Fe1 0.00185 0.00123 0.00172
Fe2 0.00031 0.00075 -0.00077
Br1 -0.00108 -0.00051 -0.00107
Br2 0.00662 -0.00581 -0.00694
Br3 -0.00116 -0.00160 -0.00101
Br4 -0.00075 -0.00006 -0.00007
Br5 -0.00113 0.00005 -0.00003
Br6 -0.00076 0.00027 -0.00012
Br7 0.02870 0.01053 -0.00092
Br8 0.00014 -0.00038 -0.00057
Br9 -0.00019 0.00016 0.00021
Br10 -0.00118 -0.00022 -0.00001
Br11 -0.00119 -0.00059 0.00017
Br12 -0.00118 0.00155 0.00190
Br13 0.00003 -0.00060 0.00001
Br14 0.01034 -0.00721 0.00813
Br15 0.00058 -0.00072 0.00076
Br16 -0.00116 0.00059 -0.00040
Br17 -0.00057 -0.00048 0.00083
Br18 0.00129 -0.00076 -0.00032
Br19 -0.00009 -0.00019 0.00120
Br20 0.00086 -0.00073 -0.00010
Br21 0.01029 -0.00596 0.00720
Br22 0.00075 -0.00046 0.00024
Br23 0.00078 -0.00064 0.00032
Br24 0.00078 0.00215 -0.00013
Tl1 -0.00122 0.00209 -0.00512
Tl2 0.00042 -0.00168 -0.00003
Tl3 0.00043 -0.00100 -0.00001
Tl4 0.00051 -0.00027 0.00028
Tl5 -0.00054 -0.00059 -0.00095
Tl6 0.01277 -0.00589 0.00061
Tl7 0.00045 0.00071 -0.00064
Tl8 0.01209 -0.00645 0.00024
Tl9 -0.00215 0.00265 -0.00584
Tl10 0.00043 -0.00149 -0.00122
Tl11 -0.00014 0.00264 0.00438
Tl12 -0.00089 0.00330 0.00629
Tl13 -0.00500 0.00358 -0.00026
Tl14 -0.00055 0.00102 -0.00053
Tl15 -0.00415 0.00355 -0.00030
Tl16 0.00000 -0.00086 0.00006

Sc1 moved by -0.01500 -0.00001 -0.00002; energy -267913.613390
Cl1 -0.01068 0.01183 0.01171
Cl2 -0.04585 -0.01628 0.00176
Cl3 -0.00113 0.00030 0.00038
Cl4 0.00032 0.00083 0.00060
Sc1 0.12133 -0.00210 -0.00275
Sc2 -0.00125 -0.00003 -0.00104
Fe1 -0.00118 -0.00087 0.00082
Fe2 0.00135 0.00073 -0.00047
Br1 0.00095 0.00081 0.00022
Br2 -0.00633 0.00473 0.00563
Br3 0.00117 0.00019 0.00037
Br4 0.00017 -0.00027 0.00044
Br5 0.00107 0.00060 -0.00063
Br6 -0.00033 0.00026 0.00002
Br7 -0.02640 -0.00980 0.00015
Br8 0.00072 -0.00044 -0.00041
Br9 0.00085 0.00000 0.00062
Br10 0.00113 0.00010 -0.00091
Br11 0.00100 -0.00130 -0.00159
Br12 0.00127 0.00080 -0.00012
Br13 0.00068 -0.00096 -0.00020
Br14 -0.01117 0.00694 -0.00950
Br15 -0.00078 0.00026 0.00087
Br16 -0.00148 0.00084 0.00063
Br17 0.00001 0.00030 -0.00114
Br18 0.00083 -0.00052 0.00029
Br19 0.00048 0.00061 -0.00076
Br20 -0.00054 -0.00097 -0.00033
Br21 -0.00924 0.00691 -0.00750
Br22 -0.00044 0.00024 0.00017
Br23 -0.00062 -0.00202 0.00061
Br24 -0.00074 0.00081 0.00008
Tl1 0.00206 -0.00280 0.00695
Tl2 -0.00102 0.00046 0.00122
Tl3 -0.00076 0.00044 -0.00037
Tl4 -0.00090 0.00118 -0.00001
Tl5 -0.00090 -0.00070 -0.00021
Tl6 -0.01313 0.00699 0.00036
Tl7 0.00008 0.00063 -0.00002
Tl8 -0.01228 0.00509 0.00012
Tl9 0.00166 -0.00226 0.00496
Tl10 -0.00112 0.00124 0.00059
Tl11 0.00101 -0.00350 -0.00785
Tl12 0.00061 -0.00189 -0.00416
Tl13 0.00451 -0.00454 0.00140
Tl14 0.00003 0.00092 -0.00109
Tl15 0.00433 -0.00289 0.00065
Tl16 0.00058 -0.00090 -0.00057

Sc1 moved by 0.00003 0.01500 0.00000; energy -267913.613285
Cl1 -0.01212 0.03520 0.02937
Cl2 0.01570 0.01494 -0.00055
Cl3 -0.00020 0.00097 -0.00064
Cl4 0.00053 0.00026 0.00061
Sc1 0.00260 -0.13539 -0.01700
Sc2 -0.00017 0.00197 -0.00251
Fe1 -0.00142 0.00484 0.00201
Fe2 0.00068 0.00097 0.00113
Br1 -0.00118 -0.00172 -0.00081
Br2 -0.00833 0.02372 0.02085
Br3 -0.00100 -0.00261 -0.00087
Br4 -0.00032 -0.00071 0.00163
Br5 -0.00005 -0.00129 -0.00020
Br6 0.00094 -0.00321 -0.00003
Br7 0.01132 0.01102 -0.00091
Br8 0.00157 -0.00419 -0.00045
Br9 0.00028 -0.00045 0.00186
Br10 -0.00017 -0.00169 -0.00039
Br11 0.00025 0.00070 -0.00256
Br12 0.00024 0.00279 -0.00077
Br13 0.00094 -0.00148 -0.00023
Br14 -0.00711 0.01814 -0.01444
Br15 -0.00064 -0.00004 -0.00016
Br16 -0.00141 0.00084 -0.00105
Br17 -0.00027 -0.00043 0.00102
Br18 0.00104 -0.00054 -0.00112
Br19 0.00012 -0.00013 0.00146
Br20 0.00045 -0.00026 -0.00136
Br21 -0.00648 0.02021 -0.01506
Br22 -0.00032 0.00007 -0.00070
Br23 -0.00039 -0.00359 0.00264
Br24 -0.00060 -0.00091 0.00246
Tl1 0.00369 -0.00155 -0.00338
Tl2 -0.00210 0.00375 0.00319
Tl3 -0.00115 0.00174 -0.00108
Tl4 -0.00131 0.00252 -0.00067
Tl5 -0.00067 -0.00130 0.00001
Tl6 -0.00489 -0.00039 0.00107
Tl7 0.00026 0.00005 0.00029
Tl8 -0.00423 -0.00172 0.00072
Tl9 0.00304 -0.00082 -0.00436
Tl10 -0.00248 0.00449 0.00285
Tl11 0.00362 -0.00491 0.00201
Tl12 0.00248 -0.00339 0.00409
Tl13 0.00460 0.01199 -0.00251
Tl14 -0.00010 0.00130 -0.00173
Tl15 0.00434 0.01074 -0.00243
Tl16 0.00045 -0.00051 -0.00130

Sc1 moved by -0.00003 -0.01500 0.00000; energy -267913.613280
Cl1 0.01404 -0.03598 -0.03119
Cl2 -0.01664 -0.01469 0.00099
Cl3 -0.00055 -0.00018 0.00172
Cl4 -0.00052 0.00169 0.00073
Sc1 -0.00226 0.13598 0.01925
Sc2 -0.00010 -0.00216 0.00103
Fe1 0.00209 -0.00447 0.00053
Fe2 0.00098 0.00050 -0.00237
Br1 0.00106 0.00200 -0.00005
Br2 0.00794 -0.02334 -0.02057
Br3 0.00100 0.00122 0.00024
Br4 -0.00027 0.00038 -0.00125
Br5 -0.00001 0.00194 -0.00045
Br6 -0.00205 0.00374 -0.00007
Br7 -0.01129 -0.01158 0.00023
Br8 -0.00068 0.00337 -0.00052
Br9 0.00039 0.00061 -0.00103
Br10 0.00013 0.00156 -0.00053
Br11 -0.00043 -0.00258 0.00116
Br12 -0.00016 -0.00045 0.00253
Br13 -0.00024 -0.00008 0.00004
Br14 0.00677 -0.01882 0.01386
Br15 0.00044 -0.00042 0.00179
Br16 -0.00122 0.00059 0.00128
Br17 -0.00028 0.00025 -0.00131
Br18 0.00108 -0.00074 0.00109
Br19 0.00027 0.00056 -0.00104
Br20 -0.00013 -0.00143 0.00091
Br21 0.00708 -0.01877 0.01391
Br22 0.00063 -0.00029 0.00111
Br23 0.00055 0.00092 -0.00170
Br24 0.00065 0.00387 -0.00251
Tl1 -0.00287 0.00086 0.00514
Tl2 0.00149 -0.00496 -0.00199
Tl3 0.00083 -0.00230 0.00070
Tl4 0.00091 -0.00160 0.00094
Tl5 -0.00076 0.00001 -0.00117
Tl6 0.00455 0.00137 -0.00011
Tl7 0.00028 0.00128 -0.00095
Tl8 0.00401 0.00047 -0.00034
Tl9 -0.00349 0.00119 0.00353
Tl10 0.00181 -0.00475 -0.00348
Tl11 -0.00280 0.00407 -0.00542
Tl12 -0.00271 0.00477 -0.00201
Tl13 -0.00519 -0.01308 0.00368
Tl14 -0.00042 0.00063 0.00011
Tl15 -0.00406 -0.00995 0.00277
Tl16 0.00013 -0.00124 0.00079

Sc1 moved by 0.00003 0.00492 0.01417; energy -267913.613284
Cl1 -0.01366 0.03609 0.04142
Cl2 0.00306 0.00438 0.00773
Cl3 -0.00058 -0.00097 -0.00309
Cl4 0.00036 0.00019 -0.00081
Sc1 0.00400 -0.06101 -0.12286
Sc2 0.00011 -0.00114 0.00292
Fe1 -0.00081 0.00218 -0.00009
Fe2 0.00099 0.00288 0.00529
Br1 -0.00050 -0.00048 0.00064
Br2 -0.00873 0.02402 0.02907
Br3 -0.00049 -0.00134 0.00066
Br4 -0.00047 0.00086 -0.00166
Br5 0.00003 -0.00030 0.00121
Br6 0.00036 -0.00106 0.00087
Br7 0.00339 0.00349 0.00544
Br8 0.00150 -0.00189 0.00043
Br9 0.00013 0.00110 -0.00139
Br10 -0.00005 -0.00086 0.00116
Br11 -0.00016 -0.00062 -0.00109
Br12 -0.00027 0.00148 0.00049
Br13 0.00062 -0.00150 -0.00155
Br14 0.00655 -0.00863 0.02075
Br15 0.00036 -0.00065 -0.00206
Br16 -0.00118 0.00055 -0.00208
Br17 -0.00021 0.00020 -0.00095
Br18 0.00115 -0.00080 -0.00199
Br19 0.00021 0.00045 -0.00055
Br20 -0.00002 -0.00205 -0.00321
Br21 0.00588 -0.00673 0.01898
Br22 0.00050 -0.00037 -0.00244
Br23 0.00038 -0.00091 0.00139
Br24 0.00026 0.00183 0.00078
Tl1 -0.00333 -0.00276 0.00233
Tl2 -0.00297 0.00360 0.00359
Tl3 0.00100 -0.00165 0.00018
Tl4 0.00109 -0.00097 0.00040
Tl5 -0.00064 -0.00083 0.00143
Tl6 -0.00417 0.00071 -0.00486
Tl7 0.00019 0.00051 0.00164
Tl8 -0.00363 -0.00031 -0.00494
Tl9 -0.00401 -0.00237 0.00093
Tl10 -0.00337 0.00473 0.00312
Tl11 0.00823 0.00216 0.00575
Tl12 0.00652 0.00280 0.00689
Tl13 0.00091 0.00295 -0.00617
Tl14 -0.00014 0.00083 0.00091
Tl15 0.00135 0.00327 -0.00613
Tl16 0.00028 -0.00104 0.00148

Sc1 moved by -0.00003 -0.00492 -0.01417; energy -267913.613256
Cl1 0.01603 -0.03832 -0.04365
Cl2 -0.00311 -0.00398 -0.00731
Cl3 -0.00017 0.00176 0.00418
Cl4 -0.00035 0.00177 0.00215
Sc1 -0.00416 0.06225 0.12519
Sc2 -0.00038 0.00095 -0.00440
Fe1 0.00148 -0.00182 0.00263
Fe2 0.00066 -0.00140 -0.00654
Br1 0.00037 0.00076 -0.00149
Br2 0.00810 -0.02273 -0.02850
Br3 0.00050 -0.00005 -0.00130
Br4 -0.00011 -0.00119 0.00203
Br5 -0.00009 0.00096 -0.00186
Br6 -0.00146 0.00158 -0.00098
Br7 -0.00399 -0.00421 -0.00615
Br8 -0.00062 0.00107 -0.00140
Br9 0.00053 -0.00093 0.00223
Br10 0.00000 0.00073 -0.00209
Br11 -0.00002 -0.00126 -0.00030
Br12 0.00036 0.00086 0.00127
Br13 0.00008 -0.00005 0.00136
Br14 -0.00699 0.00786 -0.02175
Br15 -0.00056 0.00019 0.00370
Br16 -0.00145 0.00087 0.00231
Br17 -0.00035 -0.00038 0.00066
Br18 0.00097 -0.00048 0.00196
Br19 0.00018 -0.00003 0.00097
Br20 0.00034 0.00036 0.00277
Br21 -0.00514 0.00818 -0.01964
Br22 -0.00019 0.00015 0.00284
Br23 -0.00022 -0.00175 -0.00046
Br24 -0.00022 0.00113 -0.00082
Tl1 0.00413 0.00204 -0.00057
Tl2 0.00235 -0.00481 -0.00239
Tl3 -0.00132 0.00109 -0.00056
Tl4 -0.00149 0.00188 -0.00013
Tl5 -0.00079 -0.00045 -0.00258
Tl6 0.00385 0.00026 0.00580
Tl7 0.00034 0.00082 -0.00230
Tl8 0.00341 -0.00092 0.00534
Tl9 0.00356 0.00277 -0.00176
Tl10 0.00271 -0.00501 -0.00376
Tl11 -0.00751 -0.00304 -0.00925
Tl12 -0.00667 -0.00138 -0.00473
Tl13 -0.00146 -0.00388 0.00733
Tl14 -0.00037 0.00110 -0.00252
Tl15 -0.00110 -0.00262 0.00647
Tl16 0.00030 -0.00071 -0.00200

Sc2 moved by 0.01500 0.00001 0.00002; energy -267913.613471
Cl1 0.00020 0.00067 0.00023
Cl2 -0.00057 -0.00021 0.00105
Cl3 -0.00144 -0.00052 0.00006
Cl4 0.00936 -0.00912 -0.00943
Sc1 0.00139 0.00004 0.00104
Sc2 -0.11046 0.00630 0.00057
Fe1 -0.00008 0.00025 0.00120
Fe2 0.00227 0.00200 -0.00019
Br1 0.00059 0.00024 -0.00041
Br2 -0.00023 -0.00033 -0.00052
Br3 0.00063 -0.00066 -0.00030
Br4 0.00936 -0.00666 0.00840
Br5 0.00059 -0.00010 -0.00041
Br6 -0.00035 0.00014 -0.00050
Br7 -0.00041 -0.00065 0.00072
Br8 0.00066 -0.00054 -0.00085
Br9 0.01046 -0.00700 0.00909
Br10 0.00055 -0.00042 -0.00042
Br11 0.00065 -0.00034 -0.00090
Br12 0.00079 0.00179 0.00075
Br13 0.00708 -0.00690 -0.00708
Br14 -0.00088 0.00001 -0.00096
Br15 -0.00116 -0.00051 0.00111
Br16 -0.00142 0.00066 0.00006
Br17 0.03412 0.01289 -0.00156
Br18 0.00080 -0.00070 -0.00008
Br19 0.02902 0.00985 -0.00086
Br20 -0.00095 -0.00189 -0.00087
Br21 0.00002 0.00055 -0.00034
Br22 -0.00107 -0.00048 0.00064
Br23 -0.00102 -0.00087 0.00129
Br24 -0.00127 0.00196 0.00097
Tl1 -0.00145 0.00190 -0.00410
Tl2 0.00040 -0.00179 -0.00021
Tl3 -0.00055 0.00247 0.00557
Tl4 -0.00087 0.00300 0.00545
Tl5 -0.00503 0.00275 -0.00128
Tl6 -0.00044 0.00054 0.00078
Tl7 -0.00413 0.00383 -0.00075
Tl8 -0.00039 -0.00058 0.00048
Tl9 -0.00188 0.00236 -0.00542
Tl10 0.00039 -0.00115 -0.00090
Tl11 0.00096 -0.00109 -0.00153
Tl12 0.00058 0.00002 0.00116
Tl13 -0.00013 -0.00045 0.00025
Tl14 0.01181 -0.00456 -0.00059
Tl15 0.00028 0.00035 -0.00009
Tl16 0.01321 -0.00709 -0.00031

Sc2 moved by -0.01500 -0.00001 -0.00002; energy -267913.613475
Cl1 0.00081 0.00041 0.00013
Cl2 0.00015 0.00046 -0.00062
Cl3 0.00068 0.00131 0.00102
Cl4 -0.00957 0.01112 0.01085
Sc1 -0.00085 0.00012 0.00050
Sc2 0.11013 -0.00663 -0.00204
Fe1 0.00076 0.00011 0.00134
Fe2 -0.00062 -0.00053 -0.00105
Br1 -0.00072 0.00005 -0.00044
Br2 0.00039 -0.00065 -0.00070
Br3 -0.00061 -0.00073 -0.00034
Br4 -0.01003 0.00629 -0.00796
Br5 -0.00065 0.00076 -0.00024
Br6 -0.00075 0.00038 0.00040
Br7 0.00011 0.00009 -0.00140
Br8 0.00021 -0.00028 -0.00014
Br9 -0.00971 0.00724 -0.00833
Br10 -0.00059 0.00030 -0.00050
Br11 -0.00082 -0.00155 -0.00050
Br12 -0.00071 0.00055 0.00102
Br13 -0.00621 0.00525 0.00678
Br14 0.00013 -0.00019 -0.00051
Br15 0.00096 0.00003 0.00052
Br16 -0.00121 0.00076 0.00017
Br17 -0.03178 -0.01164 0.00110
Br18 0.00132 -0.00058 0.00005
Br19 -0.03142 -0.01072 0.00146
Br20 0.00126 0.00018 0.00044
Br21 0.00098 0.00034 0.00012
Br22 0.00138 0.00027 -0.00022
Br23 0.00117 -0.00179 -0.00038
Br24 0.00132 0.00102 -0.00100
Tl1 0.00225 -0.00259 0.00584
Tl2 -0.00104 0.00060 0.00143
Tl3 0.00028 -0.00304 -0.00599
Tl4 0.00043 -0.00208 -0.00514
Tl5 0.00366 -0.00403 0.00012
Tl6 0.00014 0.00047 0.00019
Tl7 0.00462 -0.00249 0.00009
Tl8 0.00014 -0.00069 -0.00011
Tl9 0.00143 -0.00200 0.00464
Tl10 -0.00105 0.00086 0.00025
Tl11 -0.00015 0.00025 -0.00191
Tl12 -0.00081 0.00137 0.00094
Tl13 -0.00041 -0.00052 0.00089
Tl14 -0.01239 0.00660 -0.00102
Tl15 -0.00005 0.00031 0.00046
Tl16 -0.01258 0.00523 -0.00021

Sc2 moved by 0.00003 0.01500 0.00000; energy -267913.613285
Cl1 0.00105 -0.00022 0.00010
Cl2 -0.00031 -0.00018 0.00138
Cl3 -0.00128 -0.00165 0.00000
Cl4 -0.01190 0.03703 0.03039
Sc1 0.00020 0.00214 -0.00105
Sc2 0.00606 -0.13523 -0.01779
Fe1 0.00009 0.00031 0.00279
Fe2 -0.00092 0.00539 0.00011
Br1 0.00029 0.00084 -0.00127
Br2 0.00065 -0.00121 -0.00070
Br3 0.00030 -0.00008 -0.00140
Br4 -0.00653 0.01839 -0.01424
Br5 -0.00051 0.00054 -0.00129
Br6 -0.00062 0.00041 -0.00116
Br7 -0.00012 -0.00057 0.00091
Br8 0.00037 -0.00025 -0.00161
Br9 -0.00698 0.01996 -0.01566
Br10 -0.00052 0.00007 -0.00141
Br11 -0.00052 -0.00320 0.00151
Br12 -0.00046 -0.00122 0.00330
Br13 -0.00832 0.02335 0.02166
Br14 -0.00048 -0.00058 0.00069
Br15 -0.00006 -0.00184 0.00089
Br16 0.00011 -0.00284 0.00014
Br17 0.01327 0.01202 -0.00113
Br18 0.00220 -0.00433 -0.00002
Br19 0.01117 0.01092 -0.00065
Br20 -0.00086 -0.00271 -0.00071
Br21 0.00037 -0.00006 0.00139
Br22 0.00007 -0.00179 0.00027
Br23 0.00045 0.00020 -0.00126
Br24 0.00025 0.00299 -0.00176
Tl1 0.00346 -0.00094 -0.00286
Tl2 -0.00248 0.00401 0.00391
Tl3 0.00263 -0.00447 0.00332
Tl4 0.00235 -0.00373 0.00314
Tl5 0.00400 0.01122 -0.00351
Tl6 0.00004 0.00080 -0.00055
Tl7 0.00472 0.01167 -0.00304
Tl8 0.00005 -0.00025 -0.00085
Tl9 0.00272 -0.00047 -0.00423
Tl10 -0.00220 0.00414 0.00233
Tl11 -0.00071 0.00168 -0.00246
Tl12 -0.00123 0.00271 0.00021
Tl13 -0.00027 -0.00110 0.00119
Tl14 -0.00479 0.00012 -0.00021
Tl15 0.00010 -0.00028 0.00080
Tl16 -0.00490 -0.00174 0.00033

Sc2 moved by -0.00003 -0.01500 0.00000; energy -267913.613285
Cl1 -0.00004 0.00130 0.00026
Cl2 -0.00011 0.00043 -0.00097
Cl3 0.00053 0.00243 0.00106
Cl4 0.01279 -0.03712 -0.03130
Sc1 0.00033 -0.00198 0.00259
Sc2 -0.00668 0.13564 0.01711
Fe1 0.00059 0.00005 -0.00025
Fe2 0.00258 -0.00392 -0.00135
Br1 -0.00041 -0.00056 0.00044
Br2 -0.00049 0.00024 -0.00052
Br3 -0.00029 -0.00131 0.00074
Br4 0.00634 -0.01922 0.01552
Br5 0.00045 0.00012 0.00064
Br6 -0.00048 0.00011 0.00106
Br7 -0.00018 0.00000 -0.00159
Br8 0.00050 -0.00057 0.00063
Br9 0.00723 -0.01926 0.01555
Br10 0.00048 -0.00019 0.00048
Br11 0.00034 0.00131 -0.00291
Br12 0.00054 0.00357 -0.00154
Br13 0.00845 -0.02353 -0.02033
Br14 -0.00027 0.00040 -0.00217
Br15 -0.00014 0.00138 0.00073
Br16 -0.00276 0.00426 0.00008
Br17 -0.01344 -0.01221 0.00081
Br18 -0.00007 0.00304 -0.00001
Br19 -0.01110 -0.01048 0.00108
Br20 0.00118 0.00101 0.00028
Br21 0.00063 0.00095 -0.00161
Br22 0.00024 0.00157 0.00015
Br23 -0.00029 -0.00286 0.00218
Br24 -0.00021 -0.00002 0.00171
Tl1 -0.00264 0.00023 0.00464
Tl2 0.00185 -0.00521 -0.00270
Tl3 -0.00296 0.00393 -0.00368
Tl4 -0.00274 0.00463 -0.00288
Tl5 -0.00548 -0.01263 0.00238
Tl6 -0.00033 0.00020 0.00152
Tl7 -0.00414 -0.01021 0.00235
Tl8 -0.00030 -0.00101 0.00122
Tl9 -0.00317 0.00086 0.00338
Tl10 0.00154 -0.00443 -0.00298
Tl11 0.00153 -0.00253 -0.00098
Tl12 0.00099 -0.00131 0.00188
Tl13 -0.00027 0.00013 -0.00004
Tl14 0.00424 0.00179 -0.00142
Tl15 0.00013 0.00094 -0.00044
Tl16 0.00552 0.00001 -0.00083

Sc2 moved by 0.00003 0.00492 0.01417; energy -267913.613273
Cl1 0.00085 -0.00023 -0.00134
Cl2 -0.00016 0.00044 -0.00058
Cl3 -0.00074 -0.00032 0.00143
Cl4 -0.01261 0.03682 0.04092
Sc1 0.00053 -0.00092 0.00442
Sc2 0.00301 -0.06043 -0.12307
Fe1 0.00061 0.00235 0.00681
Fe2 -0.00027 0.00276 -0.00187
Br1 -0.00027 -0.00105 -0.00330
Br2 0.00031 -0.00120 -0.00204
Br3 -0.00022 -0.00201 -0.00327
Br4 0.00615 -0.00915 0.02222
Br5 0.00035 0.00002 -0.00299
Br6 -0.00044 0.00016 -0.00206
Br7 -0.00012 -0.00003 -0.00103
Br8 0.00056 -0.00059 -0.00248
Br9 0.00625 -0.00766 0.02059
Br10 0.00032 -0.00037 -0.00316
Br11 0.00026 -0.00054 0.00018
Br12 0.00040 0.00147 0.00176
Br13 -0.00889 0.02418 0.03009
Br14 -0.00058 0.00085 -0.00250
Br15 -0.00007 -0.00084 0.00237
Br16 -0.00040 -0.00052 0.00102
Br17 0.00328 0.00360 0.00556
Br18 0.00212 -0.00210 0.00082
Br19 0.00274 0.00342 0.00583
Br20 -0.00035 -0.00151 0.00076
Br21 0.00031 0.00142 -0.00190
Br22 0.00016 -0.00080 0.00177
Br23 -0.00015 -0.00092 0.00011
Br24 -0.00036 0.00182 -0.00027
Tl1 -0.00301 -0.00256 0.00189
Tl2 -0.00330 0.00400 0.00406
Tl3 0.00724 0.00215 0.00625
Tl4 0.00660 0.00261 0.00612
Tl5 0.00039 0.00284 -0.00712
Tl6 -0.00004 0.00035 0.00221
Tl7 0.00155 0.00367 -0.00682
Tl8 -0.00006 -0.00084 0.00198
Tl9 -0.00344 -0.00170 0.00054
Tl10 -0.00304 0.00392 0.00269
Tl11 0.00156 -0.00183 -0.00148
Tl12 0.00116 -0.00071 0.00132
Tl13 -0.00033 -0.00063 0.00248
Tl14 -0.00422 0.00109 -0.00576
Tl15 0.00005 0.00015 0.00209
Tl16 -0.00369 -0.00063 -0.00524

Sc2 moved by -0.00003 -0.00492 -0.01417; energy -267913.613290
Cl1 0.00016 0.00131 0.00170
Cl2 -0.00026 -0.00019 0.00100
Cl3 -0.00001 0.00110 -0.00036
Cl4 0.01383 -0.03820 -0.04205
Sc1 0.00000 0.00108 -0.00287
Sc2 -0.00370 0.06135 0.12228
Fe1 0.00006 -0.00198 -0.00426
Fe2 0.00193 -0.00129 0.00062
Br1 0.00015 0.00133 0.00247
Br2 -0.00015 0.00023 0.00082
Br3 0.00023 0.00062 0.00261
Br4 -0.00644 0.00820 -0.02135
Br5 -0.00041 0.00064 0.00234
Br6 -0.00065 0.00037 0.00196
Br7 -0.00018 -0.00054 0.00036
Br8 0.00030 -0.00023 0.00150
Br9 -0.00586 0.00841 -0.02023
Br10 -0.00036 0.00023 0.00224
Br11 -0.00044 -0.00134 -0.00157
Br12 -0.00032 0.00088 0.00001
Br13 0.00877 -0.02346 -0.02850
Br14 -0.00017 -0.00103 0.00102
Br15 -0.00013 0.00037 -0.00073
Br16 -0.00224 0.00194 -0.00080
Br17 -0.00414 -0.00394 -0.00588
Br18 0.00001 0.00082 -0.00084
Br19 -0.00205 -0.00287 -0.00541
Br20 0.00066 -0.00019 -0.00119
Br21 0.00068 -0.00053 0.00168
Br22 0.00015 0.00058 -0.00136
Br23 0.00031 -0.00174 0.00083
Br24 0.00041 0.00114 0.00022
Tl1 0.00384 0.00187 -0.00010
Tl2 0.00268 -0.00521 -0.00286
Tl3 -0.00765 -0.00273 -0.00669
Tl4 -0.00690 -0.00166 -0.00579
Tl5 -0.00183 -0.00410 0.00598
Tl6 -0.00026 0.00065 -0.00124
Tl7 -0.00099 -0.00235 0.00613
Tl8 -0.00019 -0.00042 -0.00161
Tl9 0.00297 0.00206 -0.00139
Tl10 0.00238 -0.00420 -0.00334
Tl11 -0.00074 0.00098 -0.00196
Tl12 -0.00140 0.00210 0.00078
Tl13 -0.00021 -0.00033 -0.00134
Tl14 0.00368 0.00081 0.00411
Tl15 0.00017 0.00051 -0.00173
Tl16 0.00429 -0.00109 0.00476

Fe1 moved by 0.01500 0.00001 0.00002; energy -267913.613631
Cl1 -0.00063 0.00170 0.00061
Cl2 -0.00032 0.00023 0.00028
Cl3 -0.00058 0.00033 0.00052
Cl4 0.00065 0.00089 0.00045
Sc1 0.00179 -0.00168 0.00017
Sc2 -0.00055 -0.00034 -0.00035
Fe1 -0.08955 -0.00663 0.00017
Fe2 0.00151 0.00077 -0.00081
Br1 0.00708 0.00602 0.00662
Br2 -0.00103 0.00069 -0.00010
Br3 0.00782 0.00592 0.00729
Br4 0.00026 0.00013 -0.00007
Br5 0.00967 0.00579 -0.00671
Br6 0.02022 -0.00687 0.00014
Br7 -0.00023 -0.00014 -0.00026
Br8 0.02565 -0.00962 0.00018
Br9 0.00090 0.00036 0.00008
Br10 0.00959 0.00523 -0.00731
Br11 0.00061 -0.00179 -0.00044
Br12 0.00082 0.00039 0.00124
Br13 0.00104 -0.00087 -0.00025
Br14 -0.00144 0.00033 -0.00105
Br15 -0.00048 -0.00031 0.00094
Br16 -0.00152 0.00098 -0.00059
Br17 -0.00009 0.00002 0.00017
Br18 0.00088 -0.00039 -0.00080
Br19 0.00036 0.00035 0.00065
Br20 -0.00004 -0.00095 -0.00026
Br21 -0.00034 0.00080 -0.00033
Br22 -0.00015 -0.00021 0.00038
Br23 -0.00057 -0.00176 -0.00010
Br24 -0.00074 0.00106 -0.00060
Tl1 0.00117 0.00065 0.00140
Tl2 -0.00206 -0.00230 0.00489
Tl3 -0.00084 -0.00243 -0.00490
Tl4 -0.00119 -0.00164 -0.00443
Tl5 -0.00092 -0.00062 -0.00089
Tl6 -0.00426 -0.00228 0.00099
Tl7 0.00008 0.00068 -0.00062
Tl8 -0.00413 -0.00322 0.00088
Tl9 0.00045 0.00104 -0.00001
Tl10 -0.00186 -0.00182 0.00392
Tl11 0.00109 0.00015 -0.00186
Tl12 0.00064 0.00128 0.00094
Tl13 0.01045 0.00472 0.00059
Tl14 -0.00014 0.00098 -0.00063
Tl15 0.01052 0.00524 -0.00005
Tl16 0.00045 -0.00088 -0.00008

Fe1 moved by -0.01500 -0.00001 -0.00002; energy -267913.613622
Cl1 0.00165 -0.00063 -0.00025
Cl2 -0.00009 0.00004 0.00014
Cl3 -0.00017 0.00046 0.00055
Cl4 -0.00064 0.00106 0.00089
Sc1 -0.00125 0.00184 0.00138
Sc2 0.00028 0.00015 -0.00112
Fe1 0.09011 0.00702 0.00234
Fe2 0.00014 0.00070 -0.00043
Br1 -0.00733 -0.00578 -0.00753
Br2 0.00120 -0.00166 -0.00112
Br3 -0.00766 -0.00726 -0.00786
Br4 -0.00084 -0.00046 0.00044
Br5 -0.00967 -0.00517 0.00612
Br6 -0.02375 0.00856 -0.00033
Br7 -0.00007 -0.00044 -0.00041
Br8 -0.02223 0.00760 -0.00105
Br9 -0.00025 -0.00019 0.00076
Br10 -0.00969 -0.00530 0.00633
Br11 -0.00079 -0.00009 -0.00097
Br12 -0.00074 0.00195 0.00053
Br13 -0.00033 -0.00069 0.00007
Br14 0.00069 -0.00052 -0.00043
Br15 0.00029 -0.00015 0.00070
Br16 -0.00111 0.00045 0.00081
Br17 -0.00046 -0.00020 -0.00047
Br18 0.00125 -0.00090 0.00078
Br19 0.00004 0.00008 -0.00024
Br20 0.00035 -0.00074 -0.00016
Br21 0.00133 0.00010 0.00011
Br22 0.00046 -0.00001 0.00003
Br23 0.00072 -0.00089 0.00104
Br24 0.00079 0.00190 0.00055
Tl1 -0.00036 -0.00137 0.00037
Tl2 0.00143 0.00108 -0.00367
Tl3 0.00054 0.00186 0.00453
Tl4 0.00077 0.00257 0.00468
Tl5 -0.00051 -0.00066 -0.00026
Tl6 0.00393 0.00330 -0.00002
Tl7 0.00046 0.00065 -0.00005
Tl8 0.00391 0.00194 -0.00051
Tl9 -0.00090 -0.00065 -0.00082
Tl10 0.00120 0.00155 -0.00458
Tl11 -0.00027 -0.00102 -0.00158
Tl12 -0.00088 0.00014 0.00115
Tl13 -0.01093 -0.00564 0.00055
Tl14 -0.00038 0.00096 -0.00099
Tl15 -0.01035 -0.00463 0.00041
Tl16 0.00014 -0.00088 -0.00043

Fe1 moved by 0.00003 0.01500 0.00000; energy -267913.613470
Cl1 0.00120 -0.00131 -0.00032
Cl2 -0.00121 -0.00298 0.00032
Cl3 -0.00075 -0.00008 0.00056
Cl4 -0.00007 0.00160 -0.00050
Sc1 0.00132 0.00473 0.00127
Sc2 -0.00007 0.00003 0.00151
Fe1 -0.00663 -0.11082 -0.01109
Fe2 0.00086 0.00223 -0.00173
Br1 0.00790 0.02226 0.01988
Br2 0.00088 -0.00204 -0.00093
Br3 0.00825 0.02233 0.02053
Br4 0.00013 -0.00004 -0.00081
Br5 0.00528 0.01758 -0.01174
Br6 -0.00870 0.01089 -0.00056
Br7 -0.00083 -0.00354 -0.00025
Br8 -0.00780 0.01045 -0.00097
Br9 0.00083 0.00018 -0.00069
Br10 0.00560 0.01751 -0.01334
Br11 0.00041 -0.00285 0.00105
Br12 0.00056 -0.00076 0.00282
Br13 0.00020 -0.00006 -0.00125
Br14 -0.00036 -0.00154 -0.00068
Br15 0.00010 -0.00069 0.00191
Br16 -0.00126 0.00052 0.00109
Br17 -0.00025 0.00002 -0.00108
Br18 0.00099 -0.00080 0.00093
Br19 0.00028 0.00034 -0.00075
Br20 -0.00029 -0.00133 -0.00030
Br21 0.00050 -0.00091 -0.00017
Br22 0.00029 -0.00055 0.00125
Br23 -0.00040 -0.00009 -0.00115
Br24 -0.00055 0.00292 -0.00173
Tl1 0.00196 0.00360 0.00306
Tl2 -0.00300 -0.00180 -0.00264
Tl3 -0.00203 -0.00395 0.00210
Tl4 -0.00224 -0.00303 0.00250
Tl5 -0.00086 -0.00029 -0.00138
Tl6 -0.00375 0.00877 -0.00157
Tl7 0.00011 0.00093 -0.00104
Tl8 -0.00388 0.00893 -0.00189
Tl9 0.00111 0.00366 0.00157
Tl10 -0.00275 -0.00096 -0.00356
Tl11 0.00141 0.00159 -0.00247
Tl12 0.00083 0.00260 0.00026
Tl13 0.00315 -0.00166 0.00120
Tl14 -0.00026 0.00047 -0.00020
Tl15 0.00357 -0.00071 0.00064
Tl16 0.00023 -0.00136 0.00032

Fe1 moved by -0.00003 -0.01500 0.00000; energy -267913.613464
Cl1 -0.00019 0.00239 0.00068
Cl2 0.00078 0.00323 0.00010
Cl3 0.00000 0.00086 0.00051
Cl4 0.00008 0.00036 0.00182
Sc1 -0.00079 -0.00457 0.00027
Sc2 -0.00020 -0.00022 -0.00299
Fe1 0.00734 0.11123 0.01374
Fe2 0.00079 -0.00076 0.00048
Br1 -0.00748 -0.02083 -0.01933
Br2 -0.00071 0.00106 -0.00029
Br3 -0.00881 -0.02495 -0.02267
Br4 -0.00070 -0.00029 0.00118
Br5 -0.00574 -0.01748 0.01200
Br6 0.00729 -0.01034 0.00045
Br7 0.00054 0.00298 -0.00043
Br8 0.00896 -0.01127 0.00000
Br9 -0.00017 -0.00001 0.00153
Br10 -0.00524 -0.01707 0.01149
Br11 -0.00059 0.00096 -0.00246
Br12 -0.00049 0.00311 -0.00104
Br13 0.00051 -0.00150 0.00108
Br14 -0.00039 0.00136 -0.00080
Br15 -0.00030 0.00022 -0.00028
Br16 -0.00137 0.00090 -0.00086
Br17 -0.00031 -0.00021 0.00079
Br18 0.00114 -0.00048 -0.00096
Br19 0.00012 0.00009 0.00117
Br20 0.00060 -0.00036 -0.00012
Br21 0.00049 0.00180 -0.00005
Br22 0.00002 0.00034 -0.00085
Br23 0.00056 -0.00257 0.00208
Br24 0.00059 0.00004 0.00168
Tl1 -0.00115 -0.00431 -0.00129
Tl2 0.00238 0.00060 0.00384
Tl3 0.00171 0.00337 -0.00250
Tl4 0.00185 0.00397 -0.00221
Tl5 -0.00058 -0.00099 0.00023
Tl6 0.00349 -0.00785 0.00255
Tl7 0.00043 0.00041 0.00037
Tl8 0.00359 -0.01009 0.00224
Tl9 -0.00156 -0.00328 -0.00241
Tl10 0.00208 0.00068 0.00293
Tl11 -0.00059 -0.00245 -0.00097
Tl12 -0.00106 -0.00118 0.00183
Tl13 -0.00366 0.00067 -0.00007
Tl14 -0.00025 0.00147 -0.00142
Tl15 -0.00338 0.00139 -0.00027
Tl16 0.00036 -0.00040 -0.00082

Fe1 moved by 0.00003 0.00492 0.01417; energy -267913.613461
Cl1 0.00079 -0.00018 0.00103
Cl2 -0.00095 -0.00128 0.00129
Cl3 -0.00053 -0.00022 -0.00069
Cl4 0.00013 0.00001 -0.00219
Sc1 0.00105 0.00230 -0.00066
Sc2 -0.00019 0.00138 0.00504
Fe1 -0.00295 -0.04791 -0.10313
Fe2 0.00066 0.00026 0.00212
Br1 0.00849 0.02336 0.03030
Br2 0.00054 -0.00120 0.00039
Br3 0.00870 0.02287 0.02981
Br4 -0.00052 -0.00039 -0.00226
Br5 -0.00474 -0.00594 0.01709
Br6 -0.00307 0.00357 0.00603
Br7 -0.00091 -0.00174 0.00069
Br8 -0.00210 0.00314 0.00571
Br9 0.00011 -0.00018 -0.00219
Br10 -0.00445 -0.00542 0.01699
Br11 -0.00030 -0.00071 0.00000
Br12 -0.00023 0.00135 0.00163
Br13 0.00038 -0.00157 -0.00264
Br14 -0.00058 -0.00067 0.00069
Br15 0.00003 0.00049 -0.00060
Br16 -0.00128 0.00082 -0.00053
Br17 -0.00031 -0.00007 -0.00198
Br18 0.00099 -0.00052 -0.00052
Br19 0.00015 0.00021 -0.00166
Br20 0.00000 -0.00155 -0.00149
Br21 0.00033 -0.00006 0.00120
Br22 0.00024 0.00057 -0.00116
Br23 0.00024 -0.00096 0.00008
Br24 0.00007 0.00186 -0.00046
Tl1 0.00289 0.00356 0.00342
Tl2 0.00265 -0.00264 0.00141
Tl3 -0.00577 0.00127 0.00454
Tl4 -0.00579 0.00193 0.00470
Tl5 -0.00072 -0.00071 0.00084
Tl6 -0.00113 0.00292 -0.00502
Tl7 0.00012 0.00051 0.00116
Tl8 -0.00072 0.00198 -0.00553
Tl9 0.00197 0.00356 0.00195
Tl10 0.00225 -0.00190 0.00020
Tl11 -0.00072 -0.00150 -0.00126
Tl12 -0.00137 -0.00037 0.00132
Tl13 0.00302 -0.00045 -0.00370
Tl14 -0.00017 0.00077 0.00083
Tl15 0.00353 0.00046 -0.00413
Tl16 0.00021 -0.00102 0.00137

Fe1 moved by -0.00003 -0.00492 -0.01417; energy -267913.613423
Cl1 0.00023 0.00126 -0.00067
Cl2 0.00052 0.00154 -0.00087
Cl3 -0.00022 0.00101 0.00176
Cl4 -0.00011 0.00194 0.00352
Sc1 -0.00051 -0.00214 0.00221
Sc2 -0.00008 -0.00158 -0.00651
Fe1 0.00367 0.04839 0.10572
Fe2 0.00099 0.00121 -0.00336
Br1 -0.00774 -0.02085 -0.02925
Br2 -0.00037 0.00022 -0.00161
Br3 -0.00960 -0.02660 -0.03240
Br4 -0.00006 0.00006 0.00263
Br5 0.00446 0.00614 -0.01737
Br6 0.00220 -0.00316 -0.00616
Br7 0.00062 0.00117 -0.00137
Br8 0.00272 -0.00384 -0.00667
Br9 0.00055 0.00034 0.00303
Br10 0.00463 0.00575 -0.01827
Br11 0.00013 -0.00118 -0.00141
Br12 0.00031 0.00099 0.00015
Br13 0.00032 0.00001 0.00247
Br14 -0.00016 0.00050 -0.00216
Br15 -0.00022 -0.00095 0.00223
Br16 -0.00135 0.00060 0.00076
Br17 -0.00025 -0.00011 0.00169
Br18 0.00114 -0.00077 0.00049
Br19 0.00024 0.00022 0.00207
Br20 0.00032 -0.00015 0.00107
Br21 0.00066 0.00095 -0.00142
Br22 0.00007 -0.00079 0.00157
Br23 -0.00008 -0.00170 0.00085
Br24 -0.00003 0.00111 0.00042
Tl1 -0.00207 -0.00426 -0.00164
Tl2 -0.00326 0.00141 -0.00021
Tl3 0.00538 -0.00183 -0.00488
Tl4 0.00546 -0.00101 -0.00447
Tl5 -0.00072 -0.00058 -0.00199
Tl6 0.00085 -0.00189 0.00601
Tl7 0.00042 0.00083 -0.00182
Tl8 0.00046 -0.00327 0.00588
Tl9 -0.00243 -0.00318 -0.00279
Tl10 -0.00292 0.00164 -0.00083
Tl11 0.00153 0.00063 -0.00218
Tl12 0.00113 0.00179 0.00078
Tl13 -0.00354 -0.00055 0.00481
Tl14 -0.00035 0.00118 -0.00244
Tl15 -0.00333 0.00022 0.00452
Tl16 0.00038 -0.00074 -0.00187

Fe2 moved by 0.01500 0.00001 0.00002; energy -267913.613634
Cl1 0.00124 0.00042 0.00001
Cl2 0.00001 0.00028 0.00056
Cl3 0.00991 0.00921 0.01003
Cl4 -0.00111 0.00207 0.00112
Sc1 -0.00025 -0.00007 0.00101
Sc2 0.00132 -0.00185 -0.00130
Fe1 0.00102 0.00021 0.00109
Fe2 -0.08968 -0.00869 -0.00423
Br1 -0.00028 0.00005 -0.00046
Br2 0.00076 -0.00055 -0.00073
Br3 -0.00018 -0.00079 -0.00036
Br4 -0.00128 0.00024 -0.00015
Br5 -0.00038 0.00025 -0.00019
Br6 -0.00077 0.00056 -0.00083
Br7 0.00004 -0.00016 -0.00001
Br8 0.00025 -0.00017 -0.00123
Br9 -0.00054 0.00037 0.00018
Br10 -0.00033 -0.00016 -0.00029
Br11 -0.00071 -0.00131 -0.00126
Br12 -0.00085 0.00079 0.00022
Br13 -0.00080 0.00034 0.00046
Br14 0.00016 0.00019 -0.00091
Br15 0.00967 0.00509 -0.00531
Br16 0.01841 -0.00565 0.00053
Br17 -0.00037 0.00016 -0.00007
Br18 0.02554 -0.00978 0.00051
Br19 0.00022 0.00054 0.00025
Br20 0.00764 0.00499 0.00668
Br21 0.00107 0.00083 -0.00019
Br22 0.00969 0.00486 -0.00625
Br23 0.00079 -0.00215 0.00069
Br24 0.00081 0.00067 0.00027
Tl1 0.00120 0.00062 0.00143
Tl2 -0.00192 -0.00225 0.00455
Tl3 0.00054 0.00033 -0.00036
Tl4 0.00057 0.00104 0.00004
Tl5 0.01041 0.00494 -0.00049
Tl6 -0.00001 0.00051 0.00063
Tl7 0.01067 0.00563 -0.00061
Tl8 0.00003 -0.00066 0.00039
Tl9 0.00041 0.00121 0.00015
Tl10 -0.00209 -0.00199 0.00404
Tl11 -0.00061 -0.00284 -0.00670
Tl12 -0.00123 -0.00138 -0.00341
Tl13 -0.00047 -0.00046 0.00024
Tl14 -0.00439 -0.00191 -0.00022
Tl15 -0.00009 0.00032 -0.00011
Tl16 -0.00401 -0.00392 0.00057

Fe2 moved by -0.01500 -0.00001 -0.00002; energy -267913.613609
Cl1 -0.00022 0.00065 0.00035
Cl2 -0.00042 -0.00002 -0.00015
Cl3 -0.01087 -0.00847 -0.00903
Cl4 0.00112 -0.00012 0.00022
Sc1 0.00079 0.00023 0.00054
Sc2 -0.00159 0.00165 -0.00018
Fe1 -0.00035 0.00015 0.00145
Fe2 0.09133 0.01027 0.00299
Br1 0.00015 0.00023 -0.00038
Br2 -0.00059 -0.00043 -0.00049
Br3 0.00019 -0.00059 -0.00028
Br4 0.00070 -0.00058 0.00051
Br5 0.00032 0.00041 -0.00046
Br6 -0.00032 -0.00003 0.00071
Br7 -0.00035 -0.00040 -0.00065
Br8 0.00063 -0.00065 0.00027
Br9 0.00120 -0.00019 0.00066
Br10 0.00029 0.00004 -0.00063
Br11 0.00053 -0.00057 -0.00014
Br12 0.00093 0.00154 0.00155
Br13 0.00151 -0.00189 -0.00065
Br14 -0.00090 -0.00037 -0.00056
Br15 -0.00981 -0.00560 0.00700
Br16 -0.02349 0.00816 -0.00040
Br17 -0.00018 -0.00036 -0.00023
Br18 -0.02091 0.00730 -0.00047
Br19 0.00016 -0.00009 0.00017
Br20 -0.00718 -0.00663 -0.00704
Br21 -0.00008 0.00005 -0.00003
Br22 -0.00944 -0.00505 0.00662
Br23 -0.00063 -0.00051 0.00023
Br24 -0.00077 0.00229 -0.00031
Tl1 -0.00036 -0.00131 0.00035
Tl2 0.00131 0.00105 -0.00336
Tl3 -0.00086 -0.00091 -0.00002
Tl4 -0.00097 -0.00010 0.00023
Tl5 -0.01178 -0.00617 -0.00067
Tl6 -0.00028 0.00050 0.00034
Tl7 -0.01019 -0.00434 -0.00005
Tl8 -0.00028 -0.00060 -0.00002
Tl9 -0.00089 -0.00084 -0.00100
Tl10 0.00141 0.00171 -0.00466
Tl11 0.00146 0.00198 0.00328
Tl12 0.00097 0.00279 0.00549
Tl13 -0.00007 -0.00051 0.00090
Tl14 0.00384 0.00386 -0.00139
Tl15 0.00032 0.00034 0.00047
Tl16 0.00463 0.00214 -0.00108

Fe2 moved by 0.00003 0.01500 0.00000; energy -267913.613424
Cl1 0.00041 0.00112 -0.00095
Cl2 -0.00012 0.00024 -0.00078
Cl3 0.01094 0.03272 0.02841
Cl4 0.00073 -0.00085 0.00023
Sc1 0.00028 0.00032 0.00296
Sc2 0.00113 0.00455 -0.00021
Fe1 0.00038 0.00167 0.00025
Fe2 -0.00892 -0.11756 -0.02058
Br1 -0.00057 -0.00044 -0.00056
Br2 -0.00006 0.00022 -0.00178
Br3 -0.00039 -0.00112 -0.00035
Br4 -0.00027 -0.00161 0.00015
Br5 0.00015 -0.00015 0.00082
Br6 -0.00056 0.00007 0.00093
Br7 -0.00013 -0.00018 -0.00136
Br8 0.00040 -0.00059 0.00046
Br9 0.00024 -0.00132 0.00050
Br10 0.00011 -0.00046 0.00055
Br11 -0.00051 0.00018 -0.00220
Br12 -0.00020 0.00251 -0.00076
Br13 0.00110 -0.00240 -0.00051
Br14 0.00006 0.00003 -0.00165
Br15 0.00506 0.01693 -0.01012
Br16 -0.00819 0.01055 -0.00036
Br17 -0.00104 -0.00341 0.00000
Br18 -0.00739 0.01035 -0.00044
Br19 -0.00081 -0.00295 0.00030
Br20 0.00746 0.01978 0.01840
Br21 0.00096 0.00056 -0.00109
Br22 0.00538 0.01700 -0.01210
Br23 0.00050 -0.00316 0.00218
Br24 0.00042 -0.00044 0.00192
Tl1 0.00208 0.00344 0.00319
Tl2 -0.00276 -0.00143 -0.00257
Tl3 0.00094 0.00171 -0.00107
Tl4 0.00076 0.00239 -0.00058
Tl5 0.00325 -0.00174 -0.00005
Tl6 -0.00015 0.00008 0.00109
Tl7 0.00359 -0.00030 0.00002
Tl8 -0.00015 -0.00115 0.00081
Tl9 0.00126 0.00384 0.00200
Tl10 -0.00302 -0.00131 -0.00348
Tl11 -0.00206 -0.00440 0.00105
Tl12 -0.00219 -0.00276 0.00337
Tl13 -0.00040 -0.00016 -0.00024
Tl14 -0.00394 0.00982 -0.00281
Tl15 -0.00003 0.00061 -0.00056
Tl16 -0.00369 0.00921 -0.00241

Fe2 moved by -0.00003 -0.01500 0.00000; energy -267913.613404
Cl1 0.00061 -0.00004 0.00129
Cl2 -0.00030 0.00002 0.00119
Cl3 -0.01093 -0.03036 -0.02536
Cl4 -0.00072 0.00281 0.00111
Sc1 0.00026 -0.00016 -0.00141
Sc2 -0.00140 -0.00474 -0.00126
Fe1 0.00030 -0.00131 0.00229
Fe2 0.01033 0.11868 0.01876
Br1 0.00045 0.00072 -0.00029
Br2 0.00022 -0.00120 0.00058
Br3 0.00040 -0.00027 -0.00029
Br4 -0.00030 0.00128 0.00021
Br5 -0.00020 0.00081 -0.00147
Br6 -0.00054 0.00045 -0.00103
Br7 -0.00018 -0.00038 0.00069
Br8 0.00047 -0.00024 -0.00143
Br9 0.00042 0.00149 0.00034
Br10 -0.00015 0.00033 -0.00147
Br11 0.00033 -0.00206 0.00080
Br12 0.00029 -0.00017 0.00253
Br13 -0.00040 0.00083 0.00031
Br14 -0.00080 -0.00020 0.00018
Br15 -0.00566 -0.01796 0.01266
Br16 0.00531 -0.00912 0.00058
Br17 0.00049 0.00322 -0.00030
Br18 0.00982 -0.01164 0.00042
Br19 0.00119 0.00338 0.00012
Br20 -0.00769 -0.02266 -0.02025
Br21 0.00003 0.00032 0.00087
Br22 -0.00470 -0.01669 0.01162
Br23 -0.00034 0.00050 -0.00126
Br24 -0.00038 0.00340 -0.00196
Tl1 -0.00125 -0.00413 -0.00140
Tl2 0.00214 0.00022 0.00379
Tl3 -0.00127 -0.00229 0.00068
Tl4 -0.00115 -0.00145 0.00085
Tl5 -0.00465 0.00043 -0.00111
Tl6 -0.00015 0.00093 -0.00012
Tl7 -0.00308 0.00165 -0.00068
Tl8 -0.00010 -0.00011 -0.00044
Tl9 -0.00173 -0.00346 -0.00284
Tl10 0.00235 0.00103 0.00282
Tl11 0.00288 0.00352 -0.00451
Tl12 0.00195 0.00418 -0.00126
Tl13 -0.00014 -0.00082 0.00139
Tl14 0.00347 -0.00798 0.00121
Tl15 0.00027 0.00006 0.00092
Tl16 0.00423 -0.01086 0.00188

Fe2 moved by 0.00003 0.00492 0.01417; energy -267913.613350
Cl1 0.00065 -0.00050 -0.00297
Cl2 -0.00022 0.00008 -0.00178
Cl3 0.01248 0.03471 0.04179
Cl4 0.00031 0.00023 0.00150
Sc1 0.00012 0.00181 0.00684
Sc2 0.00069 0.00211 -0.00205
Fe1 0.00017 -0.00037 0.00404
Fe2 -0.00591 -0.05707 -0.11408
Br1 -0.00027 -0.00059 -0.00177
Br2 0.00011 -0.00129 -0.00324
Br3 -0.00007 -0.00126 -0.00146
Br4 -0.00046 -0.00082 0.00154
Br5 0.00004 0.00101 -0.00168
Br6 -0.00058 0.00044 -0.00073
Br7 -0.00023 -0.00033 -0.00225
Br8 0.00042 -0.00030 -0.00103
Br9 0.00014 -0.00049 0.00175
Br10 0.00011 0.00075 -0.00193
Br11 0.00012 -0.00061 -0.00109
Br12 0.00034 0.00141 0.00056
Br13 0.00077 -0.00150 0.00088
Br14 -0.00061 -0.00034 -0.00319
Br15 -0.00436 -0.00542 0.01718
Br16 -0.00297 0.00367 0.00640
Br17 -0.00107 -0.00163 0.00091
Br18 -0.00214 0.00322 0.00626
Br19 -0.00046 -0.00098 0.00117
Br20 0.00778 0.02002 0.02733
Br21 0.00019 0.00004 -0.00267
Br22 -0.00436 -0.00592 0.01814
Br23 -0.00022 -0.00100 0.00112
Br24 -0.00032 0.00172 0.00066
Tl1 0.00294 0.00346 0.00366
Tl2 0.00226 -0.00234 0.00112
Tl3 -0.00134 -0.00147 0.00019
Tl4 -0.00148 -0.00069 0.00047
Tl5 0.00285 -0.00040 -0.00495
Tl6 -0.00008 0.00034 0.00217
Tl7 0.00372 0.00084 -0.00460
Tl8 -0.00015 -0.00084 0.00196
Tl9 0.00214 0.00398 0.00229
Tl10 0.00276 -0.00243 0.00063
Tl11 -0.00623 0.00139 0.00373
Tl12 -0.00569 0.00218 0.00564
Tl13 -0.00035 -0.00057 0.00207
Tl14 -0.00115 0.00346 -0.00628
Tl15 0.00002 0.00017 0.00166
Tl16 -0.00042 0.00211 -0.00592

Fe2 moved by -0.00003 -0.00492 -0.01417; energy -267913.613365
Cl1 0.00037 0.00157 0.00331
Cl2 -0.00019 0.00018 0.00219
Cl3 -0.01201 -0.03081 -0.03813
Cl4 -0.00030 0.00173 -0.00016
Sc1 0.00041 -0.00165 -0.00528
Sc2 -0.00095 -0.00231 0.00057
Fe1 0.00051 0.00074 -0.00150
Fe2 0.00720 0.05760 0.11217
Br1 0.00015 0.00088 0.00092
Br2 0.00005 0.00032 0.00204
Br3 0.00008 -0.00014 0.00082
Br4 -0.00012 0.00049 -0.00117
Br5 -0.00010 -0.00035 0.00103
Br6 -0.00052 0.00009 0.00063
Br7 -0.00008 -0.00024 0.00158
Br8 0.00045 -0.00053 0.00005
Br9 0.00051 0.00066 -0.00091
Br10 -0.00015 -0.00087 0.00101
Br11 -0.00030 -0.00127 -0.00031
Br12 -0.00026 0.00093 0.00122
Br13 -0.00006 -0.00006 -0.00108
Br14 -0.00014 0.00017 0.00171
Br15 0.00396 0.00453 -0.01522
Br16 0.00058 -0.00236 -0.00619
Br17 0.00052 0.00144 -0.00121
Br18 0.00402 -0.00437 -0.00625
Br19 0.00084 0.00142 -0.00074
Br20 -0.00835 -0.02397 -0.02966
Br21 0.00080 0.00085 0.00245
Br22 0.00490 0.00619 -0.01812
Br23 0.00038 -0.00166 -0.00020
Br24 0.00036 0.00125 -0.00069
Tl1 -0.00212 -0.00416 -0.00188
Tl2 -0.00288 0.00114 0.00010
Tl3 0.00102 0.00089 -0.00058
Tl4 0.00108 0.00163 -0.00019
Tl5 -0.00426 -0.00091 0.00377
Tl6 -0.00022 0.00068 -0.00120
Tl7 -0.00321 0.00052 0.00396
Tl8 -0.00009 -0.00044 -0.00159
Tl9 -0.00260 -0.00360 -0.00313
Tl10 -0.00343 0.00213 -0.00129
Tl11 0.00698 -0.00224 -0.00712
Tl12 0.00551 -0.00078 -0.00359
Tl13 -0.00019 -0.00041 -0.00093
Tl14 0.00065 -0.00150 0.00468
Tl15 0.00021 0.00049 -0.00131
Tl16 0.00099 -0.00389 0.00539

Br1 moved by 0.01500 0.00001 0.00002; energy -267913.613988
Cl1 0.00158 0.00183 -0.00030
Cl2 0.00081 0.00163 -0.00048
Cl3 -0.00026 0.00049 0.00060
Cl4 -0.00035 0.00081 0.00107
Sc1 -0.00074 -0.00105 0.00070
Sc2 0.00052 0.00025 -0.00108
Fe1 0.00756 0.00780 0.00712
Fe2 0.00061 0.00023 -0.00067
Br1 -0.04160 -0.01193 -0.00937
Br2 0.00019 -0.00023 -0.00062
Br3 0.00013 -0.00012 0.00015
Br4 -0.00043 -0.00025 0.00030
Br5 0.00121 0.00582 -0.00089
Br6 0.01340 0.00186 0.00721
Br7 0.00055 -0.00064 -0.00046
Br8 0.00170 -0.00547 -0.00353
Br9 0.00020 -0.00019 0.00028
Br10 -0.00182 -0.00068 -0.00098
Br11 -0.00041 -0.00053 -0.00078
Br12 -0.00015 0.00095 0.00219
Br13 0.00024 -0.00085 -0.00001
Br14 0.00000 0.00049 -0.00054
Br15 -0.00004 -0.00020 0.00079
Br16 -0.00134 0.00074 0.00015
Br17 -0.00043 -0.00033 0.00020
Br18 0.00113 -0.00062 0.00009
Br19 -0.00003 -0.00003 -0.00070
Br20 0.00046 -0.00025 0.00030
Br21 0.00065 0.00065 -0.00030
Br22 0.00040 0.00024 -0.00009
Br23 0.00025 -0.00136 0.00062
Br24 0.00859 0.00012 0.00427
Tl1 0.00114 0.00131 0.00165
Tl2 -0.00020 -0.00013 0.00023
Tl3 0.00285 0.00225 -0.00325
Tl4 0.00004 0.00056 0.00034
Tl5 -0.00066 -0.00068 -0.00068
Tl6 0.00058 0.00033 0.00046
Tl7 0.00041 0.00057 -0.00051
Tl8 0.00178 -0.00244 0.00204
Tl9 -0.00044 0.00010 -0.00036
Tl10 -0.00046 0.00000 -0.00072
Tl11 0.00076 -0.00047 -0.00145
Tl12 -0.00029 0.00038 0.00112
Tl13 0.00297 -0.00139 -0.00286
Tl14 -0.00039 0.00114 -0.00094
Tl15 -0.00086 0.00002 0.00015
Tl16 0.00019 -0.00074 -0.00046

Br1 moved by -0.01500 -0.00001 -0.00002; energy -267913.613990
Cl1 -0.00054 -0.00072 0.00065
Cl2 -0.00122 -0.00136 0.00089
Cl3 -0.00049 0.00029 0.00047
Cl4 0.00036 0.00114 0.00024
Sc1 0.00128 0.00119 0.00084
Sc2 -0.00079 -0.00045 -0.00038
Fe1 -0.00685 -0.00761 -0.00476
Fe2 0.00104 0.00124 -0.00058
Br1 0.04146 0.01247 0.00878
Br2 -0.00003 -0.00074 -0.00059
Br3 -0.00012 -0.00125 -0.00078
Br4 -0.00015 -0.00008 0.00007
Br5 -0.00123 -0.00515 0.00023
Br6 -0.01472 -0.00144 -0.00752
Br7 -0.00085 0.00007 -0.00021
Br8 -0.00086 0.00462 0.00253
Br9 0.00046 0.00036 0.00054
Br10 0.00177 0.00056 0.00019
Br11 0.00022 -0.00135 -0.00063
Br12 0.00024 0.00139 -0.00041
Br13 0.00047 -0.00071 -0.00018
Br14 -0.00073 -0.00066 -0.00094
Br15 -0.00016 -0.00026 0.00084
Br16 -0.00129 0.00068 0.00008
Br17 -0.00013 0.00014 -0.00049
Br18 0.00099 -0.00067 -0.00012
Br19 0.00043 0.00046 0.00115
Br20 -0.00014 -0.00144 -0.00073
Br21 0.00033 0.00024 0.00008
Br22 -0.00009 -0.00047 0.00050
Br23 -0.00010 -0.00130 0.00030
Br24 -0.00840 0.00282 -0.00421
Tl1 -0.00031 -0.00197 0.00017
Tl2 -0.00041 -0.00109 0.00098
Tl3 -0.00350 -0.00293 0.00310
Tl4 -0.00043 0.00037 -0.00007
Tl5 -0.00078 -0.00060 -0.00048
Tl6 -0.00088 0.00066 0.00051
Tl7 0.00013 0.00077 -0.00016
Tl8 -0.00207 0.00127 -0.00176
Tl9 -0.00003 0.00027 -0.00048
Tl10 -0.00023 -0.00028 0.00008
Tl11 0.00006 -0.00039 -0.00199
Tl12 0.00004 0.00102 0.00098
Tl13 -0.00312 0.00040 0.00377
Tl14 -0.00012 0.00080 -0.00067
Tl15 0.00108 0.00066 0.00021
Tl16 0.00040 -0.00101 -0.00006

Br1 moved by 0.00003 0.01500 0.00000; energy -267913.613946
Cl1 -0.00050 0.00087 -0.00018
Cl2 0.00175 0.00267 -0.00095
Cl3 -0.00031 0.00062 0.00070
Cl4 0.00011 0.00074 -0.00069
Sc1 -0.00040 -0.00178 0.00076
Sc2 -0.00003 0.00062 -0.00224
Fe1 0.00594 0.02112 0.01644
Fe2 0.00074 0.00014 -0.00120
Br1 -0.01196 -0.04714 -0.02201
Br2 -0.00020 0.00036 -0.00049
Br3 0.00056 0.00202 0.00160
Br4 -0.00026 -0.00012 0.00067
Br5 0.00653 0.01270 -0.00278
Br6 0.00555 -0.00173 0.00194
Br7 -0.00050 0.00192 -0.00023
Br8 -0.00660 0.00738 0.00434
Br9 -0.00049 0.00053 0.00278
Br10 -0.00083 -0.00330 0.00234
Br11 -0.00070 0.00023 -0.00125
Br12 0.00035 0.00170 -0.00204
Br13 0.00042 -0.00064 0.00068
Br14 0.00004 -0.00002 -0.00110
Br15 -0.00015 -0.00040 0.00110
Br16 -0.00131 0.00082 -0.00013
Br17 -0.00043 -0.00043 0.00082
Br18 0.00109 -0.00068 0.00010
Br19 0.00004 0.00016 0.00030
Br20 0.00074 0.00027 0.00080
Br21 0.00049 0.00124 -0.00044
Br22 0.00007 0.00007 -0.00007
Br23 0.00004 -0.00148 0.00118
Br24 0.00004 0.00053 -0.00036
Tl1 0.00141 0.00046 0.00167
Tl2 0.00064 -0.00116 0.00205
Tl3 0.00158 0.00142 -0.00055
Tl4 0.00022 0.00032 -0.00118
Tl5 -0.00060 -0.00092 -0.00021
Tl6 0.00031 -0.00169 0.00092
Tl7 0.00038 0.00039 -0.00069
Tl8 -0.00138 0.00171 -0.00033
Tl9 -0.00033 -0.00076 -0.00068
Tl10 -0.00049 0.00075 -0.00072
Tl11 0.00035 -0.00029 -0.00150
Tl12 -0.00040 -0.00013 0.00134
Tl13 -0.00124 0.00097 0.00136
Tl14 -0.00026 0.00113 -0.00142
Tl15 -0.00025 -0.00050 -0.00009
Tl16 0.00025 -0.00071 -0.00038

Br1 moved by -0.00003 -0.01500 0.00000; energy -267913.613935
Cl1 0.00149 0.00019 0.00053
Cl2 -0.00211 -0.00234 0.00132
Cl3 -0.00044 0.00017 0.00037
Cl4 -0.00010 0.00121 0.00200
Sc1 0.00093 0.00194 0.00079
Sc2 -0.00024 -0.00077 0.00078
Fe1 -0.00584 -0.02198 -0.01541
Fe2 0.00091 0.00131 -0.00005
Br1 0.01252 0.04871 0.02275
Br2 0.00037 -0.00133 -0.00073
Br3 -0.00055 -0.00342 -0.00224
Br4 -0.00032 -0.00021 -0.00031
Br5 -0.00679 -0.01238 0.00216
Br6 -0.00661 0.00231 -0.00200
Br7 0.00018 -0.00248 -0.00044
Br8 0.00761 -0.00835 -0.00545
Br9 0.00112 -0.00036 -0.00190
Br10 0.00079 0.00319 -0.00317
Br11 0.00051 -0.00211 -0.00016
Br12 -0.00027 0.00065 0.00377
Br13 0.00028 -0.00093 -0.00087
Br14 -0.00078 -0.00018 -0.00038
Br15 -0.00004 -0.00006 0.00053
Br16 -0.00132 0.00061 0.00036
Br17 -0.00014 0.00023 -0.00110
Br18 0.00103 -0.00060 -0.00012
Br19 0.00035 0.00027 0.00011
Br20 -0.00041 -0.00194 -0.00120
Br21 0.00051 -0.00035 0.00022
Br22 0.00024 -0.00028 0.00048
Br23 0.00011 -0.00118 -0.00026
Br24 -0.00002 0.00244 0.00029
Tl1 -0.00052 -0.00107 0.00018
Tl2 -0.00125 -0.00009 -0.00084
Tl3 -0.00193 -0.00196 0.00017
Tl4 -0.00062 0.00060 0.00146
Tl5 -0.00083 -0.00038 -0.00094
Tl6 -0.00061 0.00270 0.00005
Tl7 0.00016 0.00095 0.00002
Tl8 0.00103 -0.00285 0.00058
Tl9 -0.00013 0.00113 -0.00014
Tl10 -0.00018 -0.00102 0.00007
Tl11 0.00047 -0.00056 -0.00194
Tl12 0.00017 0.00154 0.00075
Tl13 0.00070 -0.00191 -0.00021
Tl14 -0.00025 0.00081 -0.00020
Tl15 0.00048 0.00115 0.00045
Tl16 0.00034 -0.00105 -0.00012

Br1 moved by 0.00003 0.00492 0.01417; energy -267913.613744
Cl1 0.00059 0.00012 -0.00003
Cl2 0.00038 0.00064 -0.00043
Cl3 -0.00029 0.00066 0.00111
Cl4 -0.00037 -0.00017 0.00594
Sc1 -0.00055 -0.00088 0.00197
Sc2 -0.00008 -0.00067 -0.00384
Fe1 0.00848 0.02459 0.02888
Fe2 0.00076 0.00040 -0.00212
Br1 -0.01222 -0.03554 -0.06528
Br2 0.00000 -0.00006 -0.00103
Br3 0.00062 0.00204 0.00165
Br4 -0.00015 -0.00023 0.00147
Br5 0.00250 0.00474 -0.00426
Br6 0.00841 0.00029 0.00282
Br7 0.00033 0.00004 -0.00050
Br8 -0.00562 0.00646 0.00209
Br9 -0.00059 0.00097 0.00371
Br10 -0.00130 -0.00098 0.01614
Br11 -0.00089 0.00026 -0.00134
Br12 0.00007 0.00099 0.00094
Br13 0.00037 -0.00008 0.00134
Br14 0.00011 -0.00001 -0.00200
Br15 -0.00022 -0.00052 0.00159
Br16 -0.00135 0.00074 0.00020
Br17 -0.00036 -0.00033 0.00097
Br18 0.00115 -0.00072 0.00029
Br19 0.00014 0.00017 0.00130
Br20 0.00080 0.00043 0.00105
Br21 0.00057 0.00091 -0.00035
Br22 0.00006 -0.00035 0.00043
Br23 0.00002 -0.00141 0.00138
Br24 0.00169 0.00055 0.00071
Tl1 0.00077 -0.00042 0.00115
Tl2 -0.00002 0.00042 0.00165
Tl3 -0.00041 -0.00010 0.00165
Tl4 0.00050 -0.00029 -0.00145
Tl5 -0.00061 -0.00022 -0.00120
Tl6 0.00019 -0.00100 0.00144
Tl7 0.00037 0.00024 -0.00103
Tl8 0.00188 -0.00245 0.00406
Tl9 -0.00038 -0.00033 -0.00129
Tl10 -0.00101 0.00031 -0.00144
Tl11 0.00066 -0.00008 -0.00204
Tl12 -0.00013 0.00021 0.00155
Tl13 -0.00468 0.00067 0.00469
Tl14 -0.00020 0.00090 -0.00180
Tl15 -0.00027 -0.00049 0.00031
Tl16 0.00026 -0.00044 -0.00106

Br1 moved by -0.00003 -0.00492 -0.01417; energy -267913.613740
Cl1 0.00044 0.00094 0.00039
Cl2 -0.00082 -0.00042 0.00086
Cl3 -0.00046 0.00014 -0.00003
Cl4 0.00037 0.00206 -0.00446
Sc1 0.00110 0.00106 -0.00040
Sc2 -0.00019 0.00049 0.00236
Fe1 -0.00871 -0.02658 -0.02825
Fe2 0.00089 0.00105 0.00086
Br1 0.01291 0.03816 0.06659
Br2 0.00017 -0.00092 -0.00019
Br3 -0.00062 -0.00345 -0.00232
Br4 -0.00043 -0.00010 -0.00109
Br5 -0.00255 -0.00405 0.00365
Br6 -0.00963 0.00026 -0.00292
Br7 -0.00063 -0.00063 -0.00018
Br8 0.00660 -0.00740 -0.00310
Br9 0.00120 -0.00076 -0.00278
Br10 0.00129 0.00087 -0.01757
Br11 0.00070 -0.00214 -0.00007
Br12 0.00001 0.00135 0.00087
Br13 0.00034 -0.00148 -0.00152
Br14 -0.00085 -0.00018 0.00051
Br15 0.00002 0.00006 0.00005
Br16 -0.00128 0.00069 0.00003
Br17 -0.00020 0.00014 -0.00127
Br18 0.00097 -0.00056 -0.00032
Br19 0.00024 0.00025 -0.00087
Br20 -0.00048 -0.00210 -0.00146
Br21 0.00042 -0.00003 0.00014
Br22 0.00025 0.00013 -0.00002
Br23 0.00013 -0.00125 -0.00045
Br24 -0.00163 0.00240 -0.00078
Tl1 0.00011 -0.00020 0.00069
Tl2 -0.00060 -0.00164 -0.00044
Tl3 0.00004 -0.00048 -0.00202
Tl4 -0.00091 0.00122 0.00172
Tl5 -0.00082 -0.00106 0.00004
Tl6 -0.00049 0.00202 -0.00047
Tl7 0.00017 0.00109 0.00036
Tl8 -0.00219 0.00126 -0.00372
Tl9 -0.00007 0.00071 0.00045
Tl10 0.00035 -0.00060 0.00079
Tl11 0.00016 -0.00079 -0.00142
Tl12 -0.00010 0.00120 0.00055
Tl13 0.00428 -0.00162 -0.00355
Tl14 -0.00031 0.00104 0.00018
Tl15 0.00050 0.00116 0.00005
Tl16 0.00032 -0.00131 0.00055

Br2 moved by 0.01500 0.00001 0.00002; energy -267913.614004
Cl1 0.00174 -0.00115 -0.00134
Cl2 0.00010 0.00406 0.00266
Cl3 -0.00050 0.00047 0.00052
Cl4 0.00046 0.00019 0.00004
Sc1 0.00670 -0.00809 -0.00533
Sc2 -0.00045 0.00047 -0.00070
Fe1 -0.00078 0.00097 0.00147
Fe2 0.00151 0.00059 -0.00054
Br1 0.00005 -0.00014 -0.00042
Br2 -0.03951 0.01416 0.00866
Br3 0.00138 -0.00205 0.00013
Br4 -0.00022 -0.00019 0.00023
Br5 0.00033 -0.00013 -0.00043
Br6 0.00022 0.00061 0.00008
Br7 0.01226 -0.00213 -0.00691
Br8 0.00208 -0.00280 0.00059
Br9 0.00064 -0.00028 0.00066
Br10 0.00018 -0.00041 -0.00026
Br11 0.00833 0.00048 -0.00482
Br12 0.00027 0.00114 0.00071
Br13 0.00049 -0.00088 -0.00012
Br14 0.00023 -0.00407 -0.00040
Br15 -0.00023 -0.00017 0.00077
Br16 -0.00151 0.00095 -0.00026
Br17 -0.00031 -0.00013 -0.00020
Br18 0.00081 -0.00042 0.00100
Br19 0.00028 0.00022 0.00008
Br20 -0.00036 -0.00073 -0.00061
Br21 -0.00106 0.00111 0.00079
Br22 0.00002 0.00012 0.00053
Br23 -0.00015 -0.00110 -0.00089
Br24 -0.00040 0.00097 0.00005
Tl1 0.00054 -0.00086 0.00135
Tl2 0.00094 -0.00229 -0.00038
Tl3 -0.00033 0.00003 -0.00023
Tl4 0.00012 0.00050 -0.00017
Tl5 -0.00092 -0.00086 -0.00045
Tl6 0.00242 0.00178 0.00354
Tl7 0.00018 0.00053 -0.00012
Tl8 -0.00112 -0.00016 0.00021
Tl9 -0.00025 -0.00002 0.00010
Tl10 -0.00056 0.00003 -0.00036
Tl11 0.00062 -0.00057 -0.00191
Tl12 0.00303 -0.00184 0.00446
Tl13 0.00050 -0.00016 0.00061
Tl14 -0.00017 0.00101 -0.00074
Tl15 0.00189 0.00207 -0.00160
Tl16 0.00050 -0.00083 -0.00007

Br2 moved by -0.01500 -0.00001 -0.00002; energy -267913.614001
Cl1 -0.00073 0.00230 0.00176
Cl2 -0.00048 -0.00383 -0.00226
Cl3 -0.00025 0.00032 0.00056
Cl4 -0.00045 0.00177 0.00130
Sc1 -0.00624 0.00811 0.00676
Sc2 0.00017 -0.00066 -0.00079
Fe1 0.00145 -0.00062 0.00106
Fe2 0.00016 0.00088 -0.00070
Br1 -0.00017 0.00043 -0.00043
Br2 0.03980 -0.01499 -0.00972
Br3 -0.00139 0.00070 -0.00078
Br4 -0.00036 -0.00014 0.00015
Br5 -0.00040 0.00080 -0.00022
Br6 -0.00133 -0.00009 -0.00018
Br7 -0.01239 0.00145 0.00605
Br8 -0.00120 0.00202 -0.00159
Br9 0.00002 0.00044 0.00018
Br10 -0.00022 0.00029 -0.00066
Br11 -0.00866 -0.00240 0.00352
Br12 -0.00018 0.00120 0.00106
Br13 0.00022 -0.00068 -0.00007
Br14 -0.00102 0.00390 -0.00109
Br15 0.00003 -0.00029 0.00087
Br16 -0.00111 0.00047 0.00049
Br17 -0.00025 -0.00006 -0.00010
Br18 0.00130 -0.00086 -0.00101
Br19 0.00011 0.00021 0.00035
Br20 0.00068 -0.00096 0.00013
Br21 0.00206 -0.00021 -0.00090
Br22 0.00029 -0.00034 -0.00012
Br23 0.00030 -0.00156 0.00182
Br24 0.00044 0.00200 -0.00009
Tl1 0.00026 0.00015 0.00044
Tl2 -0.00158 0.00114 0.00163
Tl3 0.00001 -0.00060 -0.00015
Tl4 -0.00053 0.00043 0.00044
Tl5 -0.00051 -0.00042 -0.00071
Tl6 -0.00310 -0.00080 -0.00280
Tl7 0.00034 0.00081 -0.00055
Tl8 0.00088 -0.00109 0.00016
Tl9 -0.00019 0.00039 -0.00093
Tl10 -0.00010 -0.00032 -0.00029
Tl11 0.00019 -0.00029 -0.00154
Tl12 -0.00295 0.00315 -0.00212
Tl13 -0.00105 -0.00082 0.00054
Tl14 -0.00034 0.00093 -0.00088
Tl15 -0.00162 -0.00131 0.00187
Tl16 0.00007 -0.00092 -0.00044

Br2 moved by 0.00003 0.01500 0.00000; energy -267913.613904
Cl1 -0.00203 0.00805 0.00604
Cl2 0.00585 0.00674 0.00390
Cl3 -0.00041 0.00057 0.00131
Cl4 -0.00079 0.00240 0.00184
Sc1 -0.00474 0.02292 0.01655
Sc2 0.00003 -0.00083 -0.00125
Fe1 0.00152 -0.00136 0.00105
Fe2 0.00077 0.00146 -0.00171
Br1 0.00019 0.00099 -0.00026
Br2 0.01434 -0.05221 -0.02378
Br3 0.00148 -0.00057 -0.00084
Br4 -0.00028 -0.00034 0.00047
Br5 -0.00053 0.00036 -0.00080
Br6 -0.00047 0.00232 0.00011
Br7 -0.00583 -0.00217 0.00141
Br8 -0.00282 0.00376 -0.00234
Br9 0.00039 0.00028 0.00008
Br10 -0.00012 0.00093 -0.00087
Br11 0.00031 -0.00184 -0.00120
Br12 0.00012 0.00112 0.00160
Br13 0.00024 -0.00054 0.00004
Br14 -0.00557 0.00947 -0.00305
Br15 -0.00013 -0.00015 0.00117
Br16 -0.00112 0.00039 0.00118
Br17 -0.00032 0.00004 -0.00045
Br18 0.00117 -0.00067 0.00007
Br19 0.00020 0.00019 0.00038
Br20 -0.00005 -0.00110 -0.00226
Br21 0.00124 -0.00258 0.00277
Br22 0.00071 -0.00002 0.00195
Br23 -0.00027 -0.00087 -0.00236
Br24 0.00065 0.00272 -0.00059
Tl1 -0.00074 -0.00117 0.00264
Tl2 -0.00149 0.00036 0.00150
Tl3 0.00014 -0.00118 0.00003
Tl4 -0.00015 0.00067 0.00048
Tl5 -0.00070 -0.00046 -0.00122
Tl6 0.00086 0.00236 0.00141
Tl7 0.00033 0.00084 -0.00039
Tl8 0.00045 -0.00176 -0.00007
Tl9 0.00002 0.00116 -0.00101
Tl10 0.00000 -0.00132 -0.00081
Tl11 -0.00021 -0.00075 -0.00325
Tl12 -0.00206 0.00259 0.00073
Tl13 -0.00103 -0.00319 0.00103
Tl14 -0.00035 0.00071 -0.00040
Tl15 0.00106 0.00284 -0.00016
Tl16 0.00015 -0.00117 -0.00067

Br2 moved by -0.00003 -0.01500 0.00000; energy -267913.613912
Cl1 0.00306 -0.00705 -0.00572
Cl2 -0.00637 -0.00661 -0.00358
Cl3 -0.00035 0.00022 -0.00024
Cl4 0.00079 -0.00042 -0.00047
Sc1 0.00586 -0.02412 -0.01659
Sc2 -0.00029 0.00062 -0.00024
Fe1 -0.00082 0.00173 0.00148
Fe2 0.00089 0.00004 0.00048
Br1 -0.00031 -0.00070 -0.00058
Br2 -0.01477 0.05254 0.02425
Br3 -0.00144 -0.00084 0.00020
Br4 -0.00030 0.00001 -0.00010
Br5 0.00046 0.00028 0.00014
Br6 -0.00062 -0.00179 -0.00021
Br7 0.00549 0.00166 -0.00204
Br8 0.00360 -0.00447 0.00129
Br9 0.00027 -0.00010 0.00075
Br10 0.00008 -0.00105 -0.00006
Br11 -0.00048 -0.00004 -0.00023
Br12 -0.00004 0.00123 0.00017
Br13 0.00046 -0.00102 -0.00023
Br14 0.00496 -0.00989 0.00160
Br15 -0.00006 -0.00031 0.00046
Br16 -0.00151 0.00102 -0.00094
Br17 -0.00024 -0.00022 0.00015
Br18 0.00095 -0.00062 -0.00011
Br19 0.00019 0.00024 0.00005
Br20 0.00036 -0.00059 0.00180
Br21 -0.00026 0.00350 -0.00290
Br22 -0.00039 -0.00020 -0.00151
Br23 0.00043 -0.00178 0.00326
Br24 -0.00060 0.00025 0.00055
Tl1 0.00156 0.00043 -0.00086
Tl2 0.00079 -0.00147 -0.00020
Tl3 -0.00046 0.00062 -0.00042
Tl4 -0.00025 0.00026 -0.00020
Tl5 -0.00073 -0.00082 0.00007
Tl6 -0.00117 -0.00131 -0.00045
Tl7 0.00021 0.00049 -0.00026
Tl8 -0.00070 0.00047 0.00045
Tl9 -0.00048 -0.00077 0.00017
Tl10 -0.00068 0.00105 0.00017
Tl11 0.00103 -0.00012 -0.00019
Tl12 0.00186 -0.00116 0.00137
Tl13 0.00049 0.00222 0.00011
Tl14 -0.00016 0.00122 -0.00120
Tl15 -0.00073 -0.00206 0.00040
Tl16 0.00043 -0.00058 0.00015

Br2 moved by 0.00003 0.00492 0.01417; energy -267913.613730
Cl1 -0.00217 0.00804 0.00678
Cl2 0.00490 0.00556 0.00155
Cl3 -0.00031 0.00120 0.00208
Cl4 -0.00088 0.00255 0.00210
Sc1 -0.00704 0.02619 0.02734
Sc2 0.00001 -0.00043 -0.00231
Fe1 0.00119 -0.00062 0.00232
Fe2 0.00070 -0.00014 -0.00324
Br1 0.00001 0.00053 -0.00083
Br2 0.01322 -0.03915 -0.06570
Br3 -0.00002 -0.00128 -0.00050
Br4 -0.00019 -0.00048 0.00106
Br5 -0.00054 0.00038 -0.00165
Br6 -0.00111 0.00057 -0.00021
Br7 -0.00777 -0.00032 0.00200
Br8 -0.00006 -0.00013 -0.00106
Br9 0.00043 -0.00023 0.00060
Br10 -0.00010 0.00050 -0.00072
Br11 -0.00121 -0.00195 -0.00035
Br12 0.00016 0.00121 0.00186
Br13 0.00029 -0.00059 0.00048
Br14 -0.00224 0.00290 -0.00446
Br15 -0.00032 -0.00019 0.00219
Br16 -0.00126 0.00054 0.00130
Br17 -0.00036 -0.00012 -0.00008
Br18 0.00109 -0.00061 0.00104
Br19 0.00018 0.00012 0.00063
Br20 0.00063 -0.00287 0.00683
Br21 0.00154 0.00026 0.01320
Br22 0.00077 0.00042 0.00266
Br23 0.00002 -0.00161 0.00050
Br24 0.00080 0.00269 -0.00068
Tl1 0.00002 0.00042 0.00214
Tl2 -0.00104 -0.00032 0.00128
Tl3 -0.00019 -0.00076 0.00029
Tl4 -0.00041 0.00095 -0.00012
Tl5 -0.00083 -0.00075 -0.00167
Tl6 0.00415 0.00217 0.00476
Tl7 0.00044 0.00113 -0.00113
Tl8 0.00038 -0.00176 0.00040
Tl9 0.00067 0.00078 -0.00181
Tl10 -0.00003 -0.00095 -0.00143
Tl11 -0.00046 -0.00157 -0.00370
Tl12 0.00003 0.00100 0.00318
Tl13 -0.00071 -0.00227 0.00163
Tl14 -0.00051 0.00154 -0.00149
Tl15 -0.00208 -0.00122 0.00397
Tl16 0.00021 -0.00136 -0.00107

Br2 moved by -0.00003 -0.00492 -0.01417; energy -267913.613740
Cl1 0.00321 -0.00705 -0.00652
Cl2 -0.00538 -0.00538 -0.00114
Cl3 -0.00045 -0.00042 -0.00100
Cl4 0.00088 -0.00057 -0.00073
Sc1 0.00839 -0.02838 -0.02751
Sc2 -0.00027 0.00022 0.00082
Fe1 -0.00053 0.00100 0.00024
Fe2 0.00096 0.00162 0.00199
Br1 -0.00013 -0.00025 -0.00002
Br2 -0.01378 0.04057 0.06630
Br3 0.00002 -0.00013 -0.00013
Br4 -0.00039 0.00015 -0.00068
Br5 0.00047 0.00028 0.00098
Br6 0.00001 -0.00007 0.00011
Br7 0.00755 -0.00023 -0.00265
Br8 0.00096 -0.00073 0.00009
Br9 0.00023 0.00041 0.00023
Br10 0.00006 -0.00063 -0.00019
Br11 0.00103 0.00005 -0.00109
Br12 -0.00008 0.00113 -0.00008
Br13 0.00041 -0.00097 -0.00067
Br14 0.00147 -0.00303 0.00301
Br15 0.00012 -0.00027 -0.00055
Br16 -0.00137 0.00087 -0.00107
Br17 -0.00020 -0.00006 -0.00022
Br18 0.00103 -0.00068 -0.00107
Br19 0.00021 0.00031 -0.00020
Br20 -0.00030 0.00107 -0.00707
Br21 -0.00057 0.00062 -0.01380
Br22 -0.00042 -0.00061 -0.00218
Br23 0.00014 -0.00105 0.00047
Br24 -0.00074 0.00029 0.00063
Tl1 0.00080 -0.00115 -0.00034
Tl2 0.00035 -0.00078 -0.00001
Tl3 -0.00013 0.00019 -0.00066
Tl4 0.00001 -0.00003 0.00038
Tl5 -0.00060 -0.00053 0.00051
Tl6 -0.00461 -0.00114 -0.00381
Tl7 0.00010 0.00021 0.00047
Tl8 -0.00063 0.00049 -0.00004
Tl9 -0.00114 -0.00041 0.00097
Tl10 -0.00065 0.00068 0.00079
Tl11 0.00129 0.00072 0.00026
Tl12 -0.00021 0.00038 -0.00105
Tl13 0.00017 0.00131 -0.00049
Tl14 -0.00001 0.00041 -0.00013
Tl15 0.00238 0.00197 -0.00365
Tl16 0.00037 -0.00040 0.00055

Br3 moved by 0.01500 0.00001 0.00002; energy -267913.613985
Cl1 0.00064 0.00082 0.00023
Cl2 0.00059 -0.00008 0.00011
Cl3 -0.00013 0.00086 0.00090
Cl4 -0.00011 0.00091 0.00076
Sc1 -0.00090 -0.00091 0.00060
Sc2 0.00049 0.00020 -0.00109
Fe1 0.00805 0.00882 0.00811
Fe2 0.00064 0.00034 -0.00056
Br1 0.00006 0.00069 0.00004
Br2 0.00146 0.00094 -0.00114
Br3 -0.04196 -0.01467 -0.00898
Br4 -0.00043 -0.00036 0.00022
Br5 -0.00189 -0.00026 -0.00111
Br6 0.00073 -0.00446 -0.00292
Br7 0.00126 0.00201 -0.00139
Br8 0.01452 0.00157 0.00702
Br9 0.00021 0.00002 0.00053
Br10 0.00107 0.00535 -0.00096
Br11 -0.00028 -0.00111 0.00049
Br12 -0.00023 0.00151 0.00084
Br13 -0.00017 -0.00096 0.00045
Br14 -0.00015 0.00018 -0.00096
Br15 0.00013 0.00011 0.00056
Br16 -0.00129 0.00073 0.00019
Br17 -0.00056 -0.00032 -0.00102
Br18 0.00107 -0.00062 0.00002
Br19 0.00006 0.00001 0.00049
Br20 0.00024 -0.00080 -0.00021
Br21 0.00083 0.00092 0.00006
Br22 0.00021 -0.00007 0.00015
Br23 0.00808 -0.00256 0.00444
Br24 0.00021 0.00147 0.00013
Tl1 0.00020 -0.00048 0.00097
Tl2 -0.00033 -0.00042 0.00020
Tl3 0.00004 -0.00019 0.00004
Tl4 0.00355 0.00316 -0.00378
Tl5 -0.00062 -0.00074 -0.00072
Tl6 0.00162 -0.00156 0.00218
Tl7 0.00036 0.00065 -0.00042
Tl8 0.00063 -0.00093 0.00011
Tl9 0.00018 0.00129 -0.00008
Tl10 -0.00032 0.00030 -0.00073
Tl11 0.00026 -0.00076 -0.00170
Tl12 0.00019 0.00070 0.00137
Tl13 -0.00124 -0.00089 0.00053
Tl14 -0.00038 0.00108 -0.00096
Tl15 0.00321 -0.00078 -0.00268
Tl16 0.00018 -0.00071 -0.00037

Br3 moved by -0.01500 -0.00001 -0.00002; energy -267913.613985
Cl1 0.00037 0.00025 0.00013
Cl2 -0.00101 0.00034 0.00031
Cl3 -0.00062 -0.00008 0.00016
Cl4 0.00012 0.00104 0.00058
Sc1 0.00143 0.00109 0.00095
Sc2 -0.00075 -0.00039 -0.00040
Fe1 -0.00742 -0.00828 -0.00539
Fe2 0.00101 0.00113 -0.00067
Br1 -0.00019 -0.00042 -0.00090
Br2 -0.00132 -0.00196 -0.00007
Br3 0.04197 0.01304 0.00808
Br4 -0.00015 0.00003 0.00017
Br5 0.00184 0.00092 0.00033
Br6 -0.00180 0.00502 0.00283
Br7 -0.00156 -0.00260 0.00073
Br8 -0.01342 -0.00228 -0.00778
Br9 0.00045 0.00015 0.00030
Br10 -0.00115 -0.00548 0.00004
Br11 0.00010 -0.00077 -0.00189
Br12 0.00031 0.00083 0.00093
Br13 0.00088 -0.00060 -0.00060
Br14 -0.00060 -0.00037 -0.00051
Br15 -0.00032 -0.00057 0.00107
Br16 -0.00134 0.00069 0.00003
Br17 -0.00001 0.00013 0.00070
Br18 0.00105 -0.00067 -0.00005
Br19 0.00033 0.00042 -0.00007
Br20 0.00008 -0.00090 -0.00022
Br21 0.00015 -0.00004 -0.00028
Br22 0.00010 -0.00015 0.00026
Br23 -0.00805 -0.00008 -0.00361
Br24 -0.00016 0.00149 -0.00017
Tl1 0.00063 -0.00022 0.00082
Tl2 -0.00027 -0.00078 0.00100
Tl3 -0.00037 -0.00037 -0.00042
Tl4 -0.00361 -0.00212 0.00379
Tl5 -0.00082 -0.00055 -0.00043
Tl6 -0.00187 0.00246 -0.00113
Tl7 0.00018 0.00069 -0.00024
Tl8 -0.00089 -0.00032 0.00026
Tl9 -0.00064 -0.00094 -0.00079
Tl10 -0.00036 -0.00058 0.00007
Tl11 0.00056 -0.00010 -0.00175
Tl12 -0.00044 0.00071 0.00072
Tl13 0.00071 -0.00010 0.00062
Tl14 -0.00015 0.00086 -0.00065
Tl15 -0.00338 0.00146 0.00325
Tl16 0.00041 -0.00104 -0.00014

Br3 moved by 0.00003 0.01500 0.00000; energy -267913.613911
Cl1 0.00030 0.00146 0.00036
Cl2 -0.00040 0.00213 0.00025
Cl3 0.00009 0.00125 0.00126
Cl4 0.00003 0.00118 0.00148
Sc1 -0.00062 -0.00184 0.00076
Sc2 -0.00009 0.00050 -0.00235
Fe1 0.00723 0.02448 0.02005
Fe2 0.00073 0.00032 -0.00106
Br1 0.00050 0.00287 0.00154
Br2 -0.00127 -0.00034 -0.00126
Br3 -0.01424 -0.05134 -0.02318
Br4 -0.00092 0.00013 0.00224
Br5 -0.00083 -0.00290 0.00257
Br6 -0.00743 0.00790 0.00454
Br7 0.00248 0.00363 -0.00211
Br8 0.00644 -0.00231 0.00139
Br9 0.00035 0.00014 0.00093
Br10 0.00662 0.01263 -0.00298
Br11 0.00021 -0.00054 -0.00327
Br12 -0.00052 0.00225 0.00034
Br13 0.00050 -0.00092 -0.00217
Br14 -0.00028 0.00092 -0.00118
Br15 -0.00020 -0.00012 0.00062
Br16 -0.00136 0.00068 0.00021
Br17 -0.00041 -0.00016 0.00004
Br18 0.00115 -0.00059 -0.00024
Br19 0.00006 -0.00005 0.00114
Br20 0.00023 -0.00067 -0.00007
Br21 0.00095 0.00056 -0.00037
Br22 0.00013 -0.00025 0.00045
Br23 0.00019 -0.00222 0.00025
Br24 0.00000 0.00135 0.00072
Tl1 0.00027 -0.00138 0.00059
Tl2 -0.00058 0.00025 0.00014
Tl3 0.00032 -0.00047 -0.00155
Tl4 0.00194 0.00206 -0.00042
Tl5 -0.00065 -0.00095 -0.00090
Tl6 -0.00066 0.00313 0.00058
Tl7 0.00038 0.00047 -0.00007
Tl8 0.00051 -0.00318 0.00059
Tl9 0.00005 0.00017 -0.00030
Tl10 0.00047 -0.00058 0.00104
Tl11 0.00009 -0.00133 -0.00149
Tl12 -0.00010 0.00086 0.00139
Tl13 -0.00071 -0.00130 0.00026
Tl14 -0.00032 0.00116 -0.00103
Tl15 -0.00095 0.00171 0.00113
Tl16 0.00034 -0.00077 -0.00086

Br3 moved by -0.00003 -0.01500 0.00000; energy -267913.613939
Cl1 0.00072 -0.00039 0.00000
Cl2 0.00000 -0.00189 0.00017
Cl3 -0.00085 -0.00048 -0.00021
Cl4 -0.00002 0.00078 -0.00014
Sc1 0.00117 0.00200 0.00079
Sc2 -0.00018 -0.00073 0.00086
Fe1 -0.00593 -0.02281 -0.01591
Fe2 0.00093 0.00117 -0.00017
Br1 -0.00062 -0.00257 -0.00239
Br2 0.00147 -0.00062 0.00005
Br3 0.01354 0.04861 0.02083
Br4 0.00036 -0.00046 -0.00191
Br5 0.00076 0.00354 -0.00331
Br6 0.00620 -0.00723 -0.00452
Br7 -0.00287 -0.00432 0.00150
Br8 -0.00560 0.00143 -0.00241
Br9 0.00031 0.00002 -0.00009
Br10 -0.00646 -0.01242 0.00202
Br11 -0.00040 -0.00135 0.00190
Br12 0.00061 0.00009 0.00143
Br13 0.00020 -0.00065 0.00201
Br14 -0.00047 -0.00111 -0.00029
Br15 0.00001 -0.00035 0.00102
Br16 -0.00128 0.00074 0.00002
Br17 -0.00015 -0.00003 -0.00033
Br18 0.00097 -0.00070 0.00022
Br19 0.00034 0.00049 -0.00073
Br20 0.00008 -0.00103 -0.00036
Br21 0.00003 0.00034 0.00016
Br22 0.00018 0.00003 -0.00004
Br23 -0.00002 -0.00044 0.00070
Br24 0.00004 0.00162 -0.00076
Tl1 0.00055 0.00068 0.00118
Tl2 -0.00004 -0.00147 0.00107
Tl3 -0.00064 -0.00009 0.00117
Tl4 -0.00232 -0.00117 0.00069
Tl5 -0.00079 -0.00034 -0.00024
Tl6 0.00046 -0.00225 0.00050
Tl7 0.00016 0.00088 -0.00061
Tl8 -0.00076 0.00192 -0.00022
Tl9 -0.00055 0.00015 -0.00058
Tl10 -0.00114 0.00033 -0.00168
Tl11 0.00073 0.00047 -0.00194
Tl12 -0.00014 0.00055 0.00069
Tl13 0.00018 0.00034 0.00087
Tl14 -0.00020 0.00078 -0.00060
Tl15 0.00118 -0.00109 -0.00076
Tl16 0.00025 -0.00099 0.00036

Br3 moved by 0.00003 0.00492 0.01417; energy -267913.613710
Cl1 0.00047 0.00101 -0.00018
Cl2 0.00029 0.00064 0.00001
Cl3 0.00014 0.00137 0.00149
Cl4 -0.00005 0.00177 0.00216
Sc1 -0.00068 -0.00108 0.00192
Sc2 -0.00010 -0.00091 -0.00385
Fe1 0.01010 0.02958 0.03217
Fe2 0.00076 0.00057 -0.00189
Br1 0.00056 0.00286 0.00159
Br2 0.00006 -0.00093 -0.00085
Br3 -0.01303 -0.03914 -0.06958
Br4 -0.00094 0.00043 0.00287
Br5 -0.00140 -0.00045 0.01759
Br6 -0.00645 0.00691 0.00230
Br7 0.00052 0.00036 -0.00112
Br8 0.00966 -0.00029 0.00242
Br9 0.00049 0.00009 0.00185
Br10 0.00249 0.00434 -0.00426
Br11 -0.00005 -0.00109 -0.00080
Br12 -0.00067 0.00226 0.00026
Br13 -0.00001 -0.00277 0.00674
Br14 -0.00024 0.00053 -0.00103
Br15 -0.00025 -0.00053 0.00106
Br16 -0.00133 0.00063 0.00038
Br17 -0.00034 -0.00012 0.00094
Br18 0.00116 -0.00066 0.00001
Br19 0.00014 0.00004 0.00131
Br20 0.00020 -0.00066 0.00030
Br21 0.00101 0.00062 -0.00123
Br22 0.00006 -0.00035 0.00091
Br23 0.00130 -0.00212 0.00111
Br24 -0.00004 0.00143 0.00090
Tl1 0.00026 -0.00098 0.00002
Tl2 -0.00111 -0.00010 -0.00052
Tl3 0.00061 -0.00112 -0.00184
Tl4 -0.00045 0.00060 0.00217
Tl5 -0.00068 -0.00109 -0.00123
Tl6 0.00207 -0.00137 0.00417
Tl7 0.00053 0.00121 -0.00103
Tl8 0.00027 -0.00237 0.00110
Tl9 -0.00043 -0.00051 -0.00065
Tl10 -0.00006 0.00070 0.00073
Tl11 0.00034 -0.00097 -0.00131
Tl12 0.00011 0.00108 0.00087
Tl13 -0.00069 -0.00133 0.00066
Tl14 -0.00039 0.00142 -0.00164
Tl15 -0.00466 0.00152 0.00418
Tl16 0.00042 -0.00102 -0.00122

Br3 moved by -0.00003 -0.00492 -0.01417; energy -267913.613741
Cl1 0.00054 0.00007 0.00055
Cl2 -0.00072 -0.00037 0.00041
Cl3 -0.00090 -0.00060 -0.00043
Cl4 0.00006 0.00019 -0.00083
Sc1 0.00121 0.00123 -0.00039
Sc2 -0.00017 0.00070 0.00238
Fe1 -0.00848 -0.02674 -0.02766
Fe2 0.00090 0.00091 0.00066
Br1 -0.00068 -0.00255 -0.00241
Br2 0.00010 -0.00004 -0.00038
Br3 0.01215 0.03520 0.06673
Br4 0.00039 -0.00079 -0.00258
Br5 0.00131 0.00109 -0.01771
Br6 0.00526 -0.00626 -0.00238
Br7 -0.00079 -0.00089 0.00044
Br8 -0.00867 -0.00056 -0.00340
Br9 0.00017 0.00009 -0.00103
Br10 -0.00254 -0.00449 0.00330
Br11 -0.00012 -0.00079 -0.00064
Br12 0.00077 0.00007 0.00152
Br13 0.00072 0.00130 -0.00711
Br14 -0.00051 -0.00070 -0.00045
Br15 0.00005 0.00007 0.00057
Br16 -0.00130 0.00079 -0.00015
Br17 -0.00021 -0.00006 -0.00124
Br18 0.00096 -0.00063 -0.00003
Br19 0.00025 0.00040 -0.00089
Br20 0.00012 -0.00105 -0.00073
Br21 -0.00003 0.00027 0.00103
Br22 0.00025 0.00013 -0.00051
Br23 -0.00115 -0.00052 -0.00016
Br24 0.00008 0.00153 -0.00095
Tl1 0.00055 0.00027 0.00176
Tl2 0.00048 -0.00110 0.00173
Tl3 -0.00093 0.00055 0.00146
Tl4 0.00010 0.00035 -0.00192
Tl5 -0.00076 -0.00019 0.00008
Tl6 -0.00231 0.00231 -0.00317
Tl7 0.00000 0.00012 0.00037
Tl8 -0.00052 0.00109 -0.00073
Tl9 -0.00007 0.00083 -0.00023
Tl10 -0.00061 -0.00097 -0.00139
Tl11 0.00048 0.00012 -0.00214
Tl12 -0.00035 0.00033 0.00123
Tl13 0.00015 0.00036 0.00048
Tl14 -0.00012 0.00052 0.00002
Tl15 0.00475 -0.00088 -0.00381
Tl16 0.00016 -0.00073 0.00071

Br4 moved by 0.01500 0.00001 0.00002; energy -267913.614102
Cl1 0.00080 0.00057 0.00021
Cl2 -0.00012 0.00030 0.00021
Cl3 0.00010 0.00082 0.00087
Cl4 -0.00180 0.00185 0.00168
Sc1 -0.00019 0.00007 0.00058
Sc2 0.00958 -0.00645 0.00803
Fe1 0.00089 0.00060 0.00088
Fe2 -0.00016 0.00076 -0.00080
Br1 -0.00020 0.00017 -0.00029
Br2 0.00015 -0.00048 -0.00050
Br3 -0.00014 -0.00133 -0.00080
Br4 -0.02610 0.00567 -0.01200
Br5 -0.00019 0.00033 -0.00018
Br6 -0.00062 0.00026 0.00000
Br7 -0.00005 -0.00004 -0.00099
Br8 0.00026 -0.00046 0.00001
Br9 0.00156 -0.00153 0.00234
Br10 -0.00103 0.00077 0.00042
Br11 -0.00020 -0.00102 -0.00051
Br12 0.00010 0.00278 -0.00017
Br13 0.00093 -0.00608 -0.00018
Br14 -0.00017 -0.00006 -0.00061
Br15 0.00040 -0.00028 0.00031
Br16 -0.00096 0.00005 -0.00025
Br17 -0.00012 0.00364 -0.00388
Br18 0.00190 0.00003 -0.00006
Br19 0.00837 -0.00056 0.00481
Br20 0.00034 -0.00080 -0.00014
Br21 0.00319 0.00002 0.00051
Br22 0.00112 -0.00095 -0.00003
Br23 0.00115 -0.00218 0.00014
Br24 0.00021 0.00201 -0.00173
Tl1 0.00080 -0.00061 0.00114
Tl2 -0.00003 -0.00047 0.00058
Tl3 -0.00045 -0.00055 -0.00097
Tl4 0.00080 0.00127 0.00000
Tl5 0.00023 -0.00069 0.00099
Tl6 0.00000 0.00061 0.00026
Tl7 0.00111 0.00076 -0.00046
Tl8 0.00008 -0.00093 0.00023
Tl9 0.00193 0.00031 0.00022
Tl10 -0.00055 -0.00002 0.00014
Tl11 0.00004 0.00046 -0.00208
Tl12 -0.00036 0.00089 0.00098
Tl13 -0.00034 -0.00068 0.00066
Tl14 -0.00140 0.00143 -0.00069
Tl15 -0.00010 0.00050 0.00029
Tl16 -0.00075 -0.00075 0.00082

Br4 moved by -0.01500 -0.00001 -0.00002; energy -267913.614109
Cl1 0.00022 0.00050 0.00015
Cl2 -0.00030 -0.00005 0.00022
Cl3 -0.00086 -0.00004 0.00019
Cl4 0.00181 0.00013 -0.00024
Sc1 0.00073 0.00011 0.00094
Sc2 -0.00981 0.00647 -0.00978
Fe1 -0.00021 -0.00023 0.00167
Fe2 0.00182 0.00072 -0.00044
Br1 0.00008 0.00012 -0.00056
Br2 0.00002 -0.00050 -0.00071
Br3 0.00015 -0.00006 0.00016
Br4 0.02579 -0.00614 0.01260
Br5 0.00013 0.00033 -0.00047
Br6 -0.00047 0.00027 -0.00010
Br7 -0.00025 -0.00053 0.00032
Br8 0.00060 -0.00036 -0.00099
Br9 -0.00089 0.00166 -0.00145
Br10 0.00098 -0.00089 -0.00134
Br11 0.00002 -0.00087 -0.00089
Br12 -0.00002 -0.00044 0.00194
Br13 -0.00020 0.00451 -0.00003
Br14 -0.00057 -0.00013 -0.00086
Br15 -0.00059 -0.00018 0.00132
Br16 -0.00167 0.00136 0.00048
Br17 -0.00047 -0.00380 0.00356
Br18 0.00022 -0.00132 0.00003
Br19 -0.00813 0.00104 -0.00452
Br20 -0.00003 -0.00091 -0.00029
Br21 -0.00219 0.00085 -0.00068
Br22 -0.00080 0.00071 0.00043
Br23 -0.00101 -0.00047 0.00079
Br24 -0.00017 0.00096 0.00164
Tl1 0.00003 -0.00010 0.00063
Tl2 -0.00058 -0.00074 0.00063
Tl3 0.00012 -0.00002 0.00059
Tl4 -0.00116 -0.00031 0.00031
Tl5 -0.00171 -0.00068 -0.00220
Tl6 -0.00029 0.00040 0.00071
Tl7 -0.00056 0.00059 -0.00020
Tl8 -0.00033 -0.00033 0.00015
Tl9 -0.00266 0.00004 -0.00095
Tl10 -0.00012 -0.00025 -0.00078
Tl11 0.00079 -0.00131 -0.00136
Tl12 0.00012 0.00052 0.00111
Tl13 -0.00020 -0.00030 0.00049
Tl14 0.00088 0.00051 -0.00093
Tl15 0.00033 0.00015 0.00006
Tl16 0.00142 -0.00102 -0.00138

Br4 moved by 0.00003 0.01500 0.00000; energy -267913.613955
Cl1 0.00022 0.00073 -0.00020
Cl2 -0.00011 0.00029 -0.00042
Cl3 0.00012 0.00066 0.00075
Cl4 0.00076 -0.00255 0.00133
Sc1 0.00037 -0.00047 0.00205
Sc2 -0.00679 0.01897 -0.01696
Fe1 0.00064 0.00031 0.00099
Fe2 0.00124 -0.00071 -0.00081
Br1 -0.00015 0.00019 -0.00051
Br2 0.00005 -0.00066 -0.00088
Br3 -0.00019 -0.00041 0.00022
Br4 0.00575 -0.04604 0.02218
Br5 0.00002 0.00012 -0.00024
Br6 -0.00068 0.00031 -0.00004
Br7 -0.00031 -0.00026 -0.00067
Br8 0.00034 -0.00052 0.00027
Br9 -0.00130 0.00341 -0.00326
Br10 -0.00081 0.00107 0.00028
Br11 -0.00009 -0.00051 -0.00112
Br12 0.00258 0.00617 -0.00175
Br13 -0.00374 0.00933 -0.00041
Br14 -0.00033 0.00019 -0.00121
Br15 -0.00008 0.00075 0.00081
Br16 -0.00257 0.00250 0.00115
Br17 0.00393 0.00478 -0.00483
Br18 0.00147 0.00166 -0.00020
Br19 -0.00222 -0.00173 0.00016
Br20 0.00043 0.00012 0.00007
Br21 0.00018 0.00071 -0.00128
Br22 0.00078 0.00025 0.00067
Br23 0.00150 -0.00213 0.00063
Br24 -0.00001 0.00113 0.00057
Tl1 -0.00001 -0.00064 0.00193
Tl2 -0.00052 -0.00040 0.00014
Tl3 0.00013 0.00028 0.00008
Tl4 0.00105 0.00684 0.00119
Tl5 -0.00218 -0.00086 -0.00032
Tl6 -0.00023 0.00081 0.00106
Tl7 -0.00022 -0.00150 0.00022
Tl8 0.00003 -0.00133 0.00108
Tl9 -0.00162 0.00154 -0.00033
Tl10 -0.00015 -0.00185 -0.00069
Tl11 0.00166 -0.00196 -0.00107
Tl12 0.00013 0.00025 0.00106
Tl13 -0.00044 -0.00074 0.00060
Tl14 0.00023 0.00030 -0.00072
Tl15 0.00018 0.00085 0.00002
Tl16 0.00096 0.00074 -0.00159

Br4 moved by -0.00003 -0.01500 0.00000; energy -267913.613964
Cl1 0.00080 0.00035 0.00057
Cl2 -0.00030 -0.00004 0.00084
Cl3 -0.00088 0.00014 0.00033
Cl4 -0.00074 0.00451 0.00009
Sc1 0.00016 0.00062 -0.00050
Sc2 0.00610 -0.01864 0.01440
Fe1 0.00005 0.00007 0.00155
Fe2 0.00042 0.00218 -0.00043
Br1 0.00002 0.00010 -0.00034
Br2 0.00011 -0.00032 -0.00034
Br3 0.00020 -0.00099 -0.00086
Br4 -0.00596 0.04488 -0.02088
Br5 -0.00008 0.00054 -0.00041
Br6 -0.00041 0.00021 -0.00006
Br7 0.00000 -0.00030 -0.00002
Br8 0.00053 -0.00031 -0.00125
Br9 0.00197 -0.00324 0.00411
Br10 0.00076 -0.00120 -0.00119
Br11 -0.00009 -0.00138 -0.00029
Br12 -0.00258 -0.00396 0.00360
Br13 0.00432 -0.01065 0.00018
Br14 -0.00042 -0.00037 -0.00026
Br15 -0.00011 -0.00122 0.00082
Br16 -0.00003 -0.00112 -0.00096
Br17 -0.00444 -0.00490 0.00444
Br18 0.00064 -0.00296 0.00017
Br19 0.00267 0.00214 0.00030
Br20 -0.00011 -0.00182 -0.00050
Br21 0.00082 0.00019 0.00105
Br22 -0.00048 -0.00046 -0.00026
Br23 -0.00134 -0.00055 0.00030
Br24 0.00006 0.00183 -0.00060
Tl1 0.00083 -0.00006 -0.00015
Tl2 -0.00010 -0.00082 0.00107
Tl3 -0.00045 -0.00085 -0.00046
Tl4 -0.00128 -0.00559 -0.00075
Tl5 0.00070 -0.00051 -0.00090
Tl6 -0.00006 0.00019 -0.00008
Tl7 0.00075 0.00284 -0.00088
Tl8 -0.00028 0.00006 -0.00072
Tl9 0.00115 -0.00118 -0.00049
Tl10 -0.00050 0.00159 0.00004
Tl11 -0.00085 0.00109 -0.00237
Tl12 -0.00037 0.00116 0.00104
Tl13 -0.00010 -0.00023 0.00054
Tl14 -0.00074 0.00166 -0.00090
Tl15 0.00004 -0.00019 0.00034
Tl16 -0.00038 -0.00252 0.00107

Br4 moved by 0.00003 0.00492 0.01417; energy -267913.613989
Cl1 0.00061 0.00028 0.00038
Cl2 -0.00032 -0.00013 0.00068
Cl3 -0.00007 0.00021 -0.00048
Cl4 0.00108 0.00237 0.01370
Sc1 0.00006 0.00127 -0.00113
Sc2 0.00529 -0.00763 0.02049
Fe1 0.00019 -0.00072 -0.00095
Fe2 0.00065 0.00023 0.00069
Br1 0.00002 0.00062 0.00067
Br2 0.00011 -0.00027 0.00008
Br3 -0.00005 0.00139 0.00194
Br4 -0.00981 0.00492 -0.04563
Br5 -0.00020 0.00031 0.00065
Br6 -0.00084 0.00056 0.00039
Br7 -0.00001 -0.00039 0.00014
Br8 0.00036 -0.00038 0.00045
Br9 0.00188 -0.00277 0.00418
Br10 -0.00106 0.00100 0.00082
Br11 -0.00015 -0.00119 -0.00006
Br12 -0.00057 -0.00001 0.00021
Br13 -0.00059 0.00020 -0.00315
Br14 -0.00024 -0.00043 0.00007
Br15 0.00039 0.00000 -0.00030
Br16 -0.00209 0.00173 0.00027
Br17 -0.00287 -0.00319 0.00061
Br18 0.00176 0.00045 -0.00029
Br19 0.00434 -0.00016 0.00086
Br20 0.00006 -0.00088 -0.00021
Br21 0.00096 -0.00054 0.00206
Br22 0.00045 0.00053 0.00030
Br23 0.00154 -0.00131 -0.00032
Br24 0.00019 0.00123 0.00118
Tl1 0.00078 0.00002 0.00002
Tl2 -0.00005 -0.00140 -0.00058
Tl3 -0.00087 -0.00054 -0.00154
Tl4 0.00028 0.00279 0.00133
Tl5 -0.00031 -0.00063 0.00294
Tl6 -0.00015 0.00074 -0.00092
Tl7 0.00035 0.00092 0.00006
Tl8 -0.00001 -0.00064 -0.00035
Tl9 0.00027 0.00026 0.00045
Tl10 -0.00015 -0.00021 0.00021
Tl11 -0.00031 0.00087 -0.00119
Tl12 -0.00029 0.00081 0.00039
Tl13 -0.00037 -0.00050 -0.00027
Tl14 -0.00034 0.00136 0.00037
Tl15 0.00018 0.00019 -0.00050
Tl16 -0.00008 -0.00135 0.00127

Br4 moved by -0.00003 -0.00492 -0.01417; energy -267913.613982
Cl1 0.00041 0.00079 -0.00002
Cl2 -0.00010 0.00039 -0.00026
Cl3 -0.00068 0.00058 0.00155
Cl4 -0.00110 -0.00042 -0.01277
Sc1 0.00047 -0.00110 0.00267
Sc2 -0.00592 0.00821 -0.02255
Fe1 0.00047 0.00108 0.00347
Fe2 0.00101 0.00123 -0.00192
Br1 -0.00014 -0.00033 -0.00152
Br2 0.00006 -0.00070 -0.00129
Br3 0.00004 -0.00272 -0.00251
Br4 0.00957 -0.00602 0.04697
Br5 0.00014 0.00034 -0.00129
Br6 -0.00026 -0.00003 -0.00049
Br7 -0.00029 -0.00017 -0.00082
Br8 0.00051 -0.00044 -0.00142
Br9 -0.00121 0.00292 -0.00335
Br10 0.00100 -0.00111 -0.00174
Br11 -0.00003 -0.00070 -0.00134
Br12 0.00066 0.00237 0.00152
Br13 0.00131 -0.00180 0.00295
Br14 -0.00051 0.00025 -0.00154
Br15 -0.00059 -0.00045 0.00192
Br16 -0.00054 -0.00032 -0.00005
Br17 0.00230 0.00298 -0.00087
Br18 0.00036 -0.00174 0.00026
Br19 -0.00394 0.00060 -0.00042
Br20 0.00026 -0.00082 -0.00022
Br21 0.00006 0.00142 -0.00226
Br22 -0.00015 -0.00075 0.00011
Br23 -0.00136 -0.00135 0.00124
Br24 -0.00014 0.00173 -0.00121
Tl1 0.00004 -0.00073 0.00175
Tl2 -0.00057 0.00019 0.00178
Tl3 0.00057 -0.00003 0.00115
Tl4 -0.00061 -0.00171 -0.00100
Tl5 -0.00123 -0.00078 -0.00417
Tl6 -0.00015 0.00027 0.00187
Tl7 0.00018 0.00043 -0.00072
Tl8 -0.00024 -0.00063 0.00072
Tl9 -0.00076 0.00011 -0.00126
Tl10 -0.00052 -0.00007 -0.00085
Tl11 0.00113 -0.00173 -0.00224
Tl12 0.00005 0.00059 0.00170
Tl13 -0.00017 -0.00048 0.00141
Tl14 -0.00018 0.00058 -0.00198
Tl15 0.00005 0.00048 0.00085
Tl16 0.00076 -0.00042 -0.00185

Br5 moved by 0.01500 0.00001 0.00002; energy -267913.614086
Cl1 0.00075 0.00046 0.00014
Cl2 0.00050 -0.00023 0.00028
Cl3 -0.00031 0.00036 0.00046
Cl4 -0.00025 0.00143 0.00093
Sc1 -0.00083 0.00007 0.00085
Sc2 0.00048 -0.00058 -0.00017
Fe1 0.01001 0.00578 -0.00565
Fe2 0.00048 0.00092 -0.00061
Br1 0.00114 0.00681 -0.00007
Br2 0.00045 -0.00099 -0.00098
Br3 -0.00186 -0.00147 -0.00140
Br4 -0.00045 -0.00011 -0.00001
Br5 -0.02858 -0.00430 0.00846
Br6 0.00018 -0.00459 0.00408
Br7 0.00019 0.00036 0.00006
Br8 0.01089 0.00100 -0.00637
Br9 -0.00077 -0.00081 -0.00044
Br10 0.00025 0.00067 -0.00133
Br11 -0.00030 -0.00193 0.00022
Br12 -0.00012 0.00129 0.00070
Br13 0.00022 -0.00081 -0.00028
Br14 0.00013 -0.00005 -0.00027
Br15 0.00005 -0.00030 0.00074
Br16 -0.00123 0.00039 0.00089
Br17 -0.00041 -0.00009 -0.00020
Br18 0.00117 -0.00085 0.00002
Br19 0.00009 0.00031 -0.00040
Br20 0.00041 -0.00093 -0.00030
Br21 0.00126 0.00097 -0.00003
Br22 0.00196 0.00006 0.00040
Br23 0.00019 -0.00185 0.00215
Br24 0.00134 0.00264 0.00023
Tl1 0.00034 -0.00063 0.00042
Tl2 0.00370 -0.00080 0.00160
Tl3 0.00078 -0.00135 -0.00030
Tl4 -0.00041 0.00068 0.00084
Tl5 -0.00060 -0.00076 -0.00035
Tl6 0.00093 -0.00001 -0.00110
Tl7 0.00048 0.00095 -0.00025
Tl8 0.00067 -0.00070 0.00023
Tl9 -0.00002 0.00004 -0.00038
Tl10 0.00001 0.00009 -0.00055
Tl11 0.00019 -0.00056 -0.00168
Tl12 -0.00076 -0.00007 0.00147
Tl13 -0.00131 -0.00097 0.00041
Tl14 -0.00036 0.00119 -0.00087
Tl15 -0.00072 0.00042 -0.00112
Tl16 0.00006 -0.00119 -0.00046

Br5 moved by -0.01500 -0.00001 -0.00002; energy -267913.614090
Cl1 0.00027 0.00061 0.00021
Cl2 -0.00092 0.00048 0.00014
Cl3 -0.00044 0.00043 0.00062
Cl4 0.00027 0.00052 0.00040
Sc1 0.00137 0.00011 0.00070
Sc2 -0.00076 0.00039 -0.00131
Fe1 -0.00933 -0.00519 0.00790
Fe2 0.00118 0.00057 -0.00064
Br1 -0.00130 -0.00652 -0.00079
Br2 -0.00029 0.00001 -0.00025
Br3 0.00187 0.00010 0.00087
Br4 -0.00013 -0.00022 0.00039
Br5 0.02804 0.00469 -0.00885
Br6 -0.00123 0.00514 -0.00420
Br7 -0.00050 -0.00093 -0.00073
Br8 -0.00979 -0.00177 0.00522
Br9 0.00143 0.00099 0.00128
Br10 -0.00029 -0.00081 0.00043
Br11 0.00011 0.00006 -0.00163
Br12 0.00020 0.00104 0.00108
Br13 0.00048 -0.00075 0.00009
Br14 -0.00088 -0.00013 -0.00120
Br15 -0.00024 -0.00017 0.00089
Br16 -0.00140 0.00103 -0.00065
Br17 -0.00015 -0.00010 -0.00010
Br18 0.00095 -0.00044 -0.00004
Br19 0.00030 0.00012 0.00082
Br20 -0.00010 -0.00078 -0.00013
Br21 -0.00028 -0.00009 -0.00019
Br22 -0.00164 -0.00029 0.00004
Br23 -0.00004 -0.00080 -0.00126
Br24 -0.00128 0.00034 -0.00029
Tl1 0.00049 -0.00008 0.00137
Tl2 -0.00400 -0.00042 -0.00023
Tl3 -0.00113 0.00082 -0.00005
Tl4 0.00003 0.00024 -0.00057
Tl5 -0.00083 -0.00053 -0.00080
Tl6 -0.00118 0.00093 0.00201
Tl7 0.00006 0.00039 -0.00041
Tl8 -0.00092 -0.00055 0.00014
Tl9 -0.00045 0.00033 -0.00045
Tl10 -0.00068 -0.00037 -0.00010
Tl11 0.00063 -0.00029 -0.00176
Tl12 0.00052 0.00149 0.00063
Tl13 0.00078 -0.00001 0.00074
Tl14 -0.00016 0.00074 -0.00074
Tl15 0.00085 0.00023 0.00145
Tl16 0.00052 -0.00058 -0.00006

Br5 moved by 0.00003 0.01500 0.00000; energy -267913.613952
Cl1 0.00026 0.00154 0.00046
Cl2 -0.00054 0.00196 -0.00002
Cl3 -0.00036 0.00025 0.00028
Cl4 0.00020 0.00083 0.00092
Sc1 0.00000 -0.00153 0.00067
Sc2 -0.00056 0.00012 -0.00114
Fe1 0.00607 0.01803 -0.01179
Fe2 0.00074 0.00025 0.00027
Br1 0.00551 0.01285 -0.00013
Br2 -0.00038 -0.00044 -0.00057
Br3 -0.00059 -0.00391 0.00003
Br4 -0.00029 -0.00037 0.00024
Br5 -0.00476 -0.04695 0.01718
Br6 -0.00599 0.00710 -0.00590
Br7 0.00091 0.00135 0.00066
Br8 0.00328 -0.00239 -0.00091
Br9 0.00120 0.00127 0.00116
Br10 0.00066 0.00112 -0.00208
Br11 -0.00235 0.00393 -0.00339
Br12 0.00001 0.00161 0.00049
Br13 0.00042 -0.00071 -0.00010
Br14 -0.00042 0.00085 -0.00082
Br15 -0.00016 0.00003 0.00042
Br16 -0.00120 0.00072 -0.00014
Br17 -0.00013 -0.00008 -0.00007
Br18 0.00103 -0.00056 -0.00054
Br19 0.00029 0.00009 0.00104
Br20 0.00052 -0.00067 -0.00050
Br21 -0.00024 0.00077 0.00044
Br22 0.00039 0.00025 -0.00071
Br23 0.00009 -0.00161 0.00107
Br24 -0.00153 0.00061 0.00009
Tl1 0.00026 -0.00198 0.00055
Tl2 0.00116 0.00071 0.00084
Tl3 -0.00204 0.00657 0.00178
Tl4 -0.00046 0.00094 0.00040
Tl5 -0.00064 -0.00036 -0.00005
Tl6 0.00126 0.00085 0.00075
Tl7 0.00012 0.00005 0.00043
Tl8 0.00026 -0.00270 0.00064
Tl9 0.00002 0.00042 -0.00095
Tl10 0.00004 -0.00032 0.00067
Tl11 0.00017 -0.00088 -0.00171
Tl12 -0.00123 -0.00070 0.00175
Tl13 -0.00072 -0.00095 0.00063
Tl14 -0.00009 0.00069 -0.00081
Tl15 -0.00047 0.00173 -0.00117
Tl16 0.00029 -0.00038 -0.00039

Br5 moved by -0.00003 -0.01500 0.00000; energy -267913.613947
Cl1 0.00075 -0.00047 -0.00011
Cl2 0.00014 -0.00173 0.00043
Cl3 -0.00039 0.00054 0.00079
Cl4 -0.00018 0.00111 0.00041
Sc1 0.00054 0.00170 0.00088
Sc2 0.00029 -0.00030 -0.00033
Fe1 -0.00494 -0.01703 0.01322
Fe2 0.00091 0.00121 -0.00151
Br1 -0.00545 -0.01224 -0.00072
Br2 0.00055 -0.00052 -0.00064
Br3 0.00059 0.00253 -0.00057
Br4 -0.00029 0.00005 0.00013
Br5 0.00433 0.04651 -0.01689
Br6 0.00479 -0.00646 0.00567
Br7 -0.00125 -0.00196 -0.00137
Br8 -0.00247 0.00154 -0.00003
Br9 -0.00053 -0.00110 -0.00032
Br10 -0.00070 -0.00124 0.00116
Br11 0.00223 -0.00594 0.00206
Br12 0.00007 0.00073 0.00127
Br13 0.00028 -0.00085 -0.00009
Br14 -0.00034 -0.00104 -0.00066
Br15 -0.00003 -0.00049 0.00121
Br16 -0.00144 0.00071 0.00036
Br17 -0.00043 -0.00011 -0.00022
Br18 0.00109 -0.00072 0.00052
Br19 0.00011 0.00034 -0.00061
Br20 -0.00021 -0.00102 0.00009
Br21 0.00124 0.00013 -0.00067
Br22 -0.00009 -0.00046 0.00111
Br23 0.00006 -0.00106 -0.00013
Br24 0.00157 0.00234 -0.00013
Tl1 0.00055 0.00128 0.00122
Tl2 -0.00178 -0.00193 0.00037
Tl3 0.00154 -0.00682 -0.00197
Tl4 0.00006 -0.00002 -0.00013
Tl5 -0.00079 -0.00093 -0.00109
Tl6 -0.00151 0.00007 0.00013
Tl7 0.00042 0.00129 -0.00110
Tl8 -0.00051 0.00144 -0.00027
Tl9 -0.00048 -0.00005 0.00012
Tl10 -0.00071 0.00005 -0.00131
Tl11 0.00065 0.00003 -0.00173
Tl12 0.00100 0.00210 0.00035
Tl13 0.00018 -0.00001 0.00051
Tl14 -0.00042 0.00125 -0.00080
Tl15 0.00070 -0.00108 0.00152
Tl16 0.00030 -0.00138 -0.00012

Br5 moved by 0.00003 0.00492 0.01417; energy -267913.613993
Cl1 0.00064 0.00048 0.00008
Cl2 -0.00087 0.00093 -0.00015
Cl3 -0.00038 0.00058 0.00114
Cl4 0.00023 0.00234 0.00234
Sc1 0.00045 -0.00034 0.00224
Sc2 -0.00035 -0.00094 -0.00323
Fe1 -0.00377 -0.00494 0.01805
Fe2 0.00093 0.00166 -0.00206
Br1 0.00120 0.00191 -0.00348
Br2 -0.00016 -0.00092 -0.00176
Br3 -0.00087 0.00102 0.01621
Br4 -0.00015 -0.00015 0.00115
Br5 0.00651 0.00075 -0.04332
Br6 0.00232 -0.00346 0.00079
Br7 0.00055 0.00072 -0.00016
Br8 -0.00492 -0.00119 0.00076
Br9 0.00156 0.00125 0.00177
Br10 -0.00072 -0.00143 0.00095
Br11 0.00063 -0.00221 -0.00116
Br12 0.00012 0.00094 0.00149
Br13 0.00032 -0.00043 0.00109
Br14 -0.00086 0.00018 -0.00182
Br15 -0.00021 -0.00053 0.00151
Br16 -0.00140 0.00060 0.00067
Br17 -0.00007 0.00010 0.00025
Br18 0.00112 -0.00080 0.00034
Br19 0.00031 0.00019 0.00128
Br20 -0.00001 -0.00107 -0.00006
Br21 0.00009 0.00096 -0.00006
Br22 0.00042 -0.00085 0.00173
Br23 -0.00007 -0.00163 0.00167
Br24 -0.00162 0.00170 -0.00078
Tl1 0.00026 -0.00039 0.00136
Tl2 -0.00004 -0.00048 0.00190
Tl3 -0.00127 0.00294 0.00148
Tl4 0.00057 0.00033 -0.00099
Tl5 -0.00078 -0.00043 -0.00179
Tl6 -0.00040 0.00113 0.00372
Tl7 0.00021 0.00072 -0.00086
Tl8 -0.00027 -0.00041 0.00062
Tl9 -0.00043 -0.00043 -0.00142
Tl10 -0.00069 0.00023 -0.00110
Tl11 0.00062 -0.00043 -0.00237
Tl12 0.00070 0.00184 0.00133
Tl13 -0.00008 -0.00011 0.00180
Tl14 -0.00021 0.00100 -0.00162
Tl15 0.00052 0.00010 0.00148
Tl16 0.00031 -0.00106 -0.00098

Br5 moved by -0.00003 -0.00492 -0.01417; energy -267913.613995
Cl1 0.00038 0.00059 0.00027
Cl2 0.00046 -0.00068 0.00057
Cl3 -0.00037 0.00021 -0.00006
Cl4 -0.00020 -0.00035 -0.00095
Sc1 0.00007 0.00049 -0.00068
Sc2 0.00008 0.00074 0.00173
Fe1 0.00476 0.00595 -0.01599
Fe2 0.00073 -0.00018 0.00081
Br1 -0.00134 -0.00167 0.00261
Br2 0.00033 -0.00006 0.00054
Br3 0.00092 -0.00242 -0.01736
Br4 -0.00043 -0.00018 -0.00077
Br5 -0.00689 -0.00075 0.04364
Br6 -0.00339 0.00396 -0.00085
Br7 -0.00086 -0.00130 -0.00052
Br8 0.00579 0.00038 -0.00172
Br9 -0.00088 -0.00107 -0.00092
Br10 0.00067 0.00130 -0.00186
Br11 -0.00082 0.00034 -0.00028
Br12 -0.00004 0.00140 0.00029
Br13 0.00039 -0.00112 -0.00128
Br14 0.00011 -0.00036 0.00034
Br15 0.00001 0.00006 0.00012
Br16 -0.00123 0.00082 -0.00044
Br17 -0.00048 -0.00028 -0.00054
Br18 0.00100 -0.00048 -0.00036
Br19 0.00009 0.00023 -0.00085
Br20 0.00032 -0.00063 -0.00037
Br21 0.00091 -0.00007 -0.00016
Br22 -0.00013 0.00062 -0.00130
Br23 0.00023 -0.00103 -0.00073
Br24 0.00163 0.00126 0.00073
Tl1 0.00056 -0.00032 0.00042
Tl2 -0.00054 -0.00073 -0.00067
Tl3 0.00087 -0.00332 -0.00179
Tl4 -0.00098 0.00059 0.00125
Tl5 -0.00065 -0.00085 0.00062
Tl6 0.00020 -0.00025 -0.00283
Tl7 0.00033 0.00061 0.00020
Tl8 0.00002 -0.00084 -0.00025
Tl9 -0.00003 0.00081 0.00058
Tl10 0.00002 -0.00050 0.00045
Tl11 0.00020 -0.00043 -0.00107
Tl12 -0.00094 -0.00043 0.00079
Tl13 -0.00046 -0.00085 -0.00064
Tl14 -0.00030 0.00094 0.00000
Tl15 -0.00038 0.00056 -0.00117
Tl16 0.00027 -0.00070 0.00047

Br6 moved by 0.01500 0.00001 0.00002; energy -267913.613825
Cl1 0.00177 -0.00190 0.00049
Cl2 0.00120 -0.00146 0.00030
Cl3 -0.00037 0.00042 0.00057
Cl4 -0.00020 0.00107 0.00067
Sc1 0.00004 0.00158 0.00122
Sc2 0.00007 -0.00017 -0.00061
Fe1 0.02359 -0.00850 0.00128
Fe2 0.00060 0.00073 -0.00065
Br1 0.01411 0.00625 0.00712
Br2 0.00086 -0.00041 -0.00123
Br3 0.00126 -0.00753 -0.00417
Br4 -0.00036 -0.00030 -0.00007
Br5 0.00065 -0.00508 0.00459
Br6 -0.06327 0.01073 -0.00338
Br7 -0.00171 0.00138 -0.00050
Br8 0.00416 -0.00179 -0.00018
Br9 0.00016 -0.00002 0.00037
Br10 0.01036 0.00298 -0.00705
Br11 -0.00004 -0.00122 -0.00045
Br12 -0.00025 0.00097 0.00041
Br13 0.00013 -0.00056 -0.00006
Br14 0.00008 -0.00143 -0.00121
Br15 0.00000 -0.00009 0.00068
Br16 -0.00124 0.00069 0.00027
Br17 -0.00025 -0.00013 -0.00024
Br18 0.00113 -0.00081 0.00044
Br19 0.00009 0.00021 -0.00001
Br20 0.00022 -0.00082 -0.00015
Br21 0.00113 0.00078 0.00044
Br22 0.00026 -0.00014 0.00025
Br23 0.00052 -0.00082 0.00161
Br24 0.00082 0.00163 -0.00080
Tl1 -0.00043 -0.00066 0.00100
Tl2 -0.00103 -0.00054 -0.00003
Tl3 0.00139 -0.00051 0.00142
Tl4 -0.00125 0.00099 0.00097
Tl5 -0.00059 -0.00060 -0.00056
Tl6 -0.00077 0.00166 0.00026
Tl7 0.00029 0.00069 -0.00038
Tl8 0.00416 0.00325 0.00045
Tl9 0.00048 0.00033 -0.00043
Tl10 0.00074 0.00025 -0.00221
Tl11 -0.00027 -0.00087 -0.00199
Tl12 0.00043 0.00110 0.00114
Tl13 0.00024 -0.00281 0.00077
Tl14 -0.00024 0.00105 -0.00104
Tl15 0.00120 0.00143 0.00078
Tl16 0.00015 -0.00101 -0.00010

Br6 moved by -0.01500 -0.00001 -0.00002; energy -267913.613855
Cl1 -0.00075 0.00299 -0.00014
Cl2 -0.00164 0.00176 0.00011
Cl3 -0.00038 0.00036 0.00050
Cl4 0.00021 0.00088 0.00067
Sc1 0.00047 -0.00141 0.00033
Sc2 -0.00033 -0.00002 -0.00087
Fe1 -0.02038 0.00761 0.00136
Fe2 0.00105 0.00075 -0.00060
Br1 -0.01401 -0.00585 -0.00773
Br2 -0.00069 -0.00056 0.00001
Br3 -0.00127 0.00609 0.00349
Br4 -0.00022 -0.00003 0.00044
Br5 -0.00076 0.00571 -0.00520
Br6 0.05948 -0.00927 0.00310
Br7 0.00142 -0.00196 -0.00017
Br8 -0.00325 0.00096 -0.00080
Br9 0.00049 0.00018 0.00046
Br10 -0.01018 -0.00305 0.00594
Br11 -0.00014 -0.00067 -0.00095
Br12 0.00032 0.00137 0.00137
Br13 0.00056 -0.00099 -0.00012
Br14 -0.00081 0.00125 -0.00025
Br15 -0.00019 -0.00037 0.00096
Br16 -0.00139 0.00073 -0.00004
Br17 -0.00031 -0.00006 -0.00005
Br18 0.00099 -0.00049 -0.00044
Br19 0.00030 0.00022 0.00042
Br20 0.00010 -0.00087 -0.00027
Br21 -0.00014 0.00011 -0.00067
Br22 0.00006 -0.00008 0.00017
Br23 -0.00035 -0.00184 -0.00069
Br24 -0.00077 0.00133 0.00079
Tl1 0.00125 -0.00006 0.00076
Tl2 0.00041 -0.00066 0.00123
Tl3 -0.00172 -0.00005 -0.00178
Tl4 0.00085 -0.00006 -0.00068
Tl5 -0.00084 -0.00068 -0.00059
Tl6 0.00048 -0.00064 0.00070
Tl7 0.00025 0.00065 -0.00029
Tl8 -0.00435 -0.00435 -0.00010
Tl9 -0.00094 0.00005 -0.00040
Tl10 -0.00143 -0.00053 0.00155
Tl11 0.00109 0.00001 -0.00144
Tl12 -0.00067 0.00031 0.00094
Tl13 -0.00107 0.00192 0.00040
Tl14 -0.00028 0.00089 -0.00058
Tl15 -0.00099 -0.00081 -0.00042
Tl16 0.00044 -0.00074 -0.00042

Br6 moved by 0.00003 0.01500 0.00000; energy -267913.613969
Cl1 -0.00123 0.00357 -0.00035
Cl2 0.00178 0.00163 0.00035
Cl3 -0.00038 0.00048 0.00047
Cl4 0.00016 0.00094 0.00068
Sc1 0.00027 -0.00338 0.00058
Sc2 -0.00025 0.00006 -0.00090
Fe1 -0.00705 0.01075 0.00117
Fe2 0.00112 0.00055 -0.00037
Br1 0.00158 -0.00190 0.00029
Br2 0.00043 0.00156 -0.00097
Br3 -0.00469 0.00680 0.00397
Br4 -0.00029 -0.00011 0.00048
Br5 -0.00483 0.00705 -0.00652
Br6 0.00906 -0.04437 0.00180
Br7 -0.00200 0.00362 -0.00066
Br8 -0.00117 -0.00030 -0.00064
Br9 0.00026 -0.00004 0.00046
Br10 0.00111 -0.00207 -0.00049
Br11 -0.00011 -0.00036 -0.00102
Br12 -0.00013 0.00137 -0.00074
Br13 0.00063 -0.00114 -0.00022
Br14 -0.00123 0.00188 -0.00019
Br15 -0.00045 -0.00021 0.00068
Br16 -0.00134 0.00077 -0.00011
Br17 -0.00024 -0.00011 0.00000
Br18 0.00093 -0.00045 -0.00084
Br19 0.00019 0.00026 0.00041
Br20 0.00017 -0.00091 -0.00032
Br21 0.00096 0.00233 0.00008
Br22 -0.00004 -0.00001 0.00003
Br23 0.00016 -0.00176 0.00170
Br24 0.00008 0.00115 0.00034
Tl1 0.00058 -0.00055 0.00032
Tl2 0.00027 -0.00039 0.00127
Tl3 -0.00045 0.00044 -0.00057
Tl4 0.00005 0.00081 -0.00042
Tl5 -0.00074 -0.00099 -0.00020
Tl6 0.00004 -0.00118 0.00070
Tl7 0.00022 0.00070 -0.00018
Tl8 0.00434 0.00544 0.00172
Tl9 -0.00012 -0.00078 -0.00089
Tl10 -0.00030 0.00057 -0.00088
Tl11 0.00029 -0.00067 -0.00140
Tl12 -0.00025 0.00015 0.00118
Tl13 -0.00064 0.00049 0.00027
Tl14 -0.00014 0.00128 -0.00102
Tl15 0.00305 0.00791 0.00133
Tl16 0.00036 -0.00087 -0.00035

Br6 moved by -0.00003 -0.01500 0.00000; energy -267913.613959
Cl1 0.00219 -0.00243 0.00067
Cl2 -0.00215 -0.00137 0.00007
Cl3 -0.00037 0.00031 0.00059
Cl4 -0.00016 0.00101 0.00065
Sc1 0.00026 0.00356 0.00096
Sc2 -0.00001 -0.00025 -0.00057
Fe1 0.00827 -0.01047 0.00140
Fe2 0.00053 0.00093 -0.00088
Br1 -0.00178 0.00213 -0.00117
Br2 -0.00028 -0.00255 -0.00022
Br3 0.00481 -0.00832 -0.00472
Br4 -0.00029 -0.00021 -0.00011
Br5 0.00488 -0.00650 0.00601
Br6 -0.01069 0.04529 -0.00184
Br7 0.00168 -0.00416 -0.00001
Br8 0.00201 -0.00051 -0.00034
Br9 0.00040 0.00020 0.00037
Br10 -0.00121 0.00191 -0.00040
Br11 -0.00007 -0.00153 -0.00037
Br12 0.00020 0.00097 0.00248
Br13 0.00008 -0.00042 0.00003
Br14 0.00046 -0.00202 -0.00125
Br15 0.00025 -0.00025 0.00096
Br16 -0.00129 0.00065 0.00034
Br17 -0.00031 -0.00007 -0.00030
Br18 0.00119 -0.00084 0.00083
Br19 0.00020 0.00017 0.00000
Br20 0.00015 -0.00079 -0.00010
Br21 0.00001 -0.00146 -0.00032
Br22 0.00035 -0.00020 0.00038
Br23 0.00000 -0.00089 -0.00078
Br24 -0.00003 0.00181 -0.00039
Tl1 0.00024 -0.00014 0.00145
Tl2 -0.00089 -0.00083 -0.00006
Tl3 0.00014 -0.00100 0.00020
Tl4 -0.00045 0.00011 0.00069
Tl5 -0.00069 -0.00030 -0.00094
Tl6 -0.00034 0.00216 0.00026
Tl7 0.00032 0.00065 -0.00049
Tl8 -0.00432 -0.00627 -0.00135
Tl9 -0.00034 0.00114 0.00007
Tl10 -0.00037 -0.00084 0.00023
Tl11 0.00053 -0.00017 -0.00203
Tl12 0.00001 0.00125 0.00091
Tl13 0.00010 -0.00145 0.00087
Tl14 -0.00038 0.00066 -0.00059
Tl15 -0.00307 -0.00779 -0.00103
Tl16 0.00022 -0.00089 -0.00015

Br6 moved by 0.00003 0.00492 0.01417; energy -267913.614078
Cl1 0.00068 0.00039 -0.00016
Cl2 0.00034 0.00074 0.00008
Cl3 -0.00032 0.00017 0.00068
Cl4 0.00081 0.00119 0.00171
Sc1 0.00020 -0.00104 0.00164
Sc2 -0.00060 -0.00110 -0.00244
Fe1 -0.00194 0.00319 0.00752
Fe2 0.00020 0.00160 -0.00154
Br1 0.00751 0.00133 0.00204
Br2 0.00033 0.00034 -0.00094
Br3 -0.00423 0.00601 0.00195
Br4 -0.00024 -0.00014 0.00072
Br5 0.00229 -0.00291 0.00031
Br6 -0.00048 -0.01269 -0.02703
Br7 -0.00062 0.00083 -0.00042
Br8 0.00017 -0.00051 -0.00073
Br9 0.00078 0.00079 0.00108
Br10 -0.00503 -0.00116 0.00091
Br11 -0.00009 -0.00095 -0.00069
Br12 -0.00045 0.00044 -0.00012
Br13 0.00004 0.00015 0.00072
Br14 -0.00107 0.00161 -0.00066
Br15 0.00059 -0.00047 0.00142
Br16 -0.00118 0.00051 0.00028
Br17 -0.00014 0.00007 0.00018
Br18 0.00130 -0.00128 0.00221
Br19 0.00032 0.00044 0.00186
Br20 0.00024 -0.00075 0.00003
Br21 0.00060 0.00093 -0.00025
Br22 0.00007 -0.00063 0.00074
Br23 0.00053 -0.00048 0.00133
Br24 -0.00042 0.00140 0.00027
Tl1 0.00035 -0.00102 0.00052
Tl2 -0.00051 -0.00012 0.00065
Tl3 -0.00024 -0.00094 0.00217
Tl4 -0.00011 0.00033 -0.00010
Tl5 -0.00063 -0.00002 -0.00099
Tl6 -0.00016 0.00017 0.00112
Tl7 0.00035 0.00053 -0.00078
Tl8 0.00110 0.00082 0.00135
Tl9 -0.00027 -0.00009 -0.00087
Tl10 -0.00066 -0.00086 0.00513
Tl11 0.00047 -0.00024 -0.00162
Tl12 -0.00006 0.00053 0.00073
Tl13 -0.00119 -0.00034 0.00121
Tl14 -0.00030 0.00040 -0.00157
Tl15 0.00130 0.00347 0.00119
Tl16 0.00038 -0.00061 -0.00082

Br6 moved by -0.00003 -0.00492 -0.01417; energy -267913.614076
Cl1 0.00035 0.00068 0.00052
Cl2 -0.00076 -0.00048 0.00034
Cl3 -0.00043 0.00062 0.00040
Cl4 -0.00078 0.00076 -0.00036
Sc1 0.00034 0.00119 -0.00008
Sc2 0.00032 0.00090 0.00095
Fe1 0.00261 -0.00280 -0.00493
Fe2 0.00147 -0.00013 0.00029
Br1 -0.00754 -0.00106 -0.00289
Br2 -0.00016 -0.00131 -0.00028
Br3 0.00433 -0.00751 -0.00261
Br4 -0.00033 -0.00019 -0.00034
Br5 -0.00236 0.00360 -0.00102
Br6 -0.00075 0.01322 0.02701
Br7 0.00032 -0.00140 -0.00025
Br8 0.00067 -0.00031 -0.00025
Br9 -0.00012 -0.00061 -0.00025
Br10 0.00500 0.00104 -0.00181
Br11 -0.00010 -0.00093 -0.00072
Br12 0.00055 0.00191 0.00191
Br13 0.00066 -0.00170 -0.00091
Br14 0.00031 -0.00175 -0.00081
Br15 -0.00080 0.00001 0.00022
Br16 -0.00145 0.00091 -0.00005
Br17 -0.00041 -0.00026 -0.00048
Br18 0.00081 0.00001 -0.00227
Br19 0.00007 -0.00001 -0.00139
Br20 0.00007 -0.00096 -0.00047
Br21 0.00039 -0.00004 0.00004
Br22 0.00023 0.00041 -0.00033
Br23 -0.00040 -0.00221 -0.00041
Br24 0.00045 0.00157 -0.00032
Tl1 0.00047 0.00031 0.00127
Tl2 -0.00010 -0.00108 0.00057
Tl3 -0.00007 0.00035 -0.00227
Tl4 -0.00028 0.00059 0.00036
Tl5 -0.00080 -0.00126 -0.00017
Tl6 -0.00014 0.00083 -0.00015
Tl7 0.00019 0.00081 0.00012
Tl8 -0.00136 -0.00207 -0.00100
Tl9 -0.00018 0.00047 0.00002
Tl10 0.00000 0.00070 -0.00613
Tl11 0.00035 -0.00062 -0.00182
Tl12 -0.00018 0.00088 0.00138
Tl13 0.00067 -0.00063 -0.00008
Tl14 -0.00021 0.00154 -0.00005
Tl15 -0.00111 -0.00286 -0.00080
Tl16 0.00021 -0.00114 0.00031

Br7 moved by 0.01500 0.00001 0.00002; energy -267913.613787
Cl1 0.00110 0.00662 0.00349
Cl2 0.00849 0.00336 -0.00053
Cl3 -0.00053 0.00030 0.00059
Cl4 0.00011 0.00094 0.00065
Sc1 0.02651 0.01067 0.00079
Sc2 -0.00039 -0.00006 -0.00072
Fe1 0.00027 -0.00050 0.00070
Fe2 0.00102 0.00076 -0.00071
Br1 0.00064 -0.00020 0.00020
Br2 0.01233 -0.00613 -0.00667
Br3 0.00141 0.00199 -0.00057
Br4 -0.00019 -0.00032 0.00039
Br5 0.00031 0.00141 0.00005
Br6 -0.00212 -0.00159 0.00009
Br7 -0.06783 -0.01410 0.00307
Br8 0.00203 0.00151 -0.00050
Br9 0.00041 0.00014 0.00031
Br10 0.00082 -0.00070 -0.00112
Br11 0.00071 -0.00111 0.00013
Br12 0.00062 0.00049 -0.00054
Br13 0.00032 -0.00083 -0.00016
Br14 -0.00016 0.00427 -0.00494
Br15 -0.00023 -0.00006 0.00099
Br16 -0.00127 0.00074 0.00027
Br17 -0.00022 -0.00007 -0.00034
Br18 0.00093 -0.00062 0.00013
Br19 0.00028 0.00037 -0.00012
Br20 -0.00011 -0.00097 -0.00023
Br21 0.00876 -0.00189 0.00518
Br22 0.00003 -0.00003 0.00025
Br23 -0.00008 -0.00126 0.00086
Br24 0.00006 0.00174 -0.00022
Tl1 -0.00035 -0.00049 0.00155
Tl2 -0.00112 -0.00019 0.00055
Tl3 0.00035 -0.00066 -0.00033
Tl4 -0.00091 0.00094 0.00046
Tl5 -0.00069 -0.00076 -0.00030
Tl6 0.00214 0.00308 0.00030
Tl7 0.00013 0.00079 -0.00047
Tl8 0.00074 -0.00220 -0.00017
Tl9 0.00116 -0.00024 0.00135
Tl10 0.00044 -0.00035 -0.00035
Tl11 -0.00075 -0.00113 -0.00270
Tl12 0.00167 0.00098 -0.00016
Tl13 -0.00101 -0.00196 0.00077
Tl14 -0.00012 0.00092 -0.00078
Tl15 0.00397 -0.00273 -0.00023
Tl16 0.00033 -0.00087 -0.00027

Br7 moved by -0.01500 -0.00001 -0.00002; energy -267913.613779
Cl1 -0.00004 -0.00559 -0.00317
Cl2 -0.00904 -0.00315 0.00096
Cl3 -0.00022 0.00049 0.00048
Cl4 -0.00010 0.00101 0.00070
Sc1 -0.02858 -0.01185 0.00089
Sc2 0.00013 -0.00013 -0.00076
Fe1 0.00042 0.00087 0.00184
Fe2 0.00063 0.00071 -0.00053
Br1 -0.00077 0.00048 -0.00105
Br2 -0.01233 0.00525 0.00565
Br3 -0.00141 -0.00336 -0.00009
Br4 -0.00040 -0.00001 -0.00002
Br5 -0.00038 -0.00074 -0.00069
Br6 0.00101 0.00209 -0.00019
Br7 0.07015 0.01460 -0.00397
Br8 -0.00113 -0.00228 -0.00048
Br9 0.00025 0.00002 0.00052
Br10 -0.00087 0.00057 0.00019
Br11 -0.00089 -0.00078 -0.00149
Br12 -0.00055 0.00186 0.00230
Br13 0.00038 -0.00073 -0.00003
Br14 -0.00054 -0.00446 0.00349
Br15 0.00004 -0.00041 0.00064
Br16 -0.00135 0.00068 -0.00004
Br17 -0.00034 -0.00012 0.00004
Br18 0.00119 -0.00066 -0.00017
Br19 0.00011 0.00004 0.00058
Br20 0.00044 -0.00073 -0.00020
Br21 -0.00792 0.00281 -0.00555
Br22 0.00028 -0.00019 0.00016
Br23 0.00024 -0.00141 0.00008
Br24 -0.00001 0.00122 0.00018
Tl1 0.00117 -0.00021 0.00021
Tl2 0.00050 -0.00104 0.00064
Tl3 -0.00067 0.00010 -0.00005
Tl4 0.00051 -0.00002 -0.00018
Tl5 -0.00074 -0.00053 -0.00085
Tl6 -0.00208 -0.00197 0.00071
Tl7 0.00041 0.00055 -0.00021
Tl8 -0.00096 0.00086 0.00054
Tl9 -0.00160 0.00063 -0.00221
Tl10 -0.00111 0.00008 -0.00029
Tl11 0.00157 0.00029 -0.00072
Tl12 -0.00191 0.00043 0.00229
Tl13 0.00046 0.00100 0.00037
Tl14 -0.00039 0.00102 -0.00084
Tl15 -0.00379 0.00356 0.00057
Tl16 0.00025 -0.00088 -0.00025

Br7 moved by 0.00003 0.01500 0.00000; energy -267913.613962
Cl1 0.00466 0.00676 0.00353
Cl2 0.00336 0.00144 -0.00019
Cl3 -0.00057 0.00011 0.00050
Cl4 0.00002 0.00095 0.00056
Sc1 0.01020 0.01135 0.00093
Sc2 -0.00050 -0.00038 -0.00037
Fe1 0.00050 -0.00307 0.00086
Fe2 0.00095 0.00084 -0.00070
Br1 -0.00041 0.00234 -0.00082
Br2 -0.00165 -0.00244 -0.00002
Br3 0.00235 0.00333 -0.00107
Br4 -0.00005 -0.00015 0.00006
Br5 0.00063 0.00200 0.00019
Br6 0.00112 0.00416 -0.00022
Br7 -0.01438 -0.04478 0.00232
Br8 -0.00123 0.00112 -0.00037
Br9 0.00051 0.00024 0.00011
Br10 -0.00067 0.00241 0.00003
Br11 -0.00016 -0.00129 -0.00043
Br12 -0.00005 0.00097 0.00228
Br13 0.00031 -0.00067 -0.00017
Br14 0.00364 0.00523 -0.00603
Br15 -0.00009 -0.00019 0.00101
Br16 -0.00134 0.00069 0.00031
Br17 -0.00025 -0.00001 -0.00041
Br18 0.00104 -0.00059 0.00020
Br19 0.00040 0.00050 -0.00070
Br20 -0.00007 -0.00089 -0.00021
Br21 -0.00038 -0.00158 0.00011
Br22 0.00023 -0.00021 0.00023
Br23 0.00020 -0.00121 -0.00114
Br24 0.00007 0.00209 -0.00040
Tl1 -0.00025 -0.00018 0.00164
Tl2 -0.00047 -0.00084 0.00014
Tl3 0.00001 -0.00088 -0.00006
Tl4 -0.00016 0.00022 0.00043
Tl5 -0.00087 -0.00030 -0.00080
Tl6 0.00042 0.00132 0.00020
Tl7 0.00021 0.00069 -0.00039
Tl8 -0.00277 0.00648 0.00059
Tl9 -0.00033 0.00080 -0.00125
Tl10 -0.00033 -0.00120 -0.00088
Tl11 0.00010 -0.00012 -0.00238
Tl12 0.00025 0.00154 0.00089
Tl13 -0.00060 -0.00234 0.00075
Tl14 -0.00021 0.00064 -0.00042
Tl15 -0.00374 0.00596 0.00164
Tl16 0.00036 -0.00085 -0.00009

Br7 moved by -0.00003 -0.01500 0.00000; energy -267913.613969
Cl1 -0.00376 -0.00579 -0.00325
Cl2 -0.00372 -0.00117 0.00061
Cl3 -0.00018 0.00068 0.00058
Cl4 -0.00001 0.00100 0.00078
Sc1 -0.01022 -0.01125 0.00064
Sc2 0.00024 0.00019 -0.00111
Fe1 0.00018 0.00345 0.00168
Fe2 0.00071 0.00063 -0.00053
Br1 0.00030 -0.00206 -0.00001
Br2 0.00187 0.00142 -0.00123
Br3 -0.00227 -0.00462 0.00037
Br4 -0.00054 -0.00019 0.00031
Br5 -0.00067 -0.00131 -0.00080
Br6 -0.00220 -0.00361 0.00012
Br7 0.01456 0.04452 -0.00296
Br8 0.00207 -0.00194 -0.00060
Br9 0.00015 -0.00007 0.00073
Br10 0.00065 -0.00256 -0.00097
Br11 -0.00003 -0.00060 -0.00098
Br12 0.00014 0.00138 -0.00051
Br13 0.00039 -0.00089 -0.00003
Br14 -0.00448 -0.00548 0.00466
Br15 -0.00011 -0.00027 0.00062
Br16 -0.00129 0.00073 -0.00008
Br17 -0.00030 -0.00017 0.00011
Br18 0.00108 -0.00069 -0.00023
Br19 -0.00001 -0.00007 0.00114
Br20 0.00039 -0.00080 -0.00022
Br21 0.00142 0.00245 -0.00030
Br22 0.00008 -0.00002 0.00018
Br23 -0.00004 -0.00146 0.00203
Br24 -0.00003 0.00088 0.00036
Tl1 0.00108 -0.00054 0.00014
Tl2 -0.00015 -0.00035 0.00106
Tl3 -0.00033 0.00031 -0.00033
Tl4 -0.00024 0.00071 -0.00014
Tl5 -0.00056 -0.00099 -0.00036
Tl6 -0.00071 -0.00031 0.00077
Tl7 0.00033 0.00065 -0.00027
Tl8 0.00277 -0.00829 -0.00025
Tl9 -0.00013 -0.00041 0.00039
Tl10 -0.00033 0.00091 0.00025
Tl11 0.00072 -0.00075 -0.00107
Tl12 -0.00049 -0.00012 0.00122
Tl13 0.00006 0.00135 0.00039
Tl14 -0.00030 0.00129 -0.00119
Tl15 0.00373 -0.00487 -0.00128
Tl16 0.00022 -0.00090 -0.00043

Br7 moved by 0.00003 0.00492 0.01417; energy -267913.614090
Cl1 0.00428 0.00589 0.00133
Cl2 0.00073 0.00041 0.00026
Cl3 -0.00006 0.00134 0.00150
Cl4 -0.00017 0.00114 0.00103
Sc1 0.00317 0.00329 0.00683
Sc2 0.00074 0.00099 -0.00172
Fe1 0.00046 -0.00081 0.00214
Fe2 0.00118 -0.00020 -0.00223
Br1 -0.00029 0.00097 -0.00075
Br2 -0.00665 0.00052 0.00135
Br3 -0.00024 -0.00110 -0.00074
Br4 -0.00082 -0.00046 0.00074
Br5 0.00057 0.00185 -0.00031
Br6 -0.00016 0.00123 -0.00008
Br7 -0.00159 -0.01249 -0.02485
Br8 -0.00005 0.00025 -0.00061
Br9 0.00036 -0.00051 0.00097
Br10 -0.00012 0.00044 -0.00061
Br11 0.00034 -0.00102 -0.00038
Br12 -0.00062 0.00243 0.00204
Br13 0.00030 -0.00104 0.00002
Br14 -0.00270 -0.00306 -0.00017
Br15 -0.00016 -0.00017 0.00130
Br16 -0.00146 0.00090 0.00047
Br17 -0.00048 -0.00034 0.00006
Br18 0.00091 -0.00039 0.00142
Br19 -0.00024 -0.00068 0.00286
Br20 -0.00084 -0.00075 0.00085
Br21 0.00474 -0.00027 0.00065
Br22 -0.00028 0.00054 0.00096
Br23 0.00050 -0.00210 -0.00060
Br24 0.00003 0.00142 0.00007
Tl1 0.00064 0.00012 0.00089
Tl2 -0.00022 -0.00133 0.00015
Tl3 -0.00021 -0.00043 -0.00063
Tl4 -0.00032 0.00070 0.00026
Tl5 -0.00065 -0.00126 -0.00147
Tl6 0.00084 0.00057 0.00118
Tl7 0.00031 0.00094 -0.00100
Tl8 -0.00123 0.00219 0.00096
Tl9 0.00067 -0.00005 0.00551
Tl10 -0.00027 -0.00058 -0.00073
Tl11 0.00029 -0.00071 -0.00211
Tl12 0.00023 0.00030 0.00248
Tl13 -0.00023 -0.00085 0.00120
Tl14 -0.00038 0.00158 -0.00121
Tl15 -0.00097 0.00164 0.00150
Tl16 0.00016 -0.00106 -0.00077

Br7 moved by -0.00003 -0.00492 -0.01417; energy -267913.614102
Cl1 -0.00334 -0.00490 -0.00097
Cl2 -0.00107 -0.00013 0.00014
Cl3 -0.00069 -0.00056 -0.00042
Cl4 0.00018 0.00081 0.00031
Sc1 -0.00257 -0.00307 -0.00523
Sc2 -0.00102 -0.00118 0.00025
Fe1 0.00022 0.00116 0.00041
Fe2 0.00049 0.00167 0.00098
Br1 0.00017 -0.00068 -0.00010
Br2 0.00672 -0.00150 -0.00257
Br3 0.00024 -0.00031 0.00010
Br4 0.00025 0.00014 -0.00036
Br5 -0.00060 -0.00116 -0.00033
Br6 -0.00093 -0.00070 -0.00002
Br7 0.00136 0.01184 0.02434
Br8 0.00093 -0.00107 -0.00036
Br9 0.00030 0.00068 -0.00015
Br10 0.00007 -0.00055 -0.00030
Br11 -0.00051 -0.00087 -0.00102
Br12 0.00073 -0.00012 -0.00030
Br13 0.00041 -0.00052 -0.00021
Br14 0.00196 0.00289 -0.00136
Br15 -0.00004 -0.00029 0.00034
Br16 -0.00118 0.00052 -0.00024
Br17 -0.00008 0.00016 -0.00036
Br18 0.00120 -0.00089 -0.00141
Br19 0.00064 0.00112 -0.00248
Br20 0.00113 -0.00095 -0.00127
Br21 -0.00377 0.00116 -0.00085
Br22 0.00058 -0.00075 -0.00055
Br23 -0.00035 -0.00055 0.00153
Br24 0.00001 0.00155 -0.00012
Tl1 0.00017 -0.00083 0.00090
Tl2 -0.00040 0.00013 0.00106
Tl3 -0.00011 -0.00014 0.00026
Tl4 -0.00008 0.00023 0.00000
Tl5 -0.00079 -0.00002 0.00032
Tl6 -0.00118 0.00043 -0.00023
Tl7 0.00023 0.00040 0.00033
Tl8 0.00101 -0.00350 -0.00056
Tl9 -0.00116 0.00055 -0.00675
Tl10 -0.00040 0.00030 0.00007
Tl11 0.00052 -0.00016 -0.00135
Tl12 -0.00047 0.00110 -0.00015
Tl13 -0.00031 -0.00013 -0.00006
Tl14 -0.00013 0.00036 -0.00041
Tl15 0.00121 -0.00096 -0.00116
Tl16 0.00043 -0.00070 0.00026

Br8 moved by 0.01500 0.00001 0.00002; energy -267913.613836
Cl1 0.00121 0.00059 -0.00045
Cl2 -0.00166 0.00169 0.00006
Cl3 -0.00031 0.00039 0.00057
Cl4 -0.00019 0.00114 0.00065
Sc1 -0.00001 0.00120 0.00151
Sc2 0.00008 -0.00016 -0.00058
Fe1 0.02295 -0.00762 0.00155
Fe2 0.00064 0.00070 -0.00063
Br1 0.00124 -0.00693 -0.00441
Br2 0.00172 -0.00372 -0.00003
Br3 0.01386 0.00524 0.00716
Br4 -0.00046 -0.00025 0.00014
Br5 0.01020 0.00315 -0.00690
Br6 0.00314 -0.00133 0.00023
Br7 0.00144 -0.00196 -0.00028
Br8 -0.06185 0.01079 -0.00440
Br9 0.00026 -0.00008 0.00016
Br10 0.00069 -0.00564 0.00442
Br11 -0.00025 -0.00107 -0.00110
Br12 0.00009 0.00088 0.00113
Br13 0.00010 -0.00068 -0.00012
Br14 0.00050 0.00036 -0.00003
Br15 0.00001 -0.00026 0.00087
Br16 -0.00126 0.00058 0.00041
Br17 -0.00042 -0.00010 -0.00031
Br18 0.00111 -0.00065 0.00015
Br19 0.00024 0.00018 0.00010
Br20 0.00014 -0.00082 -0.00019
Br21 0.00079 -0.00053 -0.00053
Br22 0.00022 0.00003 0.00008
Br23 0.00077 -0.00125 -0.00022
Br24 0.00048 0.00206 0.00125
Tl1 0.00121 -0.00015 0.00083
Tl2 0.00098 -0.00026 -0.00125
Tl3 -0.00125 0.00029 0.00066
Tl4 0.00146 0.00029 0.00171
Tl5 -0.00070 -0.00062 -0.00061
Tl6 0.00346 0.00409 0.00084
Tl7 0.00040 0.00071 -0.00033
Tl8 -0.00074 0.00066 0.00000
Tl9 -0.00099 -0.00007 -0.00030
Tl10 -0.00100 -0.00004 -0.00089
Tl11 0.00094 -0.00004 -0.00157
Tl12 -0.00091 0.00024 0.00073
Tl13 0.00063 0.00068 0.00078
Tl14 -0.00040 0.00085 -0.00066
Tl15 0.00113 -0.00181 0.00033
Tl16 0.00031 -0.00076 -0.00049

Br8 moved by -0.01500 -0.00001 -0.00002; energy -267913.613809
Cl1 -0.00020 0.00049 0.00081
Cl2 0.00124 -0.00141 0.00036
Cl3 -0.00044 0.00039 0.00050
Cl4 0.00021 0.00080 0.00068
Sc1 0.00057 -0.00104 0.00004
Sc2 -0.00036 -0.00003 -0.00090
Fe1 -0.02493 0.00927 0.00087
Fe2 0.00102 0.00077 -0.00061
Br1 -0.00133 0.00726 0.00360
Br2 -0.00157 0.00271 -0.00118
Br3 -0.01407 -0.00674 -0.00804
Br4 -0.00012 -0.00007 0.00023
Br5 -0.01049 -0.00255 0.00645
Br6 -0.00428 0.00187 -0.00033
Br7 -0.00172 0.00135 -0.00039
Br8 0.06553 -0.01259 0.00362
Br9 0.00040 0.00025 0.00068
Br10 -0.00068 0.00554 -0.00538
Br11 0.00007 -0.00081 -0.00031
Br12 -0.00001 0.00147 0.00064
Br13 0.00061 -0.00088 -0.00006
Br14 -0.00125 -0.00054 -0.00144
Br15 -0.00021 -0.00020 0.00076
Br16 -0.00138 0.00085 -0.00020
Br17 -0.00014 -0.00009 0.00002
Br18 0.00101 -0.00063 -0.00018
Br19 0.00015 0.00025 0.00033
Br20 0.00017 -0.00088 -0.00024
Br21 0.00019 0.00142 0.00031
Br22 0.00008 -0.00025 0.00033
Br23 -0.00062 -0.00140 0.00111
Br24 -0.00044 0.00090 -0.00128
Tl1 -0.00039 -0.00056 0.00094
Tl2 -0.00158 -0.00094 0.00247
Tl3 0.00094 -0.00087 -0.00105
Tl4 -0.00185 0.00064 -0.00145
Tl5 -0.00074 -0.00066 -0.00054
Tl6 -0.00381 -0.00323 0.00014
Tl7 0.00014 0.00063 -0.00033
Tl8 0.00049 -0.00193 0.00037
Tl9 0.00053 0.00047 -0.00052
Tl10 0.00033 -0.00024 0.00025
Tl11 -0.00013 -0.00081 -0.00186
Tl12 0.00067 0.00117 0.00136
Tl13 -0.00116 -0.00161 0.00036
Tl14 -0.00011 0.00108 -0.00095
Tl15 -0.00062 0.00239 -0.00001
Tl16 0.00028 -0.00099 -0.00002

Br8 moved by 0.00003 0.01500 0.00000; energy -267913.613944
Cl1 0.00081 0.00259 -0.00007
Cl2 -0.00177 0.00393 -0.00008
Cl3 -0.00037 0.00038 0.00047
Cl4 0.00024 0.00065 0.00061
Sc1 0.00030 -0.00370 0.00052
Sc2 -0.00027 0.00006 -0.00098
Fe1 -0.00848 0.01108 0.00119
Fe2 0.00107 0.00056 -0.00044
Br1 -0.00518 0.00807 0.00424
Br2 -0.00229 0.00358 -0.00168
Br3 0.00200 -0.00253 0.00051
Br4 -0.00034 -0.00026 0.00026
Br5 0.00141 -0.00162 -0.00050
Br6 -0.00190 0.00036 -0.00019
Br7 0.00172 0.00124 -0.00018
Br8 0.01224 -0.04721 0.00148
Br9 0.00030 0.00014 0.00076
Br10 -0.00503 0.00691 -0.00683
Br11 -0.00015 -0.00075 -0.00233
Br12 -0.00001 0.00175 0.00055
Br13 0.00058 -0.00080 -0.00004
Br14 0.00036 0.00227 -0.00032
Br15 -0.00031 -0.00014 0.00063
Br16 -0.00146 0.00088 -0.00058
Br17 -0.00026 -0.00005 0.00009
Br18 0.00105 -0.00060 -0.00023
Br19 0.00022 0.00019 0.00040
Br20 0.00020 -0.00077 -0.00024
Br21 -0.00005 0.00192 0.00029
Br22 -0.00010 -0.00010 0.00012
Br23 0.00015 -0.00162 0.00079
Br24 0.00013 0.00112 0.00127
Tl1 0.00049 -0.00143 0.00033
Tl2 -0.00024 0.00016 0.00023
Tl3 0.00011 0.00010 -0.00072
Tl4 -0.00055 0.00112 -0.00024
Tl5 -0.00076 -0.00063 -0.00044
Tl6 0.00290 0.00627 0.00206
Tl7 0.00023 0.00035 0.00002
Tl8 0.00018 -0.00246 0.00045
Tl9 -0.00003 0.00002 -0.00097
Tl10 0.00018 0.00001 0.00034
Tl11 0.00028 -0.00103 -0.00159
Tl12 -0.00014 0.00043 0.00137
Tl13 0.00272 0.00796 0.00116
Tl14 -0.00019 0.00098 -0.00093
Tl15 -0.00041 0.00120 -0.00006
Tl16 0.00042 -0.00059 -0.00049

Br8 moved by -0.00003 -0.01500 0.00000; energy -267913.613958
Cl1 0.00022 -0.00151 0.00041
Cl2 0.00137 -0.00369 0.00049
Cl3 -0.00038 0.00041 0.00060
Cl4 -0.00022 0.00130 0.00072
Sc1 0.00024 0.00385 0.00103
Sc2 -0.00001 -0.00025 -0.00050
Fe1 0.00862 -0.01065 0.00132
Fe2 0.00059 0.00091 -0.00080
Br1 0.00494 -0.00765 -0.00497
Br2 0.00252 -0.00465 0.00052
Br3 -0.00191 0.00119 -0.00111
Br4 -0.00023 -0.00006 0.00012
Br5 -0.00141 0.00231 -0.00018
Br6 0.00083 0.00016 0.00009
Br7 -0.00207 -0.00181 -0.00051
Br8 -0.01088 0.04600 -0.00252
Br9 0.00036 0.00002 0.00008
Br10 0.00487 -0.00693 0.00578
Br11 -0.00002 -0.00112 0.00097
Br12 0.00009 0.00059 0.00121
Br13 0.00014 -0.00076 -0.00015
Br14 -0.00109 -0.00243 -0.00114
Br15 0.00011 -0.00032 0.00100
Br16 -0.00117 0.00054 0.00079
Br17 -0.00030 -0.00013 -0.00038
Br18 0.00107 -0.00069 0.00021
Br19 0.00018 0.00024 0.00002
Br20 0.00012 -0.00093 -0.00019
Br21 0.00105 -0.00106 -0.00054
Br22 0.00041 -0.00012 0.00029
Br23 0.00000 -0.00104 0.00014
Br24 -0.00008 0.00184 -0.00131
Tl1 0.00033 0.00074 0.00143
Tl2 -0.00037 -0.00138 0.00099
Tl3 -0.00043 -0.00065 0.00034
Tl4 0.00015 -0.00020 0.00050
Tl5 -0.00067 -0.00066 -0.00071
Tl6 -0.00344 -0.00571 -0.00110
Tl7 0.00030 0.00099 -0.00069
Tl8 -0.00043 0.00123 -0.00008
Tl9 -0.00043 0.00034 0.00015
Tl10 -0.00085 -0.00028 -0.00098
Tl11 0.00054 0.00018 -0.00183
Tl12 -0.00010 0.00097 0.00072
Tl13 -0.00300 -0.00836 0.00004
Tl14 -0.00032 0.00096 -0.00069
Tl15 0.00064 -0.00055 0.00043
Tl16 0.00016 -0.00117 -0.00002

Br8 moved by 0.00003 0.00492 0.01417; energy -267913.614068
Cl1 0.00074 0.00131 -0.00011
Cl2 -0.00065 0.00129 0.00011
Cl3 -0.00026 0.00047 0.00080
Cl4 -0.00040 0.00206 0.00164
Sc1 0.00020 -0.00112 0.00159
Sc2 -0.00050 -0.00110 -0.00244
Fe1 -0.00186 0.00325 0.00758
Fe2 0.00019 0.00157 -0.00141
Br1 -0.00463 0.00740 0.00209
Br2 0.00032 -0.00085 -0.00095
Br3 0.00760 0.00049 0.00223
Br4 0.00016 0.00051 0.00089
Br5 -0.00504 -0.00072 0.00099
Br6 -0.00068 0.00015 -0.00028
Br7 0.00046 0.00032 -0.00044
Br8 0.00047 -0.01378 -0.02738
Br9 0.00038 0.00012 0.00098
Br10 0.00241 -0.00357 0.00034
Br11 -0.00043 -0.00157 -0.00173
Br12 0.00004 0.00115 0.00091
Br13 0.00137 -0.00071 0.00096
Br14 -0.00019 0.00050 -0.00083
Br15 -0.00015 -0.00072 0.00130
Br16 -0.00097 0.00003 0.00229
Br17 -0.00011 0.00013 0.00121
Br18 0.00122 -0.00084 0.00012
Br19 0.00035 0.00039 0.00055
Br20 0.00020 -0.00106 -0.00013
Br21 0.00008 0.00173 -0.00016
Br22 0.00069 -0.00034 0.00073
Br23 -0.00033 -0.00137 0.00065
Br24 0.00062 0.00247 0.00105
Tl1 0.00035 -0.00074 0.00044
Tl2 -0.00090 -0.00119 0.00599
Tl3 -0.00008 -0.00042 -0.00045
Tl4 -0.00065 0.00002 0.00227
Tl5 -0.00064 -0.00078 -0.00103
Tl6 0.00088 0.00216 0.00170
Tl7 0.00040 0.00124 -0.00072
Tl8 -0.00014 -0.00101 0.00087
Tl9 -0.00026 -0.00040 -0.00077
Tl10 -0.00055 0.00031 -0.00026
Tl11 0.00046 -0.00062 -0.00207
Tl12 -0.00006 0.00085 0.00114
Tl13 0.00087 0.00270 0.00131
Tl14 -0.00028 0.00123 -0.00140
Tl15 -0.00092 0.00046 0.00089
Tl16 0.00023 -0.00144 -0.00107

Br8 moved by -0.00003 -0.00492 -0.01417; energy -267913.614086
Cl1 0.00028 -0.00024 0.00047
Cl2 0.00023 -0.00104 0.00031
Cl3 -0.00049 0.00032 0.00028
Cl4 0.00040 -0.00010 -0.00031
Sc1 0.00034 0.00129 -0.00005
Sc2 0.00025 0.00091 0.00097
Fe1 0.00255 -0.00292 -0.00508
Fe2 0.00145 -0.00010 0.00017
Br1 0.00442 -0.00699 -0.00291
Br2 -0.00016 -0.00011 -0.00027
Br3 -0.00769 -0.00186 -0.00286
Br4 -0.00075 -0.00085 -0.00052
Br5 0.00497 0.00137 -0.00167
Br6 -0.00038 0.00037 0.00019
Br7 -0.00077 -0.00089 -0.00023
Br8 0.00055 0.01295 0.02629
Br9 0.00028 0.00005 -0.00016
Br10 -0.00244 0.00341 -0.00119
Br11 0.00024 -0.00032 0.00032
Br12 0.00005 0.00119 0.00087
Br13 -0.00069 -0.00085 -0.00116
Br14 -0.00057 -0.00069 -0.00065
Br15 -0.00004 0.00026 0.00033
Br16 -0.00165 0.00138 -0.00202
Br17 -0.00045 -0.00032 -0.00154
Br18 0.00090 -0.00044 -0.00015
Br19 0.00004 0.00004 -0.00013
Br20 0.00012 -0.00064 -0.00031
Br21 0.00092 -0.00087 -0.00007
Br22 -0.00037 0.00012 -0.00033
Br23 0.00050 -0.00129 0.00027
Br24 -0.00055 0.00052 -0.00108
Tl1 0.00047 0.00004 0.00135
Tl2 0.00026 -0.00012 -0.00443
Tl3 -0.00025 -0.00015 0.00009
Tl4 0.00025 0.00092 -0.00228
Tl5 -0.00079 -0.00050 -0.00013
Tl6 -0.00118 -0.00117 -0.00071
Tl7 0.00014 0.00010 0.00006
Tl8 -0.00011 -0.00024 -0.00050
Tl9 -0.00020 0.00078 -0.00007
Tl10 -0.00013 -0.00059 -0.00040
Tl11 0.00036 -0.00023 -0.00138
Tl12 -0.00018 0.00055 0.00096
Tl13 -0.00137 -0.00362 -0.00020
Tl14 -0.00024 0.00071 -0.00021
Tl15 0.00112 0.00021 -0.00052
Tl16 0.00034 -0.00032 0.00056

Br9 moved by 0.01500 0.00001 0.00002; energy -267913.614107
Cl1 0.00057 0.00056 0.00029
Cl2 0.00004 0.00040 -0.00047
Cl3 -0.00016 0.00046 0.00061
Cl4 0.00052 -0.00412 0.00060
Sc1 -0.00025 0.00002 0.00059
Sc2 0.00993 -0.00734 0.00830
Fe1 0.00091 0.00067 0.00086
Fe2 -0.00005 0.00064 -0.00078
Br1 -0.00019 -0.00066 -0.00108
Br2 0.00039 -0.00042 -0.00053
Br3 -0.00011 -0.00068 -0.00015
Br4 0.00093 -0.00178 0.00236
Br5 -0.00113 0.00120 0.00067
Br6 -0.00071 0.00019 0.00045
Br7 -0.00007 -0.00010 -0.00037
Br8 0.00036 -0.00044 -0.00042
Br9 -0.02614 0.00648 -0.01226
Br10 -0.00017 -0.00006 -0.00033
Br11 -0.00007 0.00065 -0.00174
Br12 -0.00007 0.00109 0.00105
Br13 -0.00125 0.00001 0.00082
Br14 0.00226 -0.00048 -0.00019
Br15 0.00066 -0.00091 0.00063
Br16 -0.00066 0.00127 0.00008
Br17 0.00826 -0.00109 0.00485
Br18 0.00135 -0.00109 -0.00026
Br19 0.00053 0.00416 -0.00355
Br20 0.00052 -0.00036 0.00015
Br21 0.00069 0.00046 0.00003
Br22 0.00066 -0.00011 -0.00037
Br23 0.00024 -0.00082 -0.00114
Br24 0.00110 0.00069 -0.00033
Tl1 0.00298 -0.00031 0.00105
Tl2 -0.00044 -0.00048 0.00106
Tl3 0.00085 0.00051 -0.00042
Tl4 -0.00045 0.00020 -0.00063
Tl5 0.00008 -0.00060 -0.00059
Tl6 0.00004 0.00024 0.00050
Tl7 0.00121 0.00063 0.00112
Tl8 0.00002 -0.00055 -0.00004
Tl9 0.00014 -0.00005 -0.00016
Tl10 -0.00011 -0.00004 -0.00037
Tl11 0.00021 -0.00024 -0.00180
Tl12 -0.00055 0.00155 0.00064
Tl13 -0.00051 -0.00028 0.00071
Tl14 -0.00146 0.00106 0.00044
Tl15 0.00004 0.00015 0.00024
Tl16 -0.00091 -0.00029 -0.00008

Br9 moved by -0.01500 -0.00001 -0.00002; energy -267913.614098
Cl1 0.00044 0.00051 0.00006
Cl2 -0.00045 -0.00014 0.00088
Cl3 -0.00060 0.00033 0.00046
Cl4 -0.00053 0.00608 0.00075
Sc1 0.00079 0.00013 0.00098
Sc2 -0.01024 0.00692 -0.00947
Fe1 -0.00024 -0.00032 0.00168
Fe2 0.00170 0.00082 -0.00046
Br1 0.00007 0.00095 0.00024
Br2 -0.00023 -0.00055 -0.00069
Br3 0.00013 -0.00071 -0.00049
Br4 -0.00151 0.00149 -0.00204
Br5 0.00108 -0.00054 -0.00132
Br6 -0.00038 0.00033 -0.00055
Br7 -0.00023 -0.00046 -0.00031
Br8 0.00050 -0.00038 -0.00055
Br9 0.02650 -0.00613 0.01286
Br10 0.00013 -0.00007 -0.00060
Br11 -0.00012 -0.00253 0.00034
Br12 0.00016 0.00126 0.00072
Br13 0.00195 -0.00160 -0.00110
Br14 -0.00301 0.00032 -0.00134
Br15 -0.00087 0.00047 0.00101
Br16 -0.00197 0.00015 0.00014
Br17 -0.00865 0.00085 -0.00500
Br18 0.00078 -0.00019 0.00023
Br19 -0.00010 -0.00375 0.00400
Br20 -0.00021 -0.00134 -0.00057
Br21 0.00030 0.00044 -0.00025
Br22 -0.00035 -0.00011 0.00078
Br23 -0.00008 -0.00185 0.00210
Br24 -0.00105 0.00227 0.00030
Tl1 -0.00189 -0.00036 0.00061
Tl2 -0.00017 -0.00073 0.00014
Tl3 -0.00121 -0.00112 0.00001
Tl4 0.00007 0.00073 0.00090
Tl5 -0.00152 -0.00069 -0.00056
Tl6 -0.00033 0.00077 0.00047
Tl7 -0.00063 0.00079 -0.00174
Tl8 -0.00027 -0.00071 0.00041
Tl9 -0.00061 0.00043 -0.00067
Tl10 -0.00057 -0.00024 -0.00027
Tl11 0.00062 -0.00062 -0.00164
Tl12 0.00030 -0.00015 0.00145
Tl13 -0.00003 -0.00068 0.00044
Tl14 0.00086 0.00089 -0.00202
Tl15 0.00019 0.00052 0.00011
Tl16 0.00150 -0.00146 -0.00043

Br9 moved by 0.00003 0.01500 0.00000; energy -267913.613961
Cl1 0.00051 0.00036 -0.00012
Cl2 -0.00033 0.00013 -0.00014
Cl3 -0.00015 0.00130 0.00083
Cl4 -0.00381 0.01015 0.00023
Sc1 0.00035 -0.00044 0.00203
Sc2 -0.00699 0.01922 -0.01546
Fe1 0.00061 0.00027 0.00096
Fe2 0.00110 -0.00067 -0.00074
Br1 -0.00033 0.00059 0.00034
Br2 -0.00028 -0.00030 -0.00102
Br3 -0.00006 -0.00063 -0.00034
Br4 -0.00188 0.00315 -0.00398
Br5 -0.00093 0.00152 0.00049
Br6 -0.00064 0.00014 0.00073
Br7 -0.00009 -0.00013 -0.00102
Br8 0.00027 -0.00035 -0.00048
Br9 0.00639 -0.04518 0.02184
Br10 0.00002 -0.00028 -0.00040
Br11 0.00244 0.00419 -0.00343
Br12 0.00005 0.00161 0.00048
Br13 0.00102 -0.00389 0.00073
Br14 -0.00066 0.00014 -0.00186
Br15 0.00042 0.00010 0.00127
Br16 -0.00088 0.00282 -0.00001
Br17 -0.00277 -0.00216 -0.00025
Br18 0.00012 0.00079 0.00081
Br19 0.00454 0.00527 -0.00446
Br20 0.00069 -0.00073 -0.00007
Br21 0.00055 0.00074 -0.00064
Br22 0.00020 0.00089 0.00013
Br23 0.00005 -0.00167 0.00105
Br24 0.00157 0.00073 0.00016
Tl1 -0.00106 0.00109 0.00092
Tl2 -0.00014 -0.00229 0.00022
Tl3 0.00111 0.00595 0.00062
Tl4 0.00004 0.00102 0.00043
Tl5 -0.00110 -0.00286 -0.00010
Tl6 0.00002 -0.00014 0.00141
Tl7 -0.00128 0.00047 -0.00020
Tl8 -0.00023 -0.00029 0.00076
Tl9 -0.00065 -0.00008 0.00070
Tl10 -0.00055 0.00003 -0.00076
Tl11 0.00067 -0.00090 -0.00173
Tl12 0.00122 -0.00072 0.00178
Tl13 -0.00018 0.00007 0.00042
Tl14 0.00039 0.00254 -0.00215
Tl15 -0.00006 0.00005 0.00022
Tl16 0.00069 -0.00162 -0.00021

Br9 moved by -0.00003 -0.01500 0.00000; energy -267913.613954
Cl1 0.00051 0.00072 0.00048
Cl2 -0.00008 0.00012 0.00057
Cl3 -0.00061 -0.00051 0.00025
Cl4 0.00394 -0.00841 0.00115
Sc1 0.00019 0.00062 -0.00049
Sc2 0.00719 -0.01999 0.01510
Fe1 0.00006 0.00008 0.00158
Fe2 0.00055 0.00214 -0.00050
Br1 0.00022 -0.00029 -0.00119
Br2 0.00044 -0.00068 -0.00021
Br3 0.00007 -0.00075 -0.00030
Br4 0.00130 -0.00350 0.00434
Br5 0.00088 -0.00086 -0.00115
Br6 -0.00045 0.00039 -0.00083
Br7 -0.00022 -0.00044 0.00035
Br8 0.00060 -0.00047 -0.00051
Br9 -0.00612 0.04626 -0.02197
Br10 -0.00006 0.00016 -0.00053
Br11 -0.00255 -0.00594 0.00195
Br12 0.00003 0.00073 0.00130
Br13 -0.00032 0.00231 -0.00100
Br14 -0.00010 -0.00033 0.00040
Br15 -0.00060 -0.00057 0.00037
Br16 -0.00174 -0.00137 0.00024
Br17 0.00216 0.00199 -0.00009
Br18 0.00197 -0.00204 -0.00081
Br19 -0.00421 -0.00491 0.00497
Br20 -0.00037 -0.00098 -0.00037
Br21 0.00044 0.00015 0.00042
Br22 0.00010 -0.00110 0.00029
Br23 0.00011 -0.00098 -0.00014
Br24 -0.00152 0.00225 -0.00020
Tl1 0.00189 -0.00177 0.00085
Tl2 -0.00048 0.00107 0.00099
Tl3 -0.00161 -0.00685 -0.00117
Tl4 -0.00043 -0.00009 -0.00015
Tl5 -0.00034 0.00157 -0.00106
Tl6 -0.00032 0.00115 -0.00043
Tl7 0.00186 0.00095 -0.00040
Tl8 -0.00002 -0.00097 -0.00040
Tl9 0.00019 0.00046 -0.00154
Tl10 -0.00012 -0.00030 0.00011
Tl11 0.00014 0.00005 -0.00171
Tl12 -0.00146 0.00214 0.00031
Tl13 -0.00036 -0.00105 0.00071
Tl14 -0.00091 -0.00058 0.00055
Tl15 0.00029 0.00061 0.00014
Tl16 -0.00011 -0.00016 -0.00030

Br9 moved by 0.00003 0.00492 0.01417; energy -267913.614001
Cl1 0.00047 0.00076 0.00089
Cl2 -0.00012 -0.00005 0.00077
Cl3 -0.00047 0.00032 0.00047
Cl4 -0.00071 0.00142 -0.00268
Sc1 0.00010 0.00127 -0.00109
Sc2 0.00593 -0.00880 0.02003
Fe1 0.00012 -0.00083 -0.00107
Fe2 0.00069 0.00035 0.00064
Br1 -0.00026 0.00246 0.00226
Br2 0.00019 -0.00074 -0.00044
Br3 0.00009 -0.00020 0.00095
Br4 0.00097 -0.00254 0.00379
Br5 -0.00113 0.00142 0.00104
Br6 -0.00062 0.00026 0.00086
Br7 -0.00023 -0.00052 0.00010
Br8 0.00014 -0.00008 -0.00002
Br9 -0.00964 0.00619 -0.04495
Br10 -0.00018 -0.00007 0.00057
Br11 -0.00065 -0.00211 -0.00134
Br12 0.00002 0.00096 0.00151
Br13 0.00144 0.00105 0.01307
Br14 0.00004 -0.00099 0.00131
Br15 0.00016 0.00035 0.00083
Br16 -0.00063 0.00156 -0.00010
Br17 0.00405 -0.00053 0.00052
Br18 0.00041 0.00012 0.00007
Br19 -0.00235 -0.00294 0.00100
Br20 0.00051 -0.00111 -0.00124
Br21 0.00062 0.00008 0.00068
Br22 0.00062 0.00014 -0.00090
Br23 0.00026 -0.00161 0.00167
Br24 0.00148 0.00152 -0.00084
Tl1 0.00092 -0.00012 0.00188
Tl2 -0.00014 -0.00071 0.00117
Tl3 0.00033 0.00200 0.00095
Tl4 -0.00107 0.00030 -0.00115
Tl5 -0.00057 -0.00035 -0.00023
Tl6 -0.00006 0.00050 -0.00006
Tl7 0.00049 0.00069 0.00311
Tl8 -0.00009 -0.00038 -0.00121
Tl9 0.00011 0.00059 -0.00128
Tl10 -0.00002 -0.00096 -0.00144
Tl11 0.00024 -0.00034 -0.00232
Tl12 -0.00087 0.00186 0.00149
Tl13 -0.00019 -0.00067 -0.00011
Tl14 -0.00046 0.00056 0.00068
Tl15 0.00004 0.00035 -0.00069
Tl16 0.00009 -0.00042 0.00086

Br9 moved by -0.00003 -0.00492 -0.01417; energy -267913.613991
Cl1 0.00054 0.00031 -0.00053
Cl2 -0.00030 0.00030 -0.00035
Cl3 -0.00028 0.00047 0.00060
Cl4 0.00071 0.00057 0.00403
Sc1 0.00044 -0.00112 0.00265
Sc2 -0.00586 0.00788 -0.02100
Fe1 0.00057 0.00120 0.00362
Fe2 0.00096 0.00113 -0.00189
Br1 0.00017 -0.00225 -0.00320
Br2 -0.00002 -0.00024 -0.00077
Br3 -0.00008 -0.00120 -0.00159
Br4 -0.00156 0.00224 -0.00343
Br5 0.00109 -0.00077 -0.00170
Br6 -0.00047 0.00027 -0.00096
Br7 -0.00007 -0.00004 -0.00077
Br8 0.00074 -0.00075 -0.00096
Br9 0.00996 -0.00529 0.04493
Br10 0.00014 -0.00006 -0.00149
Br11 0.00046 0.00020 -0.00003
Br12 0.00007 0.00138 0.00025
Br13 -0.00069 -0.00260 -0.01286
Br14 -0.00082 0.00083 -0.00281
Br15 -0.00035 -0.00081 0.00080
Br16 -0.00200 -0.00013 0.00033
Br17 -0.00461 0.00033 -0.00083
Br18 0.00171 -0.00139 -0.00009
Br19 0.00277 0.00339 -0.00061
Br20 -0.00019 -0.00059 0.00082
Br21 0.00037 0.00081 -0.00091
Br22 -0.00032 -0.00037 0.00132
Br23 -0.00010 -0.00105 -0.00075
Br24 -0.00146 0.00146 0.00080
Tl1 -0.00007 -0.00058 -0.00012
Tl2 -0.00048 -0.00049 0.00003
Tl3 -0.00071 -0.00273 -0.00139
Tl4 0.00066 0.00064 0.00143
Tl5 -0.00086 -0.00094 -0.00092
Tl6 -0.00024 0.00052 0.00102
Tl7 0.00015 0.00077 -0.00370
Tl8 -0.00016 -0.00089 0.00159
Tl9 -0.00057 -0.00021 0.00046
Tl10 -0.00064 0.00067 0.00080
Tl11 0.00058 -0.00052 -0.00111
Tl12 0.00063 -0.00046 0.00059
Tl13 -0.00035 -0.00031 0.00125
Tl14 -0.00013 0.00139 -0.00223
Tl15 0.00019 0.00032 0.00105
Tl16 0.00049 -0.00134 -0.00138

Br10 moved by 0.01500 0.00001 0.00002; energy -267913.614095
Cl1 0.00097 0.00009 -0.00016
Cl2 0.00010 0.00068 0.00054
Cl3 -0.00013 0.00030 0.00045
Cl4 -0.00013 0.00097 0.00049
Sc1 -0.00089 -0.00007 0.00080
Sc2 0.00044 -0.00060 -0.00021
Fe1 0.00998 0.00546 -0.00527
Fe2 0.00052 0.00086 -0.00052
Br1 -0.00185 -0.00068 -0.00155
Br2 0.00028 -0.00059 -0.00066
Br3 0.00113 0.00584 0.00008
Br4 -0.00130 -0.00094 -0.00063
Br5 0.00024 0.00102 -0.00130
Br6 0.00962 0.00137 -0.00569
Br7 0.00069 -0.00094 -0.00021
Br8 0.00110 -0.00538 0.00380
Br9 0.00018 0.00013 0.00023
Br10 -0.02726 -0.00363 0.00892
Br11 -0.00022 -0.00083 -0.00091
Br12 -0.00016 0.00022 0.00174
Br13 0.00023 -0.00019 0.00040
Br14 0.00054 0.00061 -0.00055
Br15 0.00177 0.00004 0.00092
Br16 -0.00124 0.00051 0.00007
Br17 -0.00041 -0.00001 -0.00062
Br18 0.00113 -0.00089 0.00060
Br19 0.00012 0.00022 0.00015
Br20 0.00021 -0.00091 -0.00034
Br21 0.00099 0.00049 0.00038
Br22 0.00029 -0.00015 0.00009
Br23 0.00114 -0.00052 0.00081
Br24 0.00012 0.00093 0.00170
Tl1 0.00068 -0.00050 0.00093
Tl2 0.00011 -0.00037 0.00043
Tl3 -0.00044 -0.00005 0.00055
Tl4 0.00072 -0.00030 0.00007
Tl5 -0.00052 -0.00039 -0.00050
Tl6 0.00070 0.00053 0.00053
Tl7 0.00037 0.00059 -0.00010
Tl8 0.00132 -0.00163 -0.00208
Tl9 -0.00034 -0.00001 -0.00092
Tl10 0.00197 -0.00015 -0.00037
Tl11 -0.00017 -0.00122 -0.00131
Tl12 -0.00038 0.00057 0.00115
Tl13 -0.00102 -0.00051 -0.00070
Tl14 -0.00045 0.00076 -0.00092
Tl15 -0.00092 -0.00003 -0.00002
Tl16 0.00020 -0.00068 -0.00031

Br10 moved by -0.01500 -0.00001 -0.00002; energy -267913.614094
Cl1 0.00005 0.00099 0.00052
Cl2 -0.00052 -0.00042 -0.00012
Cl3 -0.00062 0.00049 0.00063
Cl4 0.00014 0.00098 0.00084
Sc1 0.00142 0.00023 0.00074
Sc2 -0.00070 0.00040 -0.00127
Fe1 -0.00930 -0.00532 0.00810
Fe2 0.00114 0.00060 -0.00071
Br1 0.00173 0.00094 0.00059
Br2 -0.00012 -0.00038 -0.00056
Br3 -0.00109 -0.00724 -0.00070
Br4 0.00071 0.00061 0.00100
Br5 -0.00030 -0.00035 0.00063
Br6 -0.01093 -0.00090 0.00576
Br7 -0.00100 0.00038 -0.00046
Br8 -0.00027 0.00453 -0.00476
Br9 0.00048 0.00004 0.00060
Br10 0.02762 0.00373 -0.01018
Br11 0.00004 -0.00105 -0.00050
Br12 0.00025 0.00211 0.00004
Br13 0.00048 -0.00136 -0.00059
Br14 -0.00128 -0.00077 -0.00092
Br15 -0.00198 -0.00049 0.00068
Br16 -0.00140 0.00092 0.00016
Br17 -0.00016 -0.00017 0.00032
Br18 0.00100 -0.00039 -0.00064
Br19 0.00028 0.00021 0.00027
Br20 0.00011 -0.00080 -0.00010
Br21 0.00001 0.00040 -0.00060
Br22 0.00002 -0.00007 0.00031
Br23 -0.00099 -0.00215 0.00013
Br24 -0.00008 0.00202 -0.00170
Tl1 0.00015 -0.00020 0.00085
Tl2 -0.00072 -0.00084 0.00078
Tl3 0.00010 -0.00051 -0.00093
Tl4 -0.00108 0.00119 0.00018
Tl5 -0.00091 -0.00089 -0.00065
Tl6 -0.00099 0.00047 0.00044
Tl7 0.00017 0.00075 -0.00057
Tl8 -0.00162 0.00047 0.00252
Tl9 -0.00012 0.00038 0.00008
Tl10 -0.00289 -0.00010 -0.00040
Tl11 0.00099 0.00035 -0.00213
Tl12 0.00014 0.00084 0.00094
Tl13 0.00058 -0.00045 0.00188
Tl14 -0.00007 0.00119 -0.00069
Tl15 0.00114 0.00070 0.00038
Tl16 0.00038 -0.00107 -0.00020

Br10 moved by 0.00003 0.01500 0.00000; energy -267913.613952
Cl1 0.00002 0.00073 0.00033
Cl2 0.00081 0.00147 0.00101
Cl3 -0.00007 0.00050 0.00013
Cl4 0.00007 0.00104 0.00067
Sc1 0.00011 -0.00155 0.00050
Sc2 -0.00049 0.00002 -0.00110
Fe1 0.00540 0.01715 -0.01011
Fe2 0.00073 0.00035 0.00037
Br1 -0.00068 -0.00311 -0.00033
Br2 -0.00026 0.00050 -0.00035
Br3 0.00533 0.01167 0.00001
Br4 0.00053 0.00097 0.00090
Br5 0.00071 0.00150 -0.00218
Br6 0.00252 -0.00172 -0.00056
Br7 -0.00079 0.00222 -0.00068
Br8 -0.00510 0.00645 -0.00650
Br9 0.00033 -0.00014 0.00049
Br10 -0.00353 -0.04620 0.01591
Br11 -0.00011 -0.00051 -0.00102
Br12 -0.00226 0.00579 -0.00180
Br13 0.00061 -0.00065 0.00047
Br14 -0.00121 0.00027 -0.00019
Br15 0.00014 0.00012 -0.00012
Br16 -0.00136 0.00079 -0.00051
Br17 -0.00020 -0.00017 0.00050
Br18 0.00121 -0.00065 -0.00025
Br19 0.00033 0.00026 0.00023
Br20 0.00017 -0.00106 -0.00049
Br21 0.00046 0.00145 -0.00013
Br22 0.00010 0.00015 -0.00018
Br23 -0.00125 -0.00200 0.00053
Br24 0.00002 0.00119 0.00058
Tl1 0.00065 -0.00014 0.00041
Tl2 0.00011 -0.00075 0.00163
Tl3 -0.00045 0.00023 0.00012
Tl4 -0.00139 0.00600 0.00144
Tl5 -0.00082 -0.00126 0.00021
Tl6 0.00014 -0.00142 0.00089
Tl7 0.00035 0.00097 0.00013
Tl8 0.00063 0.00036 0.00143
Tl9 -0.00034 -0.00134 -0.00060
Tl10 0.00083 0.00111 -0.00015
Tl11 -0.00067 -0.00179 -0.00103
Tl12 -0.00035 0.00025 0.00102
Tl13 -0.00080 0.00096 -0.00071
Tl14 -0.00032 0.00144 -0.00095
Tl15 -0.00030 -0.00029 0.00028
Tl16 0.00044 -0.00117 -0.00025

Br10 moved by -0.00003 -0.01500 0.00000; energy -267913.613948
Cl1 0.00100 0.00034 0.00002
Cl2 -0.00120 -0.00119 -0.00056
Cl3 -0.00068 0.00028 0.00093
Cl4 -0.00005 0.00091 0.00067
Sc1 0.00043 0.00171 0.00105
Sc2 0.00023 -0.00024 -0.00038
Fe1 -0.00518 -0.01744 0.01376
Fe2 0.00093 0.00114 -0.00162
Br1 0.00057 0.00338 -0.00062
Br2 0.00043 -0.00147 -0.00086
Br3 -0.00549 -0.01338 -0.00064
Br4 -0.00112 -0.00130 -0.00054
Br5 -0.00077 -0.00085 0.00153
Br6 -0.00356 0.00227 0.00042
Br7 0.00047 -0.00276 0.00000
Br8 0.00608 -0.00739 0.00565
Br9 0.00033 0.00030 0.00035
Br10 0.00393 0.04714 -0.01784
Br11 -0.00007 -0.00137 -0.00037
Br12 0.00227 -0.00334 0.00350
Br13 0.00009 -0.00090 -0.00065
Br14 0.00045 -0.00046 -0.00128
Br15 -0.00032 -0.00059 0.00177
Br16 -0.00127 0.00063 0.00073
Br17 -0.00037 -0.00001 -0.00080
Br18 0.00091 -0.00064 0.00023
Br19 0.00006 0.00017 0.00019
Br20 0.00015 -0.00064 0.00006
Br21 0.00054 -0.00055 -0.00009
Br22 0.00021 -0.00037 0.00059
Br23 0.00141 -0.00065 0.00040
Br24 0.00002 0.00178 -0.00063
Tl1 0.00017 -0.00056 0.00137
Tl2 -0.00073 -0.00046 -0.00043
Tl3 0.00013 -0.00080 -0.00049
Tl4 0.00115 -0.00537 -0.00134
Tl5 -0.00062 -0.00002 -0.00135
Tl6 -0.00043 0.00242 0.00008
Tl7 0.00019 0.00037 -0.00081
Tl8 -0.00096 -0.00150 -0.00095
Tl9 -0.00011 0.00171 -0.00022
Tl10 -0.00151 -0.00137 -0.00050
Tl11 0.00148 0.00094 -0.00241
Tl12 0.00010 0.00115 0.00107
Tl13 0.00027 -0.00191 0.00186
Tl14 -0.00020 0.00050 -0.00066
Tl15 0.00054 0.00094 0.00008
Tl16 0.00014 -0.00059 -0.00026

Br10 moved by 0.00003 0.00492 0.01417; energy -267913.613978
Cl1 0.00026 0.00017 -0.00092
Cl2 0.00032 0.00083 0.00014
Cl3 -0.00051 0.00022 0.00077
Cl4 -0.00009 0.00144 0.00191
Sc1 0.00065 -0.00039 0.00228
Sc2 -0.00021 -0.00094 -0.00324
Fe1 -0.00454 -0.00619 0.01929
Fe2 0.00095 0.00155 -0.00209
Br1 -0.00086 0.00168 0.01582
Br2 0.00016 -0.00055 -0.00065
Br3 0.00132 0.00108 -0.00316
Br4 0.00080 0.00089 0.00145
Br5 -0.00061 -0.00080 0.00100
Br6 -0.00568 -0.00042 0.00116
Br7 -0.00098 0.00101 -0.00077
Br8 0.00322 -0.00410 0.00033
Br9 0.00046 0.00007 0.00145
Br10 0.00798 0.00086 -0.04541
Br11 -0.00002 -0.00113 -0.00013
Br12 0.00083 -0.00020 0.00058
Br13 0.00076 0.00099 0.00205
Br14 -0.00082 0.00048 -0.00066
Br15 0.00008 -0.00099 0.00237
Br16 -0.00127 0.00058 0.00050
Br17 -0.00021 -0.00010 0.00080
Br18 0.00098 -0.00071 0.00044
Br19 0.00044 0.00044 0.00061
Br20 0.00014 -0.00062 0.00039
Br21 -0.00003 0.00069 -0.00119
Br22 0.00005 -0.00038 0.00090
Br23 -0.00137 -0.00126 -0.00030
Br24 -0.00012 0.00118 0.00115
Tl1 0.00016 -0.00107 -0.00010
Tl2 -0.00068 -0.00023 -0.00017
Tl3 0.00061 -0.00040 -0.00132
Tl4 -0.00080 0.00268 0.00143
Tl5 -0.00083 -0.00063 -0.00108
Tl6 -0.00033 0.00066 0.00092
Tl7 0.00027 0.00088 -0.00151
Tl8 -0.00142 0.00104 0.00452
Tl9 -0.00039 0.00016 0.00013
Tl10 -0.00077 0.00008 0.00050
Tl11 0.00121 0.00082 -0.00151
Tl12 0.00011 0.00069 0.00039
Tl13 0.00044 -0.00066 0.00210
Tl14 -0.00035 0.00086 -0.00147
Tl15 0.00028 0.00058 0.00135
Tl16 0.00041 -0.00085 -0.00104

Br10 moved by -0.00003 -0.00492 -0.01417; energy -267913.613995
Cl1 0.00075 0.00090 0.00128
Cl2 -0.00074 -0.00058 0.00028
Cl3 -0.00024 0.00057 0.00031
Cl4 0.00010 0.00050 -0.00058
Sc1 -0.00010 0.00056 -0.00074
Sc2 -0.00006 0.00076 0.00178
Fe1 0.00490 0.00589 -0.01627
Fe2 0.00070 -0.00009 0.00086
Br1 0.00070 -0.00139 -0.01618
Br2 0.00000 -0.00042 -0.00056
Br3 -0.00129 -0.00242 0.00255
Br4 -0.00140 -0.00123 -0.00109
Br5 0.00056 0.00147 -0.00165
Br6 0.00458 0.00094 -0.00128
Br7 0.00067 -0.00156 0.00009
Br8 -0.00237 0.00331 -0.00135
Br9 0.00020 0.00010 -0.00062
Br10 -0.00765 -0.00037 0.04354
Br11 -0.00016 -0.00075 -0.00128
Br12 -0.00074 0.00253 0.00122
Br13 -0.00008 -0.00261 -0.00231
Br14 0.00006 -0.00066 -0.00082
Br15 -0.00026 0.00054 -0.00076
Br16 -0.00136 0.00084 -0.00027
Br17 -0.00035 -0.00008 -0.00111
Br18 0.00114 -0.00057 -0.00047
Br19 -0.00005 -0.00002 -0.00019
Br20 0.00018 -0.00108 -0.00083
Br21 0.00102 0.00020 0.00098
Br22 0.00026 0.00017 -0.00049
Br23 0.00155 -0.00139 0.00124
Br24 0.00016 0.00179 -0.00120
Tl1 0.00066 0.00036 0.00189
Tl2 0.00006 -0.00098 0.00138
Tl3 -0.00092 -0.00016 0.00095
Tl4 0.00046 -0.00191 -0.00122
Tl5 -0.00060 -0.00065 -0.00007
Tl6 0.00003 0.00034 0.00005
Tl7 0.00026 0.00045 0.00086
Tl8 0.00103 -0.00212 -0.00405
Tl9 -0.00007 0.00022 -0.00098
Tl10 0.00008 -0.00036 -0.00117
Tl11 -0.00039 -0.00168 -0.00195
Tl12 -0.00035 0.00071 0.00170
Tl13 -0.00089 -0.00030 -0.00089
Tl14 -0.00016 0.00108 -0.00014
Tl15 -0.00006 0.00008 -0.00100
Tl16 0.00017 -0.00091 0.00053

Br11 moved by 0.01500 0.00001 0.00002; energy -267913.614051
Cl1 0.00071 0.00060 0.00026
Cl2 0.00040 0.00019 -0.00023
Cl3 -0.00020 0.00034 0.00045
Cl4 -0.00038 0.00148 0.00116
Sc1 -0.00082 0.00044 0.00060
Sc2 0.00060 -0.00054 -0.00022
Fe1 0.00103 0.00068 0.00087
Fe2 0.00021 0.00030 -0.00027
Br1 -0.00038 -0.00046 -0.00105
Br2 0.00864 -0.00009 -0.00202
Br3 -0.00018 -0.00040 -0.00039
Br4 -0.00040 -0.00017 0.00013
Br5 -0.00023 -0.00195 0.00123
Br6 -0.00049 0.00024 -0.00004
Br7 0.00065 -0.00035 0.00012
Br8 0.00027 -0.00048 -0.00083
Br9 0.00036 0.00257 -0.00103
Br10 -0.00015 -0.00008 -0.00038
Br11 -0.03301 -0.00042 -0.00030
Br12 -0.00001 0.00118 0.00087
Br13 0.00013 -0.00111 -0.00005
Br14 0.00080 0.00130 0.00014
Br15 0.00000 -0.00020 0.00063
Br16 -0.00093 0.00075 0.00052
Br17 -0.00050 0.00000 0.00034
Br18 0.00171 -0.00057 -0.00043
Br19 0.00024 0.00023 0.00019
Br20 0.00779 -0.00076 0.00079
Br21 0.00063 0.00042 0.00006
Br22 0.00118 -0.00139 -0.00084
Br23 0.00010 -0.00132 0.00043
Br24 0.00185 0.00123 0.00001
Tl1 0.00135 -0.00174 0.00056
Tl2 0.00031 -0.00003 0.00074
Tl3 -0.00071 -0.00032 -0.00022
Tl4 -0.00023 0.00045 0.00012
Tl5 -0.00048 -0.00033 -0.00033
Tl6 0.00046 0.00032 -0.00022
Tl7 0.00083 0.00081 0.00031
Tl8 0.00012 -0.00097 -0.00004
Tl9 -0.00020 0.00031 -0.00055
Tl10 -0.00029 -0.00026 -0.00019
Tl11 0.00035 -0.00042 -0.00171
Tl12 0.01017 0.00054 0.00096
Tl13 -0.00062 -0.00069 0.00114
Tl14 -0.00050 0.00084 -0.00074
Tl15 -0.00012 0.00041 0.00018
Tl16 -0.00005 -0.00058 -0.00074

Br11 moved by -0.01500 -0.00001 -0.00002; energy -267913.614051
Cl1 0.00030 0.00047 0.00009
Cl2 -0.00083 0.00007 0.00064
Cl3 -0.00055 0.00045 0.00063
Cl4 0.00039 0.00047 0.00018
Sc1 0.00137 -0.00025 0.00099
Sc2 -0.00087 0.00033 -0.00126
Fe1 -0.00036 -0.00031 0.00167
Fe2 0.00145 0.00114 -0.00101
Br1 0.00025 0.00074 0.00021
Br2 -0.00835 -0.00085 0.00064
Br3 0.00020 -0.00101 -0.00025
Br4 -0.00018 -0.00016 0.00025
Br5 0.00018 0.00262 -0.00189
Br6 -0.00060 0.00028 -0.00006
Br7 -0.00095 -0.00022 -0.00082
Br8 0.00059 -0.00035 -0.00015
Br9 0.00031 -0.00242 0.00188
Br10 0.00011 -0.00005 -0.00055
Br11 0.03346 -0.00145 -0.00109
Br12 0.00009 0.00117 0.00090
Br13 0.00059 -0.00043 -0.00014
Br14 -0.00157 -0.00150 -0.00163
Br15 -0.00021 -0.00026 0.00101
Br16 -0.00172 0.00067 -0.00029
Br17 -0.00006 -0.00017 -0.00064
Br18 0.00041 -0.00071 0.00043
Br19 0.00016 0.00020 0.00023
Br20 -0.00738 -0.00096 -0.00107
Br21 0.00034 0.00048 -0.00029
Br22 -0.00088 0.00119 0.00126
Br23 0.00006 -0.00134 0.00049
Br24 -0.00181 0.00173 -0.00005
Tl1 -0.00047 0.00091 0.00122
Tl2 -0.00088 -0.00109 0.00046
Tl3 0.00038 -0.00025 -0.00016
Tl4 -0.00017 0.00047 0.00016
Tl5 -0.00096 -0.00095 -0.00082
Tl6 -0.00076 0.00070 0.00119
Tl7 -0.00029 0.00051 -0.00098
Tl8 -0.00038 -0.00029 0.00041
Tl9 -0.00026 0.00006 -0.00028
Tl10 -0.00038 -0.00001 -0.00046
Tl11 0.00047 -0.00044 -0.00173
Tl12 -0.01131 0.00088 0.00114
Tl13 0.00008 -0.00028 0.00001
Tl14 -0.00002 0.00111 -0.00089
Tl15 0.00034 0.00025 0.00019
Tl16 0.00064 -0.00118 0.00022

Br11 moved by 0.00003 0.01500 0.00000; energy -267913.614155
Cl1 0.00053 0.00041 0.00020
Cl2 -0.00084 -0.00033 0.00123
Cl3 -0.00037 0.00026 0.00051
Cl4 -0.00055 0.00225 0.00151
Sc1 0.00062 0.00170 0.00054
Sc2 0.00047 -0.00236 0.00046
Fe1 -0.00052 -0.00171 0.00220
Fe2 0.00046 0.00187 -0.00065
Br1 0.00034 0.00131 0.00044
Br2 0.00155 -0.00140 -0.00134
Br3 -0.00016 -0.00030 -0.00062
Br4 -0.00037 0.00027 -0.00022
Br5 -0.00105 0.00532 -0.00342
Br6 -0.00083 0.00085 -0.00027
Br7 -0.00032 -0.00062 -0.00029
Br8 0.00031 -0.00024 -0.00122
Br9 0.00189 0.00509 -0.00253
Br10 0.00009 0.00037 -0.00082
Br11 0.00021 -0.01835 0.00922
Br12 0.00004 0.00097 0.00114
Br13 0.00059 -0.00034 -0.00053
Br14 -0.00151 -0.00095 -0.00022
Br15 -0.00053 -0.00050 0.00062
Br16 -0.00085 0.00029 0.00109
Br17 -0.00016 0.00009 -0.00107
Br18 0.00111 -0.00091 0.00006
Br19 0.00050 0.00079 -0.00006
Br20 -0.00093 -0.00165 -0.00066
Br21 0.00107 0.00013 -0.00032
Br22 0.00096 -0.00076 0.00051
Br23 0.00008 -0.00119 0.00003
Br24 0.00025 0.00700 0.00006
Tl1 0.00012 0.00183 0.00120
Tl2 -0.00081 -0.00017 0.00064
Tl3 -0.00016 -0.00120 -0.00084
Tl4 -0.00020 0.00036 0.00082
Tl5 -0.00052 -0.00086 -0.00121
Tl6 -0.00026 0.00169 -0.00166
Tl7 0.00035 0.00211 -0.00308
Tl8 -0.00029 -0.00092 -0.00056
Tl9 -0.00026 0.00017 -0.00011
Tl10 -0.00032 -0.00013 -0.00004
Tl11 0.00039 -0.00025 -0.00182
Tl12 0.00008 0.00134 0.00130
Tl13 -0.00013 -0.00119 0.00021
Tl14 -0.00038 0.00105 -0.00043
Tl15 0.00020 0.00030 0.00055
Tl16 0.00012 -0.00150 -0.00052

Br11 moved by -0.00003 -0.01500 0.00000; energy -267913.614183
Cl1 0.00049 0.00068 0.00016
Cl2 0.00044 0.00060 -0.00082
Cl3 -0.00038 0.00053 0.00056
Cl4 0.00055 -0.00029 -0.00016
Sc1 -0.00008 -0.00158 0.00100
Sc2 -0.00075 0.00216 -0.00197
Fe1 0.00118 0.00209 0.00038
Fe2 0.00120 -0.00037 -0.00058
Br1 -0.00047 -0.00103 -0.00129
Br2 -0.00137 0.00041 0.00016
Br3 0.00017 -0.00111 -0.00003
Br4 -0.00021 -0.00060 0.00060
Br5 0.00094 -0.00454 0.00269
Br6 -0.00027 -0.00032 0.00016
Br7 0.00001 0.00007 -0.00037
Br8 0.00056 -0.00061 0.00023
Br9 -0.00130 -0.00505 0.00345
Br10 -0.00013 -0.00049 -0.00012
Br11 -0.00067 0.01654 -0.01063
Br12 0.00004 0.00137 0.00063
Br13 0.00012 -0.00120 0.00034
Br14 0.00078 0.00080 -0.00126
Br15 0.00033 0.00003 0.00100
Br16 -0.00178 0.00113 -0.00085
Br17 -0.00040 -0.00026 0.00078
Br18 0.00101 -0.00038 -0.00010
Br19 -0.00011 -0.00037 0.00050
Br20 0.00125 -0.00004 0.00020
Br21 -0.00009 0.00077 0.00010
Br22 -0.00063 0.00051 -0.00010
Br23 0.00008 -0.00146 0.00090
Br24 -0.00016 -0.00403 -0.00010
Tl1 0.00089 -0.00285 0.00057
Tl2 0.00032 -0.00081 0.00057
Tl3 -0.00017 0.00063 0.00045
Tl4 -0.00020 0.00057 -0.00054
Tl5 -0.00091 -0.00041 0.00006
Tl6 -0.00003 -0.00067 0.00259
Tl7 0.00019 -0.00078 0.00245
Tl8 0.00005 -0.00036 0.00094
Tl9 -0.00019 0.00021 -0.00074
Tl10 -0.00035 -0.00015 -0.00059
Tl11 0.00043 -0.00060 -0.00162
Tl12 -0.00032 0.00006 0.00080
Tl13 -0.00042 0.00021 0.00096
Tl14 -0.00013 0.00087 -0.00118
Tl15 0.00003 0.00038 -0.00019
Tl16 0.00046 -0.00025 -0.00001

Br11 moved by 0.00003 0.00492 0.01417; energy -267913.614127
Cl1 0.00034 0.00127 0.00090
Cl2 -0.00151 0.00098 0.00084
Cl3 -0.00017 0.00104 0.00123
Cl4 -0.00012 0.00086 0.00049
Sc1 0.00121 -0.00114 0.00089
Sc2 -0.00012 0.00126 -0.00016
Fe1 0.00032 0.00121 0.00167
Fe2 0.00018 -0.00031 -0.00051
Br1 0.00001 0.00001 -0.00059
Br2 -0.00335 -0.00122 -0.00030
Br3 0.00107 -0.00298 0.00035
Br4 -0.00014 -0.00041 0.00082
Br5 0.00051 -0.00065 -0.00085
Br6 -0.00040 0.00015 0.00001
Br7 0.00055 -0.00014 -0.00010
Br8 0.00002 -0.00190 -0.00121
Br9 -0.00013 -0.00077 -0.00036
Br10 -0.00018 -0.00023 0.00011
Br11 0.00025 0.00272 -0.02441
Br12 0.00005 0.00133 0.00211
Br13 -0.00092 -0.00340 0.00075
Br14 -0.00100 -0.00021 -0.00139
Br15 0.00121 0.00020 0.00174
Br16 -0.00013 0.00169 0.00090
Br17 0.00011 -0.00140 -0.00100
Br18 0.00049 -0.00045 0.00013
Br19 0.00007 0.00004 0.00027
Br20 0.00330 -0.00142 0.00022
Br21 -0.00104 0.00097 0.00094
Br22 0.00073 -0.00024 -0.00047
Br23 0.00007 -0.00173 0.00137
Br24 0.00010 0.00364 -0.00053
Tl1 0.00038 -0.00001 0.00302
Tl2 -0.00042 -0.00056 0.00260
Tl3 -0.00022 -0.00014 0.00060
Tl4 -0.00023 0.00105 -0.00111
Tl5 -0.00039 -0.00156 -0.00153
Tl6 -0.00045 0.00183 0.00873
Tl7 0.00087 0.00187 0.00878
Tl8 -0.00047 -0.00166 -0.00080
Tl9 -0.00004 0.00022 -0.00179
Tl10 -0.00047 -0.00021 -0.00165
Tl11 0.00041 -0.00130 -0.00340
Tl12 -0.00022 0.00122 0.00324
Tl13 -0.00003 -0.00077 0.00076
Tl14 -0.00019 0.00157 -0.00106
Tl15 0.00006 0.00095 -0.00015
Tl16 0.00005 -0.00127 -0.00010

Br11 moved by -0.00003 -0.00492 -0.01417; energy -267913.614156
Cl1 0.00068 -0.00020 -0.00054
Cl2 0.00112 -0.00075 -0.00045
Cl3 -0.00058 -0.00025 -0.00016
Cl4 0.00013 0.00109 0.00083
Sc1 -0.00068 0.00130 0.00061
Sc2 -0.00014 -0.00144 -0.00126
Fe1 0.00037 -0.00086 0.00083
Fe2 0.00147 0.00179 -0.00069
Br1 -0.00013 0.00028 -0.00024
Br2 0.00355 0.00026 -0.00087
Br3 -0.00107 0.00163 -0.00098
Br4 -0.00044 0.00008 -0.00046
Br5 -0.00057 0.00128 0.00024
Br6 -0.00069 0.00038 -0.00010
Br7 -0.00087 -0.00043 -0.00058
Br8 0.00085 0.00110 0.00024
Br9 0.00079 0.00097 0.00115
Br10 0.00014 0.00010 -0.00102
Br11 -0.00075 -0.00460 0.02298
Br12 0.00003 0.00101 -0.00034
Br13 0.00160 0.00180 -0.00094
Br14 0.00025 0.00004 -0.00006
Br15 -0.00138 -0.00066 -0.00011
Br16 -0.00247 -0.00025 -0.00065
Br17 -0.00066 0.00120 0.00069
Br18 0.00161 -0.00084 -0.00015
Br19 0.00033 0.00039 0.00015
Br20 -0.00294 -0.00030 -0.00069
Br21 0.00206 -0.00009 -0.00116
Br22 -0.00042 0.00002 0.00086
Br23 0.00009 -0.00093 -0.00044
Br24 -0.00008 -0.00067 0.00049
Tl1 0.00047 -0.00075 -0.00123
Tl2 -0.00017 -0.00059 -0.00140
Tl3 -0.00010 -0.00043 -0.00098
Tl4 -0.00018 -0.00013 0.00138
Tl5 -0.00104 0.00027 0.00038
Tl6 0.00021 -0.00068 -0.00833
Tl7 -0.00028 -0.00067 -0.00887
Tl8 0.00023 0.00041 0.00117
Tl9 -0.00042 0.00016 0.00096
Tl10 -0.00020 -0.00007 0.00100
Tl11 0.00040 0.00044 -0.00004
Tl12 -0.00001 0.00019 -0.00114
Tl13 -0.00051 -0.00020 0.00037
Tl14 -0.00032 0.00037 -0.00054
Tl15 0.00017 -0.00029 0.00050
Tl16 0.00053 -0.00049 -0.00040

Br12 moved by 0.01500 0.00001 0.00002; energy -267913.614090
Cl1 0.00697 0.00057 -0.00048
Cl2 0.00023 0.00012 0.00070
Cl3 0.00588 0.00050 0.00103
Cl4 -0.00026 0.00061 0.00070
Sc1 -0.00096 0.00027 0.00035
Sc2 0.00062 -0.00059 -0.00018
Fe1 0.00112 0.00070 0.00079
Fe2 -0.00007 0.00050 -0.00019
Br1 -0.00026 0.00046 -0.00050
Br2 0.00031 -0.00040 -0.00050
Br3 -0.00026 -0.00126 -0.00088
Br4 -0.00023 0.00243 -0.00137
Br5 -0.00019 0.00030 -0.00022
Br6 -0.00083 0.00010 -0.00052
Br7 0.00044 -0.00038 -0.00102
Br8 0.00048 -0.00046 -0.00048
Br9 0.00022 0.00009 0.00039
Br10 -0.00023 -0.00234 0.00116
Br11 -0.00014 -0.00094 -0.00069
Br12 -0.02818 0.00078 0.00088
Br13 -0.00006 -0.00020 0.00047
Br14 -0.00032 -0.00008 -0.00054
Br15 0.00116 -0.00188 -0.00032
Br16 -0.00071 0.00074 -0.00061
Br17 -0.00028 -0.00003 -0.00018
Br18 0.00159 -0.00048 0.00063
Br19 -0.00003 0.00033 0.00066
Br20 0.00034 -0.00094 -0.00031
Br21 0.00167 0.00215 0.00090
Br22 0.00031 -0.00008 0.00003
Br23 0.00198 -0.00140 0.00047
Br24 0.00006 0.00149 -0.00002
Tl1 0.00048 -0.00026 0.00077
Tl2 -0.00024 -0.00073 0.00074
Tl3 -0.00021 -0.00028 -0.00023
Tl4 -0.00078 0.00041 0.00014
Tl5 0.00002 -0.00046 0.00019
Tl6 0.00011 0.00019 0.00019
Tl7 0.00055 0.00102 -0.00009
Tl8 0.00062 -0.00085 -0.00028
Tl9 0.00054 -0.00092 -0.00061
Tl10 0.00076 0.00113 -0.00031
Tl11 0.00938 -0.00058 -0.00144
Tl12 -0.00021 0.00070 0.00104
Tl13 -0.00049 -0.00032 0.00046
Tl14 -0.00066 0.00126 -0.00136
Tl15 -0.00024 0.00009 0.00077
Tl16 0.00002 -0.00111 -0.00012

Br12 moved by -0.01500 -0.00001 -0.00002; energy -267913.614091
Cl1 -0.00603 0.00048 0.00097
Cl2 -0.00065 0.00013 -0.00026
Cl3 -0.00671 0.00029 -0.00009
Cl4 0.00027 0.00132 0.00064
Sc1 0.00149 -0.00013 0.00115
Sc2 -0.00088 0.00041 -0.00128
Fe1 -0.00044 -0.00035 0.00174
Fe2 0.00171 0.00100 -0.00100
Br1 0.00013 -0.00016 -0.00035
Br2 -0.00014 -0.00057 -0.00071
Br3 0.00027 -0.00013 0.00025
Br4 -0.00035 -0.00273 0.00173
Br5 0.00013 0.00036 -0.00042
Br6 -0.00026 0.00043 0.00042
Br7 -0.00073 -0.00019 0.00034
Br8 0.00038 -0.00036 -0.00050
Br9 0.00044 0.00007 0.00044
Br10 0.00018 0.00219 -0.00207
Br11 -0.00004 -0.00094 -0.00072
Br12 0.02770 0.00159 0.00089
Br13 0.00076 -0.00137 -0.00066
Br14 -0.00042 -0.00010 -0.00092
Br15 -0.00134 0.00139 0.00194
Br16 -0.00192 0.00068 0.00082
Br17 -0.00028 -0.00015 -0.00012
Br18 0.00054 -0.00080 -0.00066
Br19 0.00043 0.00009 -0.00024
Br20 -0.00003 -0.00077 -0.00013
Br21 -0.00066 -0.00123 -0.00111
Br22 0.00002 -0.00013 0.00037
Br23 -0.00182 -0.00126 0.00046
Br24 -0.00001 0.00147 -0.00002
Tl1 0.00035 -0.00045 0.00101
Tl2 -0.00038 -0.00048 0.00046
Tl3 -0.00011 -0.00029 -0.00015
Tl4 0.00039 0.00051 0.00014
Tl5 -0.00145 -0.00081 -0.00133
Tl6 -0.00040 0.00082 0.00078
Tl7 0.00000 0.00031 -0.00057
Tl8 -0.00086 -0.00043 0.00063
Tl9 -0.00105 0.00140 -0.00022
Tl10 -0.00149 -0.00152 -0.00034
Tl11 -0.00779 -0.00029 -0.00199
Tl12 -0.00003 0.00071 0.00105
Tl13 -0.00005 -0.00064 0.00067
Tl14 0.00014 0.00069 -0.00025
Tl15 0.00046 0.00057 -0.00041
Tl16 0.00057 -0.00065 -0.00038

Br12 moved by 0.00003 0.01500 0.00000; energy -267913.614171
Cl1 0.00152 -0.00037 -0.00042
Cl2 -0.00051 -0.00025 0.00030
Cl3 -0.00124 -0.00042 0.00019
Cl4 0.00025 0.00152 0.00023
Sc1 0.00064 0.00172 0.00054
Sc2 0.00049 -0.00249 0.00042
Fe1 -0.00043 -0.00176 0.00212
Fe2 0.00045 0.00206 -0.00084
Br1 -0.00028 0.00068 -0.00079
Br2 0.00006 -0.00055 -0.00054
Br3 0.00034 0.00038 0.00047
Br4 0.00136 0.00497 -0.00288
Br5 0.00009 0.00077 -0.00072
Br6 -0.00074 0.00047 -0.00089
Br7 -0.00084 -0.00049 0.00109
Br8 0.00014 0.00017 -0.00070
Br9 0.00024 0.00053 0.00004
Br10 -0.00094 0.00444 -0.00345
Br11 -0.00009 -0.00114 -0.00046
Br12 -0.00027 -0.01836 0.01010
Br13 -0.00019 0.00042 0.00076
Br14 0.00010 -0.00043 -0.00086
Br15 0.00100 -0.00103 0.00136
Br16 -0.00109 0.00037 0.00023
Br17 -0.00001 0.00050 -0.00042
Br18 0.00163 -0.00096 0.00126
Br19 0.00034 0.00041 -0.00066
Br20 0.00016 -0.00094 -0.00017
Br21 -0.00060 -0.00046 0.00040
Br22 -0.00041 -0.00042 0.00003
Br23 0.00000 0.00430 0.00071
Br24 0.00001 0.00162 -0.00047
Tl1 0.00042 -0.00032 0.00120
Tl2 -0.00030 -0.00063 0.00092
Tl3 -0.00019 -0.00039 0.00055
Tl4 -0.00018 -0.00044 -0.00046
Tl5 -0.00041 0.00086 -0.00347
Tl6 -0.00035 0.00022 -0.00021
Tl7 0.00046 0.00049 -0.00101
Tl8 -0.00038 0.00061 -0.00212
Tl9 -0.00042 0.00226 -0.00026
Tl10 0.00017 0.00190 -0.00052
Tl11 0.00032 0.00067 -0.00134
Tl12 -0.00013 0.00086 0.00084
Tl13 -0.00017 -0.00047 0.00096
Tl14 -0.00043 0.00031 -0.00109
Tl15 0.00023 -0.00041 -0.00011
Tl16 0.00016 -0.00079 0.00015

Br12 moved by -0.00003 -0.01500 0.00000; energy -267913.614136
Cl1 -0.00051 0.00145 0.00075
Cl2 0.00009 0.00050 0.00011
Cl3 0.00048 0.00120 0.00092
Cl4 -0.00024 0.00041 0.00111
Sc1 -0.00010 -0.00152 0.00102
Sc2 -0.00075 0.00230 -0.00186
Fe1 0.00112 0.00211 0.00039
Fe2 0.00121 -0.00062 -0.00041
Br1 0.00015 -0.00037 -0.00005
Br2 0.00011 -0.00044 -0.00067
Br3 -0.00033 -0.00177 -0.00110
Br4 -0.00187 -0.00516 0.00317
Br5 -0.00016 -0.00012 0.00008
Br6 -0.00035 0.00007 0.00080
Br7 0.00053 -0.00008 -0.00175
Br8 0.00073 -0.00100 -0.00026
Br9 0.00042 -0.00035 0.00079
Br10 0.00095 -0.00468 0.00260
Br11 -0.00010 -0.00074 -0.00094
Br12 0.00066 0.02070 -0.00833
Br13 0.00090 -0.00199 -0.00096
Br14 -0.00084 0.00025 -0.00062
Br15 -0.00122 0.00060 0.00027
Br16 -0.00154 0.00106 0.00001
Br17 -0.00055 -0.00068 0.00011
Br18 0.00048 -0.00032 -0.00130
Br19 0.00006 0.00000 0.00107
Br20 0.00016 -0.00076 -0.00025
Br21 0.00157 0.00132 -0.00062
Br22 0.00073 0.00020 0.00039
Br23 0.00012 -0.00696 0.00022
Br24 0.00004 0.00134 0.00043
Tl1 0.00040 -0.00039 0.00059
Tl2 -0.00032 -0.00057 0.00027
Tl3 -0.00013 -0.00018 -0.00094
Tl4 -0.00021 0.00136 0.00073
Tl5 -0.00104 -0.00213 0.00227
Tl6 0.00005 0.00080 0.00117
Tl7 0.00007 0.00084 0.00035
Tl8 0.00012 -0.00189 0.00253
Tl9 -0.00021 -0.00159 -0.00058
Tl10 -0.00103 -0.00248 -0.00012
Tl11 0.00051 -0.00152 -0.00210
Tl12 -0.00011 0.00054 0.00125
Tl13 -0.00037 -0.00052 0.00019
Tl14 -0.00008 0.00162 -0.00051
Tl15 0.00000 0.00108 0.00045
Tl16 0.00042 -0.00095 -0.00066

Br12 moved by 0.00003 0.00492 0.01417; energy -267913.614146
Cl1 -0.00213 0.00004 0.00041
Cl2 0.00050 0.00032 0.00024
Cl3 0.00224 0.00002 0.00077
Cl4 -0.00106 -0.00144 0.00132
Sc1 0.00134 -0.00094 0.00087
Sc2 -0.00007 0.00140 -0.00030
Fe1 0.00042 0.00137 0.00168
Fe2 0.00008 -0.00038 -0.00050
Br1 0.00110 -0.00245 0.00044
Br2 -0.00009 0.00017 0.00014
Br3 0.00007 -0.00086 -0.00052
Br4 -0.00076 -0.00104 -0.00057
Br5 -0.00017 0.00011 0.00027
Br6 -0.00107 -0.00121 -0.00082
Br7 -0.00174 0.00099 0.00086
Br8 0.00057 -0.00053 -0.00043
Br9 0.00046 -0.00016 0.00106
Br10 0.00048 -0.00106 -0.00092
Br11 -0.00011 -0.00076 0.00052
Br12 0.00003 0.00347 -0.02423
Br13 0.00022 -0.00093 -0.00028
Br14 -0.00178 0.00032 0.00016
Br15 0.00054 -0.00044 0.00015
Br16 -0.00220 0.00092 0.00025
Br17 -0.00038 -0.00025 -0.00005
Br18 0.00249 0.00055 0.00111
Br19 0.00070 -0.00129 -0.00059
Br20 0.00034 -0.00014 0.00055
Br21 -0.00010 0.00030 -0.00073
Br22 0.00162 0.00029 0.00115
Br23 0.00008 0.00062 -0.00003
Br24 0.00008 0.00111 0.00082
Tl1 0.00044 -0.00048 -0.00044
Tl2 -0.00042 -0.00058 -0.00079
Tl3 -0.00008 0.00031 -0.00148
Tl4 -0.00023 0.00062 0.00093
Tl5 -0.00077 0.00033 0.00882
Tl6 -0.00064 -0.00041 -0.00043
Tl7 0.00063 -0.00025 -0.00129
Tl8 -0.00043 0.00086 0.00897
Tl9 -0.00032 0.00045 0.00170
Tl10 -0.00004 0.00042 0.00167
Tl11 0.00037 0.00037 0.00057
Tl12 -0.00005 -0.00006 -0.00073
Tl13 -0.00038 0.00002 0.00034
Tl14 -0.00049 0.00058 -0.00062
Tl15 0.00038 -0.00004 0.00045
Tl16 0.00031 -0.00025 -0.00048

Br12 moved by -0.00003 -0.00492 -0.01417; energy -267913.614109
Cl1 0.00311 0.00102 -0.00010
Cl2 -0.00090 -0.00007 0.00018
Cl3 -0.00303 0.00078 0.00035
Cl4 0.00108 0.00343 0.00002
Sc1 -0.00080 0.00111 0.00073
Sc2 -0.00021 -0.00160 -0.00122
Fe1 0.00025 -0.00100 0.00090
Fe2 0.00158 0.00185 -0.00079
Br1 -0.00121 0.00270 -0.00128
Br2 0.00026 -0.00115 -0.00136
Br3 -0.00006 -0.00054 -0.00013
Br4 0.00018 0.00068 0.00098
Br5 0.00011 0.00056 -0.00093
Br6 -0.00003 0.00171 0.00071
Br7 0.00139 -0.00152 -0.00150
Br8 0.00030 -0.00029 -0.00055
Br9 0.00020 0.00033 -0.00022
Br10 -0.00052 0.00096 -0.00004
Br11 -0.00007 -0.00112 -0.00192
Br12 0.00035 -0.00115 0.02604
Br13 0.00048 -0.00062 0.00011
Br14 0.00100 -0.00049 -0.00164
Br15 -0.00073 -0.00002 0.00151
Br16 -0.00042 0.00050 -0.00003
Br17 -0.00017 0.00006 -0.00024
Br18 -0.00041 -0.00187 -0.00117
Br19 -0.00032 0.00174 0.00103
Br20 -0.00003 -0.00156 -0.00097
Br21 0.00109 0.00058 0.00048
Br22 -0.00133 -0.00052 -0.00074
Br23 0.00010 -0.00328 0.00096
Br24 -0.00004 0.00186 -0.00086
Tl1 0.00037 -0.00022 0.00221
Tl2 -0.00021 -0.00062 0.00200
Tl3 -0.00023 -0.00088 0.00110
Tl4 -0.00017 0.00031 -0.00066
Tl5 -0.00072 -0.00146 -0.01058
Tl6 0.00033 0.00141 0.00140
Tl7 -0.00009 0.00159 0.00062
Tl8 0.00014 -0.00225 -0.00803
Tl9 -0.00017 -0.00002 -0.00255
Tl10 -0.00066 -0.00076 -0.00230
Tl11 0.00044 -0.00122 -0.00402
Tl12 -0.00019 0.00147 0.00282
Tl13 -0.00016 -0.00100 0.00082
Tl14 -0.00002 0.00136 -0.00101
Tl15 -0.00015 0.00071 -0.00007
Tl16 0.00028 -0.00151 -0.00004

Br13 moved by 0.01500 0.00001 0.00002; energy -267913.614013
Cl1 0.00099 -0.00029 -0.00048
Cl2 -0.00010 0.00012 0.00009
Cl3 -0.00022 0.00011 0.00051
Cl4 0.00124 -0.00099 -0.00093
Sc1 -0.00006 0.00067 0.00085
Sc2 0.00647 -0.00852 -0.00720
Fe1 0.00103 0.00002 0.00136
Fe2 -0.00033 0.00148 -0.00045
Br1 -0.00017 0.00022 -0.00043
Br2 0.00022 -0.00060 -0.00063
Br3 -0.00052 -0.00054 -0.00077
Br4 0.00026 -0.00418 0.00056
Br5 -0.00016 0.00040 -0.00038
Br6 -0.00076 0.00054 -0.00047
Br7 -0.00018 -0.00032 -0.00038
Br8 0.00017 -0.00019 0.00054
Br9 -0.00127 0.00076 0.00139
Br10 -0.00014 0.00020 -0.00011
Br11 -0.00032 -0.00071 -0.00212
Br12 -0.00036 0.00063 0.00093
Br13 -0.03870 0.01425 0.00993
Br14 -0.00029 -0.00011 -0.00071
Br15 0.00030 -0.00073 0.00070
Br16 -0.00053 0.00109 0.00029
Br17 0.01153 -0.00188 -0.00641
Br18 0.00276 -0.00293 0.00102
Br19 0.00097 0.00401 0.00248
Br20 0.00159 -0.00212 0.00029
Br21 0.00080 0.00005 0.00014
Br22 0.00038 -0.00040 0.00042
Br23 0.00795 0.00008 -0.00331
Br24 0.00025 0.00143 -0.00024
Tl1 0.00035 -0.00053 0.00136
Tl2 -0.00055 -0.00043 0.00057
Tl3 0.00005 -0.00039 -0.00042
Tl4 0.00295 -0.00215 0.00351
Tl5 0.00007 -0.00034 -0.00053
Tl6 -0.00006 0.00053 0.00057
Tl7 0.00215 0.00265 -0.00247
Tl8 0.00008 -0.00059 0.00039
Tl9 -0.00014 -0.00018 0.00000
Tl10 0.00095 -0.00195 -0.00136
Tl11 0.00023 -0.00008 -0.00176
Tl12 0.00021 0.00073 0.00074
Tl13 -0.00047 -0.00070 0.00071
Tl14 0.00220 0.00205 0.00206
Tl15 0.00002 0.00019 0.00036
Tl16 -0.00079 -0.00036 -0.00020

Br13 moved by -0.01500 -0.00001 -0.00002; energy -267913.614001
Cl1 0.00002 0.00137 0.00084
Cl2 -0.00031 0.00014 0.00033
Cl3 -0.00053 0.00068 0.00057
Cl4 -0.00124 0.00301 0.00232
Sc1 0.00059 -0.00051 0.00069
Sc2 -0.00682 0.00818 0.00559
Fe1 -0.00035 0.00034 0.00119
Fe2 0.00198 -0.00002 -0.00081
Br1 0.00005 0.00007 -0.00041
Br2 -0.00005 -0.00038 -0.00058
Br3 0.00053 -0.00084 0.00009
Br4 -0.00087 0.00386 -0.00021
Br5 0.00010 0.00026 -0.00026
Br6 -0.00033 -0.00001 0.00037
Br7 -0.00012 -0.00024 -0.00029
Br8 0.00069 -0.00063 -0.00150
Br9 0.00194 -0.00059 -0.00044
Br10 0.00010 -0.00033 -0.00082
Br11 0.00014 -0.00118 0.00071
Br12 0.00045 0.00172 0.00083
Br13 0.03954 -0.01567 -0.00996
Br14 -0.00045 -0.00007 -0.00076
Br15 -0.00050 0.00028 0.00093
Br16 -0.00211 0.00033 -0.00005
Br17 -0.01192 0.00159 0.00593
Br18 -0.00064 0.00168 -0.00107
Br19 -0.00056 -0.00361 -0.00208
Br20 -0.00129 0.00046 -0.00073
Br21 0.00019 0.00083 -0.00035
Br22 -0.00007 0.00018 -0.00001
Br23 -0.00793 -0.00278 0.00434
Br24 -0.00021 0.00153 0.00020
Tl1 0.00049 -0.00017 0.00043
Tl2 -0.00006 -0.00078 0.00063
Tl3 -0.00038 -0.00018 0.00003
Tl4 -0.00303 0.00297 -0.00300
Tl5 -0.00151 -0.00096 -0.00062
Tl6 -0.00023 0.00048 0.00039
Tl7 -0.00157 -0.00121 0.00171
Tl8 -0.00033 -0.00068 -0.00002
Tl9 -0.00033 0.00055 -0.00083
Tl10 -0.00164 0.00173 0.00077
Tl11 0.00060 -0.00078 -0.00168
Tl12 -0.00045 0.00068 0.00136
Tl13 -0.00007 -0.00028 0.00043
Tl14 -0.00309 -0.00013 -0.00389
Tl15 0.00020 0.00048 -0.00001
Tl16 0.00138 -0.00138 -0.00032

Br13 moved by 0.00003 0.01500 0.00000; energy -267913.613894
Cl1 -0.00032 0.00196 0.00134
Cl2 -0.00023 0.00011 0.00037
Cl3 -0.00014 0.00132 0.00073
Cl4 -0.00209 0.00872 0.00628
Sc1 0.00045 -0.00063 0.00024
Sc2 -0.00594 0.02266 0.01553
Fe1 0.00025 0.00092 0.00019
Fe2 0.00195 -0.00088 -0.00083
Br1 -0.00013 0.00029 0.00026
Br2 -0.00002 -0.00025 -0.00049
Br3 -0.00018 -0.00082 -0.00244
Br4 -0.00551 0.00970 -0.00220
Br5 -0.00006 0.00040 0.00001
Br6 -0.00033 -0.00010 0.00106
Br7 -0.00020 -0.00017 -0.00065
Br8 0.00054 -0.00043 -0.00041
Br9 0.00113 -0.00300 0.00346
Br10 0.00057 0.00006 0.00141
Br11 -0.00043 -0.00051 -0.00362
Br12 0.00063 0.00238 0.00030
Br13 0.01497 -0.05315 -0.02274
Br14 -0.00036 -0.00026 -0.00045
Br15 -0.00063 -0.00019 0.00034
Br16 -0.00121 0.00286 0.00031
Br17 -0.00602 -0.00197 0.00158
Br18 -0.00214 0.00342 -0.00177
Br19 0.00591 0.00618 0.00356
Br20 0.00171 -0.00068 -0.00079
Br21 0.00057 0.00065 -0.00046
Br22 0.00008 0.00097 -0.00019
Br23 0.00033 -0.00213 0.00002
Br24 0.00012 0.00143 0.00076
Tl1 0.00061 0.00066 0.00041
Tl2 0.00001 -0.00178 0.00009
Tl3 -0.00065 -0.00057 -0.00170
Tl4 -0.00212 0.00237 -0.00019
Tl5 -0.00139 -0.00335 -0.00009
Tl6 -0.00026 0.00024 0.00092
Tl7 0.00141 0.00349 -0.00113
Tl8 -0.00025 -0.00090 -0.00022
Tl9 -0.00119 -0.00058 0.00118
Tl10 -0.00160 0.00100 0.00064
Tl11 0.00076 -0.00136 -0.00153
Tl12 -0.00008 0.00089 0.00139
Tl13 -0.00023 -0.00030 -0.00009
Tl14 0.00074 0.00290 0.00006
Tl15 0.00018 0.00050 0.00010
Tl16 0.00080 -0.00207 -0.00057

Br13 moved by -0.00003 -0.01500 0.00000; energy -267913.613911
Cl1 0.00132 -0.00086 -0.00096
Cl2 -0.00019 0.00015 0.00005
Cl3 -0.00061 -0.00053 0.00035
Cl4 0.00212 -0.00685 -0.00497
Sc1 0.00009 0.00077 0.00129
Sc2 0.00627 -0.02421 -0.01859
Fe1 0.00043 -0.00052 0.00237
Fe2 -0.00028 0.00236 -0.00042
Br1 0.00001 0.00000 -0.00111
Br2 0.00018 -0.00072 -0.00073
Br3 0.00018 -0.00056 0.00177
Br4 0.00508 -0.01028 0.00260
Br5 0.00000 0.00026 -0.00067
Br6 -0.00076 0.00062 -0.00115
Br7 -0.00011 -0.00039 -0.00002
Br8 0.00034 -0.00040 -0.00058
Br9 -0.00047 0.00320 -0.00255
Br10 -0.00060 -0.00019 -0.00231
Br11 0.00025 -0.00137 0.00218
Br12 -0.00054 -0.00003 0.00147
Br13 -0.01490 0.05289 0.02424
Br14 -0.00039 0.00008 -0.00102
Br15 0.00043 -0.00028 0.00129
Br16 -0.00142 -0.00143 -0.00008
Br17 0.00544 0.00184 -0.00184
Br18 0.00416 -0.00459 0.00168
Br19 -0.00561 -0.00586 -0.00322
Br20 -0.00136 -0.00104 0.00036
Br21 0.00042 0.00025 0.00023
Br22 0.00022 -0.00118 0.00060
Br23 -0.00016 -0.00052 0.00088
Br24 -0.00007 0.00154 -0.00080
Tl1 0.00021 -0.00136 0.00136
Tl2 -0.00063 0.00057 0.00112
Tl3 0.00033 0.00000 0.00132
Tl4 0.00176 -0.00142 0.00048
Tl5 -0.00004 0.00207 -0.00106
Tl6 -0.00004 0.00076 0.00006
Tl7 -0.00076 -0.00202 0.00033
Tl8 0.00000 -0.00036 0.00058
Tl9 0.00073 0.00093 -0.00201
Tl10 0.00085 -0.00118 -0.00119
Tl11 0.00005 0.00050 -0.00192
Tl12 -0.00016 0.00052 0.00070
Tl13 -0.00031 -0.00067 0.00123
Tl14 -0.00127 -0.00093 -0.00168
Tl15 0.00005 0.00016 0.00028
Tl16 -0.00022 0.00030 0.00006

Br13 moved by 0.00003 0.00492 0.01417; energy -267913.613732
Cl1 -0.00042 0.00213 0.00162
Cl2 -0.00026 0.00003 0.00063
Cl3 -0.00033 0.00086 0.00015
Cl4 -0.00228 0.00882 0.00710
Sc1 0.00043 -0.00029 -0.00082
Sc2 -0.00830 0.02625 0.02640
Fe1 0.00016 -0.00068 -0.00127
Fe2 0.00171 -0.00018 0.00044
Br1 -0.00001 0.00093 0.00098
Br2 0.00003 -0.00028 -0.00004
Br3 0.00044 -0.00277 0.00669
Br4 -0.00210 0.00285 -0.00354
Br5 -0.00021 0.00035 0.00098
Br6 -0.00045 0.00003 0.00117
Br7 -0.00023 -0.00031 -0.00030
Br8 0.00044 -0.00036 0.00058
Br9 0.00147 -0.00012 0.01389
Br10 0.00065 0.00052 0.00218
Br11 -0.00016 -0.00122 -0.00064
Br12 0.00077 0.00238 0.00021
Br13 0.01431 -0.03917 -0.06582
Br14 -0.00027 -0.00037 0.00011
Br15 -0.00063 -0.00018 -0.00053
Br16 -0.00191 0.00101 -0.00008
Br17 -0.00779 -0.00022 0.00214
Br18 0.00055 -0.00031 -0.00056
Br19 0.00486 0.00499 0.00148
Br20 0.00007 -0.00133 -0.00040
Br21 0.00060 0.00014 0.00006
Br22 0.00009 0.00050 -0.00004
Br23 -0.00082 -0.00225 0.00084
Br24 0.00014 0.00150 0.00097
Tl1 0.00121 0.00021 -0.00039
Tl2 -0.00001 -0.00138 -0.00052
Tl3 -0.00093 -0.00130 -0.00203
Tl4 -0.00005 0.00076 0.00220
Tl5 -0.00111 -0.00243 0.00049
Tl6 -0.00040 0.00103 -0.00019
Tl7 -0.00211 -0.00118 0.00379
Tl8 -0.00019 -0.00110 -0.00062
Tl9 -0.00060 0.00072 0.00078
Tl10 -0.00115 0.00033 0.00036
Tl11 0.00044 -0.00090 -0.00122
Tl12 -0.00034 0.00116 0.00079
Tl13 -0.00034 -0.00057 -0.00052
Tl14 0.00400 0.00258 0.00323
Tl15 0.00027 0.00079 -0.00063
Tl16 0.00075 -0.00199 -0.00011

Br13 moved by -0.00003 -0.00492 -0.01417; energy -267913.613730
Cl1 0.00142 -0.00102 -0.00124
Cl2 -0.00016 0.00022 -0.00021
Cl3 -0.00043 -0.00008 0.00091
Cl4 0.00231 -0.00696 -0.00586
Sc1 0.00011 0.00043 0.00235
Sc2 0.00887 -0.02881 -0.02960
Fe1 0.00051 0.00105 0.00380
Fe2 -0.00007 0.00166 -0.00166
Br1 -0.00012 -0.00064 -0.00182
Br2 0.00014 -0.00069 -0.00118
Br3 -0.00042 0.00127 -0.00715
Br4 0.00150 -0.00313 0.00394
Br5 0.00015 0.00031 -0.00162
Br6 -0.00064 0.00049 -0.00126
Br7 -0.00008 -0.00025 -0.00037
Br8 0.00043 -0.00046 -0.00156
Br9 -0.00084 0.00028 -0.01345
Br10 -0.00066 -0.00062 -0.00303
Br11 -0.00002 -0.00067 -0.00072
Br12 -0.00068 -0.00002 0.00155
Br13 -0.01437 0.03999 0.06746
Br14 -0.00048 0.00019 -0.00158
Br15 0.00042 -0.00029 0.00214
Br16 -0.00073 0.00039 0.00031
Br17 0.00732 0.00005 -0.00243
Br18 0.00160 -0.00101 0.00054
Br19 -0.00452 -0.00463 -0.00106
Br20 0.00023 -0.00039 -0.00002
Br21 0.00039 0.00075 -0.00028
Br22 0.00022 -0.00073 0.00046
Br23 0.00098 -0.00042 0.00006
Br24 -0.00010 0.00147 -0.00100
Tl1 -0.00040 -0.00093 0.00215
Tl2 -0.00062 0.00019 0.00172
Tl3 0.00063 0.00074 0.00165
Tl4 -0.00030 0.00015 -0.00190
Tl5 -0.00033 0.00116 -0.00164
Tl6 0.00009 -0.00001 0.00115
Tl7 0.00272 0.00261 -0.00450
Tl8 -0.00006 -0.00018 0.00098
Tl9 0.00013 -0.00036 -0.00160
Tl10 0.00041 -0.00050 -0.00094
Tl11 0.00038 0.00005 -0.00221
Tl12 0.00010 0.00024 0.00129
Tl13 -0.00020 -0.00040 0.00165
Tl14 -0.00466 -0.00062 -0.00485
Tl15 -0.00003 -0.00013 0.00099
Tl16 -0.00017 0.00023 -0.00040

Br14 moved by 0.01500 0.00001 0.00002; energy -267913.614089
Cl1 -0.00137 0.00145 0.00106
Cl2 0.00772 -0.00094 0.00490
Cl3 -0.00051 0.00042 0.00069
Cl4 0.00028 0.00103 0.00073
Sc1 0.01103 -0.00676 0.01019
Sc2 -0.00064 -0.00019 -0.00093
Fe1 -0.00073 0.00020 0.00105
Fe2 0.00136 0.00117 -0.00102
Br1 0.00031 0.00055 -0.00006
Br2 0.00072 -0.00576 -0.00075
Br3 0.00023 -0.00061 -0.00021
Br4 -0.00009 -0.00012 0.00032
Br5 0.00047 0.00029 -0.00083
Br6 -0.00011 -0.00058 -0.00049
Br7 0.00002 0.00378 -0.00422
Br8 0.00131 0.00031 -0.00054
Br9 0.00297 -0.00021 0.00099
Br10 0.00089 -0.00090 -0.00064
Br11 0.00109 -0.00208 -0.00098
Br12 0.00009 0.00165 -0.00077
Br13 0.00043 -0.00076 0.00001
Br14 -0.02775 0.00616 -0.01360
Br15 -0.00027 -0.00024 0.00097
Br16 -0.00139 0.00071 0.00017
Br17 -0.00014 0.00022 -0.00086
Br18 0.00090 -0.00070 0.00046
Br19 0.00028 0.00041 0.00020
Br20 -0.00001 -0.00139 -0.00060
Br21 0.00165 -0.00134 0.00201
Br22 -0.00085 0.00069 0.00108
Br23 -0.00003 -0.00143 0.00065
Br24 0.00007 0.00299 -0.00106
Tl1 0.00367 -0.00021 0.00085
Tl2 -0.00049 -0.00041 0.00108
Tl3 -0.00055 0.00067 -0.00064
Tl4 -0.00045 0.00066 0.00006
Tl5 -0.00080 -0.00084 -0.00049
Tl6 -0.00137 0.00089 0.00055
Tl7 0.00004 0.00087 -0.00014
Tl8 -0.00120 -0.00016 0.00171
Tl9 0.00022 -0.00008 -0.00014
Tl10 -0.00007 0.00000 -0.00035
Tl11 0.00007 -0.00072 -0.00245
Tl12 0.00078 0.00121 0.00078
Tl13 0.00085 -0.00015 0.00248
Tl14 -0.00011 0.00107 -0.00104
Tl15 0.00097 0.00037 0.00007
Tl16 0.00049 -0.00117 -0.00025

Br14 moved by -0.01500 -0.00001 -0.00002; energy -267913.614098
Cl1 0.00239 -0.00036 -0.00060
Cl2 -0.00828 0.00125 -0.00462
Cl3 -0.00024 0.00037 0.00038
Cl4 -0.00026 0.00092 0.00061
Sc1 -0.01047 0.00717 -0.00897
Sc2 0.00037 0.00001 -0.00056
Fe1 0.00141 0.00017 0.00149
Fe2 0.00030 0.00031 -0.00022
Br1 -0.00042 -0.00027 -0.00079
Br2 -0.00053 0.00477 -0.00048
Br3 -0.00022 -0.00079 -0.00043
Br4 -0.00049 -0.00021 0.00006
Br5 -0.00053 0.00037 0.00018
Br6 -0.00100 0.00110 0.00038
Br7 -0.00036 -0.00433 0.00353
Br8 -0.00044 -0.00114 -0.00044
Br9 -0.00230 0.00036 -0.00010
Br10 -0.00092 0.00076 -0.00029
Br11 -0.00128 0.00021 -0.00043
Br12 -0.00001 0.00070 0.00250
Br13 0.00027 -0.00079 -0.00020
Br14 0.02737 -0.00653 0.01239
Br15 0.00007 -0.00022 0.00066
Br16 -0.00124 0.00071 0.00006
Br17 -0.00041 -0.00041 0.00058
Br18 0.00121 -0.00058 -0.00049
Br19 0.00011 0.00001 0.00023
Br20 0.00032 -0.00031 0.00017
Br21 -0.00065 0.00219 -0.00218
Br22 0.00115 -0.00091 -0.00067
Br23 0.00019 -0.00124 0.00028
Br24 -0.00002 -0.00002 0.00101
Tl1 -0.00318 -0.00051 0.00107
Tl2 -0.00014 -0.00079 0.00013
Tl3 0.00024 -0.00123 0.00026
Tl4 0.00004 0.00027 0.00021
Tl5 -0.00063 -0.00044 -0.00066
Tl6 0.00107 0.00012 0.00042
Tl7 0.00050 0.00046 -0.00053
Tl8 0.00104 -0.00111 -0.00137
Tl9 -0.00067 0.00046 -0.00070
Tl10 -0.00059 -0.00028 -0.00029
Tl11 0.00073 -0.00014 -0.00099
Tl12 -0.00098 0.00023 0.00134
Tl13 -0.00145 -0.00093 -0.00140
Tl14 -0.00040 0.00086 -0.00057
Tl15 -0.00074 0.00031 0.00028
Tl16 0.00009 -0.00058 -0.00026

Br14 moved by 0.00003 0.01500 0.00000; energy -267913.613957
Cl1 0.00134 -0.00294 0.00057
Cl2 -0.00294 -0.00207 0.00014
Cl3 -0.00045 0.00041 0.00047
Cl4 -0.00025 0.00114 0.00032
Sc1 -0.00700 0.01881 -0.01486
Sc2 -0.00004 -0.00059 0.00042
Fe1 0.00076 -0.00127 0.00115
Fe2 0.00112 0.00086 -0.00093
Br1 0.00051 0.00023 -0.00036
Br2 -0.00397 0.00930 -0.00084
Br3 0.00028 0.00031 -0.00002
Br4 -0.00026 0.00012 -0.00028
Br5 0.00001 0.00127 -0.00037
Br6 -0.00187 0.00219 0.00103
Br7 0.00425 0.00511 -0.00541
Br8 0.00087 0.00193 -0.00068
Br9 -0.00006 0.00033 -0.00063
Br10 0.00067 0.00030 0.00002
Br11 0.00132 -0.00183 -0.00054
Br12 0.00005 0.00083 0.00143
Br13 0.00033 -0.00095 -0.00033
Br14 0.00611 -0.04581 0.02111
Br15 -0.00003 -0.00045 0.00090
Br16 -0.00143 0.00077 0.00011
Br17 -0.00042 -0.00007 -0.00042
Br18 0.00096 -0.00072 0.00073
Br19 0.00027 0.00037 -0.00045
Br20 -0.00001 -0.00065 0.00023
Br21 -0.00092 0.00369 -0.00371
Br22 -0.00063 0.00099 0.00095
Br23 0.00008 -0.00091 0.00009
Br24 0.00256 0.00641 -0.00273
Tl1 -0.00096 0.00115 0.00088
Tl2 -0.00014 -0.00232 0.00024
Tl3 0.00096 -0.00169 0.00057
Tl4 0.00005 -0.00001 0.00011
Tl5 -0.00087 -0.00090 -0.00054
Tl6 0.00039 -0.00020 0.00058
Tl7 0.00034 0.00117 -0.00048
Tl8 0.00043 0.00094 -0.00122
Tl9 -0.00066 -0.00009 0.00072
Tl10 -0.00055 0.00010 -0.00081
Tl11 0.00069 0.00018 -0.00139
Tl12 0.00098 0.00688 0.00202
Tl13 -0.00164 -0.00028 0.00122
Tl14 -0.00033 0.00128 -0.00033
Tl15 -0.00030 -0.00184 0.00073
Tl16 0.00041 -0.00153 0.00059

Br14 moved by -0.00003 -0.01500 0.00000; energy -267913.613964
Cl1 -0.00032 0.00402 -0.00013
Cl2 0.00258 0.00230 0.00032
Cl3 -0.00031 0.00037 0.00061
Cl4 0.00027 0.00081 0.00103
Sc1 0.00709 -0.01814 0.01536
Sc2 -0.00023 0.00038 -0.00189
Fe1 -0.00009 0.00163 0.00139
Fe2 0.00055 0.00063 -0.00031
Br1 -0.00064 0.00007 -0.00048
Br2 0.00401 -0.01005 -0.00041
Br3 -0.00027 -0.00171 -0.00062
Br4 -0.00033 -0.00045 0.00065
Br5 -0.00007 -0.00062 -0.00028
Br6 0.00081 -0.00171 -0.00117
Br7 -0.00449 -0.00560 0.00463
Br8 -0.00002 -0.00278 -0.00030
Br9 0.00073 -0.00014 0.00145
Br10 -0.00072 -0.00042 -0.00094
Br11 -0.00149 -0.00007 -0.00087
Br12 0.00003 0.00151 0.00035
Br13 0.00038 -0.00061 0.00014
Br14 -0.00647 0.04483 -0.02167
Br15 -0.00016 -0.00001 0.00073
Br16 -0.00120 0.00065 0.00012
Br17 -0.00014 -0.00011 0.00011
Br18 0.00116 -0.00056 -0.00075
Br19 0.00012 0.00007 0.00088
Br20 0.00032 -0.00105 -0.00066
Br21 0.00192 -0.00280 0.00350
Br22 0.00094 -0.00122 -0.00053
Br23 0.00007 -0.00175 0.00083
Br24 -0.00259 -0.00357 0.00277
Tl1 0.00177 -0.00188 0.00091
Tl2 -0.00047 0.00112 0.00096
Tl3 -0.00128 0.00110 -0.00095
Tl4 -0.00045 0.00094 0.00017
Tl5 -0.00056 -0.00038 -0.00062
Tl6 -0.00068 0.00123 0.00038
Tl7 0.00019 0.00017 -0.00018
Tl8 -0.00067 -0.00223 0.00158
Tl9 0.00020 0.00047 -0.00155
Tl10 -0.00012 -0.00039 0.00017
Tl11 0.00013 -0.00104 -0.00205
Tl12 -0.00106 -0.00515 0.00024
Tl13 0.00104 -0.00079 -0.00016
Tl14 -0.00018 0.00065 -0.00127
Tl15 0.00053 0.00251 -0.00037
Tl16 0.00018 -0.00023 -0.00111

Br14 moved by 0.00003 0.00492 0.01417; energy -267913.613986
Cl1 0.00159 0.00168 0.01271
Cl2 0.00437 -0.00029 0.00081
Cl3 -0.00029 0.00090 0.00172
Cl4 0.00010 0.00074 0.00082
Sc1 0.00610 -0.00688 0.02142
Sc2 -0.00032 0.00110 -0.00259
Fe1 0.00018 -0.00024 0.00264
Fe2 0.00075 -0.00009 -0.00288
Br1 0.00031 -0.00017 -0.00154
Br2 -0.00089 0.00046 -0.00366
Br3 -0.00012 -0.00078 -0.00037
Br4 -0.00016 -0.00052 0.00100
Br5 0.00043 0.00057 -0.00140
Br6 -0.00144 0.00139 0.00021
Br7 -0.00271 -0.00358 0.00039
Br8 0.00125 0.00074 -0.00077
Br9 0.00076 -0.00092 0.00252
Br10 0.00038 0.00057 -0.00040
Br11 0.00122 -0.00075 -0.00149
Br12 0.00022 0.00095 0.00201
Br13 0.00037 -0.00057 0.00058
Br14 -0.01038 0.00493 -0.04514
Br15 -0.00028 -0.00022 0.00181
Br16 -0.00159 0.00101 0.00059
Br17 -0.00015 -0.00023 0.00035
Br18 0.00098 -0.00061 0.00089
Br19 0.00010 -0.00001 0.00065
Br20 0.00011 0.00091 0.00175
Br21 0.00187 -0.00240 0.00356
Br22 -0.00089 0.00092 0.00148
Br23 0.00002 -0.00158 0.00109
Br24 -0.00060 0.00027 -0.00067
Tl1 0.00055 -0.00027 0.00202
Tl2 -0.00013 -0.00071 0.00114
Tl3 -0.00087 0.00093 0.00026
Tl4 -0.00039 0.00058 -0.00052
Tl5 -0.00086 -0.00066 -0.00140
Tl6 -0.00027 0.00085 0.00170
Tl7 0.00034 0.00052 -0.00104
Tl8 -0.00028 -0.00118 0.00144
Tl9 0.00019 0.00062 -0.00134
Tl10 -0.00006 -0.00092 -0.00148
Tl11 -0.00042 -0.00072 -0.00316
Tl12 0.00038 0.00298 0.00224
Tl13 0.00015 -0.00016 0.00436
Tl14 -0.00027 0.00121 -0.00215
Tl15 0.00021 0.00054 0.00057
Tl16 0.00043 -0.00091 -0.00074

Br14 moved by -0.00003 -0.00492 -0.01417; energy -267913.614005
Cl1 -0.00062 -0.00060 -0.01274
Cl2 -0.00478 0.00055 -0.00038
Cl3 -0.00046 -0.00011 -0.00064
Cl4 -0.00008 0.00121 0.00052
Sc1 -0.00593 0.00779 -0.02044
Sc2 0.00005 -0.00129 0.00111
Fe1 0.00050 0.00059 -0.00009
Fe2 0.00089 0.00156 0.00162
Br1 -0.00044 0.00046 0.00069
Br2 0.00106 -0.00148 0.00243
Br3 0.00012 -0.00061 -0.00027
Br4 -0.00042 0.00019 -0.00063
Br5 -0.00048 0.00010 0.00074
Br6 0.00035 -0.00089 -0.00032
Br7 0.00239 0.00299 -0.00102
Br8 -0.00038 -0.00157 -0.00021
Br9 -0.00007 0.00107 -0.00166
Br10 -0.00043 -0.00070 -0.00052
Br11 -0.00138 -0.00114 0.00008
Br12 -0.00014 0.00139 -0.00023
Br13 0.00034 -0.00099 -0.00077
Br14 0.01002 -0.00584 0.04459
Br15 0.00008 -0.00024 -0.00017
Br16 -0.00105 0.00042 -0.00036
Br17 -0.00040 0.00004 -0.00066
Br18 0.00114 -0.00067 -0.00091
Br19 0.00029 0.00044 -0.00022
Br20 0.00019 -0.00255 -0.00211
Br21 -0.00087 0.00327 -0.00378
Br22 0.00119 -0.00113 -0.00106
Br23 0.00013 -0.00109 -0.00016
Br24 0.00066 0.00271 0.00059
Tl1 0.00024 -0.00043 -0.00022
Tl2 -0.00049 -0.00050 0.00007
Tl3 0.00055 -0.00149 -0.00062
Tl4 -0.00001 0.00035 0.00079
Tl5 -0.00058 -0.00063 0.00024
Tl6 -0.00003 0.00016 -0.00072
Tl7 0.00020 0.00082 0.00037
Tl8 0.00011 -0.00009 -0.00113
Tl9 -0.00065 -0.00024 0.00049
Tl10 -0.00062 0.00065 0.00083
Tl11 0.00125 -0.00014 -0.00029
Tl12 -0.00055 -0.00141 -0.00008
Tl13 -0.00081 -0.00096 -0.00330
Tl14 -0.00025 0.00074 0.00053
Tl15 0.00002 0.00013 -0.00021
Tl16 0.00016 -0.00085 0.00023

Br15 moved by 0.01500 0.00001 0.00002; energy -267913.614084
Cl1 0.00022 0.00107 0.00049
Cl2 -0.00035 0.00020 -0.00035
Cl3 0.00072 0.00726 0.00076
Cl4 0.00026 0.00088 0.00063
Sc1 0.00094 -0.00046 0.00144
Sc2 -0.00120 -0.00005 -0.00072
Fe1 -0.00004 0.00039 0.00133
Fe2 0.01057 0.00619 -0.00702
Br1 0.00000 0.00009 -0.00052
Br2 -0.00005 -0.00052 -0.00082
Br3 0.00023 -0.00080 -0.00044
Br4 0.00021 -0.00015 0.00070
Br5 0.00012 0.00026 -0.00041
Br6 -0.00045 -0.00009 0.00081
Br7 -0.00029 -0.00027 -0.00040
Br8 0.00055 -0.00062 -0.00048
Br9 0.00109 0.00059 0.00050
Br10 0.00186 0.00015 -0.00034
Br11 0.00001 -0.00137 0.00081
Br12 0.00130 0.00229 0.00117
Br13 0.00075 -0.00131 -0.00047
Br14 -0.00054 -0.00002 -0.00095
Br15 -0.02881 -0.00397 0.00976
Br16 -0.00045 -0.00424 0.00439
Br17 0.00005 0.00048 0.00023
Br18 0.01091 0.00064 -0.00564
Br19 0.00083 -0.00039 0.00034
Br20 -0.00170 -0.00167 -0.00128
Br21 -0.00070 -0.00061 -0.00112
Br22 0.00040 0.00060 -0.00074
Br23 -0.00011 -0.00228 0.00130
Br24 -0.00014 0.00161 -0.00018
Tl1 0.00063 -0.00048 0.00094
Tl2 0.00004 -0.00038 0.00040
Tl3 -0.00039 -0.00043 -0.00013
Tl4 -0.00085 -0.00030 0.00054
Tl5 -0.00177 -0.00112 -0.00078
Tl6 -0.00027 0.00071 0.00047
Tl7 -0.00080 0.00063 -0.00170
Tl8 -0.00034 -0.00094 0.00001
Tl9 -0.00020 -0.00001 -0.00091
Tl10 0.00400 -0.00029 0.00073
Tl11 0.00164 -0.00155 -0.00201
Tl12 -0.00030 0.00092 0.00175
Tl13 -0.00017 -0.00060 0.00082
Tl14 0.00116 0.00019 -0.00287
Tl15 0.00034 0.00064 0.00029
Tl16 0.00111 -0.00089 -0.00032

Br15 moved by -0.01500 -0.00001 -0.00002; energy -267913.614089
Cl1 0.00080 0.00000 -0.00014
Cl2 -0.00006 0.00005 0.00076
Cl3 -0.00150 -0.00647 0.00030
Cl4 -0.00024 0.00107 0.00070
Sc1 -0.00041 0.00063 0.00011
Sc2 0.00092 -0.00013 -0.00076
Fe1 0.00072 -0.00001 0.00120
Fe2 -0.00891 -0.00448 0.00549
Br1 -0.00012 0.00020 -0.00032
Br2 0.00021 -0.00045 -0.00039
Br3 -0.00022 -0.00059 -0.00020
Br4 -0.00079 -0.00018 -0.00033
Br5 -0.00018 0.00039 -0.00023
Br6 -0.00064 0.00061 -0.00090
Br7 -0.00002 -0.00030 -0.00027
Br8 0.00032 -0.00020 -0.00050
Br9 -0.00043 -0.00044 0.00033
Br10 -0.00189 -0.00030 -0.00055
Br11 -0.00019 -0.00050 -0.00224
Br12 -0.00120 0.00007 0.00060
Br13 -0.00005 -0.00025 0.00028
Br14 -0.00021 -0.00015 -0.00052
Br15 0.02812 0.00325 -0.00788
Br16 -0.00214 0.00569 -0.00418
Br17 -0.00061 -0.00066 -0.00053
Br18 -0.00857 -0.00186 0.00545
Br19 -0.00044 0.00081 0.00008
Br20 0.00201 -0.00001 0.00097
Br21 0.00170 0.00150 0.00091
Br22 -0.00009 -0.00084 0.00117
Br23 0.00027 -0.00036 -0.00038
Br24 0.00019 0.00135 0.00014
Tl1 0.00018 -0.00023 0.00084
Tl2 -0.00066 -0.00083 0.00080
Tl3 0.00007 -0.00014 -0.00026
Tl4 0.00045 0.00124 -0.00026
Tl5 0.00034 -0.00016 -0.00037
Tl6 -0.00003 0.00030 0.00050
Tl7 0.00126 0.00069 0.00101
Tl8 0.00009 -0.00033 0.00035
Tl9 -0.00025 0.00039 0.00007
Tl10 -0.00433 -0.00001 -0.00120
Tl11 -0.00086 0.00073 -0.00140
Tl12 0.00008 0.00048 0.00034
Tl13 -0.00038 -0.00038 0.00033
Tl14 -0.00163 0.00164 0.00119
Tl15 -0.00011 0.00003 0.00007
Tl16 -0.00053 -0.00085 -0.00020

Br15 moved by 0.00003 0.01500 0.00000; energy -267913.613933
Cl1 0.00076 0.00046 0.00056
Cl2 -0.00008 0.00003 0.00096
Cl3 0.00546 0.01345 0.00031
Cl4 -0.00025 0.00198 0.00095
Sc1 -0.00023 0.00028 0.00027
Sc2 -0.00040 -0.00170 -0.00082
Fe1 0.00025 -0.00028 0.00219
Fe2 0.00643 0.01851 -0.01252
Br1 -0.00003 -0.00003 -0.00067
Br2 0.00014 -0.00041 -0.00059
Br3 0.00034 -0.00058 -0.00067
Br4 -0.00034 0.00082 0.00008
Br5 -0.00009 0.00059 -0.00073
Br6 -0.00041 0.00029 -0.00031
Br7 0.00002 -0.00024 -0.00029
Br8 0.00040 -0.00032 -0.00104
Br9 -0.00035 0.00042 0.00091
Br10 0.00024 0.00030 -0.00140
Br11 -0.00006 -0.00121 -0.00014
Br12 -0.00160 0.00035 0.00095
Br13 -0.00015 -0.00073 -0.00005
Br14 -0.00039 -0.00031 -0.00066
Br15 -0.00395 -0.04888 0.01736
Br16 -0.00689 0.00754 -0.00578
Br17 0.00072 0.00143 0.00074
Br18 0.00394 -0.00250 -0.00048
Br19 -0.00022 0.00230 -0.00004
Br20 -0.00048 -0.00411 -0.00009
Br21 0.00153 0.00183 0.00075
Br22 0.00085 0.00111 -0.00160
Br23 -0.00206 0.00329 -0.00208
Br24 -0.00002 0.00195 -0.00038
Tl1 0.00066 -0.00010 0.00043
Tl2 0.00009 -0.00080 0.00157
Tl3 -0.00044 -0.00075 -0.00018
Tl4 -0.00129 -0.00094 0.00081
Tl5 -0.00111 -0.00126 -0.00051
Tl6 0.00004 0.00021 0.00045
Tl7 -0.00030 0.00207 -0.00161
Tl8 -0.00014 -0.00012 0.00002
Tl9 -0.00036 -0.00127 -0.00061
Tl10 0.00104 0.00117 -0.00016
Tl11 -0.00190 0.00683 0.00055
Tl12 -0.00038 0.00121 0.00133
Tl13 -0.00020 -0.00020 0.00110
Tl14 0.00070 0.00150 0.00004
Tl15 -0.00006 -0.00030 0.00096
Tl16 0.00057 -0.00293 0.00011

Br15 moved by -0.00003 -0.01500 0.00000; energy -267913.613946
Cl1 0.00026 0.00060 -0.00022
Cl2 -0.00033 0.00022 -0.00054
Cl3 -0.00603 -0.01232 0.00074
Cl4 0.00026 -0.00004 0.00038
Sc1 0.00076 -0.00010 0.00128
Sc2 0.00014 0.00151 -0.00066
Fe1 0.00043 0.00063 0.00035
Fe2 -0.00432 -0.01637 0.01017
Br1 -0.00009 0.00031 -0.00018
Br2 0.00002 -0.00057 -0.00062
Br3 -0.00034 -0.00080 0.00004
Br4 -0.00024 -0.00115 0.00029
Br5 0.00003 0.00007 0.00008
Br6 -0.00068 0.00024 0.00020
Br7 -0.00033 -0.00032 -0.00038
Br8 0.00047 -0.00050 0.00007
Br9 0.00103 -0.00025 -0.00008
Br10 -0.00029 -0.00042 0.00046
Br11 -0.00012 -0.00068 -0.00125
Br12 0.00167 0.00197 0.00082
Br13 0.00086 -0.00082 -0.00013
Br14 -0.00036 0.00013 -0.00082
Br15 0.00337 0.04726 -0.01478
Br16 0.00415 -0.00600 0.00589
Br17 -0.00130 -0.00166 -0.00107
Br18 -0.00188 0.00120 0.00049
Br19 0.00063 -0.00189 0.00046
Br20 0.00079 0.00243 -0.00024
Br21 -0.00053 -0.00095 -0.00096
Br22 -0.00054 -0.00132 0.00201
Br23 0.00228 -0.00607 0.00307
Br24 0.00007 0.00101 0.00033
Tl1 0.00015 -0.00061 0.00135
Tl2 -0.00071 -0.00041 -0.00036
Tl3 0.00012 0.00019 -0.00019
Tl4 0.00089 0.00185 -0.00054
Tl5 -0.00033 -0.00001 -0.00064
Tl6 -0.00034 0.00080 0.00051
Tl7 0.00083 -0.00075 0.00094
Tl8 -0.00010 -0.00115 0.00036
Tl9 -0.00011 0.00166 -0.00023
Tl10 -0.00170 -0.00147 -0.00048
Tl11 0.00253 -0.00733 -0.00378
Tl12 0.00014 0.00019 0.00076
Tl13 -0.00034 -0.00078 0.00005
Tl14 -0.00115 0.00034 -0.00175
Tl15 0.00028 0.00096 -0.00061
Tl16 0.00001 0.00119 -0.00062

Br15 moved by 0.00003 0.00492 0.01417; energy -267913.614006
Cl1 0.00078 0.00201 0.00211
Cl2 -0.00011 0.00014 0.00128
Cl3 0.00081 0.00190 -0.00300
Cl4 0.00011 0.00091 0.00059
Sc1 0.00006 -0.00078 -0.00196
Sc2 0.00005 -0.00055 0.00076
Fe1 0.00042 0.00107 -0.00021
Fe2 -0.00308 -0.00397 0.01537
Br1 -0.00008 0.00036 0.00018
Br2 0.00005 -0.00012 0.00065
Br3 -0.00013 -0.00085 -0.00013
Br4 -0.00078 0.00016 -0.00096
Br5 -0.00012 0.00004 0.00037
Br6 -0.00063 0.00014 0.00051
Br7 0.00007 -0.00008 0.00009
Br8 0.00048 -0.00056 -0.00012
Br9 -0.00007 0.00062 0.00045
Br10 0.00018 -0.00084 0.00112
Br11 -0.00026 -0.00121 0.00047
Br12 -0.00157 0.00142 0.00004
Br13 0.00008 -0.00122 -0.00126
Br14 -0.00023 -0.00008 0.00026
Br15 0.00688 -0.00114 -0.04175
Br16 0.00158 -0.00308 0.00091
Br17 0.00039 0.00086 -0.00003
Br18 -0.00408 -0.00130 0.00116
Br19 -0.00050 0.00122 -0.00015
Br20 -0.00062 0.00107 0.01642
Br21 0.00183 0.00182 0.00143
Br22 -0.00048 -0.00141 0.00162
Br23 0.00075 -0.00251 0.00003
Br24 0.00011 0.00123 0.00060
Tl1 0.00014 -0.00110 -0.00016
Tl2 -0.00068 -0.00025 -0.00018
Tl3 0.00009 -0.00024 -0.00086
Tl4 0.00062 0.00157 0.00045
Tl5 -0.00047 -0.00031 0.00069
Tl6 -0.00007 0.00053 -0.00039
Tl7 0.00044 0.00040 0.00082
Tl8 -0.00011 -0.00077 -0.00059
Tl9 -0.00041 0.00005 0.00017
Tl10 0.00002 0.00005 0.00098
Tl11 -0.00102 0.00301 0.00027
Tl12 0.00069 0.00056 -0.00014
Tl13 -0.00028 -0.00027 -0.00069
Tl14 -0.00098 0.00183 0.00294
Tl15 0.00002 0.00035 -0.00037
Tl16 0.00011 -0.00064 0.00019

Br15 moved by -0.00003 -0.00492 -0.01417; energy -267913.613982
Cl1 0.00026 -0.00089 -0.00170
Cl2 -0.00030 0.00011 -0.00085
Cl3 -0.00158 -0.00117 0.00405
Cl4 -0.00010 0.00104 0.00075
Sc1 0.00048 0.00094 0.00349
Sc2 -0.00033 0.00035 -0.00223
Fe1 0.00025 -0.00070 0.00274
Fe2 0.00503 0.00606 -0.01706
Br1 -0.00005 -0.00007 -0.00102
Br2 0.00011 -0.00084 -0.00187
Br3 0.00014 -0.00054 -0.00052
Br4 0.00020 -0.00048 0.00132
Br5 0.00006 0.00061 -0.00101
Br6 -0.00046 0.00039 -0.00062
Br7 -0.00038 -0.00048 -0.00076
Br8 0.00039 -0.00027 -0.00085
Br9 0.00074 -0.00045 0.00039
Br10 -0.00023 0.00071 -0.00202
Br11 0.00008 -0.00067 -0.00187
Br12 0.00163 0.00091 0.00172
Br13 0.00063 -0.00034 0.00107
Br14 -0.00052 -0.00010 -0.00172
Br15 -0.00740 0.00006 0.04432
Br16 -0.00419 0.00447 -0.00063
Br17 -0.00095 -0.00106 -0.00028
Br18 0.00620 0.00003 -0.00117
Br19 0.00089 -0.00080 0.00057
Br20 0.00096 -0.00277 -0.01736
Br21 -0.00082 -0.00091 -0.00164
Br22 0.00079 0.00118 -0.00120
Br23 -0.00060 -0.00013 0.00087
Br24 -0.00006 0.00173 -0.00063
Tl1 0.00069 0.00040 0.00193
Tl2 0.00006 -0.00096 0.00138
Tl3 -0.00041 -0.00032 0.00048
Tl4 -0.00102 -0.00063 -0.00016
Tl5 -0.00096 -0.00097 -0.00184
Tl6 -0.00022 0.00048 0.00135
Tl7 0.00002 0.00093 -0.00154
Tl8 -0.00014 -0.00049 0.00095
Tl9 -0.00005 0.00032 -0.00100
Tl10 -0.00065 -0.00033 -0.00160
Tl11 0.00175 -0.00367 -0.00364
Tl12 -0.00094 0.00084 0.00222
Tl13 -0.00026 -0.00070 0.00182
Tl14 0.00059 -0.00005 -0.00465
Tl15 0.00020 0.00031 0.00073
Tl16 0.00047 -0.00111 -0.00070

Br16 moved by 0.01500 0.00001 0.00002; energy -267913.613815
Cl1 0.00032 0.00066 0.00016
Cl2 -0.00032 0.00013 0.00006
Cl3 0.01369 0.00614 0.00844
Cl4 0.00129 -0.00156 0.00095
Sc1 0.00043 -0.00002 0.00095
Sc2 -0.00025 0.00134 -0.00026
Fe1 0.00013 0.00024 0.00129
Fe2 0.02305 -0.00666 -0.00012
Br1 -0.00009 0.00014 -0.00046
Br2 -0.00012 -0.00029 -0.00061
Br3 0.00003 -0.00073 -0.00032
Br4 0.00007 -0.00143 -0.00019
Br5 0.00007 0.00045 -0.00045
Br6 -0.00048 0.00024 0.00011
Br7 -0.00011 -0.00031 -0.00047
Br8 0.00049 -0.00056 -0.00006
Br9 0.00099 0.00051 0.00099
Br10 0.00006 -0.00011 -0.00040
Br11 0.00030 -0.00048 0.00037
Br12 0.00065 0.00139 -0.00011
Br13 0.00114 -0.00067 -0.00076
Br14 -0.00045 -0.00021 -0.00098
Br15 0.00072 -0.00578 0.00581
Br16 -0.06377 0.00947 -0.00337
Br17 -0.00187 0.00167 -0.00032
Br18 0.00487 -0.00214 0.00022
Br19 0.00186 -0.00165 0.00039
Br20 0.00159 -0.00820 -0.00453
Br21 0.00037 0.00034 -0.00021
Br22 0.01004 0.00294 -0.00615
Br23 0.00017 -0.00167 0.00071
Br24 -0.00023 0.00133 -0.00057
Tl1 0.00118 -0.00019 0.00094
Tl2 0.00082 -0.00020 -0.00118
Tl3 -0.00085 -0.00075 -0.00045
Tl4 0.00034 0.00086 0.00021
Tl5 0.00024 -0.00275 -0.00085
Tl6 -0.00011 0.00057 0.00029
Tl7 0.00128 0.00203 0.00038
Tl8 -0.00024 -0.00079 0.00040
Tl9 -0.00100 0.00005 -0.00028
Tl10 -0.00108 -0.00007 -0.00098
Tl11 0.00220 -0.00070 -0.00013
Tl12 -0.00115 0.00122 0.00191
Tl13 -0.00015 -0.00044 0.00059
Tl14 -0.00088 0.00230 -0.00103
Tl15 0.00013 0.00036 0.00016
Tl16 0.00465 0.00396 -0.00007

Br16 moved by -0.01500 -0.00001 -0.00002; energy -267913.613868
Cl1 0.00069 0.00042 0.00019
Cl2 -0.00009 0.00012 0.00035
Cl3 -0.01420 -0.00524 -0.00712
Cl4 -0.00127 0.00353 0.00038
Sc1 0.00011 0.00018 0.00060
Sc2 -0.00004 -0.00153 -0.00121
Fe1 0.00054 0.00012 0.00125
Fe2 -0.01885 0.00695 -0.00101
Br1 -0.00003 0.00014 -0.00039
Br2 0.00028 -0.00068 -0.00060
Br3 -0.00002 -0.00065 -0.00032
Br4 -0.00064 0.00111 0.00057
Br5 -0.00011 0.00021 -0.00019
Br6 -0.00062 0.00029 -0.00021
Br7 -0.00020 -0.00026 -0.00020
Br8 0.00038 -0.00027 -0.00089
Br9 -0.00032 -0.00035 -0.00016
Br10 -0.00010 -0.00002 -0.00052
Br11 -0.00048 -0.00141 -0.00178
Br12 -0.00056 0.00094 0.00192
Br13 -0.00043 -0.00089 0.00057
Br14 -0.00030 0.00003 -0.00050
Br15 -0.00097 0.00528 -0.00413
Br16 0.05845 -0.00718 0.00339
Br17 0.00132 -0.00187 0.00003
Br18 -0.00269 0.00084 -0.00025
Br19 -0.00149 0.00213 0.00002
Br20 -0.00130 0.00644 0.00405
Br21 0.00062 0.00054 -0.00001
Br22 -0.00951 -0.00310 0.00638
Br23 -0.00001 -0.00099 0.00022
Br24 0.00027 0.00163 0.00054
Tl1 -0.00036 -0.00051 0.00085
Tl2 -0.00145 -0.00100 0.00238
Tl3 0.00053 0.00017 0.00007
Tl4 -0.00074 0.00007 0.00006
Tl5 -0.00198 0.00154 -0.00027
Tl6 -0.00020 0.00043 0.00067
Tl7 -0.00076 -0.00074 -0.00105
Tl8 -0.00001 -0.00047 -0.00004
Tl9 0.00054 0.00031 -0.00058
Tl10 0.00041 -0.00020 0.00032
Tl11 -0.00138 -0.00015 -0.00329
Tl12 0.00091 0.00019 0.00020
Tl13 -0.00039 -0.00053 0.00055
Tl14 0.00038 -0.00036 -0.00059
Tl15 0.00011 0.00030 0.00020
Tl16 -0.00402 -0.00554 -0.00046

Br16 moved by 0.00003 0.01500 0.00000; energy -267913.613955
Cl1 0.00070 0.00050 0.00020
Cl2 -0.00020 0.00019 0.00041
Cl3 0.00128 -0.00185 0.00091
Cl4 -0.00159 0.00398 0.00007
Sc1 0.00015 0.00021 0.00056
Sc2 -0.00018 -0.00364 -0.00081
Fe1 0.00060 -0.00001 0.00145
Fe2 -0.00577 0.01054 -0.00082
Br1 -0.00003 0.00024 -0.00044
Br2 0.00033 -0.00081 -0.00067
Br3 0.00003 -0.00072 -0.00039
Br4 -0.00096 0.00166 0.00066
Br5 -0.00034 0.00033 -0.00044
Br6 -0.00056 0.00032 -0.00029
Br7 -0.00012 -0.00030 -0.00013
Br8 0.00030 -0.00024 -0.00125
Br9 0.00088 0.00217 0.00057
Br10 -0.00022 0.00002 -0.00063
Br11 -0.00005 -0.00135 0.00047
Br12 0.00008 0.00082 0.00122
Br13 0.00072 0.00136 -0.00050
Br14 -0.00038 -0.00003 -0.00045
Br15 -0.00500 0.00649 -0.00545
Br16 0.00663 -0.04668 0.00182
Br17 -0.00215 0.00407 -0.00052
Br18 -0.00056 -0.00052 -0.00014
Br19 0.00268 0.00189 0.00032
Br20 -0.00475 0.00710 0.00453
Br21 0.00040 0.00030 -0.00004
Br22 0.00127 -0.00197 0.00016
Br23 0.00006 -0.00074 0.00014
Br24 -0.00002 0.00167 -0.00181
Tl1 0.00046 -0.00136 0.00036
Tl2 -0.00027 0.00014 0.00007
Tl3 -0.00033 -0.00050 0.00016
Tl4 -0.00032 -0.00011 0.00022
Tl5 -0.00136 0.00037 -0.00072
Tl6 -0.00004 0.00078 0.00023
Tl7 0.00335 0.00887 0.00112
Tl8 -0.00006 -0.00062 0.00008
Tl9 -0.00006 0.00008 -0.00104
Tl10 0.00026 0.00003 0.00035
Tl11 0.00007 0.00032 -0.00198
Tl12 0.00016 0.00102 0.00047
Tl13 -0.00029 -0.00081 0.00095
Tl14 -0.00003 -0.00080 -0.00058
Tl15 0.00007 0.00036 0.00031
Tl16 0.00522 0.00723 0.00127

Br16 moved by -0.00003 -0.01500 0.00000; energy -267913.613932
Cl1 0.00031 0.00058 0.00015
Cl2 -0.00022 0.00007 -0.00001
Cl3 -0.00211 0.00258 0.00012
Cl4 0.00156 -0.00196 0.00123
Sc1 0.00039 -0.00004 0.00099
Sc2 -0.00009 0.00346 -0.00067
Fe1 0.00007 0.00037 0.00109
Fe2 0.00793 -0.00913 -0.00040
Br1 -0.00009 0.00004 -0.00041
Br2 -0.00016 -0.00017 -0.00054
Br3 -0.00001 -0.00067 -0.00025
Br4 0.00036 -0.00195 -0.00026
Br5 0.00029 0.00032 -0.00020
Br6 -0.00053 0.00021 0.00018
Br7 -0.00019 -0.00026 -0.00054
Br8 0.00057 -0.00058 0.00029
Br9 -0.00024 -0.00202 0.00024
Br10 0.00018 -0.00014 -0.00030
Br11 -0.00013 -0.00052 -0.00187
Br12 0.00001 0.00152 0.00055
Br13 -0.00003 -0.00293 0.00033
Br14 -0.00037 -0.00015 -0.00103
Br15 0.00492 -0.00706 0.00721
Br16 -0.00978 0.04842 -0.00149
Br17 0.00158 -0.00423 0.00023
Br18 0.00265 -0.00076 0.00011
Br19 -0.00224 -0.00145 0.00011
Br20 0.00519 -0.00893 -0.00506
Br21 0.00059 0.00058 -0.00019
Br22 -0.00102 0.00172 0.00028
Br23 0.00009 -0.00192 0.00079
Br24 0.00006 0.00128 0.00173
Tl1 0.00035 0.00064 0.00143
Tl2 -0.00035 -0.00134 0.00112
Tl3 0.00001 -0.00005 -0.00053
Tl4 -0.00008 0.00103 0.00004
Tl5 -0.00008 -0.00163 -0.00044
Tl6 -0.00026 0.00023 0.00074
Tl7 -0.00308 -0.00810 -0.00187
Tl8 -0.00019 -0.00064 0.00029
Tl9 -0.00039 0.00031 0.00019
Tl10 -0.00092 -0.00032 -0.00099
Tl11 0.00075 -0.00116 -0.00145
Tl12 -0.00040 0.00038 0.00163
Tl13 -0.00025 -0.00016 0.00020
Tl14 -0.00048 0.00271 -0.00104
Tl15 0.00016 0.00031 0.00005
Tl16 -0.00434 -0.00847 -0.00178

Br16 moved by 0.00003 0.00492 0.01417; energy -267913.614085
Cl1 0.00153 0.00072 0.00137
Cl2 0.00004 0.00041 0.00177
Cl3 0.00705 0.00113 0.00251
Cl4 0.00020 0.00074 0.00036
Sc1 -0.00026 -0.00098 -0.00112
Sc2 -0.00021 -0.00123 0.00014
Fe1 -0.00023 0.00104 0.00037
Fe2 -0.00096 0.00352 0.00578
Br1 -0.00002 -0.00005 -0.00026
Br2 -0.00019 0.00041 0.00021
Br3 0.00009 -0.00062 -0.00011
Br4 -0.00086 0.00144 0.00016
Br5 0.00059 0.00010 0.00027
Br6 -0.00041 0.00007 0.00011
Br7 0.00000 -0.00010 0.00002
Br8 0.00068 -0.00100 0.00162
Br9 0.00049 0.00066 0.00030
Br10 -0.00013 -0.00063 0.00007
Br11 0.00030 -0.00017 0.00013
Br12 -0.00063 0.00116 0.00110
Br13 0.00064 0.00011 -0.00049
Br14 -0.00032 -0.00008 -0.00016
Br15 0.00232 -0.00352 0.00139
Br16 -0.00192 -0.01327 -0.02607
Br17 -0.00077 0.00114 -0.00027
Br18 0.00082 -0.00076 -0.00027
Br19 0.00084 0.00082 0.00009
Br20 -0.00438 0.00634 0.00239
Br21 0.00102 0.00131 0.00061
Br22 -0.00464 -0.00117 0.00152
Br23 0.00009 -0.00132 0.00043
Br24 -0.00043 0.00081 -0.00109
Tl1 0.00037 -0.00074 0.00039
Tl2 -0.00061 -0.00111 0.00499
Tl3 -0.00012 -0.00011 -0.00012
Tl4 -0.00013 0.00029 -0.00013
Tl5 -0.00174 -0.00050 0.00012
Tl6 -0.00015 0.00001 -0.00029
Tl7 0.00150 0.00406 0.00076
Tl8 -0.00007 -0.00036 -0.00046
Tl9 -0.00029 -0.00041 -0.00071
Tl10 -0.00054 0.00037 -0.00024
Tl11 0.00008 -0.00116 0.00170
Tl12 -0.00001 0.00059 0.00075
Tl13 -0.00017 0.00010 0.00013
Tl14 -0.00025 0.00061 -0.00015
Tl15 0.00016 0.00018 -0.00025
Tl16 0.00167 0.00117 0.00062

Br16 moved by -0.00003 -0.00492 -0.01417; energy -267913.614075
Cl1 -0.00049 0.00036 -0.00100
Cl2 -0.00045 -0.00015 -0.00132
Cl3 -0.00772 -0.00036 -0.00146
Cl4 -0.00018 0.00120 0.00099
Sc1 0.00079 0.00113 0.00265
Sc2 -0.00007 0.00103 -0.00161
Fe1 0.00092 -0.00068 0.00217
Fe2 0.00261 -0.00203 -0.00698
Br1 -0.00010 0.00034 -0.00058
Br2 0.00036 -0.00139 -0.00142
Br3 -0.00008 -0.00078 -0.00053
Br4 0.00026 -0.00173 0.00022
Br5 -0.00066 0.00056 -0.00092
Br6 -0.00069 0.00046 -0.00021
Br7 -0.00031 -0.00046 -0.00069
Br8 0.00019 0.00019 -0.00263
Br9 0.00018 -0.00048 0.00054
Br10 0.00009 0.00049 -0.00100
Br11 -0.00050 -0.00174 -0.00155
Br12 0.00070 0.00118 0.00067
Br13 0.00007 -0.00167 0.00030
Br14 -0.00042 -0.00010 -0.00130
Br15 -0.00253 0.00309 0.00018
Br16 -0.00084 0.01473 0.02631
Br17 0.00022 -0.00132 -0.00003
Br18 0.00126 -0.00052 0.00024
Br19 -0.00045 -0.00039 0.00033
Br20 0.00479 -0.00816 -0.00284
Br21 -0.00002 -0.00041 -0.00083
Br22 0.00496 0.00096 -0.00108
Br23 0.00006 -0.00133 0.00049
Br24 0.00048 0.00217 0.00106
Tl1 0.00045 0.00003 0.00138
Tl2 0.00000 0.00001 -0.00409
Tl3 -0.00020 -0.00046 -0.00027
Tl4 -0.00027 0.00064 0.00042
Tl5 0.00034 -0.00079 -0.00129
Tl6 -0.00014 0.00100 0.00126
Tl7 -0.00100 -0.00279 -0.00139
Tl8 -0.00017 -0.00090 0.00083
Tl9 -0.00017 0.00079 -0.00012
Tl10 -0.00012 -0.00064 -0.00039
Tl11 0.00075 0.00028 -0.00480
Tl12 -0.00023 0.00081 0.00133
Tl13 -0.00037 -0.00107 0.00101
Tl14 -0.00026 0.00132 -0.00146
Tl15 0.00007 0.00049 0.00061
Tl16 -0.00109 -0.00291 -0.00116

Br17 moved by 0.01500 0.00001 0.00002; energy -267913.613755
Cl1 0.00062 0.00050 0.00013
Cl2 -0.00009 0.00028 -0.00014
Cl3 0.00023 0.00025 0.00104
Cl4 0.00069 0.00713 0.00385
Sc1 -0.00001 0.00009 0.00084
Sc2 0.03138 0.01248 -0.00138
Fe1 0.00052 0.00021 0.00123
Fe2 0.00074 -0.00003 -0.00119
Br1 -0.00021 0.00000 -0.00045
Br2 0.00005 -0.00053 -0.00068
Br3 -0.00026 -0.00083 -0.00034
Br4 -0.00009 0.00401 -0.00399
Br5 -0.00016 0.00048 -0.00016
Br6 -0.00052 0.00030 0.00008
Br7 -0.00010 -0.00026 -0.00056
Br8 0.00030 -0.00039 -0.00032
Br9 0.00871 -0.00238 0.00578
Br10 -0.00014 0.00002 -0.00042
Br11 -0.00031 -0.00083 -0.00033
Br12 0.00005 0.00144 0.00068
Br13 0.01201 -0.00649 -0.00603
Br14 -0.00025 -0.00023 -0.00056
Br15 0.00022 0.00078 0.00118
Br16 -0.00292 -0.00116 0.00024
Br17 -0.07200 -0.01592 0.00365
Br18 0.00266 0.00145 -0.00007
Br19 0.00775 0.00313 -0.00037
Br20 0.00155 0.00185 -0.00045
Br21 0.00059 0.00050 -0.00024
Br22 0.00100 -0.00057 -0.00043
Br23 0.00077 -0.00152 0.00127
Br24 0.00068 0.00060 -0.00151
Tl1 0.00182 -0.00080 0.00267
Tl2 0.00045 -0.00082 0.00055
Tl3 -0.00134 -0.00098 -0.00113
Tl4 0.00163 0.00076 -0.00110
Tl5 -0.00139 -0.00215 -0.00040
Tl6 -0.00001 0.00046 0.00054
Tl7 0.00419 -0.00219 -0.00072
Tl8 -0.00009 -0.00064 0.00019
Tl9 -0.00090 0.00007 0.00022
Tl10 -0.00116 0.00021 -0.00040
Tl11 0.00090 -0.00084 -0.00190
Tl12 -0.00081 0.00117 0.00138
Tl13 -0.00023 -0.00060 0.00084
Tl14 0.00232 0.00355 -0.00074
Tl15 -0.00003 0.00046 0.00004
Tl16 0.00122 -0.00205 -0.00042

Br17 moved by -0.01500 -0.00001 -0.00002; energy -267913.613748
Cl1 0.00039 0.00058 0.00023
Cl2 -0.00033 -0.00003 0.00059
Cl3 -0.00099 0.00054 0.00003
Cl4 -0.00064 -0.00523 -0.00255
Sc1 0.00057 0.00008 0.00070
Sc2 -0.03452 -0.01413 0.00010
Fe1 0.00015 0.00015 0.00131
Fe2 0.00093 0.00150 -0.00005
Br1 0.00009 0.00029 -0.00039
Br2 0.00011 -0.00045 -0.00054
Br3 0.00029 -0.00056 -0.00030
Br4 -0.00044 -0.00435 0.00439
Br5 0.00010 0.00018 -0.00049
Br6 -0.00057 0.00023 -0.00018
Br7 -0.00021 -0.00031 -0.00011
Br8 0.00057 -0.00043 -0.00067
Br9 -0.00820 0.00259 -0.00509
Br10 0.00011 -0.00015 -0.00051
Br11 0.00013 -0.00107 -0.00106
Br12 0.00004 0.00090 0.00109
Br13 -0.01145 0.00502 0.00602
Br14 -0.00052 0.00005 -0.00092
Br15 -0.00043 -0.00124 0.00046
Br16 0.00027 0.00256 -0.00001
Br17 0.07432 0.01688 -0.00422
Br18 -0.00051 -0.00268 0.00003
Br19 -0.00746 -0.00274 0.00079
Br20 -0.00124 -0.00352 0.00001
Br21 0.00040 0.00039 0.00002
Br22 -0.00069 0.00035 0.00085
Br23 -0.00062 -0.00115 -0.00030
Br24 -0.00065 0.00237 0.00146
Tl1 -0.00098 0.00010 -0.00092
Tl2 -0.00107 -0.00038 0.00066
Tl3 0.00103 0.00042 0.00077
Tl4 -0.00203 0.00017 0.00141
Tl5 -0.00006 0.00088 -0.00075
Tl6 -0.00029 0.00055 0.00042
Tl7 -0.00371 0.00370 0.00004
Tl8 -0.00016 -0.00062 0.00018
Tl9 0.00044 0.00032 -0.00107
Tl10 0.00049 -0.00051 -0.00026
Tl11 -0.00008 -0.00002 -0.00155
Tl12 0.00057 0.00023 0.00072
Tl13 -0.00031 -0.00038 0.00030
Tl14 -0.00247 -0.00151 -0.00083
Tl15 0.00026 0.00021 0.00031
Tl16 -0.00061 0.00024 -0.00010

Br17 moved by 0.00003 0.01500 0.00000; energy -267913.613964
Cl1 0.00051 0.00053 0.00009
Cl2 0.00005 0.00037 -0.00068
Cl3 -0.00062 0.00253 0.00041
Cl4 0.00401 0.00700 0.00369
Sc1 -0.00012 -0.00026 0.00120
Sc2 0.01190 0.01200 -0.00095
Fe1 0.00045 0.00030 0.00125
Fe2 0.00110 -0.00257 -0.00110
Br1 -0.00029 -0.00018 -0.00055
Br2 0.00005 -0.00036 -0.00069
Br3 -0.00022 -0.00076 -0.00034
Br4 0.00339 0.00464 -0.00473
Br5 -0.00002 0.00035 -0.00013
Br6 -0.00058 0.00024 0.00013
Br7 -0.00013 -0.00020 -0.00063
Br8 0.00043 -0.00037 -0.00027
Br9 -0.00059 -0.00200 0.00071
Br10 0.00006 -0.00015 -0.00045
Br11 0.00000 -0.00078 -0.00215
Br12 0.00010 0.00176 0.00052
Br13 -0.00133 -0.00272 0.00040
Br14 -0.00006 -0.00007 -0.00089
Br15 0.00048 0.00133 0.00131
Br16 0.00045 0.00486 -0.00002
Br17 -0.01656 -0.04463 0.00277
Br18 -0.00051 0.00095 0.00011
Br19 0.00330 0.00128 -0.00007
Br20 0.00250 0.00326 -0.00100
Br21 0.00068 0.00059 -0.00045
Br22 -0.00055 0.00231 0.00072
Br23 -0.00001 -0.00166 0.00072
Br24 -0.00023 0.00145 0.00143
Tl1 0.00038 0.00036 0.00017
Tl2 -0.00032 -0.00165 -0.00002
Tl3 -0.00040 0.00001 -0.00083
Tl4 0.00019 0.00133 -0.00004
Tl5 -0.00108 -0.00250 -0.00036
Tl6 -0.00011 0.00020 0.00089
Tl7 -0.00337 0.00564 0.00098
Tl8 -0.00008 -0.00061 0.00037
Tl9 -0.00082 0.00026 0.00034
Tl10 -0.00051 -0.00036 -0.00079
Tl11 0.00060 -0.00105 -0.00159
Tl12 -0.00011 0.00046 0.00134
Tl13 -0.00040 -0.00014 0.00035
Tl14 0.00057 0.00190 -0.00102
Tl15 0.00006 0.00035 0.00012
Tl16 -0.00225 0.00676 -0.00032

Br17 moved by -0.00003 -0.01500 0.00000; energy -267913.613965
Cl1 0.00051 0.00055 0.00027
Cl2 -0.00047 -0.00012 0.00111
Cl3 -0.00012 -0.00176 0.00068
Cl4 -0.00411 -0.00514 -0.00242
Sc1 0.00066 0.00042 0.00035
Sc2 -0.01274 -0.01224 -0.00049
Fe1 0.00023 0.00006 0.00129
Fe2 0.00056 0.00406 -0.00015
Br1 0.00017 0.00047 -0.00029
Br2 0.00012 -0.00061 -0.00053
Br3 0.00023 -0.00063 -0.00031
Br4 -0.00405 -0.00503 0.00519
Br5 -0.00004 0.00032 -0.00052
Br6 -0.00051 0.00028 -0.00023
Br7 -0.00018 -0.00036 -0.00004
Br8 0.00044 -0.00045 -0.00072
Br9 0.00130 0.00215 0.00015
Br10 -0.00010 0.00002 -0.00048
Br11 -0.00017 -0.00112 0.00072
Br12 -0.00002 0.00058 0.00126
Br13 0.00209 0.00112 -0.00062
Br14 -0.00070 -0.00011 -0.00058
Br15 -0.00066 -0.00176 0.00035
Br16 -0.00308 -0.00342 0.00025
Br17 0.01648 0.04478 -0.00304
Br18 0.00260 -0.00223 -0.00014
Br19 -0.00287 -0.00085 0.00049
Br20 -0.00212 -0.00486 0.00051
Br21 0.00031 0.00030 0.00023
Br22 0.00088 -0.00255 -0.00033
Br23 0.00016 -0.00100 0.00020
Br24 0.00028 0.00152 -0.00147
Tl1 0.00045 -0.00105 0.00158
Tl2 -0.00029 0.00043 0.00124
Tl3 0.00008 -0.00058 0.00045
Tl4 -0.00059 -0.00040 0.00033
Tl5 -0.00036 0.00119 -0.00080
Tl6 -0.00019 0.00080 0.00008
Tl7 0.00367 -0.00391 -0.00165
Tl8 -0.00017 -0.00065 0.00000
Tl9 0.00036 0.00011 -0.00118
Tl10 -0.00017 0.00009 0.00014
Tl11 0.00022 0.00019 -0.00187
Tl12 -0.00013 0.00096 0.00077
Tl13 -0.00014 -0.00083 0.00079
Tl14 -0.00108 0.00005 -0.00060
Tl15 0.00017 0.00031 0.00024
Tl16 0.00308 -0.00910 -0.00021

Br17 moved by 0.00003 0.00492 0.01417; energy -267913.614109
Cl1 0.00035 0.00069 0.00056
Cl2 -0.00071 -0.00058 0.00235
Cl3 -0.00054 0.00115 0.00030
Cl4 0.00358 0.00604 0.00159
Sc1 0.00106 0.00107 -0.00027
Sc2 0.00274 0.00302 0.00524
Fe1 0.00069 -0.00067 -0.00027
Fe2 0.00099 -0.00021 0.00024
Br1 0.00018 0.00094 0.00034
Br2 0.00002 -0.00073 -0.00046
Br3 -0.00090 -0.00054 0.00071
Br4 -0.00258 -0.00294 0.00079
Br5 -0.00008 0.00041 0.00012
Br6 -0.00065 0.00040 0.00029
Br7 -0.00032 -0.00050 -0.00014
Br8 0.00027 -0.00017 0.00090
Br9 0.00467 -0.00069 0.00122
Br10 -0.00045 0.00053 0.00029
Br11 0.00040 -0.00176 -0.00171
Br12 0.00004 0.00111 0.00094
Br13 -0.00607 0.00021 0.00180
Br14 -0.00095 -0.00033 -0.00019
Br15 0.00045 0.00115 0.00081
Br16 -0.00090 0.00171 0.00007
Br17 -0.00203 -0.01208 -0.02253
Br18 0.00062 0.00003 -0.00013
Br19 0.00091 0.00040 0.00029
Br20 -0.00007 -0.00123 -0.00066
Br21 0.00056 -0.00007 0.00040
Br22 0.00004 0.00037 0.00006
Br23 0.00048 -0.00139 0.00074
Br24 -0.00072 0.00287 0.00143
Tl1 0.00116 -0.00068 0.00584
Tl2 -0.00026 -0.00102 0.00020
Tl3 -0.00023 -0.00054 -0.00051
Tl4 0.00005 0.00008 0.00131
Tl5 -0.00071 -0.00102 0.00006
Tl6 -0.00025 0.00101 0.00005
Tl7 -0.00083 0.00191 0.00094
Tl8 -0.00019 -0.00076 -0.00033
Tl9 -0.00002 0.00057 -0.00041
Tl10 -0.00024 -0.00081 -0.00077
Tl11 0.00034 -0.00055 -0.00201
Tl12 -0.00025 0.00093 0.00116
Tl13 -0.00024 -0.00100 -0.00027
Tl14 0.00115 0.00116 -0.00013
Tl15 0.00013 0.00057 -0.00047
Tl16 -0.00069 0.00193 0.00026

Br17 moved by -0.00003 -0.00492 -0.01417; energy -267913.614114
Cl1 0.00067 0.00038 -0.00020
Cl2 0.00031 0.00084 -0.00196
Cl3 -0.00021 -0.00035 0.00077
Cl4 -0.00364 -0.00416 -0.00025
Sc1 -0.00054 -0.00091 0.00182
Sc2 -0.00290 -0.00313 -0.00668
Fe1 0.00000 0.00103 0.00280
Fe2 0.00067 0.00168 -0.00147
Br1 -0.00031 -0.00065 -0.00118
Br2 0.00014 -0.00024 -0.00075
Br3 0.00088 -0.00085 -0.00134
Br4 0.00200 0.00262 -0.00047
Br5 0.00001 0.00025 -0.00076
Br6 -0.00044 0.00013 -0.00039
Br7 0.00002 -0.00006 -0.00053
Br8 0.00060 -0.00065 -0.00185
Br9 -0.00403 0.00086 -0.00036
Br10 0.00040 -0.00065 -0.00121
Br11 -0.00059 -0.00012 0.00032
Br12 0.00005 0.00123 0.00082
Br13 0.00668 -0.00178 -0.00199
Br14 0.00021 0.00015 -0.00128
Br15 -0.00063 -0.00158 0.00083
Br16 -0.00173 -0.00029 0.00016
Br17 0.00149 0.01180 0.02235
Br18 0.00151 -0.00132 0.00011
Br19 -0.00046 0.00005 0.00012
Br20 0.00038 -0.00048 0.00024
Br21 0.00043 0.00096 -0.00062
Br22 0.00026 -0.00058 0.00036
Br23 -0.00031 -0.00127 0.00019
Br24 0.00080 0.00005 -0.00151
Tl1 -0.00036 0.00008 -0.00440
Tl2 -0.00036 -0.00019 0.00099
Tl3 -0.00009 -0.00003 0.00012
Tl4 -0.00046 0.00083 -0.00082
Tl5 -0.00073 -0.00027 -0.00121
Tl6 -0.00004 0.00000 0.00092
Tl7 0.00137 -0.00056 -0.00162
Tl8 -0.00005 -0.00051 0.00070
Tl9 -0.00045 -0.00019 -0.00041
Tl10 -0.00043 0.00053 0.00013
Tl11 0.00048 -0.00030 -0.00142
Tl12 0.00001 0.00048 0.00093
Tl13 -0.00030 0.00003 0.00141
Tl14 -0.00170 0.00076 -0.00150
Tl15 0.00009 0.00010 0.00083
Tl16 0.00130 -0.00372 -0.00073

Br18 moved by 0.01500 0.00001 0.00002; energy -267913.613844
Cl1 0.00030 0.00067 0.00016
Cl2 -0.00019 0.00008 0.00013
Cl3 0.00130 -0.00703 -0.00378
Cl4 0.00071 0.00109 0.00005
Sc1 0.00049 0.00006 0.00088
Sc2 -0.00039 0.00104 -0.00002
Fe1 0.00016 0.00011 0.00122
Fe2 0.02274 -0.00728 -0.00095
Br1 0.00001 0.00017 -0.00034
Br2 -0.00015 -0.00038 -0.00061
Br3 0.00002 -0.00060 -0.00025
Br4 0.00055 0.00025 0.00079
Br5 0.00008 0.00030 -0.00025
Br6 -0.00048 0.00014 0.00024
Br7 -0.00028 -0.00030 -0.00048
Br8 0.00049 -0.00042 -0.00032
Br9 0.00061 -0.00084 0.00004
Br10 0.00004 0.00008 -0.00060
Br11 0.00056 -0.00089 -0.00133
Br12 0.00056 0.00175 0.00223
Br13 0.00205 -0.00395 0.00044
Br14 -0.00053 -0.00019 -0.00078
Br15 0.00953 0.00263 -0.00556
Br16 0.00244 -0.00090 0.00043
Br17 0.00132 -0.00167 -0.00008
Br18 -0.06137 0.00939 -0.00385
Br19 -0.00141 0.00209 0.00000
Br20 0.01437 0.00542 0.00757
Br21 0.00039 0.00027 -0.00028
Br22 0.00099 -0.00567 0.00512
Br23 -0.00010 -0.00138 0.00005
Br24 0.00007 0.00117 0.00019
Tl1 -0.00039 -0.00069 0.00091
Tl2 -0.00098 -0.00048 0.00002
Tl3 0.00038 0.00011 -0.00006
Tl4 -0.00100 -0.00001 -0.00017
Tl5 0.00050 0.00110 -0.00011
Tl6 -0.00030 0.00039 0.00061
Tl7 0.00127 -0.00166 -0.00018
Tl8 -0.00012 -0.00049 -0.00007
Tl9 0.00051 0.00028 -0.00047
Tl10 0.00093 0.00019 -0.00208
Tl11 -0.00063 0.00023 -0.00081
Tl12 0.00152 0.00051 0.00255
Tl13 -0.00025 -0.00048 0.00054
Tl14 0.00370 0.00494 -0.00054
Tl15 0.00024 0.00035 0.00016
Tl16 -0.00025 0.00050 -0.00036

Br18 moved by -0.01500 -0.00001 -0.00002; energy -267913.613799
Cl1 0.00072 0.00039 0.00020
Cl2 -0.00022 0.00017 0.00029
Cl3 -0.00203 0.00789 0.00491
Cl4 -0.00070 0.00086 0.00129
Sc1 0.00004 0.00010 0.00067
Sc2 0.00014 -0.00123 -0.00146
Fe1 0.00053 0.00025 0.00133
Fe2 -0.02371 0.01005 -0.00037
Br1 -0.00013 0.00011 -0.00051
Br2 0.00033 -0.00060 -0.00060
Br3 -0.00001 -0.00078 -0.00039
Br4 -0.00113 -0.00058 -0.00041
Br5 -0.00014 0.00036 -0.00040
Br6 -0.00062 0.00040 -0.00037
Br7 -0.00002 -0.00027 -0.00019
Br8 0.00038 -0.00040 -0.00066
Br9 0.00004 0.00100 0.00079
Br10 -0.00009 -0.00021 -0.00032
Br11 -0.00075 -0.00099 -0.00011
Br12 -0.00048 0.00060 -0.00044
Br13 -0.00135 0.00236 -0.00062
Br14 -0.00022 0.00001 -0.00069
Br15 -0.00995 -0.00315 0.00738
Br16 -0.00512 0.00233 -0.00021
Br17 -0.00185 0.00144 -0.00021
Br18 0.06629 -0.01165 0.00399
Br19 0.00180 -0.00164 0.00042
Br20 -0.01430 -0.00724 -0.00824
Br21 0.00060 0.00062 0.00006
Br22 -0.00063 0.00548 -0.00475
Br23 0.00027 -0.00127 0.00087
Br24 -0.00003 0.00180 -0.00023
Tl1 0.00121 0.00000 0.00089
Tl2 0.00036 -0.00073 0.00119
Tl3 -0.00070 -0.00068 -0.00031
Tl4 0.00059 0.00094 0.00044
Tl5 -0.00192 -0.00234 -0.00104
Tl6 0.00000 0.00061 0.00037
Tl7 -0.00045 0.00291 -0.00052
Tl8 -0.00012 -0.00077 0.00044
Tl9 -0.00096 0.00010 -0.00037
Tl10 -0.00159 -0.00047 0.00145
Tl11 0.00145 -0.00110 -0.00264
Tl12 -0.00176 0.00090 -0.00048
Tl13 -0.00030 -0.00050 0.00061
Tl14 -0.00426 -0.00316 -0.00105
Tl15 -0.00001 0.00031 0.00020
Tl16 0.00082 -0.00226 -0.00015

Br18 moved by 0.00003 0.01500 0.00000; energy -267913.613918
Cl1 0.00075 0.00022 0.00014
Cl2 -0.00018 0.00012 0.00037
Cl3 -0.00591 0.00829 0.00532
Cl4 0.00037 0.00321 0.00040
Sc1 0.00015 0.00019 0.00056
Sc2 -0.00019 -0.00379 -0.00100
Fe1 0.00060 0.00002 0.00145
Fe2 -0.00794 0.01177 -0.00042
Br1 -0.00004 0.00010 -0.00049
Br2 0.00030 -0.00051 -0.00056
Br3 0.00003 -0.00064 -0.00036
Br4 0.00040 0.00216 0.00055
Br5 -0.00024 0.00041 -0.00052
Br6 -0.00071 0.00046 -0.00081
Br7 -0.00014 -0.00023 -0.00008
Br8 0.00043 -0.00037 -0.00071
Br9 -0.00011 0.00148 0.00071
Br10 -0.00027 -0.00007 -0.00054
Br11 -0.00002 -0.00120 -0.00040
Br12 0.00020 0.00085 0.00228
Br13 -0.00191 0.00318 -0.00108
Br14 -0.00043 -0.00017 -0.00068
Br15 0.00120 -0.00206 0.00072
Br16 -0.00278 0.00083 -0.00005
Br17 0.00176 0.00148 0.00001
Br18 0.01170 -0.05046 0.00180
Br19 -0.00170 0.00443 -0.00011
Br20 0.00209 -0.00264 0.00052
Br21 0.00048 0.00050 0.00014
Br22 -0.00487 0.00679 -0.00616
Br23 0.00003 -0.00114 -0.00119
Br24 -0.00002 0.00205 -0.00035
Tl1 0.00058 -0.00052 0.00036
Tl2 0.00019 -0.00044 0.00128
Tl3 -0.00030 -0.00083 -0.00002
Tl4 -0.00026 0.00020 0.00044
Tl5 0.00326 0.00910 0.00032
Tl6 -0.00009 0.00052 0.00036
Tl7 -0.00026 0.00156 -0.00053
Tl8 -0.00001 -0.00035 -0.00007
Tl9 -0.00007 -0.00075 -0.00099
Tl10 -0.00031 0.00057 -0.00082
Tl11 0.00064 -0.00009 -0.00230
Tl12 -0.00046 0.00132 0.00070
Tl13 -0.00033 -0.00048 0.00071
Tl14 0.00378 0.00747 0.00062
Tl15 0.00009 0.00003 0.00053
Tl16 0.00051 -0.00259 -0.00008

Br18 moved by -0.00003 -0.01500 0.00000; energy -267913.613939
Cl1 0.00027 0.00085 0.00022
Cl2 -0.00024 0.00013 0.00004
Cl3 0.00502 -0.00737 -0.00414
Cl4 -0.00034 -0.00125 0.00092
Sc1 0.00039 -0.00002 0.00098
Sc2 -0.00007 0.00358 -0.00047
Fe1 0.00009 0.00034 0.00109
Fe2 0.00903 -0.01022 -0.00085
Br1 -0.00009 0.00018 -0.00036
Br2 -0.00013 -0.00046 -0.00065
Br3 -0.00002 -0.00075 -0.00028
Br4 -0.00096 -0.00246 -0.00016
Br5 0.00018 0.00025 -0.00013
Br6 -0.00039 0.00007 0.00069
Br7 -0.00017 -0.00033 -0.00058
Br8 0.00044 -0.00046 -0.00026
Br9 0.00078 -0.00134 0.00010
Br10 0.00023 -0.00006 -0.00039
Br11 -0.00017 -0.00068 -0.00100
Br12 -0.00012 0.00148 -0.00051
Br13 0.00269 -0.00483 0.00095
Br14 -0.00031 0.00000 -0.00080
Br15 -0.00134 0.00163 0.00088
Br16 0.00018 0.00059 0.00028
Br17 -0.00237 -0.00168 -0.00031
Br18 -0.00907 0.04876 -0.00191
Br19 0.00210 -0.00402 0.00053
Br20 -0.00170 0.00099 -0.00091
Br21 0.00051 0.00039 -0.00036
Br22 0.00507 -0.00690 0.00644
Br23 0.00014 -0.00151 0.00216
Br24 0.00007 0.00092 0.00030
Tl1 0.00024 -0.00020 0.00142
Tl2 -0.00081 -0.00075 -0.00008
Tl3 -0.00002 0.00027 -0.00035
Tl4 -0.00014 0.00071 -0.00018
Tl5 -0.00440 -0.00975 -0.00141
Tl6 -0.00021 0.00049 0.00060
Tl7 0.00080 -0.00024 -0.00012
Tl8 -0.00024 -0.00092 0.00045
Tl9 -0.00039 0.00113 0.00014
Tl10 -0.00036 -0.00085 0.00020
Tl11 0.00018 -0.00076 -0.00114
Tl12 0.00021 0.00007 0.00139
Tl13 -0.00022 -0.00050 0.00043
Tl14 -0.00456 -0.00601 -0.00224
Tl15 0.00014 0.00064 -0.00018
Tl16 0.00007 0.00086 -0.00043

Br18 moved by 0.00003 0.00492 0.01417; energy -267913.614075
Cl1 0.00011 0.00157 0.00112
Cl2 -0.00006 0.00031 0.00055
Cl3 -0.00536 0.00762 0.00300
Cl4 0.00027 0.00184 0.00039
Sc1 -0.00005 -0.00092 -0.00090
Sc2 -0.00022 -0.00130 0.00000
Fe1 -0.00033 0.00102 0.00052
Fe2 -0.00147 0.00390 0.00582
Br1 0.00004 0.00023 -0.00017
Br2 0.00109 -0.00041 0.00043
Br3 0.00005 -0.00090 -0.00024
Br4 -0.00011 0.00041 0.00009
Br5 -0.00007 -0.00015 0.00014
Br6 -0.00018 -0.00047 0.00224
Br7 -0.00001 -0.00006 0.00107
Br8 0.00059 -0.00061 -0.00035
Br9 -0.00004 0.00130 0.00033
Br10 0.00049 -0.00029 0.00004
Br11 -0.00047 -0.00095 -0.00049
Br12 0.00072 0.00229 0.00208
Br13 0.00059 -0.00109 -0.00042
Br14 0.00005 0.00057 -0.00006
Br15 -0.00491 -0.00128 0.00210
Br16 -0.00156 0.00062 -0.00014
Br17 0.00036 0.00054 -0.00026
Br18 0.00080 -0.01513 -0.02636
Br19 -0.00033 0.00143 0.00015
Br20 0.00776 0.00041 0.00236
Br21 0.00053 0.00049 0.00041
Br22 0.00262 -0.00355 0.00097
Br23 -0.00029 -0.00195 -0.00057
Br24 0.00001 0.00145 0.00003
Tl1 0.00034 -0.00101 0.00051
Tl2 -0.00053 -0.00016 0.00068
Tl3 -0.00008 -0.00045 -0.00052
Tl4 -0.00014 0.00062 0.00023
Tl5 0.00079 0.00303 0.00011
Tl6 -0.00019 0.00075 -0.00011
Tl7 -0.00078 0.00082 0.00034
Tl8 -0.00017 -0.00115 -0.00063
Tl9 -0.00022 -0.00019 -0.00087
Tl10 -0.00091 -0.00071 0.00498
Tl11 0.00050 -0.00059 -0.00199
Tl12 -0.00052 0.00028 0.00296
Tl13 -0.00019 -0.00063 0.00012
Tl14 0.00101 0.00276 0.00019
Tl15 0.00024 0.00090 -0.00020
Tl16 0.00024 -0.00123 0.00033

Br18 moved by -0.00003 -0.00492 -0.01417; energy -267913.614082
Cl1 0.00090 -0.00049 -0.00077
Cl2 -0.00036 -0.00006 -0.00013
Cl3 0.00451 -0.00672 -0.00191
Cl4 -0.00025 0.00011 0.00095
Sc1 0.00060 0.00110 0.00246
Sc2 -0.00005 0.00112 -0.00148
Fe1 0.00100 -0.00066 0.00202
Fe2 0.00313 -0.00247 -0.00711
Br1 -0.00016 0.00006 -0.00067
Br2 -0.00095 -0.00056 -0.00166
Br3 -0.00003 -0.00049 -0.00041
Br4 -0.00047 -0.00075 0.00028
Br5 0.00001 0.00081 -0.00079
Br6 -0.00091 0.00099 -0.00230
Br7 -0.00030 -0.00050 -0.00178
Br8 0.00028 -0.00022 -0.00062
Br9 0.00072 -0.00116 0.00050
Br10 -0.00052 0.00016 -0.00097
Br11 0.00030 -0.00093 -0.00091
Br12 -0.00061 0.00009 -0.00028
Br13 0.00011 -0.00046 0.00023
Br14 -0.00080 -0.00076 -0.00142
Br15 0.00471 0.00082 -0.00050
Br16 -0.00104 0.00079 0.00038
Br17 -0.00091 -0.00073 -0.00004
Br18 0.00148 0.01384 0.02622
Br19 0.00072 -0.00100 0.00028
Br20 -0.00754 -0.00209 -0.00278
Br21 0.00045 0.00040 -0.00064
Br22 -0.00229 0.00330 -0.00049
Br23 0.00044 -0.00072 0.00149
Br24 0.00003 0.00151 -0.00007
Tl1 0.00047 0.00031 0.00127
Tl2 -0.00010 -0.00105 0.00051
Tl3 -0.00023 -0.00011 0.00012
Tl4 -0.00026 0.00031 0.00005
Tl5 -0.00218 -0.00425 -0.00130
Tl6 -0.00011 0.00025 0.00108
Tl7 0.00129 0.00052 -0.00099
Tl8 -0.00009 -0.00012 0.00100
Tl9 -0.00024 0.00057 0.00005
Tl10 0.00022 0.00032 -0.00527
Tl11 0.00032 -0.00027 -0.00144
Tl12 0.00028 0.00114 -0.00114
Tl13 -0.00035 -0.00034 0.00101
Tl14 -0.00152 -0.00084 -0.00177
Tl15 -0.00001 -0.00024 0.00056
Tl16 0.00034 -0.00051 -0.00084

Br19 moved by 0.01500 0.00001 0.00002; energy -267913.613766
Cl1 0.00047 0.00053 0.00015
Cl2 -0.00012 0.00016 0.00002
Cl3 0.00061 0.00239 0.00045
Cl4 0.01156 -0.00463 -0.00542
Sc1 -0.00003 0.00001 0.00081
Sc2 0.03148 0.01166 -0.00220
Fe1 0.00050 0.00026 0.00119
Fe2 0.00085 -0.00027 -0.00096
Br1 -0.00030 -0.00001 -0.00042
Br2 0.00017 -0.00048 -0.00063
Br3 -0.00013 -0.00083 -0.00033
Br4 0.00803 -0.00265 0.00548
Br5 -0.00014 0.00042 -0.00023
Br6 -0.00065 0.00026 0.00009
Br7 -0.00006 -0.00008 -0.00089
Br8 0.00048 -0.00039 -0.00033
Br9 0.00062 0.00446 -0.00383
Br10 -0.00011 0.00007 -0.00025
Br11 -0.00005 -0.00064 -0.00095
Br12 -0.00019 0.00131 0.00137
Br13 0.00110 0.00500 0.00289
Br14 -0.00029 -0.00002 -0.00086
Br15 0.00054 -0.00066 0.00023
Br16 0.00034 0.00314 -0.00005
Br17 0.00738 0.00300 -0.00050
Br18 -0.00054 -0.00252 0.00010
Br19 -0.07188 -0.01382 0.00394
Br20 0.00087 -0.00098 0.00032
Br21 0.00063 0.00030 0.00008
Br22 0.00056 0.00124 0.00058
Br23 0.00069 -0.00209 -0.00082
Br24 0.00053 0.00122 0.00111
Tl1 -0.00030 -0.00047 0.00152
Tl2 -0.00117 -0.00036 0.00050
Tl3 0.00175 0.00005 -0.00153
Tl4 -0.00134 -0.00011 -0.00075
Tl5 0.00360 -0.00437 -0.00094
Tl6 -0.00012 0.00050 0.00048
Tl7 -0.00047 -0.00078 -0.00007
Tl8 -0.00001 -0.00071 0.00022
Tl9 0.00092 -0.00034 0.00150
Tl10 0.00039 -0.00035 -0.00039
Tl11 -0.00018 0.00001 -0.00140
Tl12 0.00038 0.00030 0.00097
Tl13 -0.00042 -0.00034 0.00038
Tl14 0.00059 -0.00020 -0.00126
Tl15 0.00015 0.00027 0.00042
Tl16 0.00331 0.00152 0.00021

Br19 moved by -0.01500 -0.00001 -0.00002; energy -267913.613774
Cl1 0.00055 0.00055 0.00021
Cl2 -0.00029 0.00010 0.00039
Cl3 -0.00135 -0.00163 0.00063
Cl4 -0.01138 0.00649 0.00658
Sc1 0.00055 0.00015 0.00074
Sc2 -0.02896 -0.01052 0.00052
Fe1 0.00018 0.00010 0.00135
Fe2 0.00079 0.00174 -0.00028
Br1 0.00017 0.00029 -0.00042
Br2 0.00000 -0.00050 -0.00060
Br3 0.00014 -0.00056 -0.00031
Br4 -0.00846 0.00229 -0.00497
Br5 0.00007 0.00024 -0.00041
Br6 -0.00044 0.00026 -0.00018
Br7 -0.00024 -0.00048 0.00018
Br8 0.00039 -0.00043 -0.00065
Br9 -0.00001 -0.00428 0.00463
Br10 0.00006 -0.00020 -0.00067
Br11 -0.00013 -0.00125 -0.00046
Br12 0.00027 0.00104 0.00039
Br13 -0.00042 -0.00652 -0.00305
Br14 -0.00046 -0.00016 -0.00062
Br15 -0.00073 0.00020 0.00141
Br16 -0.00300 -0.00177 0.00029
Br17 -0.00783 -0.00314 0.00020
Br18 0.00267 0.00126 -0.00012
Br19 0.06951 0.01324 -0.00322
Br20 -0.00055 -0.00072 -0.00075
Br21 0.00037 0.00059 -0.00030
Br22 -0.00023 -0.00147 -0.00017
Br23 -0.00053 -0.00057 0.00176
Br24 -0.00048 0.00176 -0.00120
Tl1 0.00113 -0.00024 0.00027
Tl2 0.00055 -0.00083 0.00073
Tl3 -0.00207 -0.00062 0.00112
Tl4 0.00093 0.00102 0.00100
Tl5 -0.00498 0.00292 -0.00018
Tl6 -0.00017 0.00051 0.00049
Tl7 0.00101 0.00211 -0.00059
Tl8 -0.00024 -0.00056 0.00016
Tl9 -0.00140 0.00071 -0.00232
Tl10 -0.00106 0.00006 -0.00026
Tl11 0.00100 -0.00086 -0.00205
Tl12 -0.00062 0.00110 0.00113
Tl13 -0.00012 -0.00064 0.00077
Tl14 -0.00112 0.00218 -0.00036
Tl15 0.00008 0.00040 -0.00006
Tl16 -0.00313 -0.00338 -0.00077

Br19 moved by 0.00003 0.01500 0.00000; energy -267913.613979
Cl1 0.00050 0.00067 0.00012
Cl2 -0.00015 0.00021 -0.00004
Cl3 0.00099 0.00296 0.00019
Cl4 -0.00154 -0.00138 0.00082
Sc1 -0.00013 -0.00026 0.00115
Sc2 0.01044 0.01062 -0.00115
Fe1 0.00047 0.00031 0.00122
Fe2 0.00114 -0.00244 -0.00079
Br1 -0.00031 0.00009 -0.00044
Br2 0.00008 -0.00051 -0.00070
Br3 -0.00020 -0.00097 -0.00042
Br4 -0.00110 -0.00209 0.00045
Br5 0.00007 0.00021 -0.00030
Br6 -0.00055 0.00031 0.00018
Br7 0.00001 0.00000 -0.00139
Br8 0.00040 -0.00043 -0.00030
Br9 0.00433 0.00521 -0.00477
Br10 -0.00001 -0.00002 -0.00023
Br11 -0.00007 -0.00036 -0.00109
Br12 0.00016 0.00138 -0.00077
Br13 0.00421 0.00529 0.00294
Br14 -0.00017 0.00006 -0.00103
Br15 -0.00071 0.00188 0.00116
Br16 -0.00318 0.00239 0.00017
Br17 0.00265 0.00097 -0.00033
Br18 0.00291 0.00357 -0.00020
Br19 -0.01369 -0.04308 0.00274
Br20 -0.00017 0.00125 -0.00051
Br21 0.00083 0.00047 -0.00026
Br22 0.00094 0.00184 0.00082
Br23 -0.00004 -0.00157 0.00177
Br24 -0.00003 0.00115 0.00028
Tl1 -0.00025 -0.00030 0.00158
Tl2 -0.00047 -0.00076 0.00010
Tl3 0.00026 0.00051 -0.00019
Tl4 -0.00052 0.00080 -0.00046
Tl5 -0.00512 0.00536 0.00096
Tl6 -0.00008 0.00054 0.00066
Tl7 -0.00010 -0.00115 -0.00006
Tl8 -0.00006 -0.00100 0.00059
Tl9 -0.00036 0.00076 -0.00140
Tl10 -0.00033 -0.00119 -0.00087
Tl11 0.00053 -0.00070 -0.00145
Tl12 0.00007 0.00011 0.00119
Tl13 -0.00033 -0.00046 0.00050
Tl14 -0.00276 0.00899 -0.00009
Tl15 -0.00001 0.00068 -0.00004
Tl16 0.00146 0.00007 -0.00034

Br19 moved by -0.00003 -0.01500 0.00000; energy -267913.613974
Cl1 0.00052 0.00040 0.00024
Cl2 -0.00027 0.00004 0.00046
Cl3 -0.00178 -0.00223 0.00092
Cl4 0.00150 0.00337 0.00054
Sc1 0.00067 0.00042 0.00040
Sc2 -0.01023 -0.01078 -0.00034
Fe1 0.00021 0.00005 0.00132
Fe2 0.00051 0.00390 -0.00044
Br1 0.00018 0.00020 -0.00040
Br2 0.00008 -0.00047 -0.00052
Br3 0.00021 -0.00043 -0.00023
Br4 0.00047 0.00178 -0.00011
Br5 -0.00013 0.00046 -0.00034
Br6 -0.00054 0.00022 -0.00027
Br7 -0.00032 -0.00056 0.00070
Br8 0.00047 -0.00039 -0.00068
Br9 -0.00358 -0.00497 0.00550
Br10 -0.00003 -0.00011 -0.00069
Br11 -0.00011 -0.00152 -0.00032
Br12 -0.00009 0.00097 0.00257
Br13 -0.00340 -0.00676 -0.00306
Br14 -0.00058 -0.00024 -0.00045
Br15 0.00049 -0.00232 0.00049
Br16 0.00059 -0.00097 0.00005
Br17 -0.00325 -0.00116 0.00004
Br18 -0.00080 -0.00487 0.00017
Br19 0.01361 0.04322 -0.00235
Br20 0.00047 -0.00294 0.00007
Br21 0.00017 0.00043 0.00003
Br22 -0.00066 -0.00210 -0.00045
Br23 0.00019 -0.00109 -0.00084
Br24 0.00008 0.00181 -0.00031
Tl1 0.00107 -0.00039 0.00020
Tl2 -0.00014 -0.00046 0.00111
Tl3 -0.00058 -0.00109 -0.00021
Tl4 0.00012 0.00013 0.00073
Tl5 0.00395 -0.00709 -0.00211
Tl6 -0.00021 0.00046 0.00031
Tl7 0.00064 0.00251 -0.00060
Tl8 -0.00018 -0.00026 -0.00023
Tl9 -0.00011 -0.00039 0.00059
Tl10 -0.00034 0.00092 0.00021
Tl11 0.00029 -0.00017 -0.00200
Tl12 -0.00031 0.00130 0.00092
Tl13 -0.00021 -0.00051 0.00063
Tl14 0.00202 -0.00649 -0.00149
Tl15 0.00024 -0.00001 0.00041
Tl16 -0.00089 -0.00184 -0.00017

Br19 moved by 0.00003 0.00492 0.01417; energy -267913.614100
Cl1 0.00044 0.00027 0.00034
Cl2 -0.00043 -0.00014 0.00044
Cl3 -0.00054 0.00018 0.00016
Cl4 -0.00604 0.00149 0.00203
Sc1 0.00107 0.00115 -0.00028
Sc2 0.00214 0.00258 0.00502
Fe1 0.00080 -0.00068 -0.00029
Fe2 0.00097 -0.00022 0.00024
Br1 -0.00100 0.00022 0.00062
Br2 -0.00005 -0.00033 -0.00028
Br3 0.00020 0.00009 0.00044
Br4 0.00387 -0.00088 0.00093
Br5 -0.00057 0.00106 0.00048
Br6 -0.00075 0.00047 0.00156
Br7 -0.00043 -0.00106 0.00231
Br8 0.00032 -0.00024 -0.00015
Br9 -0.00194 -0.00269 0.00111
Br10 -0.00008 -0.00003 0.00000
Br11 -0.00011 -0.00102 -0.00067
Br12 0.00051 0.00041 -0.00019
Br13 0.00379 0.00444 0.00105
Br14 -0.00033 -0.00067 -0.00018
Br15 -0.00017 0.00022 0.00065
Br16 -0.00176 0.00136 -0.00002
Br17 0.00012 -0.00002 -0.00003
Br18 0.00147 0.00044 -0.00003
Br19 -0.00096 -0.01150 -0.02462
Br20 -0.00005 -0.00006 -0.00048
Br21 -0.00014 0.00017 0.00046
Br22 0.00086 0.00159 0.00031
Br23 -0.00053 -0.00016 0.00164
Br24 0.00066 0.00149 0.00017
Tl1 0.00066 0.00008 0.00088
Tl2 -0.00023 -0.00126 0.00021
Tl3 0.00001 -0.00075 0.00218
Tl4 -0.00029 0.00027 -0.00016
Tl5 -0.00196 0.00089 0.00054
Tl6 -0.00025 0.00033 0.00000
Tl7 0.00022 0.00032 0.00035
Tl8 -0.00024 0.00000 -0.00023
Tl9 0.00047 -0.00050 0.00555
Tl10 -0.00025 -0.00049 -0.00076
Tl11 0.00033 -0.00018 -0.00158
Tl12 -0.00017 0.00058 0.00066
Tl13 -0.00027 -0.00025 -0.00004
Tl14 -0.00118 0.00398 -0.00003
Tl15 0.00014 -0.00024 -0.00064
Tl16 0.00164 -0.00070 0.00034

Br19 moved by -0.00003 -0.00492 -0.01417; energy -267913.614092
Cl1 0.00057 0.00081 0.00002
Cl2 0.00001 0.00039 -0.00002
Cl3 -0.00020 0.00061 0.00091
Cl4 0.00613 0.00048 -0.00068
Sc1 -0.00052 -0.00098 0.00182
Sc2 -0.00251 -0.00283 -0.00652
Fe1 -0.00014 0.00105 0.00284
Fe2 0.00068 0.00170 -0.00149
Br1 0.00091 0.00007 -0.00148
Br2 0.00021 -0.00064 -0.00094
Br3 -0.00019 -0.00149 -0.00108
Br4 -0.00444 0.00055 -0.00059
Br5 0.00052 -0.00042 -0.00113
Br6 -0.00034 0.00005 -0.00170
Br7 0.00012 0.00049 -0.00294
Br8 0.00056 -0.00058 -0.00083
Br9 0.00260 0.00285 -0.00023
Br10 0.00004 -0.00010 -0.00093
Br11 -0.00008 -0.00087 -0.00072
Br12 -0.00042 0.00192 0.00195
Br13 -0.00301 -0.00592 -0.00124
Br14 -0.00043 0.00049 -0.00130
Br15 -0.00002 -0.00069 0.00098
Br16 -0.00088 0.00006 0.00025
Br17 -0.00074 -0.00020 -0.00026
Br18 0.00065 -0.00172 0.00001
Br19 0.00134 0.01202 0.02495
Br20 0.00036 -0.00164 0.00006
Br21 0.00112 0.00072 -0.00069
Br22 -0.00057 -0.00185 0.00010
Br23 0.00066 -0.00247 -0.00068
Br24 -0.00063 0.00147 -0.00021
Tl1 0.00017 -0.00078 0.00088
Tl2 -0.00039 0.00005 0.00098
Tl3 -0.00032 0.00020 -0.00285
Tl4 -0.00011 0.00066 0.00045
Tl5 0.00052 -0.00218 -0.00167
Tl6 -0.00005 0.00068 0.00096
Tl7 0.00032 0.00103 -0.00102
Tl8 -0.00001 -0.00126 0.00061
Tl9 -0.00092 0.00076 -0.00602
Tl10 -0.00042 0.00022 0.00013
Tl11 0.00049 -0.00067 -0.00186
Tl12 -0.00007 0.00083 0.00142
Tl13 -0.00027 -0.00073 0.00119
Tl14 0.00063 -0.00199 -0.00162
Tl15 0.00009 0.00090 0.00100
Tl16 -0.00102 -0.00105 -0.00084

Br20 moved by 0.01500 0.00001 0.00002; energy -267913.613980
Cl1 0.00038 0.00047 0.00025
Cl2 -0.00040 -0.00010 0.00055
Cl3 -0.00020 0.00102 0.00114
Cl4 0.00015 0.00128 0.00072
Sc1 0.00097 0.00037 0.00047
Sc2 -0.00124 -0.00110 -0.00091
Fe1 0.00014 -0.00026 0.00126
Fe2 0.00822 0.00842 0.00540
Br1 0.00023 0.00071 0.00006
Br2 -0.00043 -0.00070 -0.00001
Br3 0.00008 -0.00062 -0.00030
Br4 -0.00010 0.00011 -0.00001
Br5 0.00022 0.00070 -0.00063
Br6 -0.00049 0.00027 0.00004
Br7 -0.00043 -0.00051 -0.00131
Br8 0.00042 -0.00037 -0.00046
Br9 0.00069 0.00061 0.00060
Br10 0.00003 -0.00005 -0.00049
Br11 0.00743 -0.00204 0.00292
Br12 0.00023 0.00118 0.00108
Br13 0.00178 0.00073 -0.00071
Br14 -0.00054 -0.00025 -0.00071
Br15 -0.00194 -0.00086 0.00016
Br16 0.00014 -0.00424 -0.00300
Br17 0.00112 0.00220 -0.00118
Br18 0.01552 0.00128 0.00752
Br19 0.00090 -0.00010 0.00010
Br20 -0.04281 -0.01466 -0.00830
Br21 0.00038 0.00038 -0.00002
Br22 0.00134 0.00572 -0.00037
Br23 -0.00011 -0.00158 0.00173
Br24 -0.00024 0.00184 -0.00006
Tl1 0.00101 0.00112 0.00165
Tl2 -0.00027 -0.00017 0.00023
Tl3 -0.00033 -0.00062 -0.00012
Tl4 0.00014 0.00047 0.00043
Tl5 -0.00169 -0.00108 -0.00066
Tl6 -0.00027 0.00060 0.00035
Tl7 0.00384 -0.00055 -0.00316
Tl8 -0.00027 -0.00044 0.00006
Tl9 -0.00041 0.00008 -0.00034
Tl10 -0.00038 0.00003 -0.00077
Tl11 0.00061 -0.00037 -0.00148
Tl12 0.00383 0.00347 -0.00293
Tl13 -0.00014 -0.00059 0.00042
Tl14 0.00164 -0.00097 0.00113
Tl15 0.00020 0.00031 0.00009
Tl16 0.00107 -0.00115 -0.00040

Br20 moved by -0.01500 -0.00001 -0.00002; energy -267913.613976
Cl1 0.00063 0.00060 0.00011
Cl2 -0.00001 0.00035 -0.00014
Cl3 -0.00055 -0.00025 -0.00008
Cl4 -0.00013 0.00067 0.00062
Sc1 -0.00043 -0.00021 0.00107
Sc2 0.00097 0.00093 -0.00055
Fe1 0.00053 0.00063 0.00129
Fe2 -0.00660 -0.00676 -0.00645
Br1 -0.00036 -0.00044 -0.00091
Br2 0.00060 -0.00029 -0.00116
Br3 -0.00007 -0.00077 -0.00034
Br4 -0.00047 -0.00044 0.00039
Br5 -0.00028 -0.00004 -0.00002
Br6 -0.00061 0.00026 -0.00014
Br7 0.00011 -0.00006 0.00061
Br8 0.00045 -0.00045 -0.00052
Br9 -0.00004 -0.00045 0.00024
Br10 -0.00007 -0.00007 -0.00044
Br11 -0.00773 0.00018 -0.00441
Br12 -0.00014 0.00117 0.00069
Br13 -0.00110 -0.00233 0.00053
Br14 -0.00021 0.00008 -0.00075
Br15 0.00176 0.00040 0.00134
Br16 -0.00274 0.00569 0.00325
Br17 -0.00167 -0.00242 0.00090
Br18 -0.01316 -0.00245 -0.00733
Br19 -0.00052 0.00053 0.00032
Br20 0.04311 0.01272 0.00760
Br21 0.00061 0.00051 -0.00020
Br22 -0.00107 -0.00595 0.00079
Br23 0.00027 -0.00108 -0.00080
Br24 0.00029 0.00111 0.00002
Tl1 -0.00019 -0.00187 0.00009
Tl2 -0.00037 -0.00104 0.00096
Tl3 0.00002 0.00006 -0.00027
Tl4 -0.00055 0.00045 -0.00016
Tl5 0.00027 -0.00022 -0.00048
Tl6 -0.00004 0.00041 0.00063
Tl7 -0.00372 0.00191 0.00272
Tl8 0.00002 -0.00082 0.00032
Tl9 -0.00005 0.00030 -0.00049
Tl10 -0.00027 -0.00031 0.00012
Tl11 0.00020 -0.00048 -0.00195
Tl12 -0.00372 -0.00196 0.00476
Tl13 -0.00040 -0.00038 0.00073
Tl14 -0.00210 0.00280 -0.00265
Tl15 0.00004 0.00036 0.00027
Tl16 -0.00049 -0.00059 -0.00012

Br20 moved by 0.00003 0.01500 0.00000; energy -267913.613911
Cl1 0.00055 0.00076 0.00096
Cl2 -0.00040 -0.00015 0.00122
Cl3 0.00035 0.00336 0.00296
Cl4 -0.00021 0.00189 0.00086
Sc1 0.00039 0.00065 -0.00071
Sc2 -0.00116 -0.00196 -0.00079
Fe1 0.00023 -0.00029 0.00070
Fe2 0.00693 0.02258 0.01606
Br1 0.00053 0.00124 0.00052
Br2 0.00020 -0.00075 -0.00258
Br3 0.00005 -0.00052 -0.00018
Br4 -0.00024 0.00080 -0.00018
Br5 -0.00010 0.00050 -0.00061
Br6 -0.00052 0.00021 0.00008
Br7 -0.00027 -0.00032 -0.00021
Br8 0.00047 -0.00034 -0.00073
Br9 0.00082 0.00021 0.00010
Br10 -0.00008 -0.00027 -0.00015
Br11 0.00004 -0.00175 -0.00099
Br12 -0.00004 0.00108 0.00167
Br13 -0.00092 -0.00058 -0.00066
Br14 -0.00091 0.00011 0.00101
Br15 -0.00094 -0.00351 0.00393
Br16 -0.00871 0.00881 0.00507
Br17 0.00237 0.00391 -0.00193
Br18 0.00741 -0.00249 0.00193
Br19 0.00007 0.00230 0.00032
Br20 -0.01391 -0.05123 -0.02169
Br21 0.00056 0.00053 0.00030
Br22 0.00720 0.01344 -0.00254
Br23 0.00045 -0.00098 -0.00203
Br24 -0.00048 0.00260 -0.00057
Tl1 0.00098 0.00005 0.00156
Tl2 0.00054 -0.00109 0.00202
Tl3 -0.00056 -0.00118 0.00013
Tl4 -0.00018 0.00065 0.00041
Tl5 -0.00104 -0.00159 -0.00095
Tl6 -0.00021 0.00066 0.00031
Tl7 -0.00056 0.00201 0.00056
Tl8 -0.00012 -0.00050 -0.00045
Tl9 -0.00033 -0.00067 -0.00077
Tl10 -0.00063 0.00072 -0.00087
Tl11 0.00077 -0.00073 -0.00315
Tl12 0.00196 0.00227 0.00061
Tl13 -0.00017 -0.00082 0.00024
Tl14 -0.00117 0.00360 -0.00125
Tl15 0.00022 0.00014 0.00047
Tl16 0.00080 -0.00337 0.00000

Br20 moved by -0.00003 -0.01500 0.00000; energy -267913.613943
Cl1 0.00047 0.00032 -0.00060
Cl2 0.00000 0.00042 -0.00081
Cl3 -0.00111 -0.00256 -0.00189
Cl4 0.00022 0.00005 0.00048
Sc1 0.00014 -0.00053 0.00225
Sc2 0.00091 0.00177 -0.00069
Fe1 0.00044 0.00067 0.00185
Fe2 -0.00468 -0.01986 -0.01577
Br1 -0.00066 -0.00098 -0.00139
Br2 -0.00003 -0.00024 0.00141
Br3 -0.00004 -0.00088 -0.00047
Br4 -0.00035 -0.00114 0.00056
Br5 0.00004 0.00015 -0.00003
Br6 -0.00057 0.00032 -0.00018
Br7 -0.00003 -0.00024 -0.00045
Br8 0.00040 -0.00049 -0.00024
Br9 -0.00017 -0.00003 0.00074
Br10 0.00003 0.00015 -0.00078
Br11 -0.00020 -0.00013 -0.00038
Br12 0.00013 0.00126 0.00010
Br13 0.00165 -0.00096 0.00047
Br14 0.00018 -0.00029 -0.00252
Br15 0.00074 0.00303 -0.00240
Br16 0.00594 -0.00724 -0.00472
Br17 -0.00301 -0.00422 0.00170
Br18 -0.00532 0.00116 -0.00200
Br19 0.00033 -0.00189 0.00010
Br20 0.01356 0.04825 0.01964
Br21 0.00043 0.00036 -0.00052
Br22 -0.00668 -0.01330 0.00291
Br23 -0.00030 -0.00169 0.00299
Br24 0.00053 0.00036 0.00053
Tl1 -0.00021 -0.00083 0.00014
Tl2 -0.00115 -0.00009 -0.00082
Tl3 0.00023 0.00062 -0.00051
Tl4 -0.00023 0.00027 -0.00014
Tl5 -0.00039 0.00032 -0.00020
Tl6 -0.00009 0.00035 0.00065
Tl7 0.00110 -0.00071 -0.00122
Tl8 -0.00013 -0.00077 0.00083
Tl9 -0.00013 0.00106 -0.00007
Tl10 -0.00004 -0.00101 0.00023
Tl11 0.00005 -0.00012 -0.00029
Tl12 -0.00218 -0.00089 0.00149
Tl13 -0.00038 -0.00015 0.00091
Tl14 0.00076 -0.00178 -0.00025
Tl15 0.00002 0.00053 -0.00012
Tl16 -0.00022 0.00162 -0.00052

Br20 moved by 0.00003 0.00492 0.01417; energy -267913.613725
Cl1 0.00046 0.00137 0.00170
Cl2 -0.00030 -0.00003 0.00144
Cl3 0.00042 0.00342 0.00310
Cl4 -0.00003 0.00145 0.00032
Sc1 0.00042 -0.00080 -0.00233
Sc2 -0.00110 -0.00118 0.00037
Fe1 0.00026 -0.00006 -0.00016
Fe2 0.00965 0.02714 0.02771
Br1 0.00061 0.00144 0.00081
Br2 -0.00023 -0.00245 0.00626
Br3 0.00002 -0.00050 0.00019
Br4 -0.00020 0.00043 -0.00003
Br5 -0.00013 0.00011 -0.00017
Br6 -0.00048 0.00014 0.00028
Br7 -0.00021 -0.00029 0.00076
Br8 0.00047 -0.00041 -0.00047
Br9 0.00083 0.00026 -0.00075
Br10 -0.00015 -0.00039 0.00034
Br11 0.00083 -0.00161 -0.00019
Br12 -0.00007 0.00118 0.00189
Br13 0.00041 -0.00125 -0.00029
Br14 -0.00090 0.00038 0.00159
Br15 -0.00148 -0.00124 0.01899
Br16 -0.00783 0.00793 0.00278
Br17 0.00041 0.00055 -0.00095
Br18 0.01069 -0.00059 0.00297
Br19 0.00066 0.00064 0.00007
Br20 -0.01225 -0.03788 -0.06800
Br21 0.00069 0.00049 0.00126
Br22 0.00283 0.00469 -0.00390
Br23 0.00018 -0.00163 0.00053
Br24 -0.00064 0.00264 -0.00068
Tl1 0.00057 -0.00056 0.00112
Tl2 0.00003 0.00022 0.00176
Tl3 -0.00030 -0.00084 0.00034
Tl4 0.00006 0.00090 -0.00012
Tl5 -0.00101 -0.00163 -0.00059
Tl6 -0.00031 0.00093 -0.00034
Tl7 -0.00446 0.00187 0.00362
Tl8 -0.00003 -0.00075 -0.00084
Tl9 -0.00031 -0.00032 -0.00139
Tl10 -0.00120 0.00036 -0.00159
Tl11 0.00106 -0.00146 -0.00346
Tl12 -0.00061 0.00081 0.00335
Tl13 -0.00019 -0.00098 -0.00011
Tl14 0.00197 -0.00075 0.00283
Tl15 0.00034 0.00090 -0.00053
Tl16 0.00057 -0.00263 0.00051

Br20 moved by -0.00003 -0.00492 -0.01417; energy -267913.613753
Cl1 0.00056 -0.00030 -0.00134
Cl2 -0.00011 0.00029 -0.00103
Cl3 -0.00117 -0.00262 -0.00200
Cl4 0.00005 0.00051 0.00103
Sc1 0.00011 0.00096 0.00388
Sc2 0.00082 0.00097 -0.00187
Fe1 0.00042 0.00044 0.00272
Fe2 -0.00708 -0.02329 -0.02704
Br1 -0.00075 -0.00118 -0.00168
Br2 0.00041 0.00156 -0.00767
Br3 -0.00001 -0.00090 -0.00084
Br4 -0.00038 -0.00075 0.00039
Br5 0.00007 0.00055 -0.00048
Br6 -0.00061 0.00039 -0.00038
Br7 -0.00009 -0.00027 -0.00144
Br8 0.00040 -0.00042 -0.00051
Br9 -0.00018 -0.00010 0.00161
Br10 0.00011 0.00026 -0.00127
Br11 -0.00102 -0.00026 -0.00119
Br12 0.00015 0.00117 -0.00012
Br13 0.00029 -0.00029 0.00008
Br14 0.00018 -0.00059 -0.00313
Br15 0.00124 0.00076 -0.01683
Br16 0.00509 -0.00639 -0.00252
Br17 -0.00093 -0.00069 0.00064
Br18 -0.00844 -0.00072 -0.00300
Br19 -0.00027 -0.00019 0.00035
Br20 0.01174 0.03378 0.06547
Br21 0.00030 0.00041 -0.00150
Br22 -0.00254 -0.00495 0.00427
Br23 -0.00002 -0.00102 0.00036
Br24 0.00069 0.00031 0.00065
Tl1 0.00019 -0.00024 0.00058
Tl2 -0.00065 -0.00141 -0.00057
Tl3 -0.00002 0.00028 -0.00073
Tl4 -0.00046 0.00003 0.00041
Tl5 -0.00042 0.00034 -0.00055
Tl6 0.00002 0.00008 0.00130
Tl7 0.00486 -0.00056 -0.00428
Tl8 -0.00022 -0.00052 0.00122
Tl9 -0.00015 0.00069 0.00056
Tl10 0.00052 -0.00063 0.00096
Tl11 -0.00023 0.00060 0.00002
Tl12 0.00043 0.00063 -0.00129
Tl13 -0.00036 0.00002 0.00126
Tl14 -0.00243 0.00262 -0.00441
Tl15 -0.00011 -0.00024 0.00090
Tl16 0.00001 0.00086 -0.00102

Br21 moved by 0.01500 0.00001 0.00002; energy -267913.614102
Cl1 0.00115 -0.00475 0.00018
Cl2 -0.00051 0.00382 -0.00347
Cl3 -0.00064 -0.00014 0.00021
Cl4 0.00008 0.00099 0.00076
Sc1 0.01002 -0.00683 0.00910
Sc2 -0.00061 -0.00023 -0.00088
Fe1 -0.00050 0.00018 0.00110
Fe2 0.00140 0.00119 -0.00111
Br1 0.00010 0.00014 -0.00034
Br2 -0.00148 0.00026 0.00022
Br3 0.00035 -0.00024 0.00008
Br4 0.00240 -0.00048 0.00074
Br5 0.00074 -0.00040 -0.00050
Br6 0.00008 0.00074 -0.00011
Br7 0.00826 -0.00122 0.00454
Br8 0.00074 -0.00096 -0.00074
Br9 0.00052 0.00014 0.00052
Br10 0.00047 -0.00010 -0.00100
Br11 0.00006 -0.00037 -0.00252
Br12 0.00122 0.00007 0.00063
Br13 0.00065 -0.00071 -0.00001
Br14 0.00077 -0.00150 0.00118
Br15 -0.00130 0.00081 0.00186
Br16 -0.00144 0.00061 0.00070
Br17 -0.00018 0.00009 -0.00014
Br18 0.00095 -0.00065 0.00004
Br19 0.00033 0.00054 -0.00058
Br20 0.00004 -0.00079 -0.00003
Br21 -0.02701 0.00633 -0.01136
Br22 -0.00001 -0.00015 0.00037
Br23 0.00013 0.00032 -0.00059
Br24 -0.00009 0.00139 0.00013
Tl1 0.00078 -0.00062 0.00107
Tl2 -0.00009 -0.00045 0.00057
Tl3 -0.00035 -0.00009 -0.00022
Tl4 -0.00060 0.00126 -0.00026
Tl5 -0.00096 -0.00038 -0.00035
Tl6 -0.00101 0.00056 0.00155
Tl7 0.00017 0.00044 -0.00024
Tl8 -0.00120 -0.00008 0.00031
Tl9 0.00377 0.00037 -0.00072
Tl10 -0.00043 0.00004 0.00016
Tl11 0.00171 0.00066 -0.00187
Tl12 -0.00035 0.00045 0.00031
Tl13 0.00047 -0.00040 0.00054
Tl14 -0.00005 0.00063 -0.00079
Tl15 0.00098 0.00023 0.00144
Tl16 0.00046 -0.00074 -0.00047

Br21 moved by -0.01500 -0.00001 -0.00002; energy -267913.614089
Cl1 -0.00016 0.00583 0.00019
Cl2 0.00013 -0.00358 0.00390
Cl3 -0.00011 0.00093 0.00087
Cl4 -0.00006 0.00096 0.00057
Sc1 -0.00951 0.00678 -0.00728
Sc2 0.00034 0.00002 -0.00057
Fe1 0.00117 0.00017 0.00144
Fe2 0.00025 0.00027 -0.00013
Br1 -0.00022 0.00015 -0.00051
Br2 0.00164 -0.00126 -0.00153
Br3 -0.00034 -0.00115 -0.00071
Br4 -0.00298 0.00017 -0.00043
Br5 -0.00080 0.00108 -0.00014
Br6 -0.00118 -0.00021 0.00000
Br7 -0.00841 0.00061 -0.00508
Br8 0.00014 0.00014 -0.00023
Br9 0.00013 0.00003 0.00030
Br10 -0.00051 -0.00002 0.00008
Br11 -0.00024 -0.00153 0.00116
Br12 -0.00112 0.00226 0.00114
Br13 0.00005 -0.00085 -0.00018
Br14 -0.00153 0.00136 -0.00271
Br15 0.00110 -0.00127 -0.00023
Br16 -0.00119 0.00081 -0.00047
Br17 -0.00037 -0.00027 -0.00016
Br18 0.00117 -0.00063 -0.00006
Br19 0.00006 -0.00011 0.00099
Br20 0.00027 -0.00091 -0.00041
Br21 0.02764 -0.00526 0.01095
Br22 0.00032 -0.00008 0.00004
Br23 0.00002 -0.00298 0.00152
Br24 0.00013 0.00158 -0.00018
Tl1 0.00003 -0.00008 0.00072
Tl2 -0.00054 -0.00075 0.00064
Tl3 0.00003 -0.00048 -0.00015
Tl4 0.00020 -0.00034 0.00053
Tl5 -0.00047 -0.00090 -0.00080
Tl6 0.00061 0.00047 -0.00053
Tl7 0.00036 0.00090 -0.00043
Tl8 0.00095 -0.00118 0.00006
Tl9 -0.00389 0.00003 -0.00027
Tl10 -0.00023 -0.00032 -0.00081
Tl11 -0.00093 -0.00157 -0.00160
Tl12 0.00013 0.00096 0.00178
Tl13 -0.00102 -0.00059 0.00061
Tl14 -0.00046 0.00131 -0.00083
Tl15 -0.00071 0.00051 -0.00104
Tl16 0.00012 -0.00101 -0.00004

Br21 moved by 0.00003 0.01500 0.00000; energy -267913.613962
Cl1 -0.00349 0.00987 -0.00027
Cl2 0.00409 0.00521 -0.00470
Cl3 -0.00055 0.00047 0.00098
Cl4 0.00000 0.00078 0.00038
Sc1 -0.00592 0.01927 -0.01330
Sc2 -0.00003 -0.00060 0.00046
Fe1 0.00069 -0.00117 0.00121
Fe2 0.00122 0.00085 -0.00110
Br1 0.00014 0.00094 -0.00020
Br2 0.00074 -0.00354 0.00022
Br3 0.00049 -0.00059 -0.00018
Br4 -0.00070 0.00009 -0.00093
Br5 0.00051 0.00064 0.00011
Br6 -0.00020 0.00217 -0.00020
Br7 -0.00251 -0.00229 -0.00040
Br8 -0.00056 0.00110 0.00039
Br9 0.00034 0.00038 -0.00007
Br10 0.00002 0.00094 -0.00055
Br11 -0.00012 -0.00126 -0.00004
Br12 0.00173 0.00029 0.00104
Br13 -0.00004 -0.00058 -0.00049
Br14 -0.00214 0.00315 -0.00486
Br15 -0.00115 0.00117 0.00178
Br16 -0.00142 0.00057 0.00107
Br17 -0.00022 0.00005 -0.00074
Br18 0.00089 -0.00059 0.00002
Br19 0.00005 0.00023 -0.00008
Br20 0.00009 -0.00077 -0.00020
Br21 0.00606 -0.04544 0.02079
Br22 0.00019 -0.00033 0.00027
Br23 0.00265 0.00383 -0.00220
Br24 0.00006 0.00189 -0.00044
Tl1 -0.00008 -0.00055 0.00194
Tl2 -0.00052 -0.00043 0.00014
Tl3 0.00009 -0.00073 -0.00017
Tl4 0.00111 -0.00095 0.00084
Tl5 -0.00067 -0.00007 -0.00073
Tl6 0.00049 0.00196 -0.00092
Tl7 0.00008 0.00036 -0.00032
Tl8 0.00032 -0.00129 0.00030
Tl9 -0.00174 0.00172 -0.00043
Tl10 -0.00012 -0.00185 -0.00067
Tl11 0.00212 0.00668 -0.00060
Tl12 0.00012 0.00124 0.00131
Tl13 -0.00073 -0.00264 0.00107
Tl14 -0.00006 0.00026 0.00006
Tl15 -0.00150 0.00005 0.00013
Tl16 0.00021 -0.00049 0.00029

Br21 moved by -0.00003 -0.01500 0.00000; energy -267913.613943
Cl1 0.00463 -0.00901 0.00067
Cl2 -0.00456 -0.00503 0.00522
Cl3 -0.00020 0.00032 0.00010
Cl4 0.00001 0.00117 0.00097
Sc1 0.00691 -0.01970 0.01596
Sc2 -0.00024 0.00042 -0.00195
Fe1 -0.00001 0.00154 0.00133
Fe2 0.00043 0.00061 -0.00015
Br1 -0.00027 -0.00065 -0.00064
Br2 -0.00058 0.00254 -0.00152
Br3 -0.00047 -0.00081 -0.00047
Br4 0.00011 -0.00043 0.00132
Br5 -0.00055 0.00001 -0.00075
Br6 -0.00088 -0.00162 0.00009
Br7 0.00215 0.00174 -0.00031
Br8 0.00140 -0.00188 -0.00134
Br9 0.00032 -0.00021 0.00091
Br10 -0.00007 -0.00106 -0.00037
Br11 -0.00006 -0.00062 -0.00137
Br12 -0.00165 0.00207 0.00073
Br13 0.00074 -0.00098 0.00029
Br14 0.00139 -0.00334 0.00338
Br15 0.00096 -0.00162 -0.00016
Br16 -0.00121 0.00085 -0.00085
Br17 -0.00034 -0.00024 0.00044
Br18 0.00123 -0.00069 -0.00005
Br19 0.00034 0.00019 0.00052
Br20 0.00023 -0.00093 -0.00023
Br21 -0.00542 0.04731 -0.02194
Br22 0.00012 0.00011 0.00014
Br23 -0.00241 -0.00635 0.00305
Br24 -0.00002 0.00107 0.00040
Tl1 0.00090 -0.00016 -0.00016
Tl2 -0.00010 -0.00076 0.00106
Tl3 -0.00041 0.00016 -0.00022
Tl4 -0.00151 0.00190 -0.00057
Tl5 -0.00076 -0.00121 -0.00042
Tl6 -0.00079 -0.00093 0.00190
Tl7 0.00046 0.00097 -0.00034
Tl8 -0.00057 0.00001 0.00007
Tl9 0.00129 -0.00132 -0.00041
Tl10 -0.00056 0.00156 0.00003
Tl11 -0.00149 -0.00792 -0.00303
Tl12 -0.00036 0.00017 0.00079
Tl13 0.00020 0.00166 0.00007
Tl14 -0.00046 0.00167 -0.00166
Tl15 0.00176 0.00069 0.00028
Tl16 0.00037 -0.00126 -0.00081

Br21 moved by 0.00003 0.00492 0.01417; energy -267913.614007
Cl1 -0.00019 0.00112 -0.00336
Cl2 -0.00292 -0.00329 0.00096
Cl3 -0.00043 0.00199 0.00243
Cl4 -0.00002 0.00121 0.00137
Sc1 0.00526 -0.00758 0.02028
Sc2 -0.00031 0.00115 -0.00262
Fe1 0.00024 -0.00032 0.00258
Fe2 0.00088 -0.00015 -0.00301
Br1 -0.00017 0.00009 -0.00049
Br2 0.00109 0.00119 0.01245
Br3 0.00033 -0.00091 -0.00132
Br4 0.00013 -0.00117 0.00235
Br5 0.00022 0.00096 -0.00032
Br6 0.00009 0.00107 -0.00031
Br7 0.00416 -0.00076 0.00032
Br8 -0.00029 0.00047 -0.00038
Br9 0.00046 -0.00032 0.00122
Br10 0.00046 0.00024 -0.00157
Br11 0.00006 -0.00124 0.00063
Br12 0.00153 0.00136 0.00017
Br13 0.00046 -0.00104 0.00006
Br14 0.00102 -0.00242 0.00275
Br15 -0.00140 0.00103 0.00239
Br16 -0.00144 0.00074 0.00113
Br17 -0.00038 -0.00036 0.00028
Br18 0.00084 -0.00039 0.00043
Br19 0.00033 0.00008 0.00074
Br20 0.00021 -0.00044 0.00104
Br21 -0.00828 0.00582 -0.04350
Br22 -0.00001 -0.00006 0.00117
Br23 -0.00044 -0.00239 -0.00025
Br24 0.00000 0.00127 0.00062
Tl1 0.00079 0.00013 0.00000
Tl2 -0.00002 -0.00147 -0.00051
Tl3 -0.00029 -0.00019 -0.00082
Tl4 -0.00089 0.00157 0.00061
Tl5 -0.00075 -0.00087 -0.00132
Tl6 -0.00049 0.00007 0.00215
Tl7 0.00020 0.00069 -0.00123
Tl8 -0.00035 -0.00017 0.00136
Tl9 -0.00026 0.00025 0.00080
Tl10 -0.00018 -0.00030 0.00021
Tl11 0.00149 0.00253 -0.00055
Tl12 -0.00095 0.00055 -0.00021
Tl13 -0.00012 -0.00017 0.00094
Tl14 -0.00016 0.00097 -0.00133
Tl15 0.00012 0.00009 0.00335
Tl16 0.00036 -0.00065 -0.00165

Br21 moved by -0.00003 -0.00492 -0.01417; energy -267913.614009
Cl1 0.00119 -0.00001 0.00373
Cl2 0.00252 0.00357 -0.00058
Cl3 -0.00031 -0.00125 -0.00141
Cl4 0.00004 0.00074 -0.00003
Sc1 -0.00441 0.00705 -0.01824
Sc2 0.00004 -0.00135 0.00116
Fe1 0.00043 0.00069 -0.00005
Fe2 0.00078 0.00162 0.00178
Br1 0.00005 0.00019 -0.00036
Br2 -0.00089 -0.00217 -0.01327
Br3 -0.00031 -0.00048 0.00068
Br4 -0.00074 0.00086 -0.00200
Br5 -0.00028 -0.00030 -0.00033
Br6 -0.00118 -0.00054 0.00021
Br7 -0.00447 0.00019 -0.00101
Br8 0.00115 -0.00128 -0.00059
Br9 0.00019 0.00049 -0.00039
Br10 -0.00051 -0.00038 0.00066
Br11 -0.00024 -0.00064 -0.00204
Br12 -0.00147 0.00099 0.00161
Br13 0.00025 -0.00052 -0.00025
Br14 -0.00178 0.00227 -0.00424
Br15 0.00122 -0.00150 -0.00076
Br16 -0.00119 0.00069 -0.00090
Br17 -0.00018 0.00018 -0.00058
Br18 0.00128 -0.00090 -0.00046
Br19 0.00006 0.00034 -0.00031
Br20 0.00010 -0.00127 -0.00146
Br21 0.00901 -0.00421 0.04243
Br22 0.00032 -0.00016 -0.00076
Br23 0.00059 -0.00029 0.00121
Br24 0.00004 0.00170 -0.00067
Tl1 0.00003 -0.00084 0.00179
Tl2 -0.00060 0.00026 0.00172
Tl3 -0.00003 -0.00037 0.00045
Tl4 0.00048 -0.00065 -0.00035
Tl5 -0.00069 -0.00042 0.00017
Tl6 0.00010 0.00094 -0.00111
Tl7 0.00034 0.00065 0.00057
Tl8 0.00011 -0.00110 -0.00100
Tl9 -0.00017 0.00013 -0.00166
Tl10 -0.00048 0.00002 -0.00087
Tl11 -0.00075 -0.00357 -0.00295
Tl12 0.00070 0.00087 0.00231
Tl13 -0.00042 -0.00081 0.00020
Tl14 -0.00036 0.00097 -0.00029
Tl15 0.00020 0.00069 -0.00292
Tl16 0.00022 -0.00111 0.00116

Br22 moved by 0.01500 0.00001 0.00002; energy -267913.614100
Cl1 0.00036 0.00052 0.00000
Cl2 -0.00032 0.00013 0.00015
Cl3 -0.00235 -0.00040 -0.00074
Cl4 0.00050 0.00055 0.00033
Sc1 0.00086 -0.00040 0.00130
Sc2 -0.00136 -0.00018 -0.00070
Fe1 0.00003 0.00031 0.00132
Fe2 0.01039 0.00564 -0.00712
Br1 0.00019 0.00006 -0.00049
Br2 -0.00005 0.00007 -0.00016
Br3 0.00007 -0.00072 -0.00041
Br4 0.00067 0.00047 0.00029
Br5 0.00176 0.00058 -0.00014
Br6 -0.00045 0.00007 -0.00007
Br7 -0.00028 -0.00021 -0.00082
Br8 0.00050 -0.00066 0.00015
Br9 0.00084 0.00014 0.00090
Br10 0.00011 -0.00011 -0.00056
Br11 0.00093 -0.00015 -0.00037
Br12 0.00018 0.00060 0.00267
Br13 0.00057 -0.00084 -0.00014
Br14 -0.00137 -0.00087 -0.00156
Br15 0.00015 0.00047 -0.00011
Br16 0.00835 0.00180 -0.00529
Br17 0.00057 -0.00081 -0.00002
Br18 0.00185 -0.00563 0.00432
Br19 0.00058 0.00102 0.00069
Br20 0.00138 0.00609 0.00022
Br21 0.00033 0.00048 -0.00030
Br22 -0.02682 -0.00404 0.00905
Br23 -0.00007 -0.00119 0.00028
Br24 -0.00017 0.00048 0.00087
Tl1 0.00030 -0.00057 0.00036
Tl2 0.00210 -0.00062 0.00060
Tl3 -0.00074 -0.00106 0.00022
Tl4 -0.00045 0.00034 0.00024
Tl5 -0.00143 -0.00059 -0.00183
Tl6 -0.00033 0.00030 0.00038
Tl7 -0.00077 0.00031 -0.00053
Tl8 -0.00023 -0.00041 0.00010
Tl9 0.00003 0.00002 -0.00040
Tl10 0.00009 0.00011 -0.00050
Tl11 0.00017 -0.00017 -0.00097
Tl12 0.00077 0.00000 0.00108
Tl13 -0.00007 -0.00024 0.00065
Tl14 0.00059 0.00090 -0.00075
Tl15 0.00021 0.00024 0.00040
Tl16 0.00183 -0.00181 -0.00258

Br22 moved by -0.01500 -0.00001 -0.00002; energy -267913.614093
Cl1 0.00065 0.00055 0.00036
Cl2 -0.00009 0.00012 0.00027
Cl3 0.00160 0.00117 0.00169
Cl4 -0.00048 0.00141 0.00102
Sc1 -0.00032 0.00056 0.00025
Sc2 0.00109 -0.00002 -0.00077
Fe1 0.00064 0.00004 0.00123
Fe2 -0.00874 -0.00439 0.00616
Br1 -0.00030 0.00023 -0.00035
Br2 0.00021 -0.00104 -0.00105
Br3 -0.00005 -0.00067 -0.00023
Br4 -0.00124 -0.00078 0.00009
Br5 -0.00183 0.00010 -0.00055
Br6 -0.00065 0.00046 -0.00004
Br7 -0.00003 -0.00036 0.00014
Br8 0.00037 -0.00016 -0.00115
Br9 -0.00017 0.00004 -0.00006
Br10 -0.00015 -0.00001 -0.00037
Br11 -0.00112 -0.00174 -0.00103
Br12 -0.00010 0.00173 -0.00086
Br13 0.00013 -0.00071 -0.00005
Br14 0.00062 0.00069 0.00008
Br15 -0.00034 -0.00092 0.00172
Br16 -0.01119 -0.00044 0.00568
Br17 -0.00112 0.00063 -0.00028
Br18 0.00023 0.00432 -0.00432
Br19 -0.00020 -0.00058 -0.00026
Br20 -0.00103 -0.00779 -0.00064
Br21 0.00066 0.00041 0.00008
Br22 0.02753 0.00402 -0.00895
Br23 0.00023 -0.00147 0.00065
Br24 0.00022 0.00247 -0.00090
Tl1 0.00051 -0.00014 0.00141
Tl2 -0.00297 -0.00057 0.00048
Tl3 0.00043 0.00049 -0.00061
Tl4 0.00004 0.00059 0.00004
Tl5 0.00009 -0.00069 0.00072
Tl6 0.00003 0.00072 0.00059
Tl7 0.00130 0.00103 -0.00014
Tl8 -0.00002 -0.00085 0.00027
Tl9 -0.00048 0.00036 -0.00044
Tl10 -0.00074 -0.00039 -0.00014
Tl11 0.00063 -0.00068 -0.00246
Tl12 -0.00097 0.00137 0.00099
Tl13 -0.00047 -0.00073 0.00049
Tl14 -0.00110 0.00102 -0.00086
Tl15 0.00002 0.00043 -0.00004
Tl16 -0.00130 0.00017 0.00214

Br22 moved by 0.00003 0.01500 0.00000; energy -267913.613943
Cl1 0.00056 0.00057 0.00013
Cl2 -0.00006 0.00018 0.00025
Cl3 -0.00101 -0.00302 0.00018
Cl4 -0.00049 0.00113 0.00073
Sc1 -0.00007 0.00026 0.00043
Sc2 -0.00051 -0.00178 -0.00088
Fe1 0.00023 -0.00026 0.00214
Fe2 0.00559 0.01727 -0.01236
Br1 0.00030 0.00031 -0.00074
Br2 0.00032 -0.00040 -0.00009
Br3 0.00004 -0.00084 -0.00053
Br4 -0.00113 0.00019 0.00075
Br5 0.00016 0.00068 -0.00122
Br6 -0.00058 0.00036 -0.00064
Br7 -0.00008 -0.00038 0.00037
Br8 0.00057 -0.00040 -0.00073
Br9 0.00033 0.00109 0.00035
Br10 -0.00006 0.00019 -0.00084
Br11 -0.00138 -0.00157 -0.00061
Br12 0.00007 0.00086 0.00142
Br13 0.00006 0.00030 0.00018
Br14 0.00042 0.00101 -0.00004
Br15 0.00062 0.00098 -0.00098
Br16 0.00175 -0.00113 -0.00041
Br17 -0.00074 0.00235 -0.00049
Br18 -0.00445 0.00615 -0.00593
Br19 0.00157 0.00221 0.00137
Br20 0.00589 0.01235 0.00024
Br21 0.00046 0.00022 0.00002
Br22 -0.00371 -0.04737 0.01678
Br23 0.00003 -0.00086 0.00013
Br24 -0.00221 0.00619 -0.00275
Tl1 0.00017 -0.00190 0.00057
Tl2 0.00087 0.00060 0.00081
Tl3 -0.00122 -0.00152 0.00049
Tl4 -0.00044 -0.00001 0.00011
Tl5 -0.00125 0.00092 -0.00179
Tl6 -0.00020 0.00093 0.00032
Tl7 -0.00019 0.00002 -0.00024
Tl8 0.00003 -0.00091 0.00021
Tl9 -0.00001 0.00045 -0.00098
Tl10 0.00010 -0.00033 0.00070
Tl11 0.00012 0.00017 -0.00139
Tl12 -0.00127 0.00615 0.00222
Tl13 -0.00041 -0.00107 0.00135
Tl14 0.00012 -0.00111 -0.00037
Tl15 0.00019 0.00060 0.00064
Tl16 0.00092 0.00015 0.00113

Br22 moved by -0.00003 -0.01500 0.00000; energy -267913.613941
Cl1 0.00045 0.00051 0.00023
Cl2 -0.00035 0.00008 0.00017
Cl3 0.00026 0.00380 0.00078
Cl4 0.00050 0.00081 0.00060
Sc1 0.00062 -0.00011 0.00111
Sc2 0.00024 0.00159 -0.00059
Fe1 0.00044 0.00063 0.00039
Fe2 -0.00436 -0.01642 0.01220
Br1 -0.00041 -0.00003 -0.00011
Br2 -0.00015 -0.00057 -0.00112
Br3 -0.00003 -0.00055 -0.00011
Br4 0.00053 -0.00053 -0.00037
Br5 -0.00020 -0.00003 0.00059
Br6 -0.00051 0.00017 0.00053
Br7 -0.00023 -0.00018 -0.00105
Br8 0.00030 -0.00042 -0.00024
Br9 0.00033 -0.00091 0.00049
Br10 0.00002 -0.00032 -0.00008
Br11 0.00120 -0.00030 -0.00079
Br12 0.00002 0.00148 0.00033
Br13 0.00065 -0.00185 -0.00037
Br14 -0.00117 -0.00119 -0.00144
Br15 -0.00082 -0.00145 0.00261
Br16 -0.00433 0.00258 0.00060
Br17 0.00017 -0.00251 0.00019
Br18 0.00669 -0.00755 0.00604
Br19 -0.00114 -0.00172 -0.00091
Br20 -0.00576 -0.01439 -0.00066
Br21 0.00053 0.00067 -0.00023
Br22 0.00444 0.04816 -0.01736
Br23 0.00013 -0.00180 0.00080
Br24 0.00219 -0.00311 0.00263
Tl1 0.00065 0.00119 0.00122
Tl2 -0.00150 -0.00179 0.00038
Tl3 0.00090 0.00097 -0.00087
Tl4 0.00004 0.00093 0.00015
Tl5 -0.00017 -0.00218 0.00064
Tl6 -0.00010 0.00007 0.00064
Tl7 0.00073 0.00130 -0.00042
Tl8 -0.00028 -0.00036 0.00016
Tl9 -0.00045 -0.00007 0.00014
Tl10 -0.00077 0.00005 -0.00134
Tl11 0.00070 -0.00102 -0.00204
Tl12 0.00118 -0.00503 -0.00029
Tl13 -0.00013 0.00010 -0.00019
Tl14 -0.00063 0.00304 -0.00125
Tl15 0.00004 0.00007 -0.00029
Tl16 -0.00042 -0.00179 -0.00152

Br22 moved by 0.00003 0.00492 0.01417; energy -267913.613984
Cl1 0.00042 0.00101 0.00135
Cl2 0.00007 0.00037 0.00062
Cl3 -0.00136 0.00144 0.01727
Cl4 -0.00026 0.00060 -0.00046
Sc1 0.00019 -0.00071 -0.00167
Sc2 0.00015 -0.00059 0.00075
Fe1 0.00047 0.00102 -0.00014
Fe2 -0.00379 -0.00527 0.01763
Br1 -0.00022 -0.00006 -0.00021
Br2 0.00045 0.00115 0.00138
Br3 -0.00003 -0.00051 0.00024
Br4 -0.00078 0.00040 0.00031
Br5 0.00021 -0.00041 0.00118
Br6 -0.00052 0.00013 0.00035
Br7 -0.00009 -0.00029 0.00064
Br8 0.00036 -0.00049 -0.00001
Br9 -0.00021 0.00034 -0.00068
Br10 -0.00014 -0.00035 0.00023
Br11 -0.00149 -0.00086 -0.00143
Br12 -0.00011 0.00090 0.00206
Br13 0.00046 -0.00080 -0.00012
Br14 0.00070 0.00096 0.00051
Br15 -0.00076 -0.00153 0.00223
Br16 -0.00623 0.00006 0.00126
Br17 -0.00103 0.00121 -0.00058
Br18 0.00389 -0.00435 0.00079
Br19 0.00099 0.00147 0.00049
Br20 0.00153 0.00100 -0.00324
Br21 0.00063 0.00043 0.00087
Br22 0.00753 0.00065 -0.04511
Br23 0.00018 -0.00158 0.00107
Br24 0.00081 0.00008 -0.00032
Tl1 0.00024 -0.00039 0.00145
Tl2 -0.00071 -0.00038 0.00143
Tl3 0.00072 0.00101 0.00004
Tl4 0.00002 0.00048 -0.00053
Tl5 0.00002 -0.00085 0.00088
Tl6 -0.00026 0.00042 -0.00019
Tl7 0.00042 0.00093 0.00085
Tl8 -0.00001 -0.00060 -0.00062
Tl9 -0.00039 -0.00038 -0.00147
Tl10 -0.00073 0.00022 -0.00114
Tl11 0.00113 -0.00063 -0.00292
Tl12 -0.00068 0.00287 0.00227
Tl13 -0.00039 -0.00050 0.00005
Tl14 -0.00041 0.00114 -0.00037
Tl15 0.00011 0.00057 -0.00101
Tl16 -0.00112 0.00068 0.00399

Br22 moved by -0.00003 -0.00492 -0.01417; energy -267913.613983
Cl1 0.00060 0.00005 -0.00100
Cl2 -0.00048 -0.00012 -0.00021
Cl3 0.00057 -0.00066 -0.01570
Cl4 0.00027 0.00136 0.00181
Sc1 0.00034 0.00088 0.00324
Sc2 -0.00041 0.00040 -0.00224
Fe1 0.00021 -0.00067 0.00269
Fe2 0.00512 0.00605 -0.01835
Br1 0.00010 0.00035 -0.00064
Br2 -0.00031 -0.00218 -0.00267
Br3 0.00005 -0.00088 -0.00088
Br4 0.00020 -0.00072 0.00006
Br5 -0.00025 0.00108 -0.00185
Br6 -0.00057 0.00040 -0.00045
Br7 -0.00022 -0.00027 -0.00133
Br8 0.00051 -0.00033 -0.00097
Br9 0.00088 -0.00018 0.00153
Br10 0.00010 0.00022 -0.00116
Br11 0.00133 -0.00102 0.00003
Br12 0.00019 0.00145 -0.00030
Br13 0.00024 -0.00076 -0.00007
Br14 -0.00147 -0.00115 -0.00200
Br15 0.00057 0.00107 -0.00060
Br16 0.00359 0.00136 -0.00105
Br17 0.00047 -0.00138 0.00029
Br18 -0.00179 0.00309 -0.00087
Br19 -0.00060 -0.00102 -0.00005
Br20 -0.00120 -0.00264 0.00284
Br21 0.00036 0.00046 -0.00110
Br22 -0.00684 -0.00023 0.04451
Br23 -0.00003 -0.00107 -0.00015
Br24 -0.00076 0.00287 0.00031
Tl1 0.00057 -0.00031 0.00032
Tl2 0.00006 -0.00083 -0.00024
Tl3 -0.00104 -0.00159 -0.00044
Tl4 -0.00042 0.00044 0.00081
Tl5 -0.00137 -0.00043 -0.00197
Tl6 -0.00003 0.00059 0.00116
Tl7 0.00011 0.00040 -0.00152
Tl8 -0.00024 -0.00066 0.00099
Tl9 -0.00008 0.00076 0.00064
Tl10 0.00006 -0.00049 0.00051
Tl11 -0.00031 -0.00022 -0.00052
Tl12 0.00051 -0.00162 -0.00024
Tl13 -0.00015 -0.00047 0.00109
Tl14 -0.00011 0.00079 -0.00124
Tl15 0.00011 0.00009 0.00139
Tl16 0.00155 -0.00227 -0.00441

Br23 moved by 0.01500 0.00001 0.00002; energy -267913.614055
Cl1 0.00008 0.00107 0.00071
Cl2 -0.00019 0.00016 0.00016
Cl3 -0.00072 -0.00015 -0.00003
Cl4 0.00023 0.00105 0.00078
Sc1 0.00097 -0.00040 0.00125
Sc2 -0.00122 0.00029 -0.00109
Fe1 -0.00030 -0.00032 0.00159
Fe2 0.00154 0.00116 -0.00108
Br1 0.00012 0.00011 -0.00047
Br2 -0.00014 -0.00083 -0.00056
Br3 0.00813 -0.00062 0.00101
Br4 0.00078 0.00124 0.00122
Br5 0.00008 0.00034 -0.00049
Br6 -0.00012 0.00034 0.00041
Br7 -0.00031 -0.00016 0.00006
Br8 0.00113 -0.00033 -0.00095
Br9 0.00048 0.00005 0.00061
Br10 0.00104 -0.00139 -0.00154
Br11 -0.00007 -0.00095 -0.00071
Br12 0.00194 0.00111 0.00089
Br13 0.00835 -0.00054 -0.00122
Br14 -0.00049 -0.00008 -0.00079
Br15 -0.00028 -0.00240 0.00228
Br16 -0.00122 0.00070 0.00013
Br17 0.00042 -0.00018 0.00029
Br18 0.00087 -0.00070 -0.00038
Br19 0.00080 0.00010 -0.00038
Br20 -0.00003 -0.00048 -0.00023
Br21 0.00055 0.00296 -0.00153
Br22 0.00000 -0.00016 0.00033
Br23 -0.03263 -0.00163 0.00044
Br24 -0.00003 0.00148 0.00000
Tl1 0.00044 -0.00023 0.00076
Tl2 -0.00027 -0.00072 0.00072
Tl3 -0.00022 -0.00028 -0.00018
Tl4 0.01055 0.00024 0.00012
Tl5 -0.00106 -0.00087 -0.00006
Tl6 -0.00040 0.00040 0.00055
Tl7 0.00005 0.00075 -0.00035
Tl8 -0.00049 -0.00034 -0.00029
Tl9 0.00017 -0.00036 -0.00081
Tl10 0.00026 0.00039 -0.00013
Tl11 -0.00008 -0.00048 -0.00173
Tl12 -0.00015 0.00070 0.00102
Tl13 -0.00003 -0.00020 0.00081
Tl14 0.00032 0.00075 -0.00132
Tl15 0.00062 0.00055 0.00067
Tl16 0.00055 -0.00118 -0.00052

Br23 moved by -0.01500 -0.00001 -0.00002; energy -267913.614050
Cl1 0.00093 0.00000 -0.00035
Cl2 -0.00022 0.00009 0.00026
Cl3 -0.00003 0.00094 0.00110
Cl4 -0.00021 0.00090 0.00055
Sc1 -0.00044 0.00055 0.00029
Sc2 0.00096 -0.00045 -0.00035
Fe1 0.00099 0.00065 0.00092
Fe2 0.00012 0.00032 -0.00015
Br1 -0.00024 0.00018 -0.00037
Br2 0.00032 -0.00013 -0.00066
Br3 -0.00801 -0.00079 -0.00149
Br4 -0.00138 -0.00159 -0.00086
Br5 -0.00016 0.00031 -0.00016
Br6 -0.00099 0.00018 -0.00052
Br7 0.00000 -0.00040 -0.00074
Br8 -0.00026 -0.00049 -0.00001
Br9 0.00016 0.00012 0.00021
Br10 -0.00110 0.00128 0.00063
Br11 -0.00011 -0.00094 -0.00069
Br12 -0.00186 0.00123 0.00088
Br13 -0.00753 -0.00099 0.00088
Br14 -0.00026 -0.00010 -0.00068
Br15 0.00010 0.00195 -0.00066
Br16 -0.00140 0.00072 0.00010
Br17 -0.00097 0.00000 -0.00061
Br18 0.00124 -0.00059 0.00036
Br19 -0.00042 0.00033 0.00080
Br20 0.00035 -0.00123 -0.00019
Br21 0.00044 -0.00209 0.00132
Br22 0.00031 -0.00006 0.00008
Br23 0.03346 -0.00104 0.00048
Br24 0.00008 0.00148 -0.00004
Tl1 0.00037 -0.00048 0.00102
Tl2 -0.00035 -0.00048 0.00049
Tl3 -0.00010 -0.00029 -0.00020
Tl4 -0.01187 0.00070 0.00015
Tl5 -0.00037 -0.00041 -0.00109
Tl6 0.00010 0.00062 0.00041
Tl7 0.00048 0.00058 -0.00030
Tl8 0.00025 -0.00093 0.00066
Tl9 -0.00058 0.00065 -0.00003
Tl10 -0.00088 -0.00059 -0.00051
Tl11 0.00089 -0.00038 -0.00171
Tl12 -0.00009 0.00071 0.00107
Tl13 -0.00052 -0.00078 0.00034
Tl14 -0.00084 0.00120 -0.00029
Tl15 -0.00039 0.00009 -0.00032
Tl16 0.00002 -0.00057 0.00001

Br23 moved by 0.00003 0.01500 0.00000; energy -267913.614156
Cl1 -0.00006 0.00186 0.00103
Cl2 0.00010 0.00076 -0.00010
Cl3 0.00003 0.00164 0.00138
Cl4 -0.00003 0.00085 0.00067
Sc1 0.00096 -0.00218 0.00198
Sc2 0.00032 0.00142 -0.00084
Fe1 -0.00010 0.00144 0.00123
Fe2 0.00000 -0.00109 0.00038
Br1 -0.00009 -0.00001 -0.00045
Br2 0.00032 -0.00002 -0.00106
Br3 -0.00121 -0.00158 -0.00087
Br4 -0.00113 -0.00094 0.00048
Br5 -0.00055 0.00006 -0.00055
Br6 -0.00003 -0.00017 0.00102
Br7 -0.00008 -0.00014 -0.00119
Br8 0.00052 -0.00070 -0.00044
Br9 0.00085 -0.00026 0.00024
Br10 0.00081 -0.00076 -0.00016
Br11 -0.00008 -0.00081 -0.00117
Br12 0.00000 0.00680 0.00099
Br13 0.00180 -0.00159 -0.00077
Br14 -0.00047 0.00033 -0.00114
Br15 -0.00108 0.00451 -0.00210
Br16 -0.00165 0.00130 -0.00009
Br17 -0.00046 -0.00042 -0.00009
Br18 0.00100 -0.00046 -0.00073
Br19 -0.00056 -0.00002 0.00151
Br20 -0.00009 -0.00050 -0.00066
Br21 0.00212 0.00547 -0.00296
Br22 0.00029 0.00036 -0.00023
Br23 -0.00041 -0.01795 0.01015
Br24 0.00002 0.00131 0.00018
Tl1 0.00040 -0.00035 0.00123
Tl2 -0.00027 -0.00061 0.00093
Tl3 -0.00016 -0.00012 -0.00034
Tl4 -0.00031 0.00111 0.00034
Tl5 -0.00057 -0.00138 -0.00088
Tl6 -0.00031 0.00056 0.00088
Tl7 0.00036 0.00066 0.00003
Tl8 -0.00028 -0.00122 -0.00007
Tl9 0.00052 0.00086 -0.00003
Tl10 -0.00065 0.00071 -0.00029
Tl11 0.00042 -0.00143 -0.00245
Tl12 -0.00014 0.00059 0.00178
Tl13 -0.00007 -0.00068 -0.00007
Tl14 -0.00032 0.00235 -0.00335
Tl15 0.00029 0.00167 -0.00246
Tl16 0.00007 -0.00122 -0.00090

Br23 moved by -0.00003 -0.01500 0.00000; energy -267913.614195
Cl1 0.00107 -0.00078 -0.00065
Cl2 -0.00052 -0.00051 0.00053
Cl3 -0.00079 -0.00086 -0.00032
Cl4 0.00004 0.00111 0.00067
Sc1 -0.00042 0.00234 -0.00047
Sc2 -0.00059 -0.00165 -0.00064
Fe1 0.00077 -0.00104 0.00132
Fe2 0.00164 0.00257 -0.00159
Br1 -0.00003 0.00029 -0.00039
Br2 -0.00015 -0.00093 -0.00015
Br3 0.00123 0.00020 0.00020
Br4 0.00057 0.00064 -0.00012
Br5 0.00049 0.00060 -0.00011
Br6 -0.00105 0.00069 -0.00111
Br7 -0.00023 -0.00040 0.00053
Br8 0.00036 -0.00013 -0.00055
Br9 -0.00019 0.00043 0.00060
Br10 -0.00083 0.00060 -0.00076
Br11 -0.00010 -0.00108 -0.00024
Br12 0.00014 -0.00446 0.00078
Br13 -0.00109 0.00002 0.00061
Br14 -0.00028 -0.00051 -0.00033
Br15 0.00084 -0.00485 0.00365
Br16 -0.00098 0.00012 0.00031
Br17 -0.00009 0.00024 -0.00020
Br18 0.00112 -0.00084 0.00070
Br19 0.00097 0.00046 -0.00110
Br20 0.00041 -0.00122 0.00023
Br21 -0.00119 -0.00471 0.00282
Br22 0.00002 -0.00058 0.00063
Br23 0.00033 0.01531 -0.00920
Br24 0.00002 0.00166 -0.00023
Tl1 0.00042 -0.00035 0.00054
Tl2 -0.00034 -0.00060 0.00028
Tl3 -0.00016 -0.00045 -0.00004
Tl4 -0.00009 -0.00019 -0.00007
Tl5 -0.00087 0.00009 -0.00025
Tl6 0.00002 0.00043 0.00009
Tl7 0.00018 0.00069 -0.00070
Tl8 0.00002 -0.00003 0.00042
Tl9 -0.00085 -0.00074 -0.00082
Tl10 0.00012 -0.00074 -0.00034
Tl11 0.00039 0.00057 -0.00099
Tl12 -0.00010 0.00081 0.00032
Tl13 -0.00047 -0.00028 0.00121
Tl14 -0.00019 -0.00040 0.00169
Tl15 -0.00005 -0.00101 0.00285
Tl16 0.00051 -0.00054 0.00040

Br23 moved by 0.00003 0.00492 0.01417; energy -267913.614132
Cl1 0.00038 0.00041 -0.00004
Cl2 -0.00035 -0.00007 0.00024
Cl3 -0.00028 0.00031 0.00035
Cl4 -0.00025 0.00170 0.00141
Sc1 0.00037 0.00139 0.00142
Sc2 0.00080 -0.00123 -0.00060
Fe1 -0.00035 -0.00093 0.00143
Fe2 0.00078 0.00175 -0.00023
Br1 0.00008 0.00077 0.00024
Br2 -0.00113 -0.00301 0.00018
Br3 0.00344 -0.00122 0.00019
Br4 -0.00087 -0.00026 -0.00054
Br5 0.00142 0.00081 0.00060
Br6 0.00072 0.00130 0.00078
Br7 0.00024 -0.00175 -0.00117
Br8 -0.00018 -0.00020 -0.00038
Br9 -0.00102 0.00053 0.00138
Br10 0.00058 -0.00023 -0.00117
Br11 -0.00012 -0.00131 0.00019
Br12 0.00002 0.00325 0.00035
Br13 -0.00276 -0.00144 0.00024
Br14 -0.00023 -0.00030 -0.00013
Br15 0.00038 -0.00115 0.00031
Br16 -0.00120 0.00060 0.00013
Br17 0.00040 0.00004 0.00006
Br18 0.00066 -0.00215 -0.00073
Br19 -0.00125 0.00136 0.00135
Br20 0.00126 -0.00309 0.00055
Br21 0.00005 -0.00034 -0.00095
Br22 0.00002 -0.00028 0.00079
Br23 -0.00023 0.00237 -0.02451
Br24 0.00004 0.00162 0.00115
Tl1 0.00054 -0.00034 -0.00044
Tl2 -0.00045 -0.00068 -0.00073
Tl3 -0.00010 -0.00107 -0.00194
Tl4 -0.00042 0.00097 0.00227
Tl5 -0.00043 -0.00100 -0.00033
Tl6 -0.00010 0.00106 0.00026
Tl7 0.00023 0.00126 -0.00067
Tl8 -0.00036 -0.00097 0.00039
Tl9 -0.00003 0.00001 0.00178
Tl10 -0.00034 0.00009 0.00169
Tl11 0.00038 -0.00025 -0.00093
Tl12 -0.00013 0.00128 -0.00024
Tl13 0.00008 -0.00137 -0.00035
Tl14 -0.00066 0.00222 0.00736
Tl15 0.00051 0.00134 0.01017
Tl16 -0.00011 -0.00184 -0.00118

Br23 moved by -0.00003 -0.00492 -0.01417; energy -267913.614133
Cl1 0.00064 0.00066 0.00038
Cl2 -0.00006 0.00032 0.00017
Cl3 -0.00047 0.00048 0.00073
Cl4 0.00027 0.00025 -0.00006
Sc1 0.00018 -0.00122 0.00018
Sc2 -0.00107 0.00102 -0.00093
Fe1 0.00102 0.00130 0.00116
Fe2 0.00089 -0.00029 -0.00106
Br1 -0.00020 -0.00049 -0.00109
Br2 0.00128 0.00200 -0.00140
Br3 -0.00338 -0.00019 -0.00088
Br4 0.00029 -0.00006 0.00093
Br5 -0.00146 -0.00014 -0.00125
Br6 -0.00179 -0.00075 -0.00085
Br7 -0.00055 0.00116 0.00049
Br8 0.00103 -0.00062 -0.00059
Br9 0.00170 -0.00037 -0.00054
Br10 -0.00061 0.00010 0.00022
Br11 -0.00006 -0.00057 -0.00159
Br12 0.00004 -0.00090 0.00142
Br13 0.00350 -0.00011 -0.00038
Br14 -0.00052 0.00012 -0.00136
Br15 -0.00058 0.00066 0.00135
Br16 -0.00144 0.00082 0.00011
Br17 -0.00097 -0.00023 -0.00036
Br18 0.00147 0.00089 0.00071
Br19 0.00168 -0.00096 -0.00097
Br20 -0.00097 0.00143 -0.00098
Br21 0.00095 0.00127 0.00069
Br22 0.00029 0.00005 -0.00037
Br23 0.00006 -0.00502 0.02538
Br24 0.00000 0.00134 -0.00119
Tl1 0.00028 -0.00037 0.00223
Tl2 -0.00016 -0.00053 0.00193
Tl3 -0.00022 0.00050 0.00156
Tl4 0.00003 -0.00004 -0.00200
Tl5 -0.00100 -0.00029 -0.00083
Tl6 -0.00019 -0.00005 0.00073
Tl7 0.00031 0.00008 0.00000
Tl8 0.00011 -0.00029 0.00000
Tl9 -0.00040 0.00031 -0.00261
Tl10 -0.00029 -0.00031 -0.00234
Tl11 0.00044 -0.00061 -0.00251
Tl12 -0.00012 0.00013 0.00234
Tl13 -0.00062 0.00039 0.00150
Tl14 0.00020 -0.00014 -0.00953
Tl15 -0.00022 -0.00082 -0.00919
Tl16 0.00070 0.00009 0.00066

Br24 moved by 0.01500 0.00001 0.00002; energy -267913.614059
Cl1 0.00032 0.00031 0.00019
Cl2 -0.00043 0.00022 0.00056
Cl3 -0.00059 0.00075 0.00053
Cl4 0.00610 0.00099 0.00018
Sc1 0.00103 -0.00054 0.00125
Sc2 -0.00144 0.00012 -0.00124
Fe1 -0.00044 -0.00037 0.00154
Fe2 0.00161 0.00113 -0.00112
Br1 0.00837 0.00017 0.00123
Br2 -0.00034 0.00014 -0.00001
Br3 0.00019 -0.00072 -0.00038
Br4 -0.00009 -0.00020 0.00038
Br5 0.00129 -0.00123 -0.00152
Br6 0.00024 0.00032 -0.00054
Br7 -0.00012 -0.00024 -0.00034
Br8 0.00091 -0.00031 0.00009
Br9 0.00141 0.00164 0.00144
Br10 0.00009 -0.00006 -0.00061
Br11 0.00174 -0.00074 -0.00068
Br12 0.00008 0.00116 0.00095
Br13 0.00058 -0.00068 0.00001
Br14 -0.00034 0.00250 -0.00231
Br15 -0.00026 -0.00027 0.00092
Br16 -0.00157 0.00068 -0.00035
Br17 0.00039 -0.00035 -0.00086
Br18 0.00111 -0.00068 -0.00001
Br19 0.00070 0.00016 0.00093
Br20 -0.00011 -0.00135 -0.00075
Br21 0.00038 0.00049 -0.00015
Br22 -0.00004 -0.00231 0.00181
Br23 0.00002 -0.00133 0.00049
Br24 -0.03222 0.00105 -0.00133
Tl1 0.00085 -0.00063 0.00073
Tl2 0.00064 0.00050 0.00052
Tl3 0.01104 -0.00094 0.00041
Tl4 -0.00028 0.00047 0.00014
Tl5 -0.00096 -0.00043 -0.00071
Tl6 -0.00054 0.00075 -0.00004
Tl7 -0.00009 0.00037 0.00016
Tl8 -0.00039 -0.00069 0.00018
Tl9 -0.00018 0.00031 -0.00059
Tl10 -0.00029 -0.00025 -0.00020
Tl11 0.00037 -0.00044 -0.00169
Tl12 -0.00064 0.00063 0.00105
Tl13 0.00039 -0.00028 0.00109
Tl14 0.00002 0.00064 -0.00108
Tl15 0.00037 0.00065 0.00039
Tl16 0.00109 -0.00110 -0.00065

Br24 moved by -0.01500 -0.00001 -0.00002; energy -267913.614062
Cl1 0.00069 0.00075 0.00017
Cl2 0.00002 0.00002 -0.00014
Cl3 -0.00017 0.00005 0.00054
Cl4 -0.00616 0.00095 0.00128
Sc1 -0.00049 0.00071 0.00031
Sc2 0.00115 -0.00034 -0.00028
Fe1 0.00110 0.00076 0.00104
Fe2 0.00004 0.00033 -0.00013
Br1 -0.00862 0.00014 -0.00224
Br2 0.00050 -0.00112 -0.00121
Br3 -0.00018 -0.00068 -0.00027
Br4 -0.00047 -0.00013 0.00000
Br5 -0.00133 0.00187 0.00085
Br6 -0.00134 0.00021 0.00042
Br7 -0.00019 -0.00033 -0.00033
Br8 -0.00002 -0.00051 -0.00107
Br9 -0.00073 -0.00145 -0.00059
Br10 -0.00011 -0.00006 -0.00032
Br11 -0.00192 -0.00115 -0.00072
Br12 0.00000 0.00119 0.00082
Br13 0.00012 -0.00087 -0.00019
Br14 -0.00042 -0.00266 0.00082
Br15 0.00007 -0.00019 0.00071
Br16 -0.00106 0.00076 0.00059
Br17 -0.00093 0.00016 0.00057
Br18 0.00101 -0.00060 -0.00002
Br19 -0.00031 0.00027 -0.00048
Br20 0.00043 -0.00035 0.00032
Br21 0.00061 0.00040 -0.00008
Br22 0.00035 0.00208 -0.00138
Br23 0.00013 -0.00133 0.00044
Br24 0.03162 0.00196 0.00134
Tl1 -0.00007 0.00001 0.00105
Tl2 -0.00132 -0.00182 0.00069
Tl3 -0.01046 0.00035 -0.00079
Tl4 -0.00013 0.00046 0.00014
Tl5 -0.00047 -0.00085 -0.00045
Tl6 0.00023 0.00026 0.00101
Tl7 0.00062 0.00096 -0.00083
Tl8 0.00014 -0.00058 0.00020
Tl9 -0.00028 0.00007 -0.00024
Tl10 -0.00038 -0.00003 -0.00044
Tl11 0.00044 -0.00041 -0.00175
Tl12 0.00041 0.00077 0.00104
Tl13 -0.00094 -0.00068 0.00006
Tl14 -0.00052 0.00129 -0.00053
Tl15 -0.00013 0.00001 -0.00004
Tl16 -0.00051 -0.00067 0.00013

Br24 moved by 0.00003 0.01500 0.00000; energy -267913.614187
Cl1 0.00071 0.00105 -0.00027
Cl2 -0.00014 0.00041 -0.00058
Cl3 -0.00059 0.00080 0.00014
Cl4 0.00102 0.00014 0.00012
Sc1 0.00095 -0.00231 0.00199
Sc2 0.00033 0.00143 -0.00089
Fe1 -0.00009 0.00160 0.00117
Fe2 0.00003 -0.00119 0.00028
Br1 -0.00139 -0.00081 -0.00105
Br2 -0.00043 0.00075 0.00023
Br3 0.00000 -0.00083 -0.00033
Br4 0.00024 -0.00051 0.00004
Br5 0.00111 -0.00053 0.00020
Br6 -0.00040 -0.00007 -0.00002
Br7 0.00011 0.00033 -0.00062
Br8 0.00101 -0.00077 0.00067
Br9 -0.00046 -0.00068 0.00072
Br10 -0.00056 -0.00036 -0.00068
Br11 -0.00036 0.00458 -0.00033
Br12 0.00005 0.00131 0.00044
Br13 0.00030 -0.00084 -0.00006
Br14 0.00116 0.00497 -0.00381
Br15 0.00003 0.00024 0.00039
Br16 -0.00146 0.00092 -0.00067
Br17 -0.00117 -0.00013 0.00136
Br18 0.00075 -0.00008 -0.00023
Br19 -0.00007 -0.00012 0.00033
Br20 0.00052 0.00027 0.00063
Br21 0.00040 0.00086 -0.00049
Br22 -0.00081 0.00448 -0.00284
Br23 0.00008 -0.00151 0.00067
Br24 -0.00036 -0.01657 0.00903
Tl1 0.00118 -0.00015 0.00089
Tl2 0.00023 0.00163 0.00028
Tl3 -0.00070 0.00064 0.00011
Tl4 -0.00022 0.00063 -0.00004
Tl5 -0.00063 -0.00060 -0.00020
Tl6 -0.00032 -0.00006 0.00021
Tl7 0.00037 -0.00004 -0.00057
Tl8 -0.00026 -0.00062 0.00061
Tl9 -0.00022 0.00019 -0.00009
Tl10 -0.00031 -0.00017 0.00003
Tl11 0.00042 -0.00054 -0.00100
Tl12 -0.00010 -0.00018 0.00043
Tl13 0.00013 0.00093 -0.00156
Tl14 -0.00048 0.00063 -0.00144
Tl15 0.00033 0.00018 -0.00047
Tl16 0.00012 0.00068 -0.00274

Br24 moved by -0.00003 -0.01500 0.00000; energy -267913.614142
Cl1 0.00030 0.00001 0.00063
Cl2 -0.00027 -0.00018 0.00098
Cl3 -0.00017 0.00001 0.00094
Cl4 -0.00101 0.00182 0.00119
Sc1 -0.00040 0.00248 -0.00041
Sc2 -0.00060 -0.00158 -0.00057
Fe1 0.00076 -0.00127 0.00136
Fe2 0.00164 0.00265 -0.00155
Br1 0.00127 0.00109 0.00024
Br2 0.00060 -0.00173 -0.00146
Br3 0.00002 -0.00056 -0.00031
Br4 -0.00081 0.00018 0.00032
Br5 -0.00119 0.00122 -0.00086
Br6 -0.00070 0.00060 -0.00007
Br7 -0.00041 -0.00089 -0.00007
Br8 -0.00015 -0.00005 -0.00166
Br9 0.00111 0.00082 0.00012
Br10 0.00052 0.00023 -0.00024
Br11 0.00013 -0.00646 -0.00107
Br12 0.00003 0.00103 0.00133
Br13 0.00040 -0.00073 -0.00013
Br14 -0.00185 -0.00502 0.00225
Br15 -0.00023 -0.00071 0.00126
Br16 -0.00116 0.00053 0.00091
Br17 0.00060 -0.00006 -0.00164
Br18 0.00138 -0.00121 0.00021
Br19 0.00046 0.00054 0.00008
Br20 -0.00021 -0.00197 -0.00105
Br21 0.00059 0.00004 0.00026
Br22 0.00118 -0.00482 0.00333
Br23 0.00008 -0.00115 0.00025
Br24 0.00069 0.01960 -0.00908
Tl1 -0.00048 -0.00033 0.00089
Tl2 -0.00104 -0.00315 0.00093
Tl3 0.00038 -0.00120 -0.00050
Tl4 -0.00018 0.00030 0.00031
Tl5 -0.00080 -0.00070 -0.00096
Tl6 0.00002 0.00106 0.00078
Tl7 0.00017 0.00139 -0.00012
Tl8 0.00001 -0.00063 -0.00024
Tl9 -0.00024 0.00018 -0.00074
Tl10 -0.00036 -0.00011 -0.00068
Tl11 0.00040 -0.00032 -0.00245
Tl12 -0.00013 0.00159 0.00166
Tl13 -0.00067 -0.00189 0.00266
Tl14 -0.00003 0.00132 -0.00018
Tl15 -0.00010 0.00047 0.00083
Tl16 0.00045 -0.00245 0.00228

Br24 moved by 0.00003 0.00492 0.01417; energy -267913.614150
Cl1 -0.00044 -0.00166 0.00084
Cl2 0.00016 -0.00143 -0.00046
Cl3 0.00049 -0.00181 0.00109
Cl4 -0.00246 0.00048 0.00077
Sc1 0.00038 0.00164 0.00113
Sc2 0.00095 -0.00124 -0.00045
Fe1 -0.00034 -0.00096 0.00133
Fe2 0.00083 0.00194 -0.00026
Br1 0.00350 -0.00048 0.00024
Br2 -0.00002 -0.00062 -0.00079
Br3 0.00015 -0.00004 0.00037
Br4 -0.00172 0.00028 0.00114
Br5 0.00059 0.00015 -0.00093
Br6 -0.00124 0.00050 0.00013
Br7 -0.00025 -0.00044 -0.00020
Br8 0.00180 0.00067 0.00051
Br9 -0.00022 0.00001 -0.00037
Br10 0.00139 0.00040 0.00044
Br11 -0.00013 0.00094 -0.00112
Br12 0.00004 0.00079 0.00173
Br13 0.00012 -0.00006 0.00064
Br14 -0.00086 -0.00106 -0.00144
Br15 -0.00020 -0.00041 0.00140
Br16 -0.00189 -0.00091 -0.00064
Br17 -0.00200 0.00129 0.00136
Br18 0.00116 -0.00076 0.00007
Br19 0.00121 0.00038 0.00035
Br20 0.00024 -0.00101 -0.00043
Br21 0.00061 0.00018 0.00056
Br22 0.00067 -0.00112 -0.00026
Br23 0.00010 -0.00119 0.00163
Br24 -0.00127 0.00410 -0.02317
Tl1 0.00066 -0.00063 0.00287
Tl2 0.00001 0.00011 0.00254
Tl3 -0.00055 0.00037 0.00214
Tl4 -0.00017 -0.00030 -0.00160
Tl5 -0.00077 -0.00003 -0.00086
Tl6 -0.00036 0.00012 0.00064
Tl7 0.00055 0.00032 -0.00005
Tl8 -0.00017 0.00004 -0.00013
Tl9 -0.00016 0.00023 -0.00180
Tl10 -0.00041 -0.00019 -0.00167
Tl11 0.00042 0.00019 -0.00303
Tl12 -0.00016 0.00087 0.00183
Tl13 -0.00043 0.00046 0.00857
Tl14 -0.00071 0.00003 -0.00169
Tl15 0.00046 -0.00056 -0.00077
Tl16 0.00046 0.00038 0.00782

Br24 moved by -0.00003 -0.00492 -0.01417; energy -267913.614136
Cl1 0.00147 0.00277 -0.00047
Cl2 -0.00058 0.00171 0.00089
Cl3 -0.00123 0.00256 -0.00002
Cl4 0.00244 0.00146 0.00053
Sc1 0.00014 -0.00149 0.00037
Sc2 -0.00122 0.00105 -0.00098
Fe1 0.00102 0.00132 0.00116
Fe2 0.00081 -0.00046 -0.00094
Br1 -0.00366 0.00078 -0.00104
Br2 0.00019 -0.00035 -0.00041
Br3 -0.00014 -0.00135 -0.00100
Br4 0.00112 -0.00060 -0.00077
Br5 -0.00066 0.00052 0.00031
Br6 0.00016 0.00003 -0.00024
Br7 -0.00005 -0.00012 -0.00046
Br8 -0.00096 -0.00152 -0.00153
Br9 0.00088 0.00016 0.00119
Br10 -0.00146 -0.00054 -0.00136
Br11 -0.00003 -0.00283 -0.00029
Br12 0.00004 0.00155 0.00004
Br13 0.00058 -0.00150 -0.00084
Br14 0.00011 0.00085 0.00000
Br15 0.00001 -0.00004 0.00022
Br16 -0.00074 0.00230 0.00086
Br17 0.00139 -0.00144 -0.00161
Br18 0.00096 -0.00052 -0.00010
Br19 -0.00079 0.00005 0.00008
Br20 0.00008 -0.00070 -0.00001
Br21 0.00039 0.00071 -0.00077
Br22 -0.00036 0.00092 0.00064
Br23 0.00006 -0.00147 -0.00071
Br24 0.00162 -0.00116 0.02313
Tl1 0.00014 -0.00002 -0.00110
Tl2 -0.00066 -0.00137 -0.00133
Tl3 0.00022 -0.00093 -0.00253
Tl4 -0.00023 0.00122 0.00187
Tl5 -0.00067 -0.00126 -0.00028
Tl6 0.00006 0.00088 0.00031
Tl7 -0.00001 0.00102 -0.00060
Tl8 -0.00008 -0.00130 0.00049
Tl9 -0.00031 0.00014 0.00096
Tl10 -0.00026 -0.00009 0.00104
Tl11 0.00040 -0.00105 -0.00041
Tl12 -0.00008 0.00053 0.00027
Tl13 -0.00015 -0.00129 -0.00799
Tl14 0.00019 0.00190 0.00008
Tl15 -0.00023 0.00123 0.00112
Tl16 0.00008 -0.00227 -0.00780

Tl1 moved by 0.01500 0.00001 0.00002; energy -267913.614205
Cl1 0.00044 0.00078 0.00117
Cl2 0.00159 0.00017 0.00078
Cl3 -0.00055 0.00020 0.00037
Cl4 0.00021 -0.00006 0.00072
Sc1 -0.00141 0.00338 -0.00434
Sc2 -0.00195 0.00294 -0.00539
Fe1 0.00110 0.00174 0.00336
Fe2 0.00161 0.00240 0.00148
Br1 0.00065 0.00106 -0.00044
Br2 0.00023 -0.00165 -0.00062
Br3 -0.00021 -0.00084 -0.00043
Br4 0.00009 -0.00058 0.00072
Br5 -0.00011 0.00018 -0.00043
Br6 -0.00139 0.00043 -0.00017
Br7 -0.00091 -0.00095 0.00015
Br8 0.00124 -0.00033 -0.00058
Br9 0.00263 -0.00139 0.00149
Br10 0.00025 0.00018 -0.00081
Br11 0.00079 -0.00127 -0.00062
Br12 0.00011 0.00118 0.00092
Br13 0.00028 -0.00058 0.00068
Br14 0.00321 -0.00147 -0.00015
Br15 0.00013 0.00002 0.00043
Br16 -0.00054 0.00076 0.00005
Br17 0.00111 -0.00013 0.00067
Br18 0.00026 -0.00047 -0.00014
Br19 -0.00052 -0.00044 0.00070
Br20 0.00077 -0.00022 -0.00019
Br21 0.00088 -0.00005 0.00046
Br22 0.00005 -0.00035 0.00011
Br23 0.00012 -0.00134 0.00060
Br24 0.00050 0.00228 -0.00003
Tl1 -0.01314 -0.00078 0.00237
Tl2 -0.00197 -0.00195 0.00065
Tl3 0.00281 0.00032 0.00042
Tl4 -0.00048 0.00047 0.00001
Tl5 -0.00050 -0.00041 -0.00076
Tl6 -0.00065 0.00010 0.00177
Tl7 -0.00106 -0.00071 -0.00279
Tl8 0.00138 -0.00122 0.00061
Tl9 -0.00005 0.00040 -0.00071
Tl10 -0.00007 -0.00040 -0.00046
Tl11 0.00011 -0.00043 -0.00190
Tl12 0.00329 0.00138 0.00168
Tl13 -0.00177 -0.00218 -0.00163
Tl14 0.00119 0.00037 -0.00049
Tl15 0.00039 0.00060 -0.00006
Tl16 -0.00008 -0.00112 0.00077

Tl1 moved by -0.01500 -0.00001 -0.00002; energy -267913.614193
Cl1 0.00059 0.00030 -0.00080
Cl2 -0.00197 0.00010 -0.00036
Cl3 -0.00020 0.00059 0.00071
Cl4 -0.00020 0.00202 0.00061
Sc1 0.00188 -0.00318 0.00582
Sc2 0.00175 -0.00316 0.00397
Fe1 -0.00043 -0.00137 -0.00081
Fe2 0.00005 -0.00094 -0.00273
Br1 -0.00080 -0.00086 -0.00047
Br2 -0.00005 0.00066 -0.00060
Br3 0.00022 -0.00056 -0.00022
Br4 -0.00068 0.00025 -0.00035
Br5 0.00004 0.00048 -0.00021
Br6 0.00029 0.00010 0.00007
Br7 0.00060 0.00038 -0.00082
Br8 -0.00036 -0.00049 -0.00039
Br9 -0.00224 0.00156 -0.00057
Br10 -0.00029 -0.00030 -0.00011
Br11 -0.00103 -0.00050 -0.00079
Br12 -0.00002 0.00116 0.00086
Br13 0.00042 -0.00098 -0.00088
Br14 -0.00364 0.00128 -0.00142
Br15 -0.00032 -0.00048 0.00120
Br16 -0.00209 0.00066 0.00017
Br17 -0.00170 -0.00006 -0.00098
Br18 0.00187 -0.00081 0.00011
Br19 0.00091 0.00088 -0.00028
Br20 -0.00043 -0.00141 -0.00018
Br21 0.00012 0.00093 -0.00068
Br22 0.00027 0.00013 0.00029
Br23 0.00004 -0.00132 0.00033
Br24 -0.00041 0.00063 -0.00001
Tl1 0.01392 0.00004 -0.00056
Tl2 0.00135 0.00074 0.00055
Tl3 -0.00314 -0.00091 -0.00081
Tl4 0.00008 0.00045 0.00026
Tl5 -0.00093 -0.00087 -0.00039
Tl6 0.00036 0.00090 -0.00080
Tl7 0.00163 0.00205 0.00212
Tl8 -0.00161 -0.00004 -0.00025
Tl9 -0.00041 -0.00002 -0.00012
Tl10 -0.00060 0.00012 -0.00018
Tl11 0.00070 -0.00043 -0.00153
Tl12 -0.00352 0.00005 0.00043
Tl13 0.00120 0.00121 0.00277
Tl14 -0.00171 0.00157 -0.00111
Tl15 -0.00016 0.00007 0.00042
Tl16 0.00066 -0.00063 -0.00128

Tl1 moved by 0.00003 0.01500 0.00000; energy -267913.614195
Cl1 0.00025 0.00150 0.00047
Cl2 -0.00069 0.00107 -0.00003
Cl3 -0.00050 -0.00053 0.00014
Cl4 -0.00049 0.00030 0.00171
Sc1 0.00270 -0.00116 -0.00136
Sc2 0.00212 -0.00065 -0.00289
Fe1 0.00134 0.00413 0.00403
Fe2 0.00179 0.00453 0.00211
Br1 0.00152 0.00084 -0.00086
Br2 -0.00042 -0.00128 0.00051
Br3 -0.00013 -0.00173 -0.00063
Br4 -0.00054 -0.00046 0.00069
Br5 -0.00030 -0.00130 0.00021
Br6 -0.00085 0.00006 -0.00068
Br7 -0.00029 -0.00010 0.00010
Br8 0.00064 -0.00150 -0.00053
Br9 0.00035 0.00151 0.00018
Br10 -0.00017 0.00015 -0.00129
Br11 -0.00151 0.00157 -0.00113
Br12 0.00014 0.00121 0.00073
Br13 0.00017 0.00024 0.00016
Br14 -0.00021 0.00143 -0.00119
Br15 -0.00022 0.00003 -0.00008
Br16 -0.00115 -0.00029 0.00005
Br17 -0.00073 0.00061 -0.00078
Br18 0.00071 -0.00080 -0.00066
Br19 0.00007 0.00025 0.00065
Br20 0.00170 -0.00036 -0.00048
Br21 0.00023 0.00025 0.00047
Br22 -0.00006 -0.00165 0.00069
Br23 0.00020 -0.00133 0.00048
Br24 -0.00024 0.00146 -0.00037
Tl1 0.00002 -0.01365 -0.00223
Tl2 0.00092 0.00366 0.00044
Tl3 -0.00138 -0.00011 -0.00051
Tl4 -0.00029 0.00047 -0.00015
Tl5 -0.00052 0.00036 -0.00067
Tl6 -0.00055 0.00257 -0.00204
Tl7 -0.00104 -0.00044 0.00396
Tl8 0.00009 -0.00215 0.00065
Tl9 -0.00001 0.00051 -0.00078
Tl10 -0.00008 -0.00049 0.00030
Tl11 0.00028 -0.00045 -0.00186
Tl12 -0.00158 0.00070 0.00075
Tl13 -0.00163 -0.00103 0.00462
Tl14 -0.00015 -0.00048 -0.00049
Tl15 0.00043 0.00142 -0.00013
Tl16 0.00005 0.00113 -0.00231

Tl1 moved by -0.00003 -0.01500 0.00000; energy -267913.614206
Cl1 0.00076 -0.00043 -0.00012
Cl2 0.00029 -0.00080 0.00041
Cl3 -0.00025 0.00133 0.00094
Cl4 0.00051 0.00164 -0.00040
Sc1 -0.00218 0.00125 0.00292
Sc2 -0.00238 0.00052 0.00141
Fe1 -0.00067 -0.00378 -0.00151
Fe2 -0.00014 -0.00305 -0.00334
Br1 -0.00176 -0.00068 -0.00009
Br2 0.00058 0.00032 -0.00171
Br3 0.00014 0.00033 -0.00001
Br4 -0.00004 0.00012 -0.00031
Br5 0.00025 0.00196 -0.00085
Br6 -0.00024 0.00047 0.00059
Br7 -0.00001 -0.00045 -0.00078
Br8 0.00023 0.00067 -0.00044
Br9 0.00030 -0.00135 0.00068
Br10 0.00013 -0.00028 0.00037
Br11 0.00114 -0.00312 -0.00028
Br12 -0.00005 0.00114 0.00103
Br13 0.00053 -0.00179 -0.00035
Br14 -0.00052 -0.00159 -0.00031
Br15 0.00003 -0.00049 0.00170
Br16 -0.00148 0.00171 0.00017
Br17 0.00016 -0.00080 0.00051
Br18 0.00141 -0.00049 0.00063
Br19 0.00031 0.00017 -0.00023
Br20 -0.00129 -0.00123 0.00016
Br21 0.00076 0.00065 -0.00070
Br22 0.00037 0.00144 -0.00029
Br23 -0.00004 -0.00133 0.00045
Br24 0.00040 0.00127 0.00034
Tl1 0.00088 0.01287 0.00401
Tl2 -0.00154 -0.00487 0.00077
Tl3 0.00108 -0.00045 0.00014
Tl4 -0.00011 0.00045 0.00041
Tl5 -0.00092 -0.00164 -0.00047
Tl6 0.00025 -0.00156 0.00298
Tl7 0.00157 0.00174 -0.00459
Tl8 -0.00035 0.00090 -0.00027
Tl9 -0.00044 -0.00013 -0.00005
Tl10 -0.00059 0.00021 -0.00094
Tl11 0.00054 -0.00041 -0.00157
Tl12 0.00133 0.00069 0.00134
Tl13 0.00110 0.00009 -0.00352
Tl14 -0.00036 0.00241 -0.00113
Tl15 -0.00019 -0.00075 0.00048
Tl16 0.00053 -0.00289 0.00182

Tl1 moved by 0.00003 0.00492 0.01417; energy -267913.614123
Cl1 0.00104 0.00034 -0.00095
Cl2 0.00188 0.00057 0.00357
Cl3 -0.00044 -0.00028 -0.00040
Cl4 0.00021 0.00232 0.00171
Sc1 -0.00460 -0.00431 0.00294
Sc2 -0.00412 -0.00382 0.00077
Fe1 0.00115 0.00353 0.00400
Fe2 0.00165 0.00415 0.00229
Br1 0.00113 0.00102 -0.00060
Br2 0.00035 0.00090 0.00042
Br3 0.00004 -0.00131 -0.00120
Br4 -0.00013 0.00072 -0.00086
Br5 -0.00057 -0.00052 0.00043
Br6 -0.00054 -0.00034 -0.00045
Br7 0.00043 0.00048 -0.00045
Br8 0.00045 -0.00128 -0.00078
Br9 0.00054 0.00058 0.00134
Br10 -0.00003 -0.00044 -0.00158
Br11 -0.00086 0.00015 0.00118
Br12 -0.00004 0.00147 -0.00058
Br13 0.00074 -0.00089 -0.00112
Br14 -0.00040 0.00040 0.00022
Br15 -0.00010 -0.00058 -0.00037
Br16 -0.00122 -0.00013 -0.00022
Br17 0.00128 -0.00059 0.00518
Br18 0.00096 -0.00120 -0.00043
Br19 0.00075 0.00088 0.00013
Br20 0.00144 0.00004 -0.00024
Br21 0.00057 0.00137 -0.00116
Br22 -0.00042 -0.00092 0.00104
Br23 -0.00001 -0.00100 -0.00098
Br24 -0.00022 0.00150 0.00185
Tl1 0.00166 -0.00764 -0.02314
Tl2 -0.00011 0.00050 -0.00063
Tl3 -0.00028 -0.00052 -0.00196
Tl4 -0.00037 0.00071 0.00221
Tl5 -0.00073 -0.00058 -0.00007
Tl6 0.00056 -0.00054 -0.00035
Tl7 -0.00192 0.00373 0.00253
Tl8 0.00108 -0.00100 0.00181
Tl9 -0.00044 -0.00004 0.00062
Tl10 -0.00011 0.00030 0.00120
Tl11 0.00030 -0.00009 0.00039
Tl12 -0.00035 0.00040 -0.00078
Tl13 -0.00229 0.00297 0.00321
Tl14 0.00105 0.00063 0.00066
Tl15 0.00008 0.00035 0.00071
Tl16 0.00096 -0.00198 -0.00113

Tl1 moved by -0.00003 -0.00492 -0.01417; energy -267913.614101
Cl1 -0.00002 0.00073 0.00130
Cl2 -0.00232 -0.00024 -0.00348
Cl3 -0.00032 0.00107 0.00148
Cl4 -0.00020 -0.00036 -0.00036
Sc1 0.00520 0.00450 -0.00137
Sc2 0.00380 0.00362 -0.00227
Fe1 -0.00048 -0.00318 -0.00146
Fe2 0.00001 -0.00267 -0.00353
Br1 -0.00135 -0.00088 -0.00032
Br2 -0.00018 -0.00188 -0.00164
Br3 -0.00002 -0.00008 0.00055
Br4 -0.00045 -0.00105 0.00123
Br5 0.00051 0.00119 -0.00108
Br6 -0.00056 0.00087 0.00035
Br7 -0.00074 -0.00105 -0.00023
Br8 0.00042 0.00047 -0.00020
Br9 0.00010 -0.00043 -0.00047
Br10 -0.00001 0.00032 0.00065
Br11 0.00064 -0.00198 -0.00258
Br12 0.00012 0.00087 0.00236
Br13 -0.00003 -0.00066 0.00094
Br14 -0.00031 -0.00056 -0.00173
Br15 -0.00011 0.00012 0.00200
Br16 -0.00141 0.00154 0.00046
Br17 -0.00182 0.00029 -0.00510
Br18 0.00116 -0.00009 0.00040
Br19 -0.00036 -0.00045 0.00030
Br20 -0.00102 -0.00158 -0.00010
Br21 0.00041 -0.00049 0.00094
Br22 0.00072 0.00070 -0.00063
Br23 0.00016 -0.00165 0.00191
Br24 0.00029 0.00143 -0.00189
Tl1 -0.00085 0.00695 0.02487
Tl2 -0.00051 -0.00171 0.00183
Tl3 -0.00005 -0.00004 0.00158
Tl4 -0.00003 0.00021 -0.00193
Tl5 -0.00071 -0.00070 -0.00108
Tl6 -0.00086 0.00156 0.00133
Tl7 0.00241 -0.00234 -0.00316
Tl8 -0.00135 -0.00026 -0.00144
Tl9 -0.00002 0.00042 -0.00146
Tl10 -0.00055 -0.00058 -0.00184
Tl11 0.00052 -0.00077 -0.00384
Tl12 0.00013 0.00100 0.00286
Tl13 0.00180 -0.00401 -0.00210
Tl14 -0.00154 0.00130 -0.00228
Tl15 0.00015 0.00031 -0.00035
Tl16 -0.00037 0.00022 0.00061

Tl2 moved by 0.01500 0.00001 0.00002; energy -267913.614191
Cl1 0.00022 0.00088 0.00048
Cl2 0.00055 0.00026 0.00032
Cl3 -0.00042 0.00022 -0.00028
Cl4 0.00095 0.00084 0.00100
Sc1 0.00099 -0.00171 -0.00141
Sc2 0.00059 -0.00226 -0.00315
Fe1 -0.00138 -0.00250 0.00531
Fe2 -0.00081 -0.00173 0.00298
Br1 0.00004 0.00109 -0.00044
Br2 0.00136 -0.00168 -0.00098
Br3 -0.00002 -0.00096 -0.00106
Br4 -0.00002 -0.00038 0.00053
Br5 0.00367 0.00179 -0.00064
Br6 -0.00127 0.00085 -0.00047
Br7 -0.00096 -0.00044 -0.00019
Br8 0.00170 -0.00035 -0.00112
Br9 0.00019 0.00025 0.00054
Br10 0.00039 0.00036 -0.00100
Br11 0.00049 -0.00154 -0.00064
Br12 0.00011 0.00119 0.00077
Br13 0.00011 -0.00046 0.00012
Br14 -0.00055 0.00008 -0.00060
Br15 0.00026 0.00017 0.00028
Br16 -0.00017 0.00074 -0.00022
Br17 0.00048 -0.00011 -0.00010
Br18 0.00039 -0.00014 -0.00041
Br19 -0.00067 0.00005 0.00035
Br20 0.00021 0.00000 -0.00014
Br21 0.00072 0.00024 0.00026
Br22 0.00281 0.00107 -0.00058
Br23 0.00012 -0.00130 0.00030
Br24 0.00104 0.00217 0.00011
Tl1 -0.00125 0.00088 0.00068
Tl2 -0.01426 -0.00065 0.00005
Tl3 0.00319 -0.00098 -0.00086
Tl4 -0.00051 0.00047 0.00035
Tl5 0.00069 -0.00001 -0.00096
Tl6 -0.00160 0.00177 0.00234
Tl7 -0.00018 0.00098 -0.00139
Tl8 0.00014 -0.00096 0.00044
Tl9 0.00000 0.00040 -0.00026
Tl10 -0.00008 -0.00036 0.00003
Tl11 0.00010 -0.00042 -0.00153
Tl12 0.00287 0.00019 0.00051
Tl13 -0.00079 -0.00015 -0.00066
Tl14 0.00003 0.00068 -0.00056
Tl15 0.00158 0.00094 -0.00015
Tl16 -0.00102 0.00052 0.00205

Tl2 moved by -0.01500 -0.00001 -0.00002; energy -267913.614200
Cl1 0.00080 0.00019 -0.00013
Cl2 -0.00096 -0.00001 0.00010
Cl3 -0.00033 0.00057 0.00134
Cl4 -0.00097 0.00119 0.00040
Sc1 -0.00046 0.00188 0.00296
Sc2 -0.00086 0.00206 0.00167
Fe1 0.00211 0.00289 -0.00282
Fe2 0.00241 0.00317 -0.00417
Br1 -0.00017 -0.00081 -0.00040
Br2 -0.00116 0.00061 -0.00030
Br3 0.00003 -0.00043 0.00043
Br4 -0.00056 0.00005 -0.00016
Br5 -0.00403 -0.00114 -0.00013
Br6 0.00017 -0.00033 0.00037
Br7 0.00066 -0.00012 -0.00048
Br8 -0.00086 -0.00047 0.00015
Br9 0.00046 -0.00009 0.00029
Br10 -0.00044 -0.00049 0.00008
Br11 -0.00071 -0.00041 -0.00076
Br12 -0.00003 0.00116 0.00100
Br13 0.00060 -0.00109 -0.00031
Br14 -0.00020 -0.00026 -0.00087
Br15 -0.00045 -0.00063 0.00135
Br16 -0.00243 0.00067 0.00045
Br17 -0.00104 -0.00008 -0.00021
Br18 0.00173 -0.00114 0.00038
Br19 0.00106 0.00038 0.00007
Br20 0.00011 -0.00169 -0.00028
Br21 0.00027 0.00066 -0.00049
Br22 -0.00226 -0.00129 0.00107
Br23 0.00004 -0.00137 0.00063
Br24 -0.00093 0.00090 -0.00015
Tl1 0.00208 -0.00159 0.00110
Tl2 0.01369 -0.00059 0.00120
Tl3 -0.00352 0.00044 0.00049
Tl4 0.00011 0.00046 -0.00007
Tl5 -0.00211 -0.00127 -0.00018
Tl6 0.00133 -0.00076 -0.00137
Tl7 0.00073 0.00037 0.00073
Tl8 -0.00039 -0.00030 -0.00007
Tl9 -0.00046 -0.00002 -0.00058
Tl10 -0.00059 0.00008 -0.00067
Tl11 0.00072 -0.00044 -0.00191
Tl12 -0.00311 0.00120 0.00158
Tl13 0.00024 -0.00083 0.00180
Tl14 -0.00055 0.00125 -0.00105
Tl15 -0.00136 -0.00028 0.00050
Tl16 0.00157 -0.00228 -0.00256

Tl2 moved by 0.00003 0.01500 0.00000; energy -267913.614194
Cl1 0.00077 -0.00069 -0.00034
Cl2 -0.00051 -0.00102 0.00013
Cl3 -0.00018 0.00121 0.00081
Cl4 -0.00094 0.00104 -0.00021
Sc1 -0.00080 0.00443 0.00370
Sc2 -0.00134 0.00452 0.00254
Fe1 -0.00135 -0.00105 -0.00044
Fe2 -0.00083 -0.00006 -0.00217
Br1 0.00042 -0.00038 0.00087
Br2 -0.00157 0.00037 -0.00074
Br3 0.00019 0.00016 -0.00010
Br4 -0.00016 0.00004 -0.00073
Br5 -0.00022 0.00166 -0.00066
Br6 -0.00049 0.00048 0.00038
Br7 0.00027 -0.00053 -0.00102
Br8 0.00078 0.00036 -0.00134
Br9 0.00046 -0.00159 0.00088
Br10 0.00022 -0.00020 -0.00002
Br11 0.00038 -0.00075 -0.00080
Br12 -0.00008 0.00114 0.00092
Br13 0.00052 -0.00195 -0.00052
Br14 -0.00019 -0.00181 -0.00025
Br15 0.00013 -0.00043 0.00126
Br16 -0.00091 0.00144 -0.00072
Br17 -0.00050 -0.00113 -0.00023
Br18 0.00118 -0.00049 0.00041
Br19 0.00043 0.00006 -0.00043
Br20 0.00059 -0.00135 0.00082
Br21 0.00065 0.00061 -0.00108
Br22 0.00014 0.00108 0.00004
Br23 -0.00004 -0.00133 0.00038
Br24 0.00128 0.00404 -0.00007
Tl1 -0.00094 0.00391 0.00058
Tl2 -0.00040 -0.01363 -0.00253
Tl3 0.00124 -0.00022 -0.00053
Tl4 -0.00009 0.00046 -0.00006
Tl5 -0.00096 -0.00213 -0.00019
Tl6 0.00119 -0.00031 0.00429
Tl7 0.00061 0.00264 -0.00260
Tl8 -0.00042 0.00054 -0.00013
Tl9 -0.00048 -0.00016 0.00024
Tl10 -0.00056 0.00016 -0.00068
Tl11 0.00051 -0.00041 -0.00198
Tl12 0.00103 0.00088 0.00068
Tl13 0.00005 0.00143 -0.00186
Tl14 -0.00048 0.00201 -0.00101
Tl15 -0.00020 -0.00114 0.00072
Tl16 0.00163 -0.00193 0.00380

Tl2 moved by -0.00003 -0.01500 0.00000; energy -267913.614212
Cl1 0.00025 0.00177 0.00070
Cl2 0.00010 0.00127 0.00029
Cl3 -0.00057 -0.00042 0.00027
Cl4 0.00086 0.00103 0.00165
Sc1 0.00135 -0.00428 -0.00217
Sc2 0.00106 -0.00470 -0.00399
Fe1 0.00203 0.00135 0.00299
Fe2 0.00247 0.00159 0.00092
Br1 -0.00054 0.00068 -0.00169
Br2 0.00185 -0.00147 -0.00059
Br3 -0.00017 -0.00156 -0.00055
Br4 -0.00042 -0.00037 0.00110
Br5 0.00014 -0.00098 -0.00001
Br6 -0.00061 0.00005 -0.00048
Br7 -0.00058 -0.00004 0.00035
Br8 0.00008 -0.00118 0.00033
Br9 0.00020 0.00177 -0.00005
Br10 -0.00026 0.00009 -0.00091
Br11 -0.00068 -0.00138 -0.00061
Br12 0.00017 0.00120 0.00086
Br13 0.00018 0.00040 0.00032
Br14 -0.00056 0.00163 -0.00122
Br15 -0.00032 -0.00004 0.00037
Br16 -0.00171 -0.00003 0.00098
Br17 -0.00006 0.00095 -0.00007
Br18 0.00094 -0.00080 -0.00043
Br19 -0.00003 0.00037 0.00085
Br20 -0.00028 -0.00035 -0.00127
Br21 0.00034 0.00028 0.00087
Br22 0.00018 -0.00131 0.00039
Br23 0.00020 -0.00133 0.00054
Br24 -0.00105 -0.00074 0.00003
Tl1 0.00176 -0.00462 0.00119
Tl2 -0.00030 0.01234 0.00375
Tl3 -0.00154 -0.00036 0.00014
Tl4 -0.00030 0.00046 0.00034
Tl5 -0.00048 0.00083 -0.00097
Tl6 -0.00150 0.00135 -0.00336
Tl7 -0.00007 -0.00130 0.00196
Tl8 0.00017 -0.00180 0.00049
Tl9 0.00002 0.00054 -0.00108
Tl10 -0.00011 -0.00043 0.00004
Tl11 0.00031 -0.00045 -0.00147
Tl12 -0.00128 0.00054 0.00142
Tl13 -0.00059 -0.00240 0.00297
Tl14 -0.00004 -0.00007 -0.00060
Tl15 0.00043 0.00182 -0.00035
Tl16 -0.00104 0.00013 -0.00428

Tl2 moved by 0.00003 0.00492 0.01417; energy -267913.614117
Cl1 0.00062 -0.00038 -0.00094
Cl2 -0.00037 -0.00072 -0.00009
Cl3 -0.00081 0.00036 -0.00039
Cl4 -0.00072 0.00078 0.00027
Sc1 -0.00068 0.00395 0.00388
Sc2 -0.00131 0.00456 0.00271
Fe1 0.00380 -0.00328 0.00259
Fe2 0.00404 -0.00256 0.00041
Br1 -0.00026 0.00134 0.00056
Br2 -0.00137 0.00054 -0.00031
Br3 -0.00031 -0.00086 -0.00122
Br4 -0.00027 -0.00054 -0.00114
Br5 0.00075 0.00100 0.00076
Br6 -0.00112 0.00097 -0.00009
Br7 -0.00006 -0.00079 -0.00087
Br8 -0.00120 -0.00047 0.00438
Br9 0.00080 -0.00083 0.00127
Br10 -0.00011 0.00086 -0.00143
Br11 0.00020 -0.00083 0.00125
Br12 0.00014 0.00147 -0.00061
Br13 0.00038 -0.00165 -0.00119
Br14 0.00013 -0.00099 0.00007
Br15 -0.00021 0.00062 -0.00014
Br16 -0.00288 0.00042 0.00471
Br17 -0.00040 -0.00103 -0.00036
Br18 0.00055 0.00005 -0.00002
Br19 0.00016 -0.00032 -0.00022
Br20 -0.00004 0.00033 0.00084
Br21 0.00051 0.00007 -0.00140
Br22 0.00022 0.00048 0.00093
Br23 0.00015 -0.00103 -0.00100
Br24 0.00034 0.00198 0.00200
Tl1 0.00001 0.00089 -0.00039
Tl2 -0.00086 -0.00782 -0.02353
Tl3 0.00030 -0.00055 -0.00207
Tl4 -0.00008 0.00075 0.00225
Tl5 -0.00189 -0.00115 0.00101
Tl6 0.00180 0.00321 0.00305
Tl7 -0.00041 -0.00033 -0.00134
Tl8 -0.00006 -0.00065 0.00068
Tl9 -0.00049 0.00055 0.00112
Tl10 -0.00010 -0.00037 0.00073
Tl11 0.00055 -0.00009 0.00039
Tl12 0.00012 0.00052 -0.00078
Tl13 -0.00102 -0.00157 -0.00051
Tl14 -0.00015 0.00097 -0.00033
Tl15 -0.00104 -0.00010 0.00175
Tl16 0.00265 0.00225 0.00275

Tl2 moved by -0.00003 -0.00492 -0.01417; energy -267913.614106
Cl1 0.00039 0.00146 0.00129
Cl2 -0.00004 0.00098 0.00050
Cl3 0.00006 0.00044 0.00147
Cl4 0.00063 0.00131 0.00116
Sc1 0.00122 -0.00380 -0.00233
Sc2 0.00104 -0.00472 -0.00418
Fe1 -0.00317 0.00366 -0.00003
Fe2 -0.00235 0.00402 -0.00168
Br1 0.00014 -0.00105 -0.00142
Br2 0.00165 -0.00167 -0.00100
Br3 0.00032 -0.00054 0.00057
Br4 -0.00031 0.00021 0.00151
Br5 -0.00086 -0.00032 -0.00145
Br6 0.00003 -0.00044 -0.00001
Br7 -0.00025 0.00023 0.00019
Br8 0.00210 -0.00027 -0.00574
Br9 -0.00014 0.00099 -0.00043
Br10 0.00007 -0.00099 0.00050
Br11 -0.00041 -0.00110 -0.00266
Br12 -0.00005 0.00087 0.00238
Br13 0.00033 0.00009 0.00100
Br14 -0.00088 0.00082 -0.00155
Br15 0.00001 -0.00108 0.00177
Br16 0.00023 0.00091 -0.00416
Br17 -0.00016 0.00084 0.00007
Br18 0.00157 -0.00134 -0.00001
Br19 0.00023 0.00074 0.00064
Br20 0.00036 -0.00203 -0.00125
Br21 0.00047 0.00082 0.00117
Br22 0.00012 -0.00071 -0.00048
Br23 0.00001 -0.00163 0.00193
Br24 -0.00026 0.00103 -0.00205
Tl1 0.00081 -0.00160 0.00217
Tl2 0.00024 0.00661 0.02478
Tl3 -0.00064 -0.00002 0.00169
Tl4 -0.00032 0.00017 -0.00198
Tl5 0.00044 -0.00014 -0.00216
Tl6 -0.00214 -0.00226 -0.00211
Tl7 0.00094 0.00166 0.00066
Tl8 -0.00019 -0.00062 -0.00030
Tl9 0.00003 -0.00017 -0.00195
Tl10 -0.00057 0.00009 -0.00137
Tl11 0.00026 -0.00077 -0.00383
Tl12 -0.00034 0.00089 0.00288
Tl13 0.00048 0.00060 0.00167
Tl14 -0.00036 0.00098 -0.00129
Tl15 0.00129 0.00076 -0.00139
Tl16 -0.00202 -0.00395 -0.00322

Tl3 moved by 0.01500 0.00001 0.00002; energy -267913.614106
Cl1 0.00079 0.00056 -0.00010
Cl2 -0.00090 0.00013 0.00012
Cl3 -0.00010 0.00035 0.00089
Cl4 0.00107 -0.00070 -0.00046
Sc1 0.00086 -0.00091 0.00234
Sc2 -0.00059 0.00274 0.00620
Fe1 -0.00038 -0.00172 -0.00398
Fe2 0.00153 0.00184 -0.00226
Br1 0.00327 0.00193 -0.00135
Br2 -0.00009 -0.00018 -0.00075
Br3 0.00021 -0.00022 0.00033
Br4 -0.00057 0.00012 -0.00068
Br5 0.00096 -0.00150 -0.00087
Br6 0.00102 -0.00004 -0.00005
Br7 0.00035 -0.00012 -0.00045
Br8 -0.00065 -0.00013 -0.00049
Br9 0.00139 0.00149 0.00053
Br10 -0.00028 -0.00035 0.00045
Br11 -0.00063 -0.00093 -0.00077
Br12 0.00000 0.00114 0.00097
Br13 0.00057 -0.00128 -0.00075
Br14 -0.00077 0.00103 -0.00188
Br15 -0.00033 -0.00051 0.00118
Br16 -0.00201 0.00055 0.00021
Br17 -0.00146 -0.00033 -0.00015
Br18 0.00160 -0.00078 0.00011
Br19 0.00211 0.00063 0.00026
Br20 -0.00002 -0.00125 -0.00023
Br21 0.00030 0.00069 -0.00034
Br22 -0.00044 -0.00117 0.00151
Br23 0.00002 -0.00133 0.00052
Br24 0.01030 0.00093 -0.00025
Tl1 0.00338 -0.00156 0.00119
Tl2 0.00303 0.00075 0.00061
Tl3 -0.02562 -0.00076 0.00063
Tl4 0.00020 0.00044 0.00002
Tl5 -0.00164 -0.00144 0.00006
Tl6 0.00048 -0.00011 0.00049
Tl7 0.00093 0.00131 -0.00028
Tl8 -0.00108 0.00030 -0.00060
Tl9 -0.00048 0.00012 -0.00065
Tl10 -0.00064 -0.00003 -0.00033
Tl11 0.00074 -0.00043 -0.00182
Tl12 -0.00095 0.00072 0.00108
Tl13 0.00275 -0.00126 0.00375
Tl14 -0.00078 0.00071 -0.00109
Tl15 -0.00039 0.00052 0.00046
Tl16 0.00296 0.00001 -0.00337

Tl3 moved by -0.01500 -0.00001 -0.00002; energy -267913.614109
Cl1 0.00022 0.00051 0.00046
Cl2 0.00049 0.00011 0.00030
Cl3 -0.00066 0.00044 0.00018
Cl4 -0.00083 0.00258 0.00188
Sc1 -0.00032 0.00108 -0.00079
Sc2 0.00024 -0.00286 -0.00765
Fe1 0.00099 0.00202 0.00650
Fe2 0.00013 -0.00037 0.00101
Br1 -0.00308 -0.00156 0.00035
Br2 0.00025 -0.00079 -0.00047
Br3 -0.00019 -0.00117 -0.00097
Br4 0.00000 -0.00045 0.00105
Br5 -0.00095 0.00207 0.00014
Br6 -0.00210 0.00056 -0.00008
Br7 -0.00066 -0.00045 -0.00022
Br8 0.00154 -0.00068 -0.00048
Br9 -0.00066 -0.00124 0.00037
Br10 0.00025 0.00023 -0.00136
Br11 0.00046 -0.00095 -0.00064
Br12 0.00009 0.00120 0.00080
Br13 0.00014 -0.00029 0.00056
Br14 0.00001 -0.00121 0.00040
Br15 0.00013 0.00005 0.00046
Br16 -0.00062 0.00089 0.00001
Br17 0.00091 0.00014 -0.00016
Br18 0.00051 -0.00050 -0.00014
Br19 -0.00171 -0.00020 0.00020
Br20 0.00034 -0.00046 -0.00021
Br21 0.00069 0.00020 0.00012
Br22 0.00074 0.00095 -0.00109
Br23 0.00014 -0.00133 0.00040
Br24 -0.01120 0.00205 0.00021
Tl1 -0.00258 0.00090 0.00059
Tl2 -0.00367 -0.00201 0.00059
Tl3 0.02573 0.00014 -0.00095
Tl4 -0.00060 0.00049 0.00025
Tl5 0.00019 0.00016 -0.00122
Tl6 -0.00079 0.00113 0.00048
Tl7 -0.00041 0.00001 -0.00039
Tl8 0.00082 -0.00156 0.00097
Tl9 0.00002 0.00026 -0.00019
Tl10 -0.00002 -0.00025 -0.00030
Tl11 0.00008 -0.00042 -0.00162
Tl12 0.00071 0.00068 0.00102
Tl13 -0.00329 0.00031 -0.00266
Tl14 0.00028 0.00122 -0.00053
Tl15 0.00064 0.00015 -0.00010
Tl16 -0.00237 -0.00179 0.00291

Tl3 moved by 0.00003 0.01500 0.00000; energy -267913.614195
Cl1 0.00051 0.00070 0.00065
Cl2 0.00027 -0.00008 0.00054
Cl3 -0.00038 0.00057 0.00097
Cl4 -0.00166 0.00320 0.00094
Sc1 -0.00045 0.00211 -0.00139
Sc2 0.00261 -0.00433 0.00332
Fe1 -0.00181 -0.00345 0.00416
Fe2 0.00145 0.00273 -0.00256
Br1 0.00252 0.00181 -0.00081
Br2 0.00040 -0.00139 -0.00080
Br3 0.00010 -0.00089 -0.00114
Br4 -0.00056 0.00040 -0.00028
Br5 -0.00104 0.00687 0.00058
Br6 -0.00076 0.00098 -0.00099
Br7 -0.00053 -0.00087 -0.00028
Br8 0.00101 -0.00004 -0.00076
Br9 0.00122 0.00665 0.00078
Br10 0.00021 0.00045 -0.00077
Br11 -0.00013 -0.00186 -0.00023
Br12 0.00005 0.00107 0.00155
Br13 0.00025 -0.00106 -0.00108
Br14 0.00057 -0.00147 0.00103
Br15 -0.00024 -0.00070 0.00102
Br16 -0.00177 0.00049 0.00037
Br17 -0.00098 0.00021 -0.00052
Br18 0.00146 -0.00119 0.00000
Br19 0.00055 0.00102 -0.00057
Br20 -0.00018 -0.00175 -0.00049
Br21 0.00069 0.00000 0.00014
Br22 -0.00062 -0.00137 0.00202
Br23 0.00008 -0.00117 -0.00043
Br24 -0.00060 0.00240 0.00035
Tl1 0.00104 -0.00020 0.00058
Tl2 -0.00101 -0.00051 0.00030
Tl3 -0.00080 -0.01373 -0.00539
Tl4 -0.00019 0.00053 0.00058
Tl5 -0.00100 -0.00057 -0.00160
Tl6 -0.00088 0.00161 0.00072
Tl7 0.00110 0.00195 -0.00004
Tl8 0.00020 -0.00058 -0.00091
Tl9 -0.00023 0.00015 -0.00011
Tl10 -0.00034 -0.00011 -0.00004
Tl11 0.00039 -0.00050 -0.00188
Tl12 -0.00017 0.00261 0.00122
Tl13 -0.00057 -0.00130 0.00021
Tl14 -0.00099 0.00154 0.00034
Tl15 0.00076 0.00077 0.00126
Tl16 0.00050 -0.00170 -0.00058

Tl3 moved by -0.00003 -0.01500 0.00000; energy -267913.614203
Cl1 0.00051 0.00038 -0.00028
Cl2 -0.00068 0.00033 -0.00012
Cl3 -0.00037 0.00021 0.00009
Cl4 0.00165 -0.00122 0.00040
Sc1 0.00098 -0.00193 0.00291
Sc2 -0.00289 0.00407 -0.00477
Fe1 0.00248 0.00387 -0.00165
Fe2 0.00020 -0.00127 0.00134
Br1 -0.00267 -0.00156 -0.00003
Br2 -0.00023 0.00041 -0.00042
Br3 -0.00009 -0.00051 0.00050
Br4 -0.00002 -0.00073 0.00065
Br5 0.00114 -0.00651 -0.00140
Br6 -0.00031 -0.00046 0.00088
Br7 0.00022 0.00031 -0.00039
Br8 -0.00015 -0.00079 -0.00021
Br9 -0.00040 -0.00615 0.00021
Br10 -0.00025 -0.00058 -0.00016
Br11 -0.00006 -0.00003 -0.00117
Br12 0.00004 0.00128 0.00022
Br13 0.00046 -0.00049 0.00089
Br14 -0.00132 0.00132 -0.00250
Br15 0.00005 0.00024 0.00061
Br16 -0.00085 0.00093 -0.00015
Br17 0.00042 -0.00039 0.00022
Br18 0.00066 -0.00009 -0.00003
Br19 -0.00014 -0.00058 0.00099
Br20 0.00050 0.00005 0.00006
Br21 0.00031 0.00089 -0.00036
Br22 0.00093 0.00113 -0.00161
Br23 0.00007 -0.00149 0.00135
Br24 0.00064 0.00056 -0.00039
Tl1 -0.00020 -0.00053 0.00120
Tl2 0.00040 -0.00067 0.00091
Tl3 0.00018 0.01317 0.00502
Tl4 -0.00021 0.00039 -0.00031
Tl5 -0.00043 -0.00070 0.00045
Tl6 0.00059 -0.00061 0.00025
Tl7 -0.00056 -0.00061 -0.00063
Tl8 -0.00044 -0.00069 0.00127
Tl9 -0.00023 0.00023 -0.00073
Tl10 -0.00032 -0.00017 -0.00060
Tl11 0.00042 -0.00036 -0.00156
Tl12 -0.00007 -0.00121 0.00088
Tl13 0.00003 0.00031 0.00096
Tl14 0.00048 0.00039 -0.00194
Tl15 -0.00053 -0.00010 -0.00091
Tl16 0.00008 -0.00003 0.00004

Tl3 moved by 0.00003 0.00492 0.01417; energy -267913.614118
Cl1 0.00026 0.00092 -0.00004
Cl2 0.00022 0.00037 0.00031
Cl3 -0.00011 0.00077 0.00033
Cl4 0.00064 0.00169 0.00215
Sc1 0.00021 -0.00011 0.00075
Sc2 0.00628 0.00184 0.00594
Fe1 -0.00478 0.00116 0.00616
Fe2 0.00088 0.00057 -0.00061
Br1 -0.00218 0.00037 0.00139
Br2 0.00015 -0.00057 -0.00027
Br3 0.00025 -0.00204 -0.00180
Br4 -0.00112 0.00028 -0.00140
Br5 -0.00046 0.00419 0.00098
Br6 0.00088 0.00014 0.00184
Br7 -0.00041 -0.00034 -0.00081
Br8 0.00143 -0.00079 -0.00068
Br9 0.00044 0.00312 0.00143
Br10 0.00075 0.00039 -0.00180
Br11 -0.00014 -0.00185 0.00045
Br12 0.00001 0.00184 -0.00043
Br13 0.00011 -0.00230 -0.00176
Br14 -0.00049 0.00019 0.00002
Br15 -0.00008 -0.00039 0.00022
Br16 -0.00172 0.00097 0.00017
Br17 -0.00141 -0.00060 -0.00037
Br18 0.00131 -0.00067 -0.00038
Br19 -0.00096 0.00049 0.00262
Br20 0.00012 -0.00085 0.00012
Br21 0.00053 0.00033 -0.00068
Br22 0.00028 0.00011 0.00083
Br23 0.00009 -0.00142 -0.00153
Br24 0.00037 0.00207 0.00234
Tl1 0.00121 -0.00062 -0.00088
Tl2 -0.00116 -0.00088 -0.00126
Tl3 0.00026 -0.00961 -0.02214
Tl4 -0.00026 0.00090 0.00150
Tl5 -0.00040 -0.00281 0.00059
Tl6 -0.00090 0.00170 0.00050
Tl7 0.00099 0.00184 -0.00034
Tl8 -0.00031 -0.00265 0.00119
Tl9 -0.00038 -0.00015 0.00203
Tl10 -0.00016 -0.00037 0.00199
Tl11 0.00038 -0.00058 -0.00092
Tl12 -0.00014 0.00148 0.00001
Tl13 0.00035 -0.00125 0.00041
Tl14 -0.00132 0.00281 0.00058
Tl15 0.00119 0.00203 0.00161
Tl16 -0.00066 -0.00171 -0.00034

Tl3 moved by -0.00003 -0.00492 -0.01417; energy -267913.614126
Cl1 0.00077 0.00015 0.00039
Cl2 -0.00064 -0.00011 0.00010
Cl3 -0.00064 0.00002 0.00075
Cl4 -0.00058 0.00027 -0.00076
Sc1 0.00033 0.00025 0.00083
Sc2 -0.00643 -0.00201 -0.00737
Fe1 0.00555 -0.00081 -0.00365
Fe2 0.00078 0.00091 -0.00067
Br1 0.00211 -0.00008 -0.00227
Br2 0.00002 -0.00040 -0.00095
Br3 -0.00024 0.00065 0.00115
Br4 0.00053 -0.00060 0.00177
Br5 0.00050 -0.00373 -0.00172
Br6 -0.00200 0.00039 -0.00223
Br7 0.00010 -0.00021 0.00013
Br8 -0.00057 -0.00003 -0.00031
Br9 0.00031 -0.00278 -0.00051
Br10 -0.00080 -0.00052 0.00088
Br11 -0.00005 -0.00003 -0.00185
Br12 0.00007 0.00050 0.00220
Br13 0.00059 0.00074 0.00157
Br14 -0.00027 -0.00035 -0.00152
Br15 -0.00011 -0.00008 0.00142
Br16 -0.00092 0.00046 0.00007
Br17 0.00084 0.00041 0.00008
Br18 0.00081 -0.00062 0.00036
Br19 0.00132 -0.00005 -0.00189
Br20 0.00020 -0.00086 -0.00055
Br21 0.00047 0.00057 0.00045
Br22 0.00002 -0.00035 -0.00039
Br23 0.00007 -0.00124 0.00246
Br24 -0.00038 0.00089 -0.00237
Tl1 -0.00037 -0.00011 0.00265
Tl2 0.00056 -0.00030 0.00247
Tl3 -0.00091 0.00904 0.02172
Tl4 -0.00014 0.00002 -0.00123
Tl5 -0.00102 0.00150 -0.00175
Tl6 0.00061 -0.00069 0.00047
Tl7 -0.00045 -0.00050 -0.00033
Tl8 0.00007 0.00140 -0.00081
Tl9 -0.00008 0.00052 -0.00285
Tl10 -0.00051 0.00010 -0.00264
Tl11 0.00044 -0.00028 -0.00252
Tl12 -0.00011 -0.00008 0.00208
Tl13 -0.00090 0.00028 0.00077
Tl14 0.00079 -0.00085 -0.00219
Tl15 -0.00097 -0.00138 -0.00125
Tl16 0.00123 -0.00005 -0.00020

Tl4 moved by 0.01500 0.00001 0.00002; energy -267913.614086
Cl1 0.00031 0.00090 0.00004
Cl2 0.00032 0.00038 0.00003
Cl3 -0.00054 0.00009 0.00065
Cl4 0.00024 0.00039 -0.00013
Sc1 0.00096 -0.00103 0.00252
Sc2 -0.00075 0.00241 0.00552
Fe1 -0.00061 -0.00183 -0.00396
Fe2 0.00160 0.00169 -0.00231
Br1 0.00017 0.00056 0.00017
Br2 0.00041 -0.00044 -0.00085
Br3 0.00342 0.00138 -0.00127
Br4 0.00065 0.00096 0.00022
Br5 -0.00026 0.00007 0.00058
Br6 -0.00160 0.00051 -0.00005
Br7 -0.00086 -0.00023 -0.00048
Br8 0.00208 -0.00076 -0.00083
Br9 0.00006 0.00032 -0.00058
Br10 0.00085 -0.00129 -0.00065
Br11 -0.00012 -0.00094 -0.00073
Br12 -0.00055 0.00119 0.00085
Br13 0.00319 -0.00268 0.00063
Br14 -0.00062 0.00016 -0.00103
Br15 -0.00074 -0.00132 0.00207
Br16 -0.00077 0.00058 0.00023
Br17 0.00155 0.00029 -0.00003
Br18 0.00027 -0.00071 0.00007
Br19 -0.00095 -0.00010 0.00023
Br20 0.00051 -0.00083 0.00005
Br21 0.00010 0.00176 -0.00129
Br22 -0.00009 -0.00035 0.00052
Br23 0.01177 -0.00147 0.00025
Br24 -0.00005 0.00146 0.00002
Tl1 0.00013 -0.00044 0.00075
Tl2 -0.00062 -0.00049 0.00069
Tl3 0.00024 -0.00027 -0.00025
Tl4 -0.02844 0.00033 -0.00003
Tl5 -0.00007 -0.00001 -0.00056
Tl6 -0.00123 0.00132 -0.00022
Tl7 -0.00080 -0.00025 0.00050
Tl8 0.00049 -0.00132 0.00020
Tl9 0.00285 -0.00133 -0.00023
Tl10 0.00272 0.00115 -0.00053
Tl11 -0.00043 -0.00046 -0.00177
Tl12 0.00021 0.00069 0.00102
Tl13 -0.00075 -0.00025 0.00088
Tl14 0.00276 0.00194 -0.00401
Tl15 0.00320 -0.00060 0.00364
Tl16 -0.00022 -0.00114 -0.00055

Tl4 moved by -0.01500 -0.00001 -0.00002; energy -267913.614094
Cl1 0.00071 0.00018 0.00031
Cl2 -0.00073 -0.00012 0.00039
Cl3 -0.00021 0.00070 0.00042
Cl4 -0.00024 0.00156 0.00147
Sc1 -0.00043 0.00119 -0.00098
Sc2 0.00055 -0.00267 -0.00702
Fe1 0.00135 0.00225 0.00652
Fe2 0.00006 -0.00022 0.00107
Br1 -0.00030 -0.00028 -0.00102
Br2 -0.00024 -0.00053 -0.00037
Br3 -0.00374 -0.00287 0.00080
Br4 -0.00130 -0.00137 0.00008
Br5 0.00019 0.00059 -0.00124
Br6 0.00050 0.00001 -0.00006
Br7 0.00055 -0.00032 -0.00020
Br8 -0.00123 -0.00006 -0.00012
Br9 0.00059 -0.00015 0.00142
Br10 -0.00095 0.00124 -0.00020
Br11 -0.00006 -0.00094 -0.00068
Br12 0.00062 0.00115 0.00092
Br13 -0.00280 0.00121 -0.00098
Br14 -0.00013 -0.00034 -0.00044
Br15 0.00056 0.00086 -0.00044
Br16 -0.00186 0.00083 0.00000
Br17 -0.00212 -0.00048 -0.00030
Br18 0.00185 -0.00059 -0.00010
Br19 0.00133 0.00054 0.00019
Br20 -0.00019 -0.00087 -0.00048
Br21 0.00090 -0.00087 0.00107
Br22 0.00040 0.00013 -0.00011
Br23 -0.01065 -0.00120 0.00068
Br24 0.00010 0.00150 -0.00006
Tl1 0.00069 -0.00027 0.00104
Tl2 0.00000 -0.00071 0.00050
Tl3 -0.00056 -0.00029 -0.00013
Tl4 0.02769 0.00062 0.00031
Tl5 -0.00135 -0.00127 -0.00059
Tl6 0.00095 -0.00031 0.00119
Tl7 0.00135 0.00159 -0.00116
Tl8 -0.00072 0.00004 0.00017
Tl9 -0.00328 0.00166 -0.00061
Tl10 -0.00337 -0.00138 -0.00011
Tl11 0.00124 -0.00040 -0.00167
Tl12 -0.00045 0.00072 0.00108
Tl13 0.00019 -0.00073 0.00027
Tl14 -0.00327 0.00002 0.00233
Tl15 -0.00298 0.00124 -0.00322
Tl16 0.00078 -0.00061 0.00003

Tl4 moved by 0.00003 0.01500 0.00000; energy -267913.614216
Cl1 0.00083 -0.00040 0.00000
Cl2 -0.00064 -0.00052 0.00033
Cl3 -0.00069 -0.00054 0.00028
Cl4 -0.00010 0.00080 -0.00034
Sc1 -0.00045 0.00214 -0.00143
Sc2 0.00241 -0.00424 0.00297
Fe1 -0.00176 -0.00335 0.00404
Fe2 0.00141 0.00266 -0.00253
Br1 0.00004 0.00000 -0.00118
Br2 0.00012 -0.00029 -0.00017
Br3 0.00267 0.00094 -0.00076
Br4 0.00042 0.00589 0.00034
Br5 0.00019 0.00081 -0.00062
Br6 -0.00002 0.00061 -0.00031
Br7 0.00032 -0.00053 0.00000
Br8 0.00026 0.00025 -0.00119
Br9 0.00006 0.00064 0.00004
Br10 -0.00084 0.00576 0.00007
Br11 -0.00010 -0.00105 -0.00004
Br12 0.00000 0.00027 0.00136
Br13 -0.00218 0.00110 -0.00042
Br14 -0.00018 -0.00056 -0.00046
Br15 -0.00087 -0.00161 0.00247
Br16 -0.00092 0.00014 0.00013
Br17 0.00001 0.00077 -0.00085
Br18 0.00058 -0.00089 0.00024
Br19 -0.00037 0.00055 -0.00011
Br20 0.00016 -0.00065 0.00018
Br21 0.00130 -0.00099 0.00155
Br22 0.00003 -0.00058 0.00039
Br23 -0.00013 -0.00068 0.00077
Br24 0.00003 0.00165 -0.00089
Tl1 0.00042 -0.00035 0.00116
Tl2 -0.00030 -0.00060 0.00091
Tl3 -0.00018 -0.00021 0.00025
Tl4 -0.00026 -0.01165 -0.00381
Tl5 0.00010 0.00063 -0.00027
Tl6 0.00019 0.00058 -0.00067
Tl7 0.00008 0.00081 -0.00132
Tl8 -0.00092 0.00065 0.00043
Tl9 0.00023 0.00029 -0.00070
Tl10 -0.00081 0.00002 -0.00055
Tl11 0.00040 0.00159 -0.00146
Tl12 -0.00012 0.00066 0.00090
Tl13 0.00040 -0.00004 0.00163
Tl14 -0.00012 0.00026 -0.00109
Tl15 -0.00017 -0.00041 -0.00018
Tl16 -0.00050 -0.00031 0.00090

Tl4 moved by -0.00003 -0.01500 0.00000; energy -267913.614202
Cl1 0.00019 0.00148 0.00035
Cl2 0.00023 0.00078 0.00008
Cl3 -0.00007 0.00132 0.00080
Cl4 0.00011 0.00114 0.00169
Sc1 0.00099 -0.00199 0.00301
Sc2 -0.00267 0.00412 -0.00447
Fe1 0.00245 0.00366 -0.00148
Fe2 0.00026 -0.00118 0.00127
Br1 -0.00016 0.00029 0.00033
Br2 0.00004 -0.00070 -0.00106
Br3 -0.00263 -0.00229 0.00010
Br4 -0.00116 -0.00654 -0.00012
Br5 -0.00025 -0.00015 -0.00002
Br6 -0.00107 -0.00008 0.00020
Br7 -0.00064 -0.00004 -0.00067
Br8 0.00060 -0.00107 0.00021
Br9 0.00060 -0.00047 0.00079
Br10 0.00066 -0.00560 -0.00084
Br11 -0.00008 -0.00084 -0.00136
Br12 0.00010 0.00207 0.00041
Br13 0.00291 -0.00269 0.00024
Br14 -0.00057 0.00038 -0.00102
Br15 0.00067 0.00117 -0.00083
Br16 -0.00171 0.00128 0.00011
Br17 -0.00058 -0.00096 0.00055
Br18 0.00154 -0.00039 -0.00026
Br19 0.00077 -0.00012 0.00054
Br20 0.00015 -0.00104 -0.00060
Br21 -0.00030 0.00185 -0.00178
Br22 0.00028 0.00036 0.00002
Br23 0.00028 -0.00198 0.00016
Br24 0.00002 0.00132 0.00084
Tl1 0.00040 -0.00036 0.00063
Tl2 -0.00032 -0.00060 0.00029
Tl3 -0.00014 -0.00035 -0.00063
Tl4 0.00013 0.01261 0.00410
Tl5 -0.00154 -0.00192 -0.00089
Tl6 -0.00049 0.00044 0.00164
Tl7 0.00046 0.00051 0.00065
Tl8 0.00067 -0.00191 -0.00005
Tl9 -0.00070 0.00012 -0.00014
Tl10 0.00013 -0.00032 -0.00010
Tl11 0.00042 -0.00245 -0.00198
Tl12 -0.00012 0.00075 0.00120
Tl13 -0.00094 -0.00095 -0.00047
Tl14 -0.00039 0.00166 -0.00050
Tl15 0.00039 0.00109 0.00052
Tl16 0.00109 -0.00144 -0.00142

Tl4 moved by 0.00003 0.00492 0.01417; energy -267913.614139
Cl1 0.00053 0.00052 0.00054
Cl2 -0.00044 0.00000 -0.00012
Cl3 -0.00041 0.00037 0.00082
Cl4 -0.00018 -0.00053 -0.00108
Sc1 0.00017 0.00001 0.00056
Sc2 0.00564 0.00136 0.00543
Fe1 -0.00471 0.00127 0.00600
Fe2 0.00093 0.00068 -0.00067
Br1 0.00017 -0.00115 -0.00182
Br2 -0.00020 -0.00009 -0.00082
Br3 -0.00273 -0.00068 0.00179
Br4 -0.00022 0.00270 0.00107
Br5 0.00072 0.00074 -0.00163
Br6 0.00041 -0.00015 -0.00019
Br7 0.00030 -0.00009 -0.00019
Br8 0.00189 -0.00055 0.00182
Br9 -0.00048 0.00054 -0.00109
Br10 -0.00036 0.00320 0.00060
Br11 -0.00011 -0.00034 -0.00195
Br12 0.00003 0.00032 0.00203
Br13 0.00256 -0.00048 0.00193
Br14 -0.00038 -0.00027 -0.00129
Br15 0.00003 -0.00004 0.00143
Br16 -0.00111 0.00061 -0.00019
Br17 -0.00135 0.00002 0.00063
Br18 0.00062 -0.00043 0.00005
Br19 -0.00081 -0.00024 -0.00001
Br20 0.00044 -0.00053 -0.00045
Br21 0.00039 0.00063 0.00070
Br22 0.00021 -0.00028 -0.00040
Br23 0.00003 -0.00092 0.00263
Br24 0.00003 0.00137 -0.00198
Tl1 0.00029 -0.00061 0.00313
Tl2 -0.00011 -0.00079 0.00289
Tl3 -0.00028 0.00016 0.00117
Tl4 -0.00026 -0.00724 -0.02048
Tl5 0.00000 0.00054 -0.00054
Tl6 -0.00034 -0.00142 0.00146
Tl7 0.00043 -0.00125 0.00082
Tl8 -0.00089 0.00065 0.00017
Tl9 0.00054 0.00002 -0.00214
Tl10 -0.00096 -0.00042 -0.00210
Tl11 0.00039 0.00032 -0.00273
Tl12 -0.00016 0.00057 0.00186
Tl13 0.00083 0.00121 0.00197
Tl14 -0.00098 0.00023 -0.00084
Tl15 0.00075 -0.00042 0.00004
Tl16 -0.00082 0.00090 0.00114

Tl4 moved by -0.00003 -0.00492 -0.01417; energy -267913.614131
Cl1 0.00049 0.00055 -0.00018
Cl2 0.00002 0.00025 0.00055
Cl3 -0.00034 0.00043 0.00025
Cl4 0.00020 0.00249 0.00242
Sc1 0.00037 0.00017 0.00096
Sc2 -0.00602 -0.00157 -0.00695
Fe1 0.00529 -0.00090 -0.00343
Fe2 0.00073 0.00077 -0.00055
Br1 -0.00029 0.00143 0.00097
Br2 0.00036 -0.00088 -0.00039
Br3 0.00268 -0.00071 -0.00240
Br4 -0.00045 -0.00320 -0.00078
Br5 -0.00077 -0.00007 0.00098
Br6 -0.00149 0.00067 0.00009
Br7 -0.00061 -0.00047 -0.00048
Br8 -0.00099 -0.00027 -0.00251
Br9 0.00115 -0.00038 0.00192
Br10 0.00023 -0.00315 -0.00144
Br11 -0.00007 -0.00155 0.00055
Br12 0.00006 0.00203 -0.00026
Br13 -0.00192 -0.00107 -0.00216
Br14 -0.00037 0.00008 -0.00018
Br15 -0.00021 -0.00040 0.00017
Br16 -0.00152 0.00082 0.00041
Br17 0.00082 -0.00021 -0.00116
Br18 0.00151 -0.00085 -0.00008
Br19 0.00121 0.00066 0.00043
Br20 -0.00013 -0.00117 0.00001
Br21 0.00061 0.00023 -0.00090
Br22 0.00010 0.00007 0.00081
Br23 0.00017 -0.00174 -0.00170
Br24 0.00001 0.00159 0.00194
Tl1 0.00053 -0.00009 -0.00136
Tl2 -0.00051 -0.00042 -0.00168
Tl3 -0.00004 -0.00073 -0.00155
Tl4 0.00020 0.00818 0.02071
Tl5 -0.00144 -0.00183 -0.00061
Tl6 0.00004 0.00242 -0.00050
Tl7 0.00010 0.00260 -0.00148
Tl8 0.00064 -0.00191 0.00020
Tl9 -0.00102 0.00038 0.00131
Tl10 0.00027 0.00012 0.00145
Tl11 0.00044 -0.00118 -0.00071
Tl12 -0.00008 0.00084 0.00024
Tl13 -0.00135 -0.00216 -0.00082
Tl14 0.00048 0.00170 -0.00073
Tl15 -0.00051 0.00108 0.00028
Tl16 0.00142 -0.00268 -0.00165

Tl5 moved by 0.01500 0.00001 0.00002; energy -267913.614141
Cl1 0.00043 0.00058 0.00027
Cl2 -0.00037 0.00005 0.00017
Cl3 -0.00086 -0.00119 -0.00222
Cl4 0.00177 0.00106 -0.00132
Sc1 0.00045 0.00013 0.00084
Sc2 -0.00450 0.00466 -0.00121
Fe1 0.00013 0.00005 0.00132
Fe2 0.01193 0.00459 0.00174
Br1 0.00000 0.00025 -0.00035
Br2 -0.00012 -0.00047 -0.00074
Br3 0.00011 -0.00063 -0.00030
Br4 0.00070 -0.00159 0.00119
Br5 0.00009 0.00040 -0.00042
Br6 -0.00043 0.00024 0.00005
Br7 -0.00013 -0.00043 -0.00021
Br8 0.00046 -0.00046 -0.00039
Br9 0.00113 -0.00030 0.00070
Br10 0.00018 -0.00017 -0.00055
Br11 0.00015 -0.00075 -0.00043
Br12 0.00079 0.00148 0.00079
Br13 0.00114 -0.00145 -0.00028
Br14 -0.00046 -0.00025 -0.00083
Br15 -0.00116 -0.00061 0.00121
Br16 -0.00002 0.00001 -0.00078
Br17 -0.00094 -0.00046 -0.00001
Br18 0.00224 0.00315 0.00023
Br19 0.00446 -0.00423 0.00046
Br20 -0.00083 -0.00117 -0.00041
Br21 0.00025 0.00049 -0.00016
Br22 -0.00066 -0.00065 0.00110
Br23 -0.00027 -0.00118 0.00072
Br24 -0.00022 0.00157 -0.00010
Tl1 0.00063 -0.00015 0.00081
Tl2 0.00108 -0.00084 -0.00057
Tl3 -0.00107 -0.00056 0.00024
Tl4 0.00044 0.00128 0.00061
Tl5 -0.02044 -0.00112 0.00120
Tl6 -0.00010 0.00047 0.00056
Tl7 -0.00030 -0.00080 -0.00053
Tl8 -0.00022 -0.00076 0.00057
Tl9 -0.00144 -0.00094 -0.00232
Tl10 -0.00082 0.00010 -0.00124
Tl11 0.00322 -0.00073 -0.00093
Tl12 -0.00054 0.00139 0.00200
Tl13 -0.00013 -0.00041 0.00057
Tl14 0.00019 0.00136 -0.00104
Tl15 0.00010 0.00026 0.00020
Tl16 0.00397 -0.00130 -0.00020

Tl5 moved by -0.01500 -0.00001 -0.00002; energy -267913.614163
Cl1 0.00058 0.00050 0.00008
Cl2 -0.00004 0.00020 0.00025
Cl3 -0.00017 0.00196 0.00344
Cl4 -0.00172 0.00095 0.00261
Sc1 0.00009 0.00003 0.00070
Sc2 0.00419 -0.00486 -0.00027
Fe1 0.00054 0.00032 0.00122
Fe2 -0.01026 -0.00327 -0.00301
Br1 -0.00012 0.00003 -0.00049
Br2 0.00028 -0.00050 -0.00048
Br3 -0.00010 -0.00076 -0.00034
Br4 -0.00124 0.00130 -0.00079
Br5 -0.00014 0.00025 -0.00023
Br6 -0.00067 0.00028 -0.00015
Br7 -0.00018 -0.00013 -0.00046
Br8 0.00041 -0.00037 -0.00058
Br9 -0.00047 0.00047 0.00013
Br10 -0.00021 0.00003 -0.00037
Br11 -0.00033 -0.00113 -0.00097
Br12 -0.00069 0.00085 0.00104
Br13 -0.00043 -0.00010 0.00008
Br14 -0.00029 0.00007 -0.00064
Br15 0.00095 0.00017 0.00041
Br16 -0.00225 0.00130 0.00098
Br17 0.00039 0.00027 -0.00029
Br18 -0.00017 -0.00453 -0.00026
Br19 -0.00412 0.00484 -0.00006
Br20 0.00113 -0.00051 -0.00001
Br21 0.00074 0.00040 -0.00007
Br22 0.00086 0.00043 -0.00075
Br23 0.00042 -0.00148 0.00021
Br24 0.00026 0.00139 0.00007
Tl1 0.00019 -0.00055 0.00097
Tl2 -0.00171 -0.00036 0.00174
Tl3 0.00075 0.00000 -0.00062
Tl4 -0.00084 -0.00036 -0.00034
Tl5 0.01906 -0.00012 -0.00235
Tl6 -0.00020 0.00053 0.00041
Tl7 0.00082 0.00212 -0.00013
Tl8 -0.00002 -0.00049 -0.00022
Tl9 0.00102 0.00130 0.00148
Tl10 0.00017 -0.00037 0.00059
Tl11 -0.00243 -0.00013 -0.00247
Tl12 0.00031 0.00001 0.00009
Tl13 -0.00041 -0.00057 0.00057
Tl14 -0.00069 0.00057 -0.00057
Tl15 0.00013 0.00040 0.00016
Tl16 -0.00338 -0.00040 -0.00033

Tl5 moved by 0.00003 0.01500 0.00000; energy -267913.614059
Cl1 0.00030 0.00080 0.00068
Cl2 -0.00007 0.00016 0.00042
Cl3 -0.00130 0.00221 0.00119
Cl4 0.00071 0.00185 -0.00078
Sc1 0.00032 -0.00058 0.00080
Sc2 0.00328 0.01191 -0.00122
Fe1 0.00036 0.00053 0.00108
Fe2 0.00634 -0.00030 0.00003
Br1 -0.00010 -0.00013 0.00012
Br2 -0.00014 -0.00031 -0.00078
Br3 -0.00009 -0.00100 -0.00069
Br4 -0.00026 -0.00028 0.00036
Br5 -0.00015 0.00062 -0.00020
Br6 -0.00051 -0.00008 0.00072
Br7 -0.00027 0.00007 -0.00111
Br8 0.00045 -0.00040 -0.00064
Br9 0.00037 -0.00214 0.00151
Br10 0.00023 -0.00069 -0.00023
Br11 0.00022 -0.00117 -0.00159
Br12 0.00022 0.00265 0.00136
Br13 0.00067 -0.00350 -0.00106
Br14 -0.00058 -0.00035 -0.00066
Br15 -0.00058 -0.00086 0.00138
Br16 -0.00341 0.00171 -0.00008
Br17 -0.00180 -0.00193 0.00010
Br18 0.00265 0.00848 0.00055
Br19 -0.00357 0.00668 -0.00034
Br20 -0.00027 -0.00181 -0.00093
Br21 0.00075 0.00102 -0.00055
Br22 0.00020 0.00144 -0.00056
Br23 -0.00015 -0.00206 0.00034
Br24 0.00023 0.00153 0.00062
Tl1 0.00064 0.00065 0.00060
Tl2 0.00033 -0.00209 0.00058
Tl3 -0.00096 -0.00022 -0.00251
Tl4 0.00043 0.00174 0.00095
Tl5 -0.00106 -0.03159 -0.00019
Tl6 -0.00011 0.00005 0.00090
Tl7 -0.00123 0.00376 0.00015
Tl8 -0.00010 0.00020 -0.00113
Tl9 -0.00168 -0.00081 0.00364
Tl10 0.00002 0.00191 -0.00224
Tl11 -0.00038 -0.00127 -0.00233
Tl12 0.00013 0.00117 0.00277
Tl13 -0.00016 -0.00012 0.00013
Tl14 -0.00056 0.00520 -0.00124
Tl15 0.00003 0.00023 0.00045
Tl16 0.00061 -0.00288 -0.00040

Tl5 moved by -0.00003 -0.01500 0.00000; energy -267913.614079
Cl1 0.00071 0.00027 -0.00032
Cl2 -0.00034 0.00009 0.00000
Cl3 0.00054 -0.00145 -0.00013
Cl4 -0.00064 0.00022 0.00205
Sc1 0.00021 0.00073 0.00074
Sc2 -0.00347 -0.01195 -0.00027
Fe1 0.00032 -0.00017 0.00146
Fe2 -0.00481 0.00188 -0.00126
Br1 -0.00002 0.00041 -0.00096
Br2 0.00030 -0.00067 -0.00043
Br3 0.00010 -0.00039 0.00005
Br4 -0.00025 0.00008 0.00007
Br5 0.00009 0.00005 -0.00045
Br6 -0.00059 0.00061 -0.00083
Br7 -0.00004 -0.00063 0.00044
Br8 0.00042 -0.00042 -0.00034
Br9 0.00028 0.00230 -0.00066
Br10 -0.00027 0.00055 -0.00069
Br11 -0.00040 -0.00072 0.00019
Br12 -0.00014 -0.00033 0.00050
Br13 0.00003 0.00193 0.00086
Br14 -0.00018 0.00017 -0.00080
Br15 0.00039 0.00039 0.00025
Br16 0.00087 -0.00030 0.00030
Br17 0.00123 0.00175 -0.00039
Br18 -0.00078 -0.01038 -0.00061
Br19 0.00371 -0.00577 0.00072
Br20 0.00059 0.00010 0.00050
Br21 0.00024 -0.00012 0.00032
Br22 0.00011 -0.00166 0.00097
Br23 0.00031 -0.00060 0.00058
Br24 -0.00019 0.00144 -0.00066
Tl1 0.00018 -0.00135 0.00117
Tl2 -0.00094 0.00087 0.00063
Tl3 0.00063 -0.00035 0.00210
Tl4 -0.00083 -0.00081 -0.00067
Tl5 -0.00002 0.03011 -0.00094
Tl6 -0.00018 0.00096 0.00007
Tl7 0.00181 -0.00243 -0.00083
Tl8 -0.00015 -0.00145 0.00147
Tl9 0.00122 0.00115 -0.00444
Tl10 -0.00068 -0.00217 0.00163
Tl11 0.00118 0.00042 -0.00113
Tl12 -0.00037 0.00024 -0.00069
Tl13 -0.00038 -0.00085 0.00100
Tl14 0.00003 -0.00325 -0.00037
Tl15 0.00020 0.00043 -0.00008
Tl16 -0.00003 0.00108 -0.00011

Tl5 moved by 0.00003 0.00492 0.01417; energy -267913.614130
Cl1 0.00075 0.00047 -0.00057
Cl2 -0.00029 0.00010 -0.00029
Cl3 -0.00184 0.00200 0.00432
Cl4 -0.00086 0.00220 0.00364
Sc1 -0.00007 0.00042 0.00260
Sc2 0.00029 0.00102 -0.00650
Fe1 0.00005 -0.00046 0.00289
Fe2 0.00276 0.00089 -0.00493
Br1 -0.00017 0.00040 -0.00099
Br2 0.00014 -0.00104 -0.00154
Br3 -0.00016 -0.00111 -0.00099
Br4 0.00126 0.00010 0.00374
Br5 0.00014 0.00091 -0.00165
Br6 -0.00052 0.00050 -0.00033
Br7 0.00007 -0.00038 -0.00142
Br8 0.00040 -0.00028 -0.00104
Br9 0.00033 -0.00019 0.00095
Br10 0.00013 0.00047 -0.00115
Br11 0.00024 -0.00161 -0.00174
Br12 0.00084 -0.00117 0.01200
Br13 0.00050 -0.00121 0.00050
Br14 -0.00036 -0.00013 -0.00155
Br15 -0.00046 -0.00037 0.00225
Br16 -0.00229 0.00091 0.00081
Br17 -0.00061 -0.00049 0.00050
Br18 0.00205 0.00324 0.00062
Br19 -0.00135 0.00373 0.00063
Br20 -0.00007 -0.00152 -0.00035
Br21 0.00080 0.00049 -0.00095
Br22 -0.00106 -0.00075 0.00176
Br23 0.00050 -0.00188 0.00078
Br24 -0.00003 0.00186 -0.00023
Tl1 0.00031 -0.00012 0.00134
Tl2 -0.00047 -0.00072 0.00205
Tl3 0.00018 -0.00123 0.00057
Tl4 0.00002 0.00117 0.00033
Tl5 0.00078 -0.01038 -0.01974
Tl6 -0.00008 0.00068 0.00152
Tl7 -0.00037 0.00213 -0.00087
Tl8 -0.00030 -0.00165 0.00255
Tl9 -0.00314 0.00394 0.00234
Tl10 -0.00140 -0.00182 -0.00122
Tl11 0.00313 -0.00111 -0.00206
Tl12 0.00021 0.00183 0.00268
Tl13 -0.00026 -0.00075 0.00115
Tl14 -0.00015 0.00200 -0.00156
Tl15 0.00007 0.00054 0.00081
Tl16 0.00036 -0.00165 -0.00167

Tl5 moved by -0.00003 -0.00492 -0.01417; energy -267913.614156
Cl1 0.00026 0.00061 0.00092
Cl2 -0.00012 0.00016 0.00071
Cl3 0.00102 -0.00122 -0.00323
Cl4 0.00091 -0.00019 -0.00232
Sc1 0.00060 -0.00026 -0.00104
Sc2 -0.00060 -0.00125 0.00498
Fe1 0.00063 0.00083 -0.00034
Fe2 -0.00111 0.00060 0.00371
Br1 0.00004 -0.00012 0.00014
Br2 0.00003 0.00006 0.00032
Br3 0.00017 -0.00028 0.00035
Br4 -0.00174 -0.00032 -0.00327
Br5 -0.00021 -0.00026 0.00101
Br6 -0.00057 0.00003 0.00022
Br7 -0.00037 -0.00018 0.00074
Br8 0.00047 -0.00054 0.00006
Br9 0.00033 0.00036 -0.00013
Br10 -0.00018 -0.00060 0.00023
Br11 -0.00043 -0.00026 0.00033
Br12 -0.00069 0.00329 -0.00957
Br13 0.00021 -0.00034 -0.00068
Br14 -0.00039 -0.00004 0.00007
Br15 0.00026 -0.00009 -0.00061
Br16 -0.00034 0.00052 -0.00056
Br17 0.00006 0.00030 -0.00079
Br18 0.00004 -0.00458 -0.00060
Br19 0.00174 -0.00325 -0.00023
Br20 0.00038 -0.00018 -0.00009
Br21 0.00020 0.00040 0.00072
Br22 0.00132 0.00053 -0.00140
Br23 -0.00033 -0.00079 0.00015
Br24 0.00007 0.00111 0.00018
Tl1 0.00051 -0.00059 0.00045
Tl2 -0.00015 -0.00048 -0.00084
Tl3 -0.00050 0.00067 -0.00094
Tl4 -0.00042 -0.00025 -0.00007
Tl5 -0.00222 0.00914 0.01782
Tl6 -0.00022 0.00032 -0.00055
Tl7 0.00091 -0.00080 0.00022
Tl8 0.00006 0.00038 -0.00217
Tl9 0.00262 -0.00349 -0.00313
Tl10 0.00072 0.00153 0.00056
Tl11 -0.00228 0.00024 -0.00139
Tl12 -0.00046 -0.00044 -0.00058
Tl13 -0.00028 -0.00023 0.00000
Tl14 -0.00036 -0.00008 -0.00007
Tl15 0.00016 0.00013 -0.00045
Tl16 0.00023 -0.00011 0.00116

Tl6 moved by 0.01500 0.00001 0.00002; energy -267913.614117
Cl1 -0.00082 0.00118 0.00061
Cl2 0.00035 -0.00100 0.00017
Cl3 -0.00052 0.00042 0.00062
Cl4 0.00023 0.00081 0.00060
Sc1 0.01321 -0.00476 -0.00187
Sc2 -0.00042 0.00009 -0.00069
Fe1 -0.00374 -0.00343 0.00147
Fe2 0.00096 0.00073 -0.00054
Br1 0.00067 0.00060 -0.00022
Br2 0.00305 0.00052 0.00379
Br3 0.00173 -0.00122 0.00217
Br4 -0.00015 -0.00025 0.00022
Br5 0.00100 0.00174 -0.00110
Br6 -0.00118 0.00045 -0.00013
Br7 0.00175 0.00023 0.00051
Br8 0.00410 0.00283 -0.00051
Br9 0.00051 0.00025 0.00045
Br10 0.00082 0.00022 -0.00075
Br11 0.00052 -0.00107 -0.00096
Br12 0.00030 0.00097 0.00044
Br13 0.00043 -0.00089 -0.00032
Br14 -0.00159 0.00046 -0.00105
Br15 -0.00021 -0.00004 0.00083
Br16 -0.00127 0.00082 0.00007
Br17 -0.00014 -0.00006 -0.00028
Br18 0.00091 -0.00058 -0.00007
Br19 0.00022 0.00028 0.00009
Br20 0.00004 -0.00091 -0.00037
Br21 -0.00025 0.00108 -0.00067
Br22 -0.00003 -0.00016 0.00010
Br23 -0.00017 -0.00150 0.00057
Br24 -0.00036 0.00131 -0.00018
Tl1 -0.00010 -0.00075 0.00178
Tl2 -0.00179 0.00075 0.00222
Tl3 0.00047 -0.00102 -0.00073
Tl4 -0.00129 0.00081 -0.00018
Tl5 -0.00067 -0.00061 -0.00052
Tl6 -0.02425 0.00036 -0.00307
Tl7 0.00013 0.00073 -0.00061
Tl8 -0.00078 0.00112 0.00032
Tl9 0.00136 0.00022 0.00092
Tl10 -0.00002 -0.00037 -0.00012
Tl11 -0.00019 -0.00130 -0.00266
Tl12 0.00300 0.00079 0.00028
Tl13 0.00012 -0.00082 0.00080
Tl14 -0.00008 0.00083 -0.00075
Tl15 0.00386 0.00087 -0.00037
Tl16 0.00029 -0.00075 -0.00031

Tl6 moved by -0.01500 -0.00001 -0.00002; energy -267913.614123
Cl1 0.00185 -0.00007 -0.00024
Cl2 -0.00068 0.00120 0.00025
Cl3 -0.00023 0.00037 0.00046
Cl4 -0.00022 0.00114 0.00073
Sc1 -0.01269 0.00474 0.00339
Sc2 0.00015 -0.00028 -0.00079
Fe1 0.00444 0.00378 0.00106
Fe2 0.00069 0.00074 -0.00070
Br1 -0.00079 -0.00032 -0.00062
Br2 -0.00247 -0.00150 -0.00478
Br3 -0.00177 -0.00009 -0.00286
Br4 -0.00044 -0.00008 0.00016
Br5 -0.00110 -0.00103 0.00049
Br6 0.00007 0.00007 0.00002
Br7 -0.00247 -0.00090 -0.00123
Br8 -0.00318 -0.00350 -0.00048
Br9 0.00015 -0.00009 0.00038
Br10 -0.00086 -0.00034 -0.00017
Br11 -0.00071 -0.00083 -0.00038
Br12 -0.00022 0.00137 0.00133
Br13 0.00027 -0.00067 0.00013
Br14 0.00085 -0.00061 -0.00043
Br15 0.00002 -0.00042 0.00080
Br16 -0.00136 0.00060 0.00016
Br17 -0.00042 -0.00013 -0.00002
Br18 0.00120 -0.00070 0.00005
Br19 0.00017 0.00015 0.00034
Br20 0.00028 -0.00079 -0.00006
Br21 0.00136 -0.00020 0.00039
Br22 0.00034 -0.00006 0.00031
Br23 0.00033 -0.00117 0.00037
Br24 0.00041 0.00165 0.00014
Tl1 0.00091 0.00006 0.00000
Tl2 0.00114 -0.00196 -0.00102
Tl3 -0.00079 0.00045 0.00035
Tl4 0.00088 0.00012 0.00046
Tl5 -0.00077 -0.00068 -0.00064
Tl6 0.02378 0.00069 0.00394
Tl7 0.00041 0.00062 -0.00008
Tl8 0.00056 -0.00241 0.00005
Tl9 -0.00181 0.00016 -0.00178
Tl10 -0.00065 0.00009 -0.00052
Tl11 0.00099 0.00044 -0.00078
Tl12 -0.00320 0.00061 0.00186
Tl13 -0.00067 -0.00016 0.00034
Tl14 -0.00043 0.00110 -0.00086
Tl15 -0.00363 -0.00015 0.00071
Tl16 0.00029 -0.00100 -0.00021

Tl6 moved by 0.00003 0.01500 0.00000; energy -267913.614115
Cl1 0.00105 -0.00048 -0.00055
Cl2 0.00039 0.00457 0.00038
Cl3 -0.00026 0.00048 0.00037
Cl4 0.00006 0.00070 0.00031
Sc1 -0.00608 -0.00074 0.00132
Sc2 -0.00010 0.00021 -0.00100
Fe1 -0.00250 0.00855 0.00093
Fe2 0.00084 0.00031 -0.00066
Br1 -0.00022 -0.00205 -0.00126
Br2 0.00138 0.00134 0.00051
Br3 -0.00204 0.00207 -0.00325
Br4 -0.00018 0.00015 0.00032
Br5 -0.00054 0.00079 0.00031
Br6 0.00061 -0.00140 0.00018
Br7 0.00233 0.00053 -0.00055
Br8 0.00423 0.00581 -0.00082
Br9 0.00007 -0.00057 0.00063
Br10 0.00001 -0.00199 0.00038
Br11 -0.00028 0.00023 0.00026
Br12 -0.00027 0.00087 0.00003
Br13 0.00038 -0.00104 0.00055
Br14 0.00001 -0.00081 -0.00013
Br15 0.00010 -0.00052 0.00094
Br16 -0.00125 0.00099 -0.00051
Br17 -0.00032 -0.00039 0.00049
Br18 0.00095 -0.00063 0.00025
Br19 0.00019 0.00025 0.00001
Br20 0.00025 -0.00069 0.00018
Br21 0.00054 0.00189 -0.00107
Br22 -0.00006 0.00032 -0.00003
Br23 -0.00004 -0.00126 0.00103
Br24 0.00026 0.00093 -0.00024
Tl1 0.00001 0.00172 -0.00092
Tl2 0.00095 -0.00145 0.00380
Tl3 -0.00078 0.00083 0.00069
Tl4 0.00062 0.00052 -0.00193
Tl5 -0.00075 -0.00110 -0.00023
Tl6 -0.00045 -0.02529 0.00145
Tl7 0.00023 0.00148 -0.00165
Tl8 0.00114 0.00273 0.00055
Tl9 -0.00073 -0.00108 -0.00010
Tl10 -0.00060 0.00085 -0.00069
Tl11 0.00022 0.00018 -0.00021
Tl12 0.00080 0.00008 0.00052
Tl13 0.00024 0.00328 0.00034
Tl14 -0.00038 0.00134 -0.00123
Tl15 -0.00038 -0.00147 0.00029
Tl16 0.00037 -0.00103 0.00001

Tl6 moved by -0.00003 -0.01500 0.00000; energy -267913.614102
Cl1 -0.00004 0.00154 0.00091
Cl2 -0.00066 -0.00472 0.00004
Cl3 -0.00050 0.00031 0.00070
Cl4 -0.00004 0.00125 0.00102
Sc1 0.00674 0.00102 0.00023
Sc2 -0.00017 -0.00040 -0.00047
Fe1 0.00311 -0.00808 0.00160
Fe2 0.00082 0.00116 -0.00059
Br1 0.00010 0.00233 0.00041
Br2 -0.00122 -0.00233 -0.00175
Br3 0.00196 -0.00333 0.00250
Br4 -0.00040 -0.00047 0.00005
Br5 0.00040 0.00000 -0.00088
Br6 -0.00169 0.00194 -0.00028
Br7 -0.00272 -0.00109 -0.00013
Br8 -0.00311 -0.00617 -0.00018
Br9 0.00059 0.00073 0.00020
Br10 -0.00005 0.00186 -0.00129
Br11 0.00010 -0.00213 -0.00159
Br12 0.00035 0.00146 0.00175
Br13 0.00032 -0.00052 -0.00073
Br14 -0.00076 0.00061 -0.00135
Br15 -0.00030 0.00006 0.00069
Br16 -0.00138 0.00044 0.00073
Br17 -0.00023 0.00020 -0.00079
Br18 0.00117 -0.00065 -0.00027
Br19 0.00020 0.00018 0.00041
Br20 0.00006 -0.00101 -0.00060
Br21 0.00045 -0.00101 0.00085
Br22 0.00036 -0.00054 0.00044
Br23 0.00019 -0.00139 -0.00010
Br24 -0.00022 0.00204 0.00018
Tl1 0.00081 -0.00241 0.00273
Tl2 -0.00157 0.00021 -0.00257
Tl3 0.00046 -0.00139 -0.00106
Tl4 -0.00101 0.00039 0.00218
Tl5 -0.00069 -0.00019 -0.00093
Tl6 -0.00005 0.02589 -0.00044
Tl7 0.00031 -0.00013 0.00096
Tl8 -0.00142 -0.00399 -0.00019
Tl9 0.00027 0.00145 -0.00072
Tl10 -0.00007 -0.00113 0.00003
Tl11 0.00061 -0.00103 -0.00324
Tl12 -0.00102 0.00133 0.00156
Tl13 -0.00077 -0.00425 0.00080
Tl14 -0.00014 0.00060 -0.00039
Tl15 0.00061 0.00210 0.00007
Tl16 0.00021 -0.00073 -0.00052

Tl6 moved by 0.00003 0.00492 0.01417; energy -267913.614160
Cl1 0.00070 -0.00010 0.00035
Cl2 -0.00035 0.00191 0.00137
Cl3 -0.00046 -0.00017 -0.00037
Cl4 0.00021 0.00052 -0.00014
Sc1 -0.00169 0.00035 -0.00456
Sc2 0.00015 -0.00097 0.00124
Fe1 -0.00008 0.00094 -0.00370
Fe2 0.00097 0.00117 0.00086
Br1 -0.00014 -0.00016 0.00012
Br2 0.00355 0.00098 0.00375
Br3 0.00090 0.00025 0.00239
Br4 -0.00046 0.00047 -0.00134
Br5 -0.00171 0.00082 0.00309
Br6 -0.00038 -0.00008 0.00059
Br7 0.00048 -0.00028 0.00040
Br8 0.00197 0.00308 0.00008
Br9 0.00026 0.00074 -0.00036
Br10 0.00004 -0.00031 0.00011
Br11 -0.00086 -0.00266 0.00913
Br12 -0.00034 0.00043 -0.00008
Br13 0.00045 -0.00046 -0.00070
Br14 -0.00019 -0.00023 0.00065
Br15 -0.00004 -0.00035 0.00000
Br16 -0.00147 0.00056 -0.00078
Br17 -0.00024 0.00019 -0.00051
Br18 0.00114 -0.00075 -0.00048
Br19 0.00019 0.00039 -0.00039
Br20 0.00006 -0.00096 -0.00085
Br21 0.00152 -0.00042 0.00163
Br22 -0.00002 -0.00012 -0.00049
Br23 0.00010 -0.00093 0.00028
Br24 -0.00039 0.00103 0.00017
Tl1 0.00150 -0.00206 0.00027
Tl2 0.00187 0.00276 0.00299
Tl3 -0.00035 0.00030 0.00003
Tl4 -0.00060 -0.00060 0.00083
Tl5 -0.00066 -0.00040 0.00044
Tl6 -0.00355 -0.00699 -0.01817
Tl7 0.00047 -0.00027 0.00201
Tl8 0.00042 0.00091 -0.00052
Tl9 -0.00023 0.00004 0.00102
Tl10 -0.00019 0.00000 0.00010
Tl11 0.00009 0.00099 -0.00009
Tl12 -0.00274 0.00026 0.00095
Tl13 -0.00031 0.00035 -0.00013
Tl14 -0.00024 0.00067 -0.00020
Tl15 0.00042 -0.00019 -0.00141
Tl16 0.00025 -0.00067 0.00044

Tl6 moved by -0.00003 -0.00492 -0.01417; energy -267913.614144
Cl1 0.00031 0.00117 0.00000
Cl2 -0.00004 -0.00169 -0.00093
Cl3 -0.00030 0.00095 0.00144
Cl4 -0.00019 0.00143 0.00147
Sc1 0.00222 -0.00018 0.00613
Sc2 -0.00042 0.00079 -0.00272
Fe1 0.00079 -0.00061 0.00621
Fe2 0.00069 0.00030 -0.00209
Br1 0.00001 0.00045 -0.00096
Br2 -0.00329 -0.00197 -0.00495
Br3 -0.00091 -0.00159 -0.00304
Br4 -0.00012 -0.00081 0.00173
Br5 0.00154 -0.00004 -0.00364
Br6 -0.00072 0.00060 -0.00069
Br7 -0.00079 -0.00028 -0.00106
Br8 -0.00109 -0.00384 -0.00108
Br9 0.00040 -0.00057 0.00119
Br10 -0.00008 0.00019 -0.00104
Br11 0.00062 0.00059 -0.00992
Br12 0.00043 0.00193 0.00185
Br13 0.00026 -0.00111 0.00051
Br14 -0.00055 0.00005 -0.00211
Br15 -0.00015 -0.00011 0.00163
Br16 -0.00116 0.00086 0.00101
Br17 -0.00032 -0.00038 0.00021
Br18 0.00098 -0.00053 0.00046
Br19 0.00020 0.00004 0.00082
Br20 0.00026 -0.00074 0.00042
Br21 -0.00047 0.00131 -0.00191
Br22 0.00032 -0.00010 0.00090
Br23 0.00005 -0.00173 0.00064
Br24 0.00043 0.00193 -0.00021
Tl1 -0.00067 0.00134 0.00150
Tl2 -0.00245 -0.00391 -0.00175
Tl3 0.00004 -0.00087 -0.00041
Tl4 0.00020 0.00153 -0.00054
Tl5 -0.00078 -0.00089 -0.00159
Tl6 0.00321 0.00799 0.01843
Tl7 0.00006 0.00161 -0.00266
Tl8 -0.00066 -0.00217 0.00090
Tl9 -0.00023 0.00035 -0.00185
Tl10 -0.00048 -0.00028 -0.00074
Tl11 0.00073 -0.00186 -0.00335
Tl12 0.00247 0.00115 0.00114
Tl13 -0.00023 -0.00133 0.00126
Tl14 -0.00027 0.00127 -0.00141
Tl15 -0.00019 0.00086 0.00177
Tl16 0.00033 -0.00108 -0.00095

Tl7 moved by 0.01500 0.00001 0.00002; energy -267913.614137
Cl1 0.00029 0.00059 0.00012
Cl2 -0.00019 0.00002 0.00029
Cl3 -0.00149 0.00004 0.00024
Cl4 0.00082 0.00021 0.00043
Sc1 0.00045 0.00007 0.00070
Sc2 -0.00449 0.00436 -0.00093
Fe1 0.00015 0.00002 0.00117
Fe2 0.01124 0.00411 0.00189
Br1 0.00008 0.00026 -0.00035
Br2 0.00001 -0.00043 -0.00044
Br3 0.00009 -0.00058 -0.00008
Br4 0.00054 -0.00065 0.00045
Br5 0.00018 0.00018 -0.00034
Br6 -0.00053 0.00021 0.00005
Br7 -0.00030 -0.00034 -0.00027
Br8 0.00056 -0.00045 -0.00034
Br9 0.00123 -0.00151 0.00113
Br10 0.00008 0.00002 -0.00048
Br11 0.00047 -0.00086 -0.00014
Br12 0.00031 0.00137 0.00120
Br13 0.00219 0.00026 -0.00300
Br14 -0.00060 -0.00001 -0.00069
Br15 -0.00108 -0.00079 0.00126
Br16 -0.00028 0.00397 0.00032
Br17 0.00370 -0.00369 -0.00009
Br18 0.00175 -0.00112 -0.00090
Br19 -0.00055 -0.00015 0.00028
Br20 0.00416 -0.00167 -0.00498
Br21 0.00040 0.00025 -0.00012
Br22 -0.00088 -0.00058 0.00053
Br23 -0.00014 -0.00123 0.00038
Br24 -0.00033 0.00158 0.00024
Tl1 -0.00096 -0.00164 -0.00094
Tl2 -0.00077 -0.00027 -0.00023
Tl3 0.00051 0.00054 0.00029
Tl4 -0.00128 0.00027 0.00038
Tl5 -0.00126 -0.00215 -0.00072
Tl6 -0.00029 0.00046 0.00073
Tl7 -0.02201 -0.00043 0.00396
Tl8 -0.00009 -0.00069 0.00020
Tl9 0.00002 0.00043 -0.00057
Tl10 0.00115 -0.00047 -0.00145
Tl11 -0.00005 0.00027 -0.00077
Tl12 0.00296 0.00040 0.00172
Tl13 -0.00030 -0.00059 0.00056
Tl14 0.00348 0.00039 -0.00029
Tl15 0.00028 0.00046 0.00010
Tl16 0.00076 -0.00046 -0.00047

Tl7 moved by -0.01500 -0.00001 -0.00002; energy -267913.614130
Cl1 0.00073 0.00048 0.00024
Cl2 -0.00022 0.00023 0.00013
Cl3 0.00075 0.00073 0.00083
Cl4 -0.00082 0.00174 0.00090
Sc1 0.00008 0.00009 0.00085
Sc2 0.00425 -0.00453 -0.00054
Fe1 0.00053 0.00034 0.00138
Fe2 -0.00961 -0.00251 -0.00310
Br1 -0.00020 0.00003 -0.00049
Br2 0.00017 -0.00055 -0.00077
Br3 -0.00009 -0.00080 -0.00056
Br4 -0.00113 0.00032 -0.00007
Br5 -0.00024 0.00048 -0.00031
Br6 -0.00057 0.00032 -0.00015
Br7 -0.00001 -0.00023 -0.00040
Br8 0.00031 -0.00037 -0.00064
Br9 -0.00061 0.00164 -0.00032
Br10 -0.00012 -0.00015 -0.00044
Br11 -0.00065 -0.00102 -0.00132
Br12 -0.00023 0.00098 0.00057
Br13 -0.00153 -0.00191 0.00287
Br14 -0.00014 -0.00016 -0.00079
Br15 0.00097 0.00033 0.00042
Br16 -0.00231 -0.00247 -0.00009
Br17 -0.00421 0.00335 -0.00020
Br18 0.00002 -0.00006 0.00092
Br19 0.00093 0.00058 0.00014
Br20 -0.00340 0.00000 0.00432
Br21 0.00059 0.00063 -0.00010
Br22 0.00120 0.00033 -0.00011
Br23 0.00029 -0.00142 0.00053
Br24 0.00038 0.00138 -0.00028
Tl1 0.00174 0.00095 0.00272
Tl2 0.00014 -0.00095 0.00144
Tl3 -0.00083 -0.00111 -0.00067
Tl4 0.00087 0.00065 -0.00011
Tl5 -0.00014 0.00088 -0.00043
Tl6 -0.00001 0.00054 0.00026
Tl7 0.02233 0.00174 -0.00453
Tl8 -0.00016 -0.00058 0.00017
Tl9 -0.00048 -0.00005 -0.00027
Tl10 -0.00181 0.00018 0.00084
Tl11 0.00086 -0.00112 -0.00267
Tl12 -0.00316 0.00100 0.00034
Tl13 -0.00024 -0.00039 0.00059
Tl14 -0.00399 0.00150 -0.00130
Tl15 -0.00005 0.00020 0.00026
Tl16 -0.00019 -0.00129 -0.00004

Tl7 moved by 0.00003 0.01500 0.00000; energy -267913.614095
Cl1 0.00030 0.00073 0.00003
Cl2 -0.00026 0.00043 -0.00042
Cl3 -0.00094 -0.00039 -0.00013
Cl4 0.00032 -0.00179 -0.00033
Sc1 0.00031 -0.00053 0.00082
Sc2 0.00297 0.01078 -0.00135
Fe1 0.00035 0.00044 0.00101
Fe2 0.00589 -0.00030 -0.00012
Br1 -0.00016 -0.00014 -0.00077
Br2 -0.00006 -0.00031 -0.00018
Br3 -0.00001 -0.00089 0.00033
Br4 -0.00020 -0.00233 0.00119
Br5 0.00025 -0.00029 -0.00005
Br6 -0.00053 0.00029 -0.00021
Br7 -0.00004 -0.00026 -0.00007
Br8 0.00048 -0.00073 0.00023
Br9 0.00022 -0.00022 0.00043
Br10 -0.00010 0.00024 -0.00033
Br11 0.00006 0.00051 0.00010
Br12 0.00040 0.00100 -0.00003
Br13 0.00224 0.00190 -0.00300
Br14 -0.00017 0.00041 -0.00107
Br15 -0.00013 0.00118 0.00005
Br16 0.00018 0.00948 0.00081
Br17 -0.00311 0.00447 -0.00048
Br18 -0.00126 0.00027 -0.00016
Br19 -0.00124 -0.00162 0.00047
Br20 -0.00106 0.00052 0.00060
Br21 0.00027 0.00014 0.00002
Br22 -0.00021 -0.00074 0.00071
Br23 0.00016 -0.00134 0.00109
Br24 -0.00027 0.00077 -0.00014
Tl1 -0.00097 -0.00142 0.00447
Tl2 -0.00001 0.00136 -0.00115
Tl3 0.00049 0.00099 0.00060
Tl4 -0.00111 0.00062 -0.00194
Tl5 -0.00220 0.00246 -0.00009
Tl6 -0.00010 0.00131 -0.00078
Tl7 -0.00098 -0.02795 0.00064
Tl8 -0.00009 -0.00115 0.00059
Tl9 -0.00004 0.00119 -0.00076
Tl10 0.00032 -0.00165 -0.00028
Tl11 0.00069 0.00005 0.00002
Tl12 -0.00091 -0.00005 0.00049
Tl13 -0.00036 -0.00059 0.00080
Tl14 0.00032 -0.00092 -0.00073
Tl15 0.00024 0.00075 -0.00030
Tl16 0.00005 0.00332 -0.00064

Tl7 moved by -0.00003 -0.01500 0.00000; energy -267913.614074
Cl1 0.00071 0.00035 0.00032
Cl2 -0.00015 -0.00018 0.00084
Cl3 0.00018 0.00119 0.00121
Cl4 -0.00030 0.00375 0.00168
Sc1 0.00023 0.00070 0.00073
Sc2 -0.00331 -0.01111 -0.00011
Fe1 0.00032 -0.00008 0.00153
Fe2 -0.00412 0.00166 -0.00114
Br1 0.00003 0.00043 -0.00007
Br2 0.00023 -0.00067 -0.00104
Br3 0.00003 -0.00049 -0.00098
Br4 -0.00037 0.00201 -0.00083
Br5 -0.00031 0.00095 -0.00060
Br6 -0.00056 0.00024 0.00011
Br7 -0.00027 -0.00030 -0.00062
Br8 0.00040 -0.00009 -0.00120
Br9 0.00038 0.00027 0.00035
Br10 0.00006 -0.00037 -0.00059
Br11 -0.00024 -0.00238 -0.00158
Br12 -0.00031 0.00135 0.00179
Br13 -0.00163 -0.00360 0.00293
Br14 -0.00058 -0.00059 -0.00040
Br15 -0.00006 -0.00163 0.00158
Br16 -0.00259 -0.00750 -0.00054
Br17 0.00277 -0.00507 0.00021
Br18 0.00331 -0.00154 0.00014
Br19 0.00164 0.00204 -0.00005
Br20 0.00138 -0.00221 -0.00101
Br21 0.00073 0.00075 -0.00024
Br22 0.00051 0.00054 -0.00030
Br23 -0.00001 -0.00132 -0.00017
Br24 0.00032 0.00219 0.00010
Tl1 0.00180 0.00076 -0.00272
Tl2 -0.00061 -0.00258 0.00233
Tl3 -0.00081 -0.00156 -0.00099
Tl4 0.00072 0.00031 0.00224
Tl5 0.00073 -0.00374 -0.00105
Tl6 -0.00020 -0.00031 0.00177
Tl7 0.00126 0.02947 -0.00139
Tl8 -0.00016 -0.00012 -0.00021
Tl9 -0.00043 -0.00081 -0.00006
Tl10 -0.00100 0.00139 -0.00038
Tl11 0.00014 -0.00091 -0.00345
Tl12 0.00068 0.00145 0.00161
Tl13 -0.00018 -0.00038 0.00034
Tl14 -0.00084 0.00289 -0.00089
Tl15 -0.00001 -0.00009 0.00066
Tl16 0.00054 -0.00508 0.00012

Tl7 moved by 0.00003 0.00492 0.01417; energy -267913.614144
Cl1 0.00061 -0.00007 -0.00080
Cl2 0.00004 0.00003 -0.00074
Cl3 -0.00059 -0.00018 0.00057
Cl4 0.00008 0.00064 0.00133
Sc1 -0.00001 0.00047 0.00255
Sc2 0.00052 0.00097 -0.00651
Fe1 0.00007 -0.00040 0.00290
Fe2 0.00222 0.00075 -0.00486
Br1 -0.00026 -0.00028 -0.00111
Br2 0.00024 -0.00050 -0.00124
Br3 -0.00009 -0.00050 -0.00089
Br4 -0.00039 -0.00035 0.00073
Br5 0.00014 0.00085 -0.00101
Br6 -0.00058 0.00041 -0.00060
Br7 -0.00024 -0.00033 -0.00089
Br8 0.00045 -0.00018 -0.00076
Br9 0.00160 0.00004 0.00376
Br10 0.00018 0.00048 -0.00177
Br11 0.00053 -0.00298 0.00900
Br12 0.00039 0.00046 -0.00015
Br13 -0.00101 -0.00059 0.00332
Br14 -0.00012 -0.00007 -0.00150
Br15 -0.00138 -0.00097 0.00219
Br16 -0.00017 0.00495 0.00091
Br17 -0.00160 0.00268 0.00060
Br18 0.00047 -0.00055 0.00066
Br19 -0.00003 -0.00014 0.00089
Br20 -0.00298 0.00045 0.00370
Br21 0.00051 0.00035 -0.00097
Br22 -0.00015 -0.00024 0.00152
Br23 0.00008 -0.00099 0.00022
Br24 0.00039 0.00104 0.00028
Tl1 -0.00234 0.00330 0.00349
Tl2 -0.00121 -0.00210 -0.00021
Tl3 0.00011 0.00041 -0.00003
Tl4 0.00028 -0.00042 0.00092
Tl5 -0.00138 0.00084 -0.00113
Tl6 -0.00039 -0.00046 0.00282
Tl7 0.00390 -0.00781 -0.01907
Tl8 -0.00013 -0.00041 0.00125
Tl9 -0.00040 0.00032 0.00009
Tl10 -0.00046 -0.00015 0.00111
Tl11 0.00078 0.00079 -0.00013
Tl12 0.00271 0.00010 0.00083
Tl13 -0.00029 -0.00027 0.00120
Tl14 -0.00062 0.00043 -0.00234
Tl15 0.00010 0.00001 0.00081
Tl16 0.00042 0.00015 -0.00094

Tl7 moved by -0.00003 -0.00492 -0.01417; energy -267913.614144
Cl1 0.00040 0.00115 0.00116
Cl2 -0.00046 0.00023 0.00116
Cl3 -0.00016 0.00097 0.00051
Cl4 -0.00007 0.00131 -0.00001
Sc1 0.00055 -0.00030 -0.00101
Sc2 -0.00075 -0.00113 0.00508
Fe1 0.00060 0.00075 -0.00037
Fe2 -0.00056 0.00072 0.00359
Br1 0.00014 0.00057 0.00027
Br2 -0.00007 -0.00048 0.00003
Br3 0.00010 -0.00088 0.00026
Br4 -0.00020 0.00002 -0.00035
Br5 -0.00020 -0.00019 0.00037
Br6 -0.00051 0.00011 0.00050
Br7 -0.00007 -0.00024 0.00022
Br8 0.00042 -0.00064 -0.00022
Br9 -0.00104 0.00002 -0.00302
Br10 -0.00022 -0.00060 0.00084
Br11 -0.00077 0.00130 -0.01102
Br12 -0.00030 0.00187 0.00192
Br13 0.00167 -0.00103 -0.00350
Br14 -0.00063 -0.00011 0.00003
Br15 0.00122 0.00051 -0.00051
Br16 -0.00242 -0.00345 -0.00071
Br17 0.00104 -0.00292 -0.00088
Br18 0.00165 -0.00074 -0.00071
Br19 0.00043 0.00056 -0.00047
Br20 0.00337 -0.00213 -0.00414
Br21 0.00048 0.00054 0.00075
Br22 0.00046 0.00002 -0.00112
Br23 0.00007 -0.00167 0.00071
Br24 -0.00035 0.00193 -0.00034
Tl1 0.00322 -0.00407 -0.00176
Tl2 0.00060 0.00091 0.00143
Tl3 -0.00043 -0.00098 -0.00035
Tl4 -0.00068 0.00134 -0.00066
Tl5 -0.00005 -0.00212 -0.00003
Tl6 0.00009 0.00147 -0.00187
Tl7 -0.00338 0.00911 0.01913
Tl8 -0.00012 -0.00086 -0.00088
Tl9 -0.00006 0.00006 -0.00093
Tl10 -0.00021 -0.00014 -0.00176
Tl11 0.00005 -0.00164 -0.00331
Tl12 -0.00299 0.00131 0.00128
Tl13 -0.00025 -0.00071 -0.00005
Tl14 0.00010 0.00151 0.00073
Tl15 0.00013 0.00065 -0.00046
Tl16 0.00016 -0.00189 0.00044

Tl8 moved by 0.01500 0.00001 0.00002; energy -267913.614169
Cl1 -0.00080 0.00199 0.00213
Cl2 -0.00166 -0.00054 0.00067
Cl3 -0.00051 0.00034 0.00043
Cl4 0.00010 0.00089 0.00044
Sc1 0.01246 -0.00398 -0.00153
Sc2 -0.00040 0.00007 -0.00073
Fe1 -0.00369 -0.00353 0.00194
Fe2 0.00099 0.00071 -0.00064
Br1 0.00188 -0.00110 0.00218
Br2 -0.00092 0.00008 -0.00028
Br3 0.00077 -0.00006 -0.00012
Br4 -0.00009 0.00000 0.00025
Br5 0.00077 0.00071 -0.00061
Br6 0.00368 0.00449 -0.00025
Br7 0.00067 -0.00301 -0.00056
Br8 -0.00017 -0.00010 -0.00061
Br9 0.00048 -0.00002 0.00049
Br10 0.00147 0.00070 -0.00205
Br11 0.00016 -0.00111 -0.00102
Br12 0.00078 0.00092 0.00066
Br13 0.00056 -0.00091 -0.00012
Br14 -0.00154 0.00047 -0.00111
Br15 -0.00032 -0.00025 0.00084
Br16 -0.00143 0.00078 0.00015
Br17 -0.00024 -0.00004 -0.00024
Br18 0.00106 -0.00053 -0.00010
Br19 0.00031 0.00028 0.00006
Br20 0.00001 -0.00085 -0.00012
Br21 -0.00058 0.00088 -0.00050
Br22 0.00005 0.00004 0.00027
Br23 -0.00029 -0.00148 0.00026
Br24 -0.00024 0.00135 -0.00003
Tl1 0.00190 -0.00014 0.00211
Tl2 -0.00005 -0.00090 0.00077
Tl3 -0.00111 0.00004 -0.00050
Tl4 0.00040 -0.00033 -0.00040
Tl5 -0.00081 -0.00062 -0.00076
Tl6 -0.00083 0.00179 0.00061
Tl7 0.00030 0.00071 -0.00035
Tl8 -0.01736 0.00162 -0.00104
Tl9 -0.00058 -0.00022 0.00056
Tl10 -0.00149 0.00123 0.00147
Tl11 0.00286 -0.00020 -0.00256
Tl12 -0.00053 -0.00004 0.00009
Tl13 0.00330 -0.00007 0.00049
Tl14 -0.00026 0.00105 -0.00085
Tl15 0.00055 -0.00012 0.00043
Tl16 0.00043 -0.00097 -0.00022

Tl8 moved by -0.01500 -0.00001 -0.00002; energy -267913.614172
Cl1 0.00160 -0.00091 -0.00188
Cl2 0.00150 0.00085 -0.00022
Cl3 -0.00025 0.00044 0.00065
Cl4 -0.00008 0.00107 0.00090
Sc1 -0.01191 0.00431 0.00311
Sc2 0.00013 -0.00027 -0.00075
Fe1 0.00434 0.00391 0.00060
Fe2 0.00067 0.00076 -0.00060
Br1 -0.00197 0.00132 -0.00297
Br2 0.00108 -0.00108 -0.00095
Br3 -0.00075 -0.00133 -0.00052
Br4 -0.00049 -0.00032 0.00012
Br5 -0.00082 -0.00005 -0.00003
Br6 -0.00483 -0.00415 0.00016
Br7 -0.00104 0.00252 -0.00011
Br8 0.00105 -0.00071 -0.00037
Br9 0.00019 0.00019 0.00034
Br10 -0.00147 -0.00088 0.00108
Br11 -0.00034 -0.00077 -0.00039
Br12 -0.00069 0.00143 0.00106
Br13 0.00015 -0.00065 -0.00007
Br14 0.00069 -0.00064 -0.00032
Br15 0.00012 -0.00021 0.00080
Br16 -0.00120 0.00064 0.00009
Br17 -0.00031 -0.00014 -0.00006
Br18 0.00106 -0.00076 0.00007
Br19 0.00008 0.00016 0.00036
Br20 0.00030 -0.00086 -0.00031
Br21 0.00157 -0.00001 0.00029
Br22 0.00026 -0.00027 0.00014
Br23 0.00044 -0.00118 0.00066
Br24 0.00029 0.00162 -0.00003
Tl1 -0.00109 -0.00057 -0.00030
Tl2 -0.00058 -0.00030 0.00043
Tl3 0.00079 -0.00061 0.00012
Tl4 -0.00080 0.00126 0.00067
Tl5 -0.00062 -0.00067 -0.00036
Tl6 0.00051 -0.00077 0.00035
Tl7 0.00023 0.00063 -0.00031
Tl8 0.01722 -0.00282 0.00142
Tl9 0.00013 0.00058 -0.00140
Tl10 0.00086 -0.00150 -0.00212
Tl11 -0.00208 -0.00066 -0.00092
Tl12 0.00031 0.00146 0.00200
Tl13 -0.00384 -0.00095 0.00067
Tl14 -0.00025 0.00088 -0.00076
Tl15 -0.00031 0.00079 -0.00007
Tl16 0.00016 -0.00078 -0.00029

Tl8 moved by 0.00003 0.01500 0.00000; energy -267913.614072
Cl1 0.00187 0.00268 0.00114
Cl2 0.00107 0.00122 -0.00014
Cl3 -0.00019 0.00064 0.00102
Cl4 0.00000 0.00075 0.00135
Sc1 -0.00553 -0.00107 0.00147
Sc2 -0.00008 0.00029 -0.00109
Fe1 -0.00222 0.00963 0.00076
Fe2 0.00080 0.00022 -0.00065
Br1 -0.00187 0.00235 -0.00312
Br2 0.00055 -0.00159 -0.00141
Br3 -0.00030 -0.00324 -0.00126
Br4 -0.00059 -0.00085 0.00042
Br5 -0.00011 -0.00174 0.00062
Br6 0.00313 0.00589 -0.00054
Br7 -0.00180 0.00736 0.00012
Br8 0.00172 -0.00226 -0.00026
Br9 0.00041 0.00042 0.00057
Br10 -0.00101 0.00078 0.00084
Br11 -0.00043 -0.00122 -0.00171
Br12 -0.00017 0.00243 0.00206
Br13 0.00040 -0.00105 -0.00049
Br14 0.00009 0.00151 -0.00186
Br15 -0.00040 0.00028 0.00048
Br16 -0.00147 0.00072 0.00040
Br17 -0.00029 -0.00008 -0.00029
Br18 0.00120 -0.00036 -0.00066
Br19 0.00012 -0.00015 0.00101
Br20 0.00035 -0.00071 -0.00039
Br21 0.00105 -0.00020 0.00060
Br22 0.00037 -0.00038 0.00033
Br23 0.00037 -0.00193 0.00032
Br24 -0.00003 0.00148 0.00069
Tl1 -0.00018 -0.00187 0.00103
Tl2 -0.00064 0.00057 0.00019
Tl3 0.00077 -0.00023 -0.00234
Tl4 -0.00088 0.00174 0.00104
Tl5 -0.00085 0.00018 -0.00192
Tl6 0.00163 0.00387 0.00095
Tl7 0.00021 0.00016 0.00009
Tl8 0.00221 -0.02978 0.00063
Tl9 -0.00062 0.00230 -0.00257
Tl10 0.00104 -0.00123 0.00312
Tl11 0.00124 -0.00130 -0.00228
Tl12 -0.00041 0.00122 0.00277
Tl13 -0.00105 -0.00224 0.00047
Tl14 -0.00015 0.00082 -0.00055
Tl15 0.00046 0.00446 -0.00024
Tl16 0.00020 -0.00049 -0.00071

Tl8 moved by -0.00003 -0.01500 0.00000; energy -267913.614089
Cl1 -0.00087 -0.00157 -0.00077
Cl2 -0.00140 -0.00094 0.00057
Cl3 -0.00057 0.00014 0.00005
Cl4 0.00002 0.00121 -0.00002
Sc1 0.00596 0.00111 0.00007
Sc2 -0.00019 -0.00048 -0.00038
Fe1 0.00296 -0.00938 0.00179
Fe2 0.00085 0.00126 -0.00059
Br1 0.00183 -0.00221 0.00238
Br2 -0.00038 0.00063 0.00020
Br3 0.00031 0.00185 0.00063
Br4 0.00001 0.00053 -0.00005
Br5 0.00005 0.00240 -0.00127
Br6 -0.00449 -0.00583 0.00048
Br7 0.00127 -0.00740 -0.00078
Br8 -0.00086 0.00143 -0.00072
Br9 0.00025 -0.00026 0.00026
Br10 0.00108 -0.00108 -0.00186
Br11 0.00025 -0.00066 0.00029
Br12 0.00025 -0.00006 -0.00037
Br13 0.00031 -0.00051 0.00030
Br14 -0.00085 -0.00167 0.00039
Br15 0.00021 -0.00075 0.00115
Br16 -0.00115 0.00070 -0.00017
Br17 -0.00027 -0.00011 -0.00001
Br18 0.00092 -0.00093 0.00063
Br19 0.00027 0.00058 -0.00058
Br20 -0.00003 -0.00099 -0.00004
Br21 -0.00005 0.00110 -0.00082
Br22 -0.00006 0.00017 0.00008
Br23 -0.00021 -0.00073 0.00062
Br24 0.00008 0.00148 -0.00074
Tl1 0.00100 0.00118 0.00074
Tl2 0.00003 -0.00178 0.00103
Tl3 -0.00109 -0.00033 0.00198
Tl4 0.00048 -0.00082 -0.00078
Tl5 -0.00058 -0.00147 0.00079
Tl6 -0.00189 -0.00285 0.00003
Tl7 0.00033 0.00118 -0.00075
Tl8 -0.00220 0.02884 -0.00026
Tl9 0.00017 -0.00193 0.00170
Tl10 -0.00171 0.00099 -0.00379
Tl11 -0.00044 0.00044 -0.00114
Tl12 0.00017 0.00018 -0.00066
Tl13 0.00051 0.00130 0.00067
Tl14 -0.00037 0.00112 -0.00107
Tl15 -0.00024 -0.00380 0.00060
Tl16 0.00038 -0.00127 0.00020

Tl8 moved by 0.00003 0.00492 0.01417; energy -267913.614149
Cl1 0.00127 0.00231 0.00374
Cl2 -0.00006 0.00015 0.00127
Cl3 -0.00057 0.00027 -0.00022
Cl4 0.00013 0.00125 0.00005
Sc1 -0.00154 0.00022 -0.00432
Sc2 0.00016 -0.00096 0.00127
Fe1 0.00013 0.00135 -0.00391
Fe2 0.00101 0.00116 0.00093
Br1 0.00114 0.00043 0.00272
Br2 0.00026 -0.00110 -0.00056
Br3 -0.00016 -0.00115 0.00015
Br4 -0.00035 0.00046 -0.00057
Br5 -0.00001 0.00008 0.00027
Br6 0.00096 0.00361 0.00046
Br7 -0.00100 0.00256 0.00041
Br8 0.00068 -0.00077 0.00018
Br9 0.00014 0.00074 -0.00112
Br10 -0.00247 0.00129 0.00382
Br11 -0.00042 -0.00175 -0.00177
Br12 -0.00045 -0.00052 0.01024
Br13 0.00056 -0.00125 -0.00089
Br14 0.00122 -0.00089 0.00066
Br15 -0.00036 -0.00022 0.00000
Br16 -0.00116 0.00061 -0.00040
Br17 -0.00028 0.00009 -0.00077
Br18 0.00087 -0.00079 -0.00095
Br19 0.00020 0.00049 -0.00008
Br20 0.00010 -0.00141 -0.00109
Br21 0.00079 0.00034 0.00126
Br22 0.00015 -0.00018 -0.00057
Br23 -0.00028 -0.00175 0.00068
Br24 -0.00001 0.00188 -0.00024
Tl1 0.00063 -0.00042 0.00241
Tl2 -0.00018 -0.00051 0.00105
Tl3 -0.00060 -0.00130 0.00045
Tl4 -0.00041 0.00111 0.00034
Tl5 -0.00039 -0.00160 0.00176
Tl6 0.00055 0.00196 -0.00020
Tl7 0.00026 0.00088 0.00074
Tl8 -0.00058 -0.00978 -0.01778
Tl9 0.00083 -0.00136 -0.00123
Tl10 0.00225 0.00333 0.00223
Tl11 -0.00226 -0.00095 -0.00170
Tl12 -0.00057 0.00194 0.00260
Tl13 -0.00019 -0.00114 -0.00097
Tl14 -0.00025 0.00119 -0.00012
Tl15 0.00003 0.00128 -0.00056
Tl16 0.00026 -0.00118 0.00031

Tl8 moved by -0.00003 -0.00492 -0.01417; energy -267913.614146
Cl1 -0.00031 -0.00123 -0.00340
Cl2 -0.00033 0.00011 -0.00086
Cl3 -0.00018 0.00052 0.00129
Cl4 -0.00012 0.00070 0.00129
Sc1 0.00208 -0.00006 0.00585
Sc2 -0.00042 0.00075 -0.00275
Fe1 0.00051 -0.00097 0.00649
Fe2 0.00065 0.00032 -0.00218
Br1 -0.00123 -0.00021 -0.00355
Br2 -0.00009 0.00012 -0.00065
Br3 0.00018 -0.00024 -0.00080
Br4 -0.00023 -0.00079 0.00094
Br5 -0.00005 0.00057 -0.00091
Br6 -0.00206 -0.00314 -0.00055
Br7 0.00067 -0.00307 -0.00112
Br8 0.00019 -0.00005 -0.00117
Br9 0.00051 -0.00057 0.00195
Br10 0.00257 -0.00157 -0.00486
Br11 0.00023 -0.00014 0.00036
Br12 0.00057 0.00306 -0.00908
Br13 0.00014 -0.00031 0.00070
Br14 -0.00200 0.00071 -0.00209
Br15 0.00016 -0.00024 0.00164
Br16 -0.00147 0.00081 0.00064
Br17 -0.00028 -0.00027 0.00048
Br18 0.00126 -0.00049 0.00093
Br19 0.00019 -0.00006 0.00051
Br20 0.00022 -0.00029 0.00067
Br21 0.00020 0.00055 -0.00149
Br22 0.00016 -0.00005 0.00098
Br23 0.00044 -0.00090 0.00023
Br24 0.00006 0.00108 0.00020
Tl1 0.00020 -0.00029 -0.00063
Tl2 -0.00044 -0.00069 0.00015
Tl3 0.00028 0.00072 -0.00084
Tl4 0.00001 -0.00018 -0.00006
Tl5 -0.00104 0.00032 -0.00292
Tl6 -0.00085 -0.00095 0.00116
Tl7 0.00028 0.00046 -0.00140
Tl8 0.00029 0.00857 0.01890
Tl9 -0.00130 0.00176 0.00041
Tl10 -0.00297 -0.00367 -0.00291
Tl11 0.00312 0.00010 -0.00173
Tl12 0.00032 -0.00053 -0.00051
Tl13 -0.00035 0.00017 0.00212
Tl14 -0.00027 0.00075 -0.00149
Tl15 0.00020 -0.00061 0.00092
Tl16 0.00032 -0.00057 -0.00083

Tl9 moved by 0.01500 0.00001 0.00002; energy -267913.614203
Cl1 0.00075 -0.00069 0.00028
Cl2 -0.00098 -0.00065 0.00077
Cl3 -0.00012 -0.00012 -0.00034
Cl4 -0.00004 0.00114 0.00154
Sc1 -0.00161 0.00333 -0.00433
Sc2 -0.00182 0.00287 -0.00518
Fe1 0.00102 0.00152 0.00314
Fe2 0.00147 0.00224 0.00137
Br1 -0.00026 0.00005 -0.00055
Br2 0.00005 -0.00024 0.00026
Br3 0.00043 -0.00036 -0.00059
Br4 0.00214 -0.00156 0.00117
Br5 0.00019 0.00058 -0.00062
Br6 0.00016 0.00037 -0.00014
Br7 0.00121 -0.00039 0.00066
Br8 -0.00033 -0.00021 -0.00059
Br9 0.00071 -0.00033 0.00092
Br10 -0.00013 -0.00018 -0.00059
Br11 -0.00006 -0.00097 -0.00050
Br12 0.00086 0.00102 0.00084
Br13 0.00045 -0.00174 -0.00015
Br14 0.00006 -0.00052 -0.00015
Br15 -0.00008 -0.00036 0.00068
Br16 -0.00209 0.00088 0.00000
Br17 -0.00095 -0.00068 0.00029
Br18 0.00179 -0.00049 -0.00006
Br19 0.00137 0.00009 0.00100
Br20 -0.00002 -0.00095 -0.00027
Br21 0.00415 -0.00107 0.00042
Br22 0.00041 0.00011 -0.00004
Br23 0.00043 -0.00061 0.00043
Br24 0.00007 0.00149 0.00006
Tl1 0.00059 -0.00014 0.00059
Tl2 -0.00008 -0.00086 0.00042
Tl3 -0.00041 -0.00028 -0.00034
Tl4 0.00287 0.00093 0.00080
Tl5 -0.00196 -0.00209 -0.00312
Tl6 0.00143 0.00000 0.00066
Tl7 0.00052 0.00087 -0.00058
Tl8 -0.00048 -0.00102 0.00145
Tl9 -0.01276 0.00154 0.00190
Tl10 -0.00197 -0.00158 -0.00019
Tl11 0.00359 0.00046 -0.00093
Tl12 -0.00038 0.00070 0.00087
Tl13 -0.00002 -0.00023 0.00036
Tl14 -0.00065 0.00061 0.00030
Tl15 -0.00122 -0.00106 -0.00203
Tl16 0.00171 -0.00139 0.00009

Tl9 moved by -0.01500 -0.00001 -0.00002; energy -267913.614209
Cl1 0.00025 0.00178 0.00008
Cl2 0.00057 0.00091 -0.00036
Cl3 -0.00066 0.00085 0.00137
Cl4 0.00006 0.00082 -0.00019
Sc1 0.00221 -0.00320 0.00594
Sc2 0.00149 -0.00302 0.00364
Fe1 -0.00034 -0.00116 -0.00060
Fe2 0.00018 -0.00076 -0.00261
Br1 0.00015 0.00024 -0.00029
Br2 0.00011 -0.00074 -0.00149
Br3 -0.00040 -0.00096 0.00000
Br4 -0.00245 0.00122 -0.00087
Br5 -0.00025 0.00008 -0.00003
Br6 -0.00126 0.00016 0.00003
Br7 -0.00155 -0.00018 -0.00136
Br8 0.00120 -0.00061 -0.00038
Br9 -0.00004 0.00050 -0.00008
Br10 0.00009 0.00005 -0.00034
Br11 -0.00012 -0.00091 -0.00091
Br12 -0.00072 0.00123 0.00093
Br13 0.00026 0.00018 -0.00004
Br14 -0.00082 0.00034 -0.00133
Br15 -0.00013 -0.00010 0.00096
Br16 -0.00055 0.00055 0.00023
Br17 0.00039 0.00049 -0.00058
Br18 0.00033 -0.00079 0.00003
Br19 -0.00095 0.00034 -0.00056
Br20 0.00033 -0.00075 -0.00016
Br21 -0.00350 0.00197 -0.00052
Br22 -0.00010 -0.00033 0.00045
Br23 -0.00032 -0.00199 0.00050
Br24 -0.00003 0.00147 -0.00009
Tl1 0.00023 -0.00057 0.00118
Tl2 -0.00054 -0.00035 0.00079
Tl3 0.00009 -0.00029 -0.00003
Tl4 -0.00326 0.00002 -0.00052
Tl5 0.00050 0.00080 0.00196
Tl6 -0.00174 0.00101 0.00032
Tl7 0.00002 0.00047 -0.00009
Tl8 0.00023 -0.00023 -0.00107
Tl9 0.01238 -0.00114 -0.00279
Tl10 0.00131 0.00130 -0.00046
Tl11 -0.00278 -0.00135 -0.00252
Tl12 0.00014 0.00071 0.00122
Tl13 -0.00052 -0.00074 0.00078
Tl14 0.00014 0.00132 -0.00192
Tl15 0.00148 0.00173 0.00239
Tl16 -0.00111 -0.00037 -0.00062

Tl9 moved by 0.00003 0.01500 0.00000; energy -267913.614220
Cl1 -0.00020 -0.00019 0.00157
Cl2 -0.00041 0.00022 0.00062
Cl3 -0.00025 -0.00045 -0.00123
Cl4 -0.00022 0.00193 0.00099
Sc1 0.00273 -0.00089 -0.00162
Sc2 0.00204 -0.00079 -0.00251
Fe1 0.00119 0.00366 0.00364
Fe2 0.00185 0.00438 0.00212
Br1 -0.00015 -0.00080 -0.00064
Br2 -0.00012 0.00048 -0.00031
Br3 0.00116 -0.00064 -0.00099
Br4 -0.00014 0.00120 -0.00022
Br5 -0.00017 0.00057 -0.00106
Br6 -0.00040 -0.00070 -0.00002
Br7 -0.00059 0.00032 -0.00085
Br8 0.00016 -0.00057 -0.00106
Br9 0.00009 -0.00018 0.00094
Br10 -0.00022 -0.00159 0.00003
Br11 0.00004 -0.00096 -0.00066
Br12 -0.00103 0.00294 0.00048
Br13 -0.00002 -0.00153 0.00075
Br14 -0.00065 -0.00037 -0.00018
Br15 -0.00030 -0.00170 0.00118
Br16 -0.00145 0.00059 -0.00047
Br17 -0.00040 -0.00002 0.00023
Br18 0.00115 -0.00158 -0.00009
Br19 -0.00032 0.00079 -0.00066
Br20 0.00005 -0.00172 -0.00045
Br21 0.00066 0.00195 -0.00055
Br22 -0.00002 0.00015 -0.00049
Br23 -0.00049 -0.00039 0.00002
Br24 0.00014 0.00149 0.00002
Tl1 0.00062 -0.00003 0.00054
Tl2 -0.00010 -0.00095 0.00110
Tl3 -0.00023 -0.00032 -0.00053
Tl4 -0.00170 0.00054 -0.00008
Tl5 -0.00184 -0.00160 0.00367
Tl6 -0.00011 -0.00077 0.00075
Tl7 0.00051 0.00167 -0.00055
Tl8 -0.00052 0.00148 -0.00218
Tl9 0.00106 -0.01083 -0.00120
Tl10 0.00094 0.00409 -0.00047
Tl11 -0.00084 -0.00031 -0.00190
Tl12 -0.00017 0.00069 0.00072
Tl13 -0.00002 0.00049 0.00036
Tl14 -0.00057 0.00301 -0.00299
Tl15 -0.00098 -0.00053 0.00426
Tl16 0.00027 -0.00226 -0.00002

Tl9 moved by -0.00003 -0.01500 0.00000; energy -267913.614214
Cl1 0.00123 0.00125 -0.00124
Cl2 -0.00001 0.00003 -0.00020
Cl3 -0.00057 0.00115 0.00224
Cl4 0.00023 0.00002 0.00034
Sc1 -0.00219 0.00112 0.00316
Sc2 -0.00232 0.00054 0.00104
Fe1 -0.00050 -0.00329 -0.00109
Fe2 -0.00020 -0.00292 -0.00338
Br1 0.00003 0.00109 -0.00020
Br2 0.00029 -0.00145 -0.00090
Br3 -0.00107 -0.00066 0.00043
Br4 -0.00042 -0.00152 0.00057
Br5 0.00011 0.00009 0.00041
Br6 -0.00069 0.00122 -0.00009
Br7 0.00027 -0.00089 0.00019
Br8 0.00071 -0.00025 0.00008
Br9 0.00057 0.00036 -0.00010
Br10 0.00017 0.00146 -0.00096
Br11 -0.00022 -0.00093 -0.00073
Br12 0.00129 -0.00091 0.00131
Br13 0.00071 -0.00002 -0.00092
Br14 -0.00010 0.00018 -0.00129
Br15 0.00010 0.00123 0.00046
Br16 -0.00118 0.00083 0.00071
Br17 -0.00015 -0.00016 -0.00052
Br18 0.00097 0.00030 0.00007
Br19 0.00073 -0.00036 0.00106
Br20 0.00026 0.00001 0.00002
Br21 0.00031 -0.00108 0.00036
Br22 0.00033 -0.00037 0.00091
Br23 0.00052 -0.00200 0.00089
Br24 -0.00009 0.00148 -0.00007
Tl1 0.00020 -0.00067 0.00124
Tl2 -0.00052 -0.00026 0.00010
Tl3 -0.00009 -0.00024 0.00016
Tl4 0.00128 0.00037 0.00035
Tl5 0.00042 0.00036 -0.00486
Tl6 -0.00018 0.00176 0.00020
Tl7 0.00003 -0.00033 -0.00012
Tl8 0.00027 -0.00275 0.00258
Tl9 -0.00158 0.01125 0.00035
Tl10 -0.00161 -0.00437 -0.00018
Tl11 0.00168 -0.00053 -0.00154
Tl12 -0.00006 0.00071 0.00136
Tl13 -0.00052 -0.00146 0.00080
Tl14 0.00006 -0.00107 0.00135
Tl15 0.00120 0.00116 -0.00386
Tl16 0.00031 0.00052 -0.00048

Tl9 moved by 0.00003 0.00492 0.01417; energy -267913.614103
Cl1 0.00075 0.00205 0.00127
Cl2 0.00051 0.00091 0.00003
Cl3 -0.00055 -0.00068 -0.00056
Cl4 0.00055 0.00085 -0.00039
Sc1 -0.00406 -0.00397 0.00262
Sc2 -0.00415 -0.00389 0.00091
Fe1 0.00100 0.00321 0.00377
Fe2 0.00170 0.00421 0.00219
Br1 -0.00004 -0.00042 -0.00128
Br2 0.00051 -0.00073 -0.00171
Br3 0.00075 -0.00051 -0.00078
Br4 0.00032 0.00036 0.00087
Br5 -0.00004 -0.00010 -0.00139
Br6 -0.00051 -0.00051 -0.00033
Br7 0.00140 -0.00092 0.00611
Br8 0.00045 -0.00099 -0.00084
Br9 0.00049 0.00105 -0.00065
Br10 -0.00056 -0.00074 0.00032
Br11 -0.00017 -0.00065 -0.00217
Br12 -0.00051 0.00193 0.00282
Br13 0.00062 0.00048 0.00084
Br14 -0.00020 0.00089 -0.00184
Br15 -0.00062 -0.00089 0.00158
Br16 -0.00122 0.00009 -0.00017
Br17 0.00028 0.00065 -0.00028
Br18 0.00104 -0.00148 -0.00031
Br19 0.00181 -0.00049 0.00584
Br20 0.00019 -0.00146 -0.00115
Br21 0.00033 0.00092 0.00099
Br22 0.00012 -0.00055 -0.00089
Br23 -0.00047 -0.00067 0.00239
Br24 -0.00010 0.00179 -0.00149
Tl1 0.00020 -0.00059 0.00193
Tl2 -0.00009 -0.00010 0.00208
Tl3 -0.00040 0.00000 0.00203
Tl4 -0.00049 0.00023 -0.00157
Tl5 -0.00287 0.00283 0.00221
Tl6 0.00115 0.00038 0.00191
Tl7 0.00021 0.00067 0.00022
Tl8 0.00067 -0.00196 -0.00072
Tl9 0.00242 -0.00417 -0.02601
Tl10 -0.00008 0.00087 -0.00153
Tl11 0.00009 -0.00081 -0.00353
Tl12 -0.00032 0.00100 0.00330
Tl13 -0.00034 -0.00054 0.00109
Tl14 0.00041 -0.00021 -0.00162
Tl15 -0.00180 0.00372 0.00267
Tl16 0.00162 -0.00105 0.00120

Tl9 moved by -0.00003 -0.00492 -0.01417; energy -267913.614113
Cl1 0.00027 -0.00097 -0.00090
Cl2 -0.00093 -0.00066 0.00039
Cl3 -0.00027 0.00138 0.00158
Cl4 -0.00054 0.00110 0.00173
Sc1 0.00454 0.00411 -0.00110
Sc2 0.00393 0.00371 -0.00236
Fe1 -0.00032 -0.00283 -0.00122
Fe2 -0.00005 -0.00276 -0.00344
Br1 -0.00009 0.00071 0.00044
Br2 -0.00034 -0.00024 0.00049
Br3 -0.00066 -0.00077 0.00020
Br4 -0.00088 -0.00067 -0.00053
Br5 -0.00002 0.00075 0.00074
Br6 -0.00059 0.00103 0.00023
Br7 -0.00167 0.00024 -0.00634
Br8 0.00043 0.00016 -0.00013
Br9 0.00016 -0.00088 0.00148
Br10 0.00051 0.00061 -0.00124
Br11 -0.00001 -0.00124 0.00076
Br12 0.00062 0.00037 -0.00105
Br13 0.00008 -0.00204 -0.00104
Br14 -0.00055 -0.00107 0.00037
Br15 0.00043 0.00043 0.00005
Br16 -0.00142 0.00133 0.00040
Br17 -0.00084 -0.00083 -0.00002
Br18 0.00108 0.00020 0.00029
Br19 -0.00144 0.00104 -0.00581
Br20 0.00012 -0.00024 0.00072
Br21 0.00063 -0.00005 -0.00118
Br22 0.00019 0.00033 0.00130
Br23 0.00060 -0.00194 -0.00146
Br24 0.00015 0.00117 0.00145
Tl1 0.00062 -0.00011 -0.00015
Tl2 -0.00053 -0.00111 -0.00088
Tl3 0.00008 -0.00056 -0.00242
Tl4 0.00011 0.00069 0.00184
Tl5 0.00148 -0.00418 -0.00340
Tl6 -0.00142 0.00063 -0.00094
Tl7 0.00033 0.00067 -0.00088
Tl8 -0.00092 0.00069 0.00108
Tl9 -0.00290 0.00453 0.02513
Tl10 -0.00058 -0.00115 0.00089
Tl11 0.00072 -0.00004 0.00010
Tl12 0.00008 0.00041 -0.00120
Tl13 -0.00021 -0.00043 0.00005
Tl14 -0.00093 0.00215 0.00002
Tl15 0.00199 -0.00300 -0.00228
Tl16 -0.00106 -0.00070 -0.00171

Tl10 moved by 0.01500 0.00001 0.00002; energy -267913.614188
Cl1 0.00135 0.00034 0.00057
Cl2 -0.00109 -0.00005 0.00040
Cl3 -0.00024 0.00144 0.00039
Cl4 -0.00025 0.00134 0.00096
Sc1 0.00105 -0.00206 -0.00170
Sc2 0.00059 -0.00196 -0.00295
Fe1 -0.00122 -0.00225 0.00487
Fe2 -0.00089 -0.00193 0.00357
Br1 -0.00017 -0.00001 -0.00109
Br2 -0.00015 -0.00015 -0.00040
Br3 0.00003 0.00011 -0.00030
Br4 -0.00050 0.00001 0.00032
Br5 0.00032 0.00070 -0.00083
Br6 0.00055 0.00029 -0.00040
Br7 0.00062 -0.00029 -0.00028
Br8 -0.00023 0.00011 -0.00089
Br9 0.00056 -0.00013 0.00081
Br10 0.00253 0.00111 -0.00129
Br11 -0.00005 -0.00093 -0.00085
Br12 0.00120 0.00182 0.00100
Br13 0.00167 -0.00205 -0.00053
Br14 -0.00012 -0.00031 -0.00037
Br15 0.00390 0.00113 0.00062
Br16 -0.00206 0.00130 -0.00031
Br17 -0.00110 -0.00026 0.00000
Br18 0.00231 -0.00062 -0.00061
Br19 0.00092 0.00022 0.00030
Br20 0.00010 -0.00114 -0.00102
Br21 0.00039 0.00066 -0.00003
Br22 0.00057 0.00033 -0.00036
Br23 0.00062 -0.00175 0.00057
Br24 0.00007 0.00150 -0.00011
Tl1 0.00068 -0.00010 0.00103
Tl2 -0.00006 -0.00083 0.00093
Tl3 -0.00047 -0.00029 0.00000
Tl4 0.00285 -0.00002 -0.00036
Tl5 -0.00122 -0.00030 -0.00182
Tl6 0.00016 0.00024 0.00073
Tl7 0.00174 0.00132 -0.00070
Tl8 -0.00131 0.00075 0.00248
Tl9 -0.00187 0.00147 -0.00059
Tl10 -0.01460 -0.00018 -0.00103
Tl11 0.00363 -0.00129 -0.00233
Tl12 -0.00044 0.00072 0.00125
Tl13 0.00117 0.00015 0.00014
Tl14 -0.00171 0.00239 0.00117
Tl15 -0.00035 0.00066 -0.00092
Tl16 0.00054 -0.00122 -0.00005

Tl10 moved by -0.01500 -0.00001 -0.00002; energy -267913.614198
Cl1 -0.00038 0.00082 -0.00015
Cl2 0.00068 0.00030 0.00002
Cl3 -0.00052 -0.00066 0.00068
Cl4 0.00026 0.00061 0.00038
Sc1 -0.00051 0.00222 0.00324
Sc2 -0.00086 0.00177 0.00148
Fe1 0.00184 0.00258 -0.00228
Fe2 0.00261 0.00344 -0.00486
Br1 0.00006 0.00029 0.00024
Br2 0.00031 -0.00083 -0.00082
Br3 -0.00001 -0.00150 -0.00034
Br4 -0.00008 -0.00034 0.00005
Br5 -0.00037 -0.00004 0.00018
Br6 -0.00162 0.00023 0.00030
Br7 -0.00093 -0.00028 -0.00040
Br8 0.00110 -0.00092 -0.00009
Br9 0.00010 0.00030 0.00002
Br10 -0.00233 -0.00123 0.00044
Br11 -0.00013 -0.00096 -0.00055
Br12 -0.00105 0.00063 0.00076
Br13 -0.00092 0.00040 0.00027
Br14 -0.00063 0.00012 -0.00111
Br15 -0.00443 -0.00160 0.00088
Br16 -0.00057 0.00012 0.00055
Br17 0.00055 0.00008 -0.00030
Br18 -0.00021 -0.00066 0.00059
Br19 -0.00053 0.00021 0.00013
Br20 0.00021 -0.00055 0.00060
Br21 0.00059 0.00023 -0.00020
Br22 -0.00026 -0.00055 0.00078
Br23 -0.00051 -0.00098 0.00035
Br24 -0.00002 0.00146 0.00006
Tl1 0.00014 -0.00061 0.00074
Tl2 -0.00056 -0.00038 0.00027
Tl3 0.00015 -0.00027 -0.00039
Tl4 -0.00325 0.00093 0.00063
Tl5 -0.00022 -0.00100 0.00067
Tl6 -0.00046 0.00077 0.00024
Tl7 -0.00121 0.00001 0.00003
Tl8 0.00103 -0.00201 -0.00211
Tl9 0.00141 -0.00109 -0.00024
Tl10 0.01400 -0.00012 0.00044
Tl11 -0.00282 0.00046 -0.00110
Tl12 0.00020 0.00069 0.00085
Tl13 -0.00170 -0.00112 0.00102
Tl14 0.00122 -0.00045 -0.00278
Tl15 0.00059 0.00001 0.00128
Tl16 0.00004 -0.00054 -0.00046

Tl10 moved by 0.00003 0.01500 0.00000; energy -267913.614197
Cl1 -0.00028 0.00069 -0.00089
Cl2 0.00023 -0.00004 -0.00047
Cl3 0.00040 -0.00005 0.00217
Cl4 0.00020 -0.00027 0.00016
Sc1 -0.00110 0.00471 0.00434
Sc2 -0.00114 0.00418 0.00206
Fe1 -0.00135 -0.00061 -0.00031
Fe2 -0.00102 -0.00047 -0.00262
Br1 0.00007 0.00103 -0.00025
Br2 0.00026 -0.00167 -0.00106
Br3 0.00044 -0.00116 0.00071
Br4 -0.00018 -0.00188 0.00071
Br5 0.00021 0.00014 0.00013
Br6 -0.00015 0.00096 -0.00110
Br7 -0.00037 -0.00134 -0.00044
Br8 0.00054 -0.00027 -0.00006
Br9 0.00043 0.00025 -0.00050
Br10 -0.00003 0.00118 -0.00065
Br11 -0.00022 -0.00093 -0.00079
Br12 0.00146 0.00353 0.00074
Br13 -0.00142 0.00024 -0.00009
Br14 -0.00024 0.00016 -0.00165
Br15 -0.00024 0.00110 0.00054
Br16 -0.00126 0.00090 0.00059
Br17 0.00008 -0.00032 -0.00078
Br18 0.00139 0.00007 -0.00081
Br19 -0.00001 -0.00084 0.00021
Br20 0.00033 0.00001 0.00001
Br21 0.00067 -0.00126 0.00031
Br22 0.00040 -0.00029 0.00065
Br23 0.00051 -0.00074 0.00042
Br24 -0.00009 0.00145 -0.00006
Tl1 0.00015 -0.00070 0.00148
Tl2 -0.00053 -0.00031 0.00025
Tl3 -0.00005 -0.00025 -0.00046
Tl4 0.00106 0.00063 -0.00021
Tl5 -0.00048 0.00140 -0.00307
Tl6 -0.00037 0.00149 0.00030
Tl7 -0.00005 -0.00084 0.00020
Tl8 0.00124 -0.00176 0.00429
Tl9 -0.00167 0.00443 -0.00082
Tl10 -0.00042 -0.01365 -0.00332
Tl11 0.00153 -0.00033 -0.00212
Tl12 -0.00003 0.00070 0.00083
Tl13 -0.00053 -0.00192 0.00098
Tl14 0.00112 0.00012 0.00308
Tl15 0.00040 0.00233 -0.00217
Tl16 0.00010 0.00021 -0.00046

Tl10 moved by -0.00003 -0.01500 0.00000; energy -267913.614201
Cl1 0.00119 0.00051 0.00134
Cl2 -0.00064 0.00030 0.00088
Cl3 -0.00114 0.00085 -0.00107
Cl4 -0.00019 0.00222 0.00118
Sc1 0.00163 -0.00453 -0.00276
Sc2 0.00088 -0.00439 -0.00355
Fe1 0.00202 0.00103 0.00285
Fe2 0.00268 0.00187 0.00138
Br1 -0.00020 -0.00074 -0.00059
Br2 -0.00009 0.00070 -0.00016
Br3 -0.00044 -0.00024 -0.00137
Br4 -0.00040 0.00155 -0.00033
Br5 -0.00026 0.00051 -0.00077
Br6 -0.00093 -0.00044 0.00103
Br7 0.00006 0.00078 -0.00024
Br8 0.00034 -0.00056 -0.00092
Br9 0.00023 -0.00008 0.00134
Br10 0.00001 -0.00131 -0.00025
Br11 0.00004 -0.00096 -0.00063
Br12 -0.00119 -0.00085 0.00102
Br13 0.00225 -0.00193 -0.00022
Br14 -0.00051 -0.00033 0.00017
Br15 0.00002 -0.00155 0.00106
Br16 -0.00138 0.00053 -0.00036
Br17 -0.00064 0.00013 0.00048
Br18 0.00072 -0.00135 0.00077
Br19 0.00040 0.00127 0.00022
Br20 -0.00002 -0.00172 -0.00044
Br21 0.00032 0.00215 -0.00054
Br22 -0.00009 0.00008 -0.00024
Br23 -0.00048 -0.00219 0.00050
Br24 0.00013 0.00151 0.00002
Tl1 0.00067 -0.00001 0.00030
Tl2 -0.00009 -0.00090 0.00095
Tl3 -0.00027 -0.00032 0.00006
Tl4 -0.00148 0.00031 0.00048
Tl5 -0.00095 -0.00268 0.00189
Tl6 0.00008 -0.00049 0.00068
Tl7 0.00059 0.00219 -0.00085
Tl8 -0.00148 0.00046 -0.00389
Tl9 0.00121 -0.00405 -0.00002
Tl10 -0.00032 0.01331 0.00268
Tl11 -0.00070 -0.00054 -0.00133
Tl12 -0.00021 0.00071 0.00127
Tl13 0.00000 0.00094 0.00016
Tl14 -0.00164 0.00186 -0.00473
Tl15 -0.00017 -0.00167 0.00256
Tl16 0.00048 -0.00197 -0.00006

Tl10 moved by 0.00003 0.00492 0.01417; energy -267913.614099
Cl1 -0.00003 0.00044 -0.00025
Cl2 -0.00005 -0.00039 -0.00030
Cl3 -0.00058 0.00172 0.00166
Cl4 0.00012 0.00004 -0.00044
Sc1 -0.00105 0.00460 0.00434
Sc2 -0.00101 0.00381 0.00232
Fe1 0.00382 -0.00317 0.00232
Fe2 0.00430 -0.00263 0.00073
Br1 -0.00039 0.00007 -0.00135
Br2 0.00011 -0.00134 -0.00170
Br3 -0.00023 0.00044 0.00064
Br4 0.00018 -0.00107 0.00101
Br5 -0.00016 0.00121 -0.00128
Br6 -0.00221 -0.00008 0.00560
Br7 -0.00025 -0.00117 -0.00058
Br8 -0.00008 0.00026 -0.00049
Br9 0.00032 -0.00027 -0.00086
Br10 0.00000 0.00051 0.00027
Br11 0.00000 -0.00068 -0.00214
Br12 0.00051 0.00173 0.00289
Br13 -0.00119 0.00036 0.00023
Br14 -0.00035 -0.00047 -0.00203
Br15 0.00075 0.00036 0.00195
Br16 -0.00191 0.00140 0.00012
Br17 -0.00023 -0.00060 -0.00066
Br18 -0.00049 -0.00084 0.00484
Br19 0.00007 -0.00064 -0.00006
Br20 -0.00020 -0.00109 -0.00123
Br21 0.00101 -0.00045 0.00069
Br22 0.00007 0.00079 -0.00081
Br23 0.00041 -0.00110 0.00246
Br24 0.00010 0.00181 -0.00151
Tl1 0.00019 0.00012 0.00240
Tl2 -0.00005 -0.00085 0.00166
Tl3 -0.00014 -0.00001 0.00195
Tl4 0.00003 0.00030 -0.00167
Tl5 -0.00150 -0.00180 -0.00164
Tl6 -0.00003 0.00049 0.00096
Tl7 -0.00091 0.00023 0.00126
Tl8 0.00203 0.00229 0.00298
Tl9 -0.00057 0.00144 -0.00172
Tl10 -0.00103 -0.00737 -0.02550
Tl11 0.00065 -0.00079 -0.00366
Tl12 -0.00003 0.00100 0.00316
Tl13 -0.00155 -0.00095 0.00217
Tl14 0.00178 0.00396 0.00189
Tl15 -0.00059 -0.00071 -0.00083
Tl16 0.00036 -0.00093 0.00022

Tl10 moved by -0.00003 -0.00492 -0.01417; energy -267913.614109
Cl1 0.00095 0.00077 0.00070
Cl2 -0.00037 0.00064 0.00072
Cl3 -0.00017 -0.00094 -0.00060
Cl4 -0.00011 0.00191 0.00178
Sc1 0.00157 -0.00441 -0.00278
Sc2 0.00075 -0.00402 -0.00380
Fe1 -0.00310 0.00352 0.00020
Fe2 -0.00269 0.00411 -0.00195
Br1 0.00027 0.00022 0.00051
Br2 0.00006 0.00036 0.00049
Br3 0.00024 -0.00183 -0.00127
Br4 -0.00076 0.00075 -0.00064
Br5 0.00010 -0.00055 0.00063
Br6 0.00110 0.00050 -0.00533
Br7 -0.00005 0.00060 -0.00009
Br8 0.00094 -0.00109 -0.00048
Br9 0.00034 0.00044 0.00169
Br10 -0.00001 -0.00065 -0.00115
Br11 -0.00018 -0.00121 0.00074
Br12 -0.00039 0.00067 -0.00112
Br13 0.00202 -0.00208 -0.00052
Br14 -0.00039 0.00029 0.00056
Br15 -0.00100 -0.00081 -0.00036
Br16 -0.00072 0.00002 0.00010
Br17 -0.00033 0.00042 0.00036
Br18 0.00263 -0.00035 -0.00523
Br19 0.00032 0.00107 0.00048
Br20 0.00052 -0.00061 0.00080
Br21 -0.00002 0.00134 -0.00090
Br22 0.00024 -0.00101 0.00122
Br23 -0.00028 -0.00161 -0.00153
Br24 -0.00006 0.00116 0.00146
Tl1 0.00063 -0.00082 -0.00062
Tl2 -0.00057 -0.00036 -0.00045
Tl3 -0.00018 -0.00056 -0.00233
Tl4 -0.00042 0.00063 0.00195
Tl5 0.00007 0.00052 0.00050
Tl6 -0.00026 0.00052 0.00001
Tl7 0.00146 0.00112 -0.00192
Tl8 -0.00224 -0.00350 -0.00258
Tl9 0.00012 -0.00107 0.00088
Tl10 0.00036 0.00712 0.02486
Tl11 0.00015 -0.00008 0.00022
Tl12 -0.00021 0.00041 -0.00107
Tl13 0.00099 -0.00003 -0.00103
Tl14 -0.00234 -0.00208 -0.00354
Tl15 0.00082 0.00137 0.00117
Tl16 0.00022 -0.00083 -0.00072

Tl11 moved by 0.01500 0.00001 0.00002; energy -267913.614133
Cl1 0.00216 -0.00125 -0.00081
Cl2 0.00206 0.00064 0.00014
Cl3 0.00160 0.00233 0.00153
Cl4 0.00028 0.00106 0.00039
Sc1 -0.00035 0.00333 0.00802
Sc2 0.00042 -0.00122 0.00086
Fe1 0.00102 0.00118 -0.00027
Fe2 -0.00024 -0.00176 -0.00676
Br1 0.00029 0.00008 -0.00014
Br2 0.00030 -0.00111 -0.00132
Br3 -0.00014 -0.00102 -0.00028
Br4 -0.00067 0.00109 -0.00101
Br5 -0.00025 0.00009 -0.00002
Br6 -0.00123 0.00015 0.00005
Br7 -0.00131 -0.00059 -0.00035
Br8 0.00097 -0.00054 -0.00039
Br9 0.00012 0.00035 0.00014
Br10 -0.00061 -0.00114 0.00077
Br11 -0.00016 -0.00097 -0.00069
Br12 0.00823 0.00106 0.00087
Br13 0.00017 -0.00042 -0.00018
Br14 -0.00070 0.00019 -0.00172
Br15 0.00119 -0.00248 0.00007
Br16 0.00048 0.00037 -0.00013
Br17 0.00021 0.00010 -0.00029
Br18 0.00003 -0.00041 0.00001
Br19 -0.00039 0.00033 0.00009
Br20 0.00036 -0.00049 0.00034
Br21 0.00185 0.00230 0.00049
Br22 -0.00007 -0.00040 0.00107
Br23 -0.00040 -0.00131 0.00043
Br24 -0.00001 0.00149 -0.00001
Tl1 0.00011 -0.00048 0.00082
Tl2 -0.00062 -0.00051 0.00073
Tl3 0.00017 -0.00030 -0.00022
Tl4 -0.00103 0.00045 0.00012
Tl5 0.00211 -0.00142 0.00252
Tl6 -0.00073 0.00031 0.00021
Tl7 -0.00018 0.00095 -0.00004
Tl8 0.00235 0.00019 -0.00293
Tl9 0.00295 -0.00105 -0.00032
Tl10 0.00288 0.00095 -0.00046
Tl11 -0.02264 -0.00063 -0.00208
Tl12 0.00027 0.00071 0.00100
Tl13 -0.00123 -0.00140 0.00130
Tl14 0.00034 0.00033 -0.00082
Tl15 0.00072 0.00091 0.00020
Tl16 -0.00067 -0.00006 -0.00091

Tl11 moved by -0.01500 -0.00001 -0.00002; energy -267913.614119
Cl1 -0.00089 0.00225 0.00128
Cl2 -0.00246 -0.00038 0.00031
Cl3 -0.00209 -0.00147 -0.00057
Cl4 -0.00027 0.00088 0.00095
Sc1 0.00081 -0.00309 -0.00644
Sc2 -0.00068 0.00103 -0.00234
Fe1 -0.00034 -0.00082 0.00281
Fe2 0.00183 0.00317 0.00549
Br1 -0.00041 0.00021 -0.00071
Br2 -0.00013 0.00013 0.00011
Br3 0.00015 -0.00037 -0.00036
Br4 0.00008 -0.00142 0.00138
Br5 0.00019 0.00057 -0.00063
Br6 0.00014 0.00038 -0.00015
Br7 0.00102 0.00002 -0.00033
Br8 -0.00010 -0.00028 -0.00059
Br9 0.00054 -0.00018 0.00069
Br10 0.00056 0.00101 -0.00168
Br11 -0.00003 -0.00092 -0.00071
Br12 -0.00895 0.00129 0.00089
Br13 0.00054 -0.00113 0.00000
Br14 -0.00004 -0.00037 0.00024
Br15 -0.00132 0.00193 0.00147
Br16 -0.00310 0.00105 0.00033
Br17 -0.00077 -0.00029 0.00000
Br18 0.00210 -0.00087 -0.00003
Br19 0.00078 0.00008 0.00034
Br20 -0.00004 -0.00120 -0.00077
Br21 -0.00079 -0.00132 -0.00063
Br22 0.00039 0.00018 -0.00065
Br23 0.00057 -0.00135 0.00050
Br24 0.00006 0.00147 -0.00003
Tl1 0.00071 -0.00022 0.00095
Tl2 0.00000 -0.00070 0.00048
Tl3 -0.00049 -0.00027 -0.00016
Tl4 0.00064 0.00047 0.00016
Tl5 -0.00354 0.00016 -0.00373
Tl6 0.00045 0.00069 0.00075
Tl7 0.00073 0.00040 -0.00062
Tl8 -0.00259 -0.00148 0.00336
Tl9 -0.00343 0.00148 -0.00051
Tl10 -0.00356 -0.00127 -0.00020
Tl11 0.02378 -0.00024 -0.00135
Tl12 -0.00052 0.00070 0.00109
Tl13 0.00068 0.00043 -0.00015
Tl14 -0.00087 0.00162 -0.00079
Tl15 -0.00050 -0.00026 0.00016
Tl16 0.00124 -0.00170 0.00040

Tl11 moved by 0.00003 0.01500 0.00000; energy -267913.614180
Cl1 -0.00140 0.00294 0.00046
Cl2 0.00011 0.00125 -0.00082
Cl3 0.00150 0.00259 0.00080
Cl4 0.00003 0.00115 0.00114
Sc1 0.00333 -0.00444 0.00511
Sc2 -0.00081 0.00201 -0.00297
Fe1 0.00092 0.00220 -0.00055
Fe2 -0.00159 -0.00319 0.00266
Br1 -0.00010 0.00027 -0.00010
Br2 -0.00006 -0.00080 -0.00171
Br3 -0.00032 -0.00160 -0.00058
Br4 0.00059 -0.00168 0.00209
Br5 -0.00017 -0.00013 -0.00016
Br6 -0.00099 0.00001 0.00024
Br7 -0.00087 0.00003 -0.00074
Br8 0.00082 -0.00101 -0.00049
Br9 0.00052 -0.00039 0.00068
Br10 -0.00081 -0.00144 0.00134
Br11 -0.00008 -0.00077 -0.00168
Br12 -0.00009 0.00227 0.00135
Br13 0.00070 -0.00171 -0.00028
Br14 -0.00067 0.00052 -0.00125
Br15 -0.00116 0.00668 0.00180
Br16 -0.00157 0.00145 -0.00090
Br17 -0.00069 -0.00071 -0.00006
Br18 0.00172 -0.00031 -0.00030
Br19 0.00063 -0.00005 0.00056
Br20 0.00022 -0.00116 -0.00119
Br21 0.00170 0.00793 0.00068
Br22 0.00041 0.00049 -0.00022
Br23 0.00003 -0.00233 0.00100
Br24 0.00001 0.00137 0.00067
Tl1 0.00041 -0.00037 0.00125
Tl2 -0.00030 -0.00058 0.00096
Tl3 -0.00016 -0.00036 -0.00033
Tl4 -0.00023 0.00248 0.00023
Tl5 -0.00101 -0.00150 -0.00098
Tl6 -0.00103 0.00111 0.00179
Tl7 0.00096 0.00115 0.00078
Tl8 0.00011 -0.00149 -0.00009
Tl9 0.00069 0.00028 -0.00087
Tl10 -0.00119 -0.00001 -0.00073
Tl11 0.00002 -0.01561 -0.00813
Tl12 -0.00014 0.00078 0.00157
Tl13 -0.00052 -0.00042 -0.00046
Tl14 -0.00109 0.00230 -0.00056
Tl15 0.00096 0.00164 0.00048
Tl16 0.00066 -0.00084 -0.00147

Tl11 moved by -0.00003 -0.01500 0.00000; energy -267913.614193
Cl1 0.00240 -0.00184 -0.00010
Cl2 -0.00050 -0.00098 0.00125
Cl3 -0.00227 -0.00183 0.00028
Cl4 -0.00002 0.00081 0.00021
Sc1 -0.00280 0.00453 -0.00354
Sc2 0.00053 -0.00219 0.00146
Fe1 -0.00025 -0.00185 0.00312
Fe2 0.00324 0.00473 -0.00392
Br1 -0.00002 0.00000 -0.00075
Br2 0.00022 -0.00017 0.00049
Br3 0.00034 0.00021 -0.00006
Br4 -0.00117 0.00137 -0.00171
Br5 0.00011 0.00079 -0.00049
Br6 -0.00010 0.00051 -0.00034
Br7 0.00056 -0.00059 0.00006
Br8 0.00005 0.00019 -0.00049
Br9 0.00014 0.00056 0.00016
Br10 0.00076 0.00129 -0.00227
Br11 -0.00010 -0.00112 0.00028
Br12 0.00016 0.00008 0.00042
Br13 0.00001 0.00015 0.00009
Br14 -0.00008 -0.00070 -0.00022
Br15 0.00113 -0.00748 -0.00035
Br16 -0.00104 -0.00004 0.00113
Br17 0.00013 0.00053 -0.00023
Br18 0.00040 -0.00098 0.00027
Br19 -0.00024 0.00048 -0.00014
Br20 0.00010 -0.00054 0.00077
Br21 -0.00053 -0.00667 -0.00072
Br22 -0.00010 -0.00071 0.00063
Br23 0.00012 -0.00033 -0.00007
Br24 0.00004 0.00159 -0.00072
Tl1 0.00041 -0.00033 0.00052
Tl2 -0.00032 -0.00063 0.00026
Tl3 -0.00016 -0.00021 -0.00005
Tl4 -0.00017 -0.00155 0.00004
Tl5 -0.00042 0.00019 -0.00015
Tl6 0.00072 -0.00011 -0.00081
Tl7 -0.00043 0.00020 -0.00146
Tl8 -0.00036 0.00025 0.00044
Tl9 -0.00113 0.00007 0.00003
Tl10 0.00054 -0.00024 0.00009
Tl11 0.00047 0.01472 0.00469
Tl12 -0.00010 0.00062 0.00052
Tl13 -0.00002 -0.00054 0.00160
Tl14 0.00057 -0.00036 -0.00105
Tl15 -0.00073 -0.00098 -0.00012
Tl16 -0.00008 -0.00092 0.00096

Tl11 moved by 0.00003 0.00492 0.01417; energy -267913.614094
Cl1 0.00117 0.00129 0.00154
Cl2 -0.00137 0.00017 -0.00021
Cl3 -0.00158 0.00094 0.00233
Cl4 -0.00025 0.00136 0.00048
Sc1 0.00711 0.00213 0.00850
Sc2 -0.00017 -0.00012 -0.00096
Fe1 0.00040 0.00015 0.00136
Fe2 -0.00464 0.00206 0.00495
Br1 0.00018 0.00039 -0.00069
Br2 -0.00014 -0.00204 -0.00245
Br3 -0.00008 -0.00079 -0.00007
Br4 -0.00035 -0.00004 0.00111
Br5 -0.00003 0.00019 -0.00092
Br6 -0.00095 0.00048 0.00004
Br7 -0.00132 -0.00080 -0.00063
Br8 0.00070 -0.00050 -0.00087
Br9 0.00032 -0.00008 -0.00010
Br10 0.00010 0.00013 0.00014
Br11 -0.00008 -0.00098 -0.00267
Br12 0.00023 0.00189 0.00320
Br13 0.00043 -0.00089 0.00028
Br14 -0.00116 0.00043 -0.00245
Br15 -0.00071 0.00403 0.00236
Br16 0.00007 0.00070 0.00294
Br17 -0.00057 -0.00016 -0.00046
Br18 0.00213 -0.00108 -0.00020
Br19 0.00064 0.00039 0.00037
Br20 0.00040 -0.00229 -0.00181
Br21 0.00078 0.00409 0.00096
Br22 0.00094 0.00039 -0.00124
Br23 0.00005 -0.00235 0.00167
Br24 0.00005 0.00213 -0.00134
Tl1 0.00023 -0.00050 0.00318
Tl2 -0.00013 -0.00084 0.00291
Tl3 -0.00025 -0.00046 0.00061
Tl4 -0.00026 0.00137 -0.00093
Tl5 -0.00009 -0.00149 -0.00083
Tl6 -0.00133 0.00215 0.00204
Tl7 0.00138 0.00245 0.00105
Tl8 -0.00082 -0.00145 0.00028
Tl9 0.00084 0.00004 -0.00232
Tl10 -0.00118 -0.00046 -0.00226
Tl11 -0.00019 -0.01146 -0.02325
Tl12 -0.00017 0.00115 0.00248
Tl13 -0.00013 -0.00253 0.00180
Tl14 -0.00105 0.00230 -0.00085
Tl15 0.00088 0.00158 0.00023
Tl16 -0.00002 -0.00308 0.00069

Tl11 moved by -0.00003 -0.00492 -0.01417; energy -267913.614146
Cl1 -0.00010 -0.00021 -0.00112
Cl2 0.00093 0.00009 0.00082
Cl3 0.00088 -0.00016 -0.00132
Cl4 0.00027 0.00059 0.00085
Sc1 -0.00644 -0.00194 -0.00690
Sc2 -0.00009 -0.00009 -0.00048
Fe1 0.00028 0.00023 0.00115
Fe2 0.00640 -0.00060 -0.00624
Br1 -0.00030 -0.00010 -0.00015
Br2 0.00030 0.00106 0.00123
Br3 0.00009 -0.00061 -0.00057
Br4 -0.00024 -0.00027 -0.00076
Br5 -0.00002 0.00047 0.00028
Br6 -0.00015 0.00005 -0.00014
Br7 0.00101 0.00023 -0.00004
Br8 0.00017 -0.00033 -0.00010
Br9 0.00035 0.00025 0.00093
Br10 -0.00016 -0.00028 -0.00103
Br11 -0.00010 -0.00090 0.00127
Br12 -0.00021 0.00045 -0.00144
Br13 0.00028 -0.00066 -0.00047
Br14 0.00040 -0.00060 0.00098
Br15 0.00062 -0.00471 -0.00083
Br16 -0.00274 0.00072 -0.00306
Br17 0.00002 -0.00002 0.00016
Br18 -0.00002 -0.00020 0.00017
Br19 -0.00025 0.00004 0.00005
Br20 -0.00009 0.00060 0.00138
Br21 0.00030 -0.00300 -0.00110
Br22 -0.00064 -0.00061 0.00165
Br23 0.00010 -0.00031 -0.00074
Br24 0.00000 0.00083 0.00130
Tl1 0.00059 -0.00021 -0.00139
Tl2 -0.00049 -0.00036 -0.00171
Tl3 -0.00006 -0.00011 -0.00099
Tl4 -0.00015 -0.00045 0.00120
Tl5 -0.00136 0.00020 -0.00029
Tl6 0.00102 -0.00112 -0.00107
Tl7 -0.00086 -0.00114 -0.00172
Tl8 0.00056 0.00018 0.00006
Tl9 -0.00128 0.00032 0.00148
Tl10 0.00053 0.00021 0.00163
Tl11 0.00065 0.01059 0.01997
Tl12 -0.00007 0.00026 -0.00039
Tl13 -0.00041 0.00154 -0.00066
Tl14 0.00054 -0.00036 -0.00076
Tl15 -0.00065 -0.00092 0.00013
Tl16 0.00060 0.00134 -0.00119

Tl12 moved by 0.01500 0.00001 0.00002; energy -267913.614088
Cl1 0.00081 0.00000 -0.00061
Cl2 -0.00144 -0.00033 0.00015
Cl3 -0.00014 0.00081 0.00123
Cl4 -0.00020 0.00133 0.00054
Sc1 -0.00045 0.00264 0.00685
Sc2 0.00056 -0.00121 0.00100
Fe1 0.00110 0.00113 -0.00038
Fe2 -0.00024 -0.00130 -0.00581
Br1 -0.00022 -0.00014 -0.00034
Br2 0.00291 -0.00241 0.00012
Br3 0.00032 -0.00068 -0.00008
Br4 -0.00053 0.00009 -0.00009
Br5 -0.00066 -0.00078 0.00093
Br6 0.00000 0.00013 0.00006
Br7 0.00162 0.00009 -0.00012
Br8 -0.00036 -0.00044 -0.00042
Br9 -0.00009 0.00142 -0.00084
Br10 -0.00028 -0.00029 -0.00014
Br11 0.01112 -0.00077 -0.00090
Br12 -0.00005 0.00116 0.00096
Br13 0.00069 -0.00073 -0.00034
Br14 0.00047 0.00090 -0.00063
Br15 -0.00030 -0.00049 0.00176
Br16 -0.00235 0.00099 0.00014
Br17 -0.00097 -0.00007 -0.00029
Br18 0.00270 -0.00098 -0.00030
Br19 0.00070 0.00041 0.00009
Br20 0.00376 0.00117 -0.00140
Br21 0.00025 0.00069 -0.00107
Br22 0.00100 -0.00130 0.00004
Br23 0.00005 -0.00135 0.00047
Br24 -0.00051 0.00150 -0.00007
Tl1 0.00383 -0.00184 0.00113
Tl2 0.00269 0.00057 0.00044
Tl3 -0.00099 -0.00033 -0.00019
Tl4 0.00013 0.00046 0.00010
Tl5 -0.00115 -0.00039 -0.00031
Tl6 0.00295 0.00142 -0.00262
Tl7 0.00333 -0.00014 0.00298
Tl8 -0.00055 -0.00091 -0.00018
Tl9 -0.00049 0.00013 -0.00060
Tl10 -0.00066 -0.00005 -0.00026
Tl11 0.00080 -0.00044 -0.00177
Tl12 -0.02818 0.00045 0.00101
Tl13 0.00038 0.00014 0.00057
Tl14 -0.00131 0.00184 -0.00153
Tl15 -0.00094 -0.00051 0.00097
Tl16 0.00087 -0.00155 -0.00027

Tl12 moved by -0.01500 -0.00001 -0.00002; energy -267913.614093
Cl1 0.00020 0.00108 0.00096
Cl2 0.00101 0.00059 0.00027
Cl3 -0.00062 -0.00003 -0.00016
Cl4 0.00021 0.00062 0.00079
Sc1 0.00106 -0.00255 -0.00533
Sc2 -0.00083 0.00102 -0.00248
Fe1 -0.00042 -0.00076 0.00292
Fe2 0.00196 0.00283 0.00459
Br1 0.00010 0.00043 -0.00050
Br2 -0.00307 0.00153 -0.00151
Br3 -0.00031 -0.00072 -0.00055
Br4 -0.00005 -0.00042 0.00046
Br5 0.00061 0.00144 -0.00158
Br6 -0.00109 0.00039 -0.00016
Br7 -0.00195 -0.00065 -0.00059
Br8 0.00123 -0.00040 -0.00056
Br9 0.00076 -0.00126 0.00168
Br10 0.00024 0.00016 -0.00078
Br11 -0.01036 -0.00112 -0.00051
Br12 0.00013 0.00118 0.00081
Br13 0.00002 -0.00082 0.00015
Br14 -0.00129 -0.00115 -0.00091
Br15 0.00009 0.00002 -0.00014
Br16 -0.00030 0.00043 0.00009
Br17 0.00041 -0.00010 -0.00001
Br18 -0.00059 -0.00030 0.00031
Br19 -0.00030 0.00003 0.00033
Br20 -0.00378 -0.00296 0.00115
Br21 0.00073 0.00021 0.00085
Br22 -0.00075 0.00115 0.00044
Br23 0.00011 -0.00131 0.00046
Br24 0.00054 0.00146 0.00002
Tl1 -0.00298 0.00109 0.00064
Tl2 -0.00329 -0.00173 0.00077
Tl3 0.00067 -0.00024 -0.00019
Tl4 -0.00053 0.00047 0.00017
Tl5 -0.00030 -0.00090 -0.00085
Tl6 -0.00325 -0.00039 0.00353
Tl7 -0.00279 0.00146 -0.00359
Tl8 0.00029 -0.00034 0.00055
Tl9 0.00003 0.00024 -0.00023
Tl10 -0.00001 -0.00023 -0.00040
Tl11 0.00001 -0.00041 -0.00167
Tl12 0.02764 0.00099 0.00109
Tl13 -0.00091 -0.00110 0.00058
Tl14 0.00082 0.00010 -0.00009
Tl15 0.00119 0.00117 -0.00061
Tl16 -0.00028 -0.00022 -0.00025

Tl12 moved by 0.00003 0.01500 0.00000; energy -267913.614223
Cl1 0.00041 0.00038 -0.00081
Cl2 -0.00087 0.00047 -0.00013
Cl3 -0.00030 0.00025 -0.00035
Cl4 0.00030 0.00008 0.00051
Sc1 0.00286 -0.00397 0.00440
Sc2 -0.00080 0.00191 -0.00291
Fe1 0.00092 0.00208 -0.00055
Fe2 -0.00126 -0.00277 0.00215
Br1 -0.00038 -0.00069 -0.00066
Br2 -0.00239 0.00137 -0.00092
Br3 0.00000 -0.00054 0.00003
Br4 -0.00011 -0.00062 0.00046
Br5 -0.00081 -0.00106 0.00138
Br6 -0.00015 -0.00029 -0.00004
Br7 0.00012 0.00054 -0.00105
Br8 -0.00003 -0.00068 -0.00023
Br9 0.00118 -0.00136 0.00214
Br10 -0.00016 -0.00051 -0.00032
Br11 -0.00024 -0.00031 -0.00038
Br12 0.00004 0.00133 0.00002
Br13 0.00038 -0.00060 0.00032
Br14 0.00004 0.00577 -0.00058
Br15 0.00013 0.00028 0.00050
Br16 -0.00080 0.00104 -0.00012
Br17 0.00019 -0.00034 0.00018
Br18 0.00086 -0.00001 -0.00069
Br19 -0.00020 -0.00038 0.00028
Br20 0.00289 0.00075 -0.00068
Br21 0.00024 0.00098 -0.00047
Br22 -0.00060 0.00562 0.00072
Br23 0.00007 -0.00144 0.00111
Br24 -0.00004 0.00060 0.00047
Tl1 0.00108 -0.00034 0.00057
Tl2 -0.00081 -0.00044 0.00034
Tl3 -0.00014 0.00163 -0.00003
Tl4 -0.00021 0.00042 0.00001
Tl5 -0.00003 -0.00018 0.00047
Tl6 -0.00005 -0.00013 0.00023
Tl7 -0.00002 -0.00007 -0.00071
Tl8 -0.00088 -0.00011 0.00131
Tl9 -0.00024 0.00018 -0.00010
Tl10 -0.00032 -0.00014 -0.00001
Tl11 0.00041 -0.00035 -0.00127
Tl12 -0.00030 -0.01101 -0.00274
Tl13 0.00060 0.00078 0.00087
Tl14 0.00004 0.00104 -0.00190
Tl15 -0.00008 0.00048 -0.00082
Tl16 -0.00048 0.00037 -0.00001

Tl12 moved by -0.00003 -0.01500 0.00000; energy -267913.614201
Cl1 0.00061 0.00069 0.00117
Cl2 0.00046 -0.00022 0.00055
Cl3 -0.00045 0.00054 0.00142
Cl4 -0.00029 0.00188 0.00083
Sc1 -0.00232 0.00420 -0.00288
Sc2 0.00054 -0.00211 0.00146
Fe1 -0.00023 -0.00170 0.00306
Fe2 0.00292 0.00418 -0.00338
Br1 0.00026 0.00098 -0.00018
Br2 0.00258 -0.00238 -0.00029
Br3 0.00001 -0.00084 -0.00066
Br4 -0.00047 0.00029 -0.00009
Br5 0.00076 0.00174 -0.00202
Br6 -0.00094 0.00082 -0.00005
Br7 -0.00044 -0.00112 0.00037
Br8 0.00090 -0.00014 -0.00074
Br9 -0.00051 0.00150 -0.00131
Br10 0.00011 0.00038 -0.00060
Br11 0.00005 -0.00158 -0.00103
Br12 0.00005 0.00101 0.00175
Br13 0.00033 -0.00097 -0.00052
Br14 -0.00093 -0.00626 -0.00105
Br15 -0.00032 -0.00074 0.00114
Br16 -0.00182 0.00039 0.00035
Br17 -0.00075 0.00015 -0.00048
Br18 0.00124 -0.00126 0.00066
Br19 0.00060 0.00081 0.00013
Br20 -0.00255 -0.00241 0.00024
Br21 0.00075 -0.00009 0.00025
Br22 0.00078 -0.00556 -0.00016
Br23 0.00008 -0.00122 -0.00018
Br24 0.00010 0.00237 -0.00051
Tl1 -0.00027 -0.00034 0.00121
Tl2 0.00018 -0.00079 0.00086
Tl3 -0.00018 -0.00219 -0.00035
Tl4 -0.00019 0.00051 0.00026
Tl5 -0.00140 -0.00111 -0.00161
Tl6 -0.00025 0.00112 0.00076
Tl7 0.00056 0.00143 0.00002
Tl8 0.00063 -0.00115 -0.00095
Tl9 -0.00022 0.00020 -0.00073
Tl10 -0.00035 -0.00013 -0.00064
Tl11 0.00040 -0.00051 -0.00217
Tl12 0.00034 0.01246 0.00485
Tl13 -0.00114 -0.00175 0.00027
Tl14 -0.00056 0.00090 0.00029
Tl15 0.00031 0.00017 0.00118
Tl16 0.00106 -0.00213 -0.00050

Tl12 moved by 0.00003 0.00492 0.01417; energy -267913.614155
Cl1 0.00032 -0.00096 -0.00157
Cl2 -0.00141 -0.00040 -0.00005
Cl3 -0.00015 -0.00097 -0.00107
Cl4 0.00002 0.00094 0.00103
Sc1 0.00599 0.00160 0.00676
Sc2 -0.00025 -0.00022 -0.00092
Fe1 0.00043 0.00005 0.00122
Fe2 -0.00412 0.00179 0.00416
Br1 -0.00010 0.00015 -0.00010
Br2 0.00234 -0.00018 0.00148
Br3 0.00031 -0.00032 -0.00051
Br4 -0.00029 -0.00031 -0.00038
Br5 0.00011 0.00054 0.00026
Br6 -0.00032 0.00021 -0.00042
Br7 -0.00120 -0.00016 0.00067
Br8 -0.00001 -0.00019 -0.00043
Br9 0.00023 0.00030 0.00120
Br10 0.00003 -0.00023 -0.00106
Br11 -0.00020 -0.00050 0.00151
Br12 0.00003 0.00103 -0.00110
Br13 0.00006 -0.00039 -0.00032
Br14 -0.00052 0.00264 0.00017
Br15 0.00064 0.00021 -0.00056
Br16 -0.00034 0.00027 -0.00006
Br17 0.00019 0.00010 -0.00002
Br18 0.00245 -0.00076 0.00207
Br19 -0.00002 0.00014 -0.00019
Br20 -0.00262 -0.00074 0.00212
Br21 -0.00028 0.00086 -0.00158
Br22 -0.00007 0.00299 0.00123
Br23 0.00005 -0.00067 -0.00086
Br24 0.00001 0.00061 0.00112
Tl1 0.00122 -0.00062 -0.00094
Tl2 -0.00098 -0.00091 -0.00120
Tl3 -0.00012 0.00051 -0.00123
Tl4 -0.00024 0.00031 0.00096
Tl5 0.00041 0.00116 0.00083
Tl6 -0.00085 -0.00019 0.00049
Tl7 0.00083 -0.00011 -0.00051
Tl8 -0.00127 0.00115 0.00155
Tl9 -0.00040 -0.00012 0.00204
Tl10 -0.00014 -0.00035 0.00198
Tl11 0.00037 0.00010 -0.00031
Tl12 -0.00010 -0.00671 -0.01947
Tl13 0.00051 0.00070 0.00062
Tl14 -0.00044 -0.00109 0.00024
Tl15 0.00032 -0.00166 0.00136
Tl16 -0.00045 0.00042 -0.00024

Tl12 moved by -0.00003 -0.00492 -0.01417; energy -267913.614118
Cl1 0.00070 0.00205 0.00193
Cl2 0.00100 0.00066 0.00046
Cl3 -0.00060 0.00176 0.00215
Cl4 -0.00001 0.00100 0.00031
Sc1 -0.00557 -0.00146 -0.00526
Sc2 -0.00002 0.00004 -0.00058
Fe1 0.00024 0.00030 0.00135
Fe2 0.00568 -0.00031 -0.00537
Br1 -0.00002 0.00014 -0.00075
Br2 -0.00224 -0.00079 -0.00274
Br3 -0.00030 -0.00108 -0.00014
Br4 -0.00029 -0.00003 0.00076
Br5 -0.00016 0.00014 -0.00094
Br6 -0.00078 0.00032 0.00031
Br7 0.00092 -0.00041 -0.00160
Br8 0.00089 -0.00063 -0.00056
Br9 0.00044 -0.00016 -0.00034
Br10 -0.00008 0.00011 0.00014
Br11 0.00006 -0.00139 -0.00292
Br12 0.00005 0.00131 0.00287
Br13 0.00064 -0.00117 0.00013
Br14 -0.00031 -0.00299 -0.00173
Br15 -0.00083 -0.00066 0.00219
Br16 -0.00229 0.00116 0.00029
Br17 -0.00074 -0.00028 -0.00028
Br18 -0.00030 -0.00052 -0.00182
Br19 0.00040 0.00028 0.00062
Br20 0.00286 -0.00096 -0.00251
Br21 0.00128 0.00002 0.00135
Br22 0.00030 -0.00304 -0.00074
Br23 0.00010 -0.00198 0.00178
Br24 0.00004 0.00236 -0.00116
Tl1 -0.00042 -0.00006 0.00272
Tl2 0.00035 -0.00032 0.00239
Tl3 -0.00019 -0.00107 0.00085
Tl4 -0.00017 0.00062 -0.00068
Tl5 -0.00183 -0.00242 -0.00198
Tl6 0.00057 0.00120 0.00051
Tl7 -0.00028 0.00145 -0.00019
Tl8 0.00104 -0.00244 -0.00118
Tl9 -0.00006 0.00050 -0.00288
Tl10 -0.00053 0.00007 -0.00261
Tl11 0.00045 -0.00095 -0.00313
Tl12 0.00021 0.00814 0.02155
Tl13 -0.00106 -0.00168 0.00053
Tl14 -0.00008 0.00301 -0.00186
Tl15 -0.00010 0.00233 -0.00100
Tl16 0.00103 -0.00217 -0.00028

Tl13 moved by 0.01500 0.00001 0.00002; energy -267913.614139
Cl1 0.00198 0.00011 -0.00136
Cl2 0.00394 -0.00220 0.00031
Cl3 -0.00030 0.00051 0.00069
Cl4 -0.00006 0.00102 0.00088
Sc1 -0.00451 0.00498 0.00032
Sc2 0.00001 -0.00010 -0.00080
Fe1 0.01103 0.00350 0.00352
Fe2 0.00063 0.00061 -0.00066
Br1 0.00277 -0.00085 -0.00471
Br2 0.00086 -0.00125 -0.00081
Br3 -0.00098 -0.00113 -0.00060
Br4 -0.00036 -0.00033 0.00014
Br5 -0.00108 -0.00010 0.00003
Br6 0.00028 -0.00016 -0.00093
Br7 -0.00089 -0.00061 -0.00018
Br8 0.00130 0.00241 -0.00029
Br9 0.00009 0.00017 0.00047
Br10 -0.00088 -0.00060 0.00040
Br11 -0.00044 -0.00079 -0.00050
Br12 -0.00018 0.00127 0.00074
Br13 0.00015 -0.00074 -0.00018
Br14 0.00081 -0.00140 0.00026
Br15 0.00001 -0.00016 0.00077
Br16 -0.00119 0.00069 0.00023
Br17 -0.00024 -0.00022 -0.00007
Br18 0.00108 -0.00070 0.00010
Br19 0.00005 0.00015 0.00023
Br20 0.00029 -0.00075 -0.00016
Br21 0.00125 -0.00002 0.00021
Br22 0.00036 -0.00025 0.00013
Br23 0.00033 -0.00113 0.00077
Br24 0.00069 0.00187 -0.00027
Tl1 -0.00106 -0.00171 -0.00080
Tl2 -0.00082 -0.00028 -0.00030
Tl3 0.00285 -0.00059 0.00059
Tl4 -0.00067 0.00113 0.00106
Tl5 -0.00058 -0.00053 -0.00061
Tl6 0.00025 0.00101 0.00027
Tl7 0.00024 0.00058 -0.00032
Tl8 0.00345 -0.00139 0.00052
Tl9 0.00002 0.00044 -0.00057
Tl10 0.00110 -0.00040 -0.00159
Tl11 -0.00054 -0.00068 -0.00148
Tl12 0.00052 0.00157 0.00157
Tl13 -0.02115 -0.00176 0.00368
Tl14 -0.00020 0.00092 -0.00077
Tl15 -0.00038 -0.00111 0.00000
Tl16 0.00017 -0.00097 0.00006

Tl13 moved by -0.01500 -0.00001 -0.00002; energy -267913.614146
Cl1 -0.00092 0.00103 0.00168
Cl2 -0.00439 0.00260 0.00009
Cl3 -0.00045 0.00028 0.00039
Cl4 0.00007 0.00093 0.00045
Sc1 0.00500 -0.00484 0.00122
Sc2 -0.00027 -0.00010 -0.00067
Fe1 -0.01034 -0.00327 -0.00101
Fe2 0.00102 0.00087 -0.00059
Br1 -0.00332 0.00111 0.00410
Br2 -0.00069 0.00027 -0.00041
Br3 0.00098 -0.00024 -0.00003
Br4 -0.00022 0.00001 0.00024
Br5 0.00101 0.00079 -0.00069
Br6 -0.00103 0.00059 0.00079
Br7 0.00059 0.00005 -0.00050
Br8 -0.00048 -0.00332 -0.00069
Br9 0.00057 -0.00001 0.00036
Br10 0.00073 0.00047 -0.00138
Br11 0.00026 -0.00109 -0.00090
Br12 0.00026 0.00106 0.00104
Br13 0.00055 -0.00082 0.00000
Br14 -0.00150 0.00127 -0.00169
Br15 -0.00020 -0.00030 0.00086
Br16 -0.00144 0.00073 0.00000
Br17 -0.00032 0.00003 -0.00022
Br18 0.00104 -0.00059 -0.00012
Br19 0.00035 0.00028 0.00019
Br20 0.00003 -0.00095 -0.00027
Br21 -0.00025 0.00091 -0.00043
Br22 -0.00004 0.00003 0.00029
Br23 -0.00017 -0.00153 0.00016
Br24 -0.00064 0.00108 0.00028
Tl1 0.00191 0.00100 0.00257
Tl2 0.00022 -0.00092 0.00150
Tl3 -0.00320 0.00002 -0.00093
Tl4 0.00028 -0.00021 -0.00079
Tl5 -0.00086 -0.00075 -0.00055
Tl6 -0.00054 0.00000 0.00070
Tl7 0.00030 0.00076 -0.00035
Tl8 -0.00370 0.00018 -0.00017
Tl9 -0.00048 -0.00006 -0.00027
Tl10 -0.00177 0.00013 0.00091
Tl11 0.00137 -0.00018 -0.00195
Tl12 -0.00076 -0.00017 0.00052
Tl13 0.02080 0.00085 -0.00266
Tl14 -0.00032 0.00102 -0.00085
Tl15 0.00058 0.00176 0.00036
Tl16 0.00042 -0.00077 -0.00060

Tl13 moved by 0.00003 0.01500 0.00000; energy -267913.614087
Cl1 0.00110 0.00149 -0.00094
Cl2 -0.00281 0.00358 -0.00021
Cl3 -0.00040 0.00024 0.00111
Cl4 -0.00017 0.00121 0.00111
Sc1 0.00436 0.01270 0.00002
Sc2 -0.00010 -0.00072 -0.00069
Fe1 0.00549 -0.00093 0.00173
Fe2 0.00085 0.00106 -0.00082
Br1 -0.00095 0.00157 0.00027
Br2 0.00041 -0.00320 -0.00158
Br3 -0.00039 -0.00152 -0.00093
Br4 -0.00048 -0.00042 0.00027
Br5 -0.00051 -0.00015 0.00023
Br6 -0.00287 0.00123 -0.00024
Br7 -0.00165 -0.00213 -0.00007
Br8 0.00147 0.00748 0.00001
Br9 0.00053 0.00065 0.00003
Br10 -0.00006 0.00137 -0.00115
Br11 -0.00029 -0.00164 -0.00077
Br12 0.00020 0.00120 0.00142
Br13 0.00014 -0.00060 -0.00025
Br14 0.00006 0.00023 -0.00036
Br15 -0.00021 0.00007 0.00094
Br16 -0.00127 0.00039 0.00085
Br17 -0.00039 0.00025 -0.00081
Br18 0.00107 -0.00063 -0.00017
Br19 0.00035 0.00024 0.00046
Br20 0.00006 -0.00118 -0.00063
Br21 0.00059 -0.00171 0.00098
Br22 0.00040 -0.00070 0.00040
Br23 0.00037 -0.00153 -0.00040
Br24 0.00022 0.00288 0.00046
Tl1 -0.00130 -0.00093 0.00480
Tl2 0.00003 0.00132 -0.00120
Tl3 -0.00094 -0.00108 -0.00073
Tl4 0.00003 0.00092 0.00176
Tl5 -0.00064 -0.00027 -0.00098
Tl6 -0.00049 0.00428 0.00007
Tl7 0.00017 0.00057 -0.00006
Tl8 0.00033 -0.00242 0.00011
Tl9 0.00003 0.00117 -0.00082
Tl10 0.00031 -0.00158 -0.00031
Tl11 -0.00051 -0.00037 -0.00391
Tl12 0.00050 0.00197 0.00187
Tl13 -0.00149 -0.02800 0.00033
Tl14 -0.00021 0.00051 -0.00040
Tl15 -0.00133 0.00325 0.00061
Tl16 0.00039 -0.00013 -0.00143

Tl13 moved by -0.00003 -0.01500 0.00000; energy -267913.614102
Cl1 -0.00003 -0.00031 0.00123
Cl2 0.00221 -0.00294 0.00059
Cl3 -0.00035 0.00054 -0.00003
Cl4 0.00019 0.00074 0.00024
Sc1 -0.00372 -0.01237 0.00151
Sc2 -0.00017 0.00052 -0.00080
Fe1 -0.00492 0.00141 0.00082
Fe2 0.00080 0.00041 -0.00042
Br1 0.00083 -0.00131 -0.00114
Br2 -0.00025 0.00221 0.00035
Br3 0.00041 0.00011 0.00029
Br4 -0.00010 0.00009 0.00011
Br5 0.00045 0.00079 -0.00088
Br6 0.00185 -0.00072 0.00013
Br7 0.00132 0.00156 -0.00060
Br8 -0.00082 -0.00885 -0.00102
Br9 0.00013 -0.00047 0.00080
Br10 0.00001 -0.00150 0.00022
Br11 0.00011 -0.00024 -0.00065
Br12 -0.00011 0.00115 0.00036
Br13 0.00057 -0.00096 0.00006
Br14 -0.00072 -0.00027 -0.00104
Br15 0.00001 -0.00052 0.00069
Br16 -0.00136 0.00103 -0.00062
Br17 -0.00017 -0.00043 0.00051
Br18 0.00105 -0.00065 0.00014
Br19 0.00005 0.00019 -0.00003
Br20 0.00026 -0.00052 0.00020
Br21 0.00040 0.00259 -0.00119
Br22 -0.00009 0.00047 0.00002
Br23 -0.00021 -0.00113 0.00133
Br24 -0.00018 0.00006 -0.00042
Tl1 0.00211 0.00019 -0.00298
Tl2 -0.00065 -0.00251 0.00244
Tl3 0.00061 0.00052 0.00033
Tl4 -0.00044 0.00001 -0.00150
Tl5 -0.00080 -0.00101 -0.00018
Tl6 0.00018 -0.00326 0.00091
Tl7 0.00037 0.00077 -0.00060
Tl8 -0.00058 0.00112 0.00026
Tl9 -0.00048 -0.00079 -0.00003
Tl10 -0.00097 0.00129 -0.00032
Tl11 0.00132 -0.00050 0.00044
Tl12 -0.00074 -0.00056 0.00023
Tl13 0.00118 0.02683 0.00081
Tl14 -0.00031 0.00143 -0.00121
Tl15 0.00159 -0.00259 -0.00027
Tl16 0.00019 -0.00162 0.00089

Tl13 moved by 0.00003 0.00492 0.01417; energy -267913.614155
Cl1 -0.00021 0.00201 0.00298
Cl2 -0.00126 0.00278 0.00113
Cl3 -0.00045 0.00061 -0.00006
Cl4 0.00022 0.00088 -0.00001
Sc1 0.00079 0.00125 -0.00523
Sc2 -0.00043 0.00028 0.00099
Fe1 0.00208 0.00041 -0.00303
Fe2 0.00053 0.00008 0.00108
Br1 -0.00353 0.00135 0.00368
Br2 0.00023 -0.00094 -0.00001
Br3 -0.00017 -0.00125 -0.00033
Br4 -0.00027 -0.00022 -0.00064
Br5 -0.00035 0.00023 0.00107
Br6 -0.00114 0.00030 0.00064
Br7 -0.00045 -0.00071 0.00032
Br8 0.00099 0.00277 0.00026
Br9 0.00052 0.00013 -0.00034
Br10 -0.00128 -0.00081 0.00121
Br11 0.00038 -0.00153 -0.00040
Br12 0.00000 0.00154 0.00069
Br13 0.00042 -0.00134 -0.00102
Br14 0.00164 0.00070 0.00303
Br15 0.00010 0.00036 -0.00056
Br16 -0.00128 0.00096 -0.00021
Br17 -0.00006 -0.00019 -0.00114
Br18 0.00103 -0.00051 -0.00055
Br19 0.00006 0.00016 -0.00030
Br20 -0.00002 -0.00128 -0.00092
Br21 0.00050 0.00021 0.00045
Br22 0.00031 0.00043 -0.00050
Br23 0.00039 -0.00199 -0.00054
Br24 0.00059 -0.00015 0.00939
Tl1 -0.00226 0.00335 0.00350
Tl2 -0.00136 -0.00226 -0.00030
Tl3 0.00264 -0.00091 -0.00043
Tl4 0.00016 0.00160 0.00172
Tl5 -0.00069 -0.00093 0.00001
Tl6 -0.00003 0.00152 -0.00028
Tl7 0.00022 0.00085 0.00031
Tl8 -0.00005 -0.00131 -0.00135
Tl9 -0.00035 0.00030 0.00004
Tl10 -0.00054 -0.00022 0.00115
Tl11 0.00079 -0.00138 -0.00086
Tl12 0.00008 0.00140 0.00126
Tl13 0.00230 -0.00970 -0.01771
Tl14 -0.00020 0.00117 0.00020
Tl15 -0.00055 0.00182 -0.00039
Tl16 -0.00001 -0.00183 0.00197

Tl13 moved by -0.00003 -0.00492 -0.01417; energy -267913.614147
Cl1 0.00126 -0.00089 -0.00264
Cl2 0.00085 -0.00246 -0.00073
Cl3 -0.00030 0.00017 0.00113
Cl4 -0.00020 0.00108 0.00134
Sc1 -0.00030 -0.00113 0.00673
Sc2 0.00016 -0.00048 -0.00246
Fe1 -0.00141 -0.00003 0.00559
Fe2 0.00113 0.00140 -0.00232
Br1 0.00332 -0.00109 -0.00450
Br2 -0.00006 -0.00003 -0.00120
Br3 0.00018 -0.00014 -0.00032
Br4 -0.00031 -0.00010 0.00101
Br5 0.00028 0.00043 -0.00170
Br6 0.00005 0.00023 -0.00072
Br7 0.00015 0.00015 -0.00099
Br8 -0.00015 -0.00365 -0.00121
Br9 0.00014 0.00004 0.00117
Br10 0.00119 0.00068 -0.00218
Br11 -0.00055 -0.00036 -0.00100
Br12 0.00009 0.00080 0.00107
Br13 0.00029 -0.00022 0.00082
Br14 -0.00227 -0.00075 -0.00440
Br15 -0.00030 -0.00082 0.00220
Br16 -0.00135 0.00046 0.00043
Br17 -0.00050 0.00000 0.00084
Br18 0.00109 -0.00078 0.00053
Br19 0.00033 0.00027 0.00072
Br20 0.00033 -0.00043 0.00049
Br21 0.00050 0.00068 -0.00068
Br22 0.00000 -0.00064 0.00091
Br23 -0.00024 -0.00065 0.00147
Br24 -0.00050 0.00292 -0.00883
Tl1 0.00303 -0.00398 -0.00169
Tl2 0.00073 0.00104 0.00149
Tl3 -0.00292 0.00034 0.00004
Tl4 -0.00057 -0.00068 -0.00145
Tl5 -0.00074 -0.00035 -0.00116
Tl6 -0.00026 -0.00052 0.00124
Tl7 0.00032 0.00049 -0.00097
Tl8 -0.00019 0.00004 0.00172
Tl9 -0.00011 0.00007 -0.00087
Tl10 -0.00012 -0.00005 -0.00179
Tl11 0.00003 0.00053 -0.00257
Tl12 -0.00032 0.00000 0.00083
Tl13 -0.00281 0.00873 0.01813
Tl14 -0.00032 0.00077 -0.00181
Tl15 0.00078 -0.00116 0.00076
Tl16 0.00060 0.00007 -0.00247

Tl14 moved by 0.01500 0.00001 0.00002; energy -267913.614113
Cl1 0.00075 0.00038 0.00012
Cl2 -0.00017 0.00017 0.00010
Cl3 0.00042 0.00097 0.00069
Cl4 -0.00116 0.00151 0.00105
Sc1 -0.00002 0.00025 0.00084
Sc2 0.01196 -0.00473 -0.00339
Fe1 0.00046 0.00017 0.00137
Fe2 -0.00327 -0.00297 -0.00029
Br1 -0.00020 0.00014 -0.00036
Br2 0.00016 -0.00058 -0.00084
Br3 -0.00011 -0.00076 -0.00045
Br4 -0.00142 0.00034 -0.00007
Br5 -0.00013 0.00049 -0.00033
Br6 -0.00052 0.00038 -0.00014
Br7 -0.00002 -0.00024 -0.00049
Br8 0.00029 -0.00034 -0.00053
Br9 -0.00078 0.00073 0.00000
Br10 -0.00021 -0.00012 -0.00055
Br11 -0.00033 -0.00107 -0.00059
Br12 -0.00035 0.00100 0.00070
Br13 0.00320 0.00022 0.00425
Br14 -0.00023 -0.00017 -0.00072
Br15 0.00127 0.00072 -0.00031
Br16 -0.00195 0.00093 0.00004
Br17 0.00191 0.00067 0.00104
Br18 0.00507 0.00361 -0.00013
Br19 0.00108 -0.00220 0.00009
Br20 0.00200 -0.00177 0.00242
Br21 0.00070 0.00064 -0.00007
Br22 0.00099 0.00026 -0.00008
Br23 0.00065 -0.00141 0.00007
Br24 0.00029 0.00126 -0.00042
Tl1 0.00186 -0.00024 0.00221
Tl2 -0.00002 -0.00082 0.00079
Tl3 -0.00070 -0.00102 -0.00105
Tl4 0.00283 0.00059 -0.00067
Tl5 -0.00028 -0.00094 -0.00037
Tl6 0.00003 0.00038 0.00054
Tl7 0.00401 0.00126 -0.00093
Tl8 -0.00013 -0.00052 0.00015
Tl9 -0.00063 -0.00012 0.00039
Tl10 -0.00181 0.00124 0.00139
Tl11 0.00102 -0.00126 -0.00227
Tl12 -0.00119 0.00100 0.00076
Tl13 -0.00021 -0.00044 0.00062
Tl14 -0.02466 0.00131 -0.00437
Tl15 -0.00002 0.00037 -0.00007
Tl16 -0.00043 0.00071 -0.00016

Tl14 moved by -0.01500 -0.00001 -0.00002; energy -267913.614122
Cl1 0.00027 0.00069 0.00023
Cl2 -0.00025 0.00008 0.00033
Cl3 -0.00118 -0.00018 0.00039
Cl4 0.00118 0.00047 0.00030
Sc1 0.00056 -0.00007 0.00071
Sc2 -0.01224 0.00436 0.00188
Fe1 0.00021 0.00018 0.00117
Fe2 0.00495 0.00442 -0.00096
Br1 0.00008 0.00015 -0.00048
Br2 0.00000 -0.00040 -0.00038
Br3 0.00013 -0.00063 -0.00020
Br4 0.00085 -0.00064 0.00043
Br5 0.00007 0.00017 -0.00032
Br6 -0.00057 0.00015 0.00004
Br7 -0.00029 -0.00033 -0.00019
Br8 0.00058 -0.00048 -0.00045
Br9 0.00154 -0.00057 0.00079
Br10 0.00017 -0.00001 -0.00038
Br11 0.00015 -0.00083 -0.00081
Br12 0.00044 0.00134 0.00107
Br13 -0.00209 -0.00179 -0.00423
Br14 -0.00052 -0.00001 -0.00075
Br15 -0.00151 -0.00112 0.00198
Br16 -0.00069 0.00049 0.00019
Br17 -0.00288 -0.00098 -0.00140
Br18 -0.00290 -0.00472 0.00009
Br19 -0.00063 0.00257 0.00034
Br20 -0.00173 0.00016 -0.00290
Br21 0.00029 0.00024 -0.00015
Br22 -0.00069 -0.00048 0.00049
Br23 -0.00050 -0.00127 0.00092
Br24 -0.00025 0.00171 0.00038
Tl1 -0.00103 -0.00045 -0.00046
Tl2 -0.00060 -0.00038 0.00041
Tl3 0.00037 0.00045 0.00067
Tl4 -0.00320 0.00033 0.00098
Tl5 -0.00117 -0.00035 -0.00079
Tl6 -0.00032 0.00063 0.00042
Tl7 -0.00347 0.00013 0.00024
Tl8 -0.00012 -0.00074 0.00021
Tl9 0.00016 0.00051 -0.00124
Tl10 0.00111 -0.00153 -0.00204
Tl11 -0.00020 0.00040 -0.00117
Tl12 0.00094 0.00041 0.00134
Tl13 -0.00033 -0.00054 0.00052
Tl14 0.02405 0.00066 0.00267
Tl15 0.00024 0.00030 0.00040
Tl16 0.00103 -0.00249 -0.00035

Tl14 moved by 0.00003 0.01500 0.00000; energy -267913.614086
Cl1 0.00055 0.00022 -0.00023
Cl2 -0.00021 0.00015 0.00004
Cl3 -0.00061 -0.00212 -0.00044
Cl4 0.00062 -0.00008 -0.00007
Sc1 0.00032 0.00042 0.00052
Sc2 -0.00563 -0.00087 -0.00029
Fe1 0.00035 -0.00032 0.00122
Fe2 -0.00211 0.00969 -0.00109
Br1 0.00011 0.00030 -0.00055
Br2 0.00012 -0.00075 0.00008
Br3 0.00012 -0.00050 0.00009
Br4 0.00016 -0.00085 0.00084
Br5 0.00020 0.00005 -0.00019
Br6 -0.00046 0.00057 -0.00076
Br7 -0.00020 -0.00061 0.00042
Br8 0.00032 -0.00040 -0.00022
Br9 0.00041 0.00164 -0.00057
Br10 -0.00024 0.00041 -0.00074
Br11 -0.00023 -0.00085 -0.00009
Br12 0.00032 0.00052 0.00069
Br13 0.00145 0.00112 0.00093
Br14 -0.00027 0.00023 -0.00060
Br15 -0.00087 0.00043 0.00165
Br16 0.00002 -0.00104 0.00035
Br17 0.00221 0.00082 -0.00026
Br18 0.00525 0.00635 -0.00047
Br19 -0.00090 0.00768 0.00068
Br20 -0.00177 0.00191 -0.00298
Br21 0.00016 -0.00026 0.00013
Br22 0.00010 -0.00219 0.00112
Br23 -0.00014 0.00003 0.00128
Br24 -0.00030 0.00114 -0.00089
Tl1 -0.00019 -0.00180 0.00105
Tl2 -0.00060 0.00044 0.00023
Tl3 -0.00041 0.00030 0.00153
Tl4 0.00078 -0.00024 -0.00041
Tl5 -0.00032 0.00359 -0.00094
Tl6 -0.00028 0.00087 0.00004
Tl7 -0.00028 -0.00125 -0.00024
Tl8 -0.00004 -0.00078 0.00047
Tl9 -0.00058 0.00224 -0.00236
Tl10 0.00108 -0.00103 0.00319
Tl11 -0.00023 0.00090 -0.00077
Tl12 0.00075 0.00077 -0.00116
Tl13 -0.00032 -0.00095 0.00094
Tl14 -0.00009 -0.02951 -0.00015
Tl15 0.00005 0.00117 -0.00119
Tl16 0.00185 0.00245 0.00014

Tl14 moved by -0.00003 -0.01500 0.00000; energy -267913.614059
Cl1 0.00047 0.00086 0.00059
Cl2 -0.00021 0.00011 0.00037
Cl3 -0.00013 0.00290 0.00151
Cl4 -0.00061 0.00201 0.00140
Sc1 0.00022 -0.00026 0.00103
Sc2 0.00548 0.00080 -0.00117
Fe1 0.00033 0.00068 0.00131
Fe2 0.00370 -0.00811 -0.00017
Br1 -0.00023 -0.00001 -0.00029
Br2 0.00004 -0.00023 -0.00129
Br3 -0.00010 -0.00089 -0.00073
Br4 -0.00075 0.00051 -0.00046
Br5 -0.00025 0.00061 -0.00045
Br6 -0.00063 -0.00004 0.00065
Br7 -0.00010 0.00004 -0.00110
Br8 0.00055 -0.00042 -0.00076
Br9 0.00025 -0.00149 0.00140
Br10 0.00019 -0.00053 -0.00018
Br11 0.00005 -0.00103 -0.00131
Br12 -0.00024 0.00183 0.00107
Br13 -0.00074 -0.00270 -0.00114
Br14 -0.00048 -0.00040 -0.00088
Br15 0.00058 -0.00075 0.00007
Br16 -0.00263 0.00247 -0.00012
Br17 -0.00285 -0.00102 -0.00005
Br18 -0.00286 -0.00713 0.00041
Br19 0.00149 -0.00780 -0.00027
Br20 0.00199 -0.00347 0.00244
Br21 0.00083 0.00114 -0.00036
Br22 0.00021 0.00196 -0.00070
Br23 0.00030 -0.00271 -0.00026
Br24 0.00035 0.00182 0.00085
Tl1 0.00100 0.00108 0.00074
Tl2 -0.00003 -0.00164 0.00096
Tl3 0.00010 -0.00086 -0.00193
Tl4 -0.00117 0.00117 0.00067
Tl5 -0.00111 -0.00486 -0.00021
Tl6 -0.00001 0.00014 0.00092
Tl7 0.00082 0.00255 -0.00042
Tl8 -0.00021 -0.00048 -0.00010
Tl9 0.00012 -0.00185 0.00155
Tl10 -0.00174 0.00071 -0.00381
Tl11 0.00105 -0.00176 -0.00266
Tl12 -0.00099 0.00063 0.00323
Tl13 -0.00022 -0.00003 0.00020
Tl14 -0.00067 0.03116 -0.00144
Tl15 0.00018 -0.00049 0.00152
Tl16 -0.00130 -0.00421 -0.00066

Tl14 moved by 0.00003 0.00492 0.01417; energy -267913.614139
Cl1 0.00073 0.00006 -0.00065
Cl2 -0.00020 0.00030 -0.00038
Cl3 -0.00053 -0.00007 0.00107
Cl4 0.00021 0.00036 0.00075
Sc1 0.00055 -0.00067 0.00271
Sc2 -0.00173 0.00020 -0.00572
Fe1 0.00051 0.00059 0.00270
Fe2 0.00045 0.00174 -0.00562
Br1 -0.00013 -0.00038 -0.00125
Br2 0.00016 -0.00019 -0.00120
Br3 -0.00010 -0.00083 -0.00095
Br4 -0.00003 -0.00030 0.00155
Br5 -0.00002 0.00024 -0.00109
Br6 -0.00074 0.00016 -0.00097
Br7 -0.00014 -0.00002 -0.00062
Br8 0.00053 -0.00052 -0.00096
Br9 0.00153 -0.00068 0.00196
Br10 -0.00020 -0.00005 -0.00117
Br11 -0.00007 -0.00056 -0.00089
Br12 -0.00039 0.00068 0.00112
Br13 0.00356 0.00066 0.00401
Br14 -0.00056 0.00046 -0.00218
Br15 -0.00232 0.00088 0.00463
Br16 -0.00109 0.00035 0.00077
Br17 0.00060 0.00002 0.00058
Br18 0.00263 0.00295 0.00034
Br19 -0.00061 0.00338 0.00095
Br20 0.00131 -0.00042 0.00268
Br21 0.00041 0.00103 -0.00083
Br22 0.00019 -0.00038 0.00079
Br23 -0.00052 -0.00336 0.01028
Br24 -0.00034 0.00078 -0.00099
Tl1 0.00051 -0.00052 0.00231
Tl2 -0.00017 -0.00046 0.00103
Tl3 -0.00051 0.00098 0.00139
Tl4 -0.00289 -0.00004 0.00000
Tl5 -0.00081 0.00033 -0.00130
Tl6 -0.00014 0.00023 0.00108
Tl7 0.00057 0.00012 -0.00186
Tl8 -0.00014 -0.00043 0.00088
Tl9 0.00071 -0.00120 -0.00117
Tl10 0.00201 0.00330 0.00228
Tl11 0.00019 0.00024 -0.00154
Tl12 -0.00052 -0.00030 0.00175
Tl13 -0.00025 -0.00026 0.00157
Tl14 -0.00349 -0.00836 -0.01953
Tl15 0.00036 -0.00061 0.00251
Tl16 0.00092 0.00060 -0.00080

Tl14 moved by -0.00003 -0.00492 -0.01417; energy -267913.614155
Cl1 0.00029 0.00101 0.00101
Cl2 -0.00022 -0.00005 0.00080
Cl3 -0.00023 0.00086 0.00001
Cl4 -0.00019 0.00159 0.00058
Sc1 -0.00001 0.00085 -0.00116
Sc2 0.00146 -0.00038 0.00427
Fe1 0.00017 -0.00023 -0.00015
Fe2 0.00124 -0.00029 0.00434
Br1 0.00001 0.00067 0.00041
Br2 0.00000 -0.00079 -0.00002
Br3 0.00011 -0.00056 0.00030
Br4 -0.00055 -0.00002 -0.00117
Br5 -0.00004 0.00043 0.00044
Br6 -0.00036 0.00037 0.00086
Br7 -0.00017 -0.00054 -0.00006
Br8 0.00034 -0.00030 -0.00002
Br9 -0.00083 0.00085 -0.00118
Br10 0.00016 -0.00008 0.00025
Br11 -0.00012 -0.00133 -0.00052
Br12 0.00047 0.00165 0.00066
Br13 -0.00277 -0.00223 -0.00418
Br14 -0.00019 -0.00064 0.00072
Br15 0.00200 -0.00120 -0.00289
Br16 -0.00154 0.00107 -0.00054
Br17 -0.00115 -0.00020 -0.00086
Br18 -0.00051 -0.00418 -0.00039
Br19 0.00103 -0.00301 -0.00050
Br20 -0.00102 -0.00123 -0.00312
Br21 0.00059 -0.00014 0.00061
Br22 0.00012 0.00016 -0.00038
Br23 0.00062 0.00050 -0.00876
Br24 0.00039 0.00220 0.00094
Tl1 0.00031 -0.00018 -0.00052
Tl2 -0.00045 -0.00075 0.00018
Tl3 0.00019 -0.00155 -0.00177
Tl4 0.00245 0.00096 0.00026
Tl5 -0.00063 -0.00163 0.00014
Tl6 -0.00015 0.00078 -0.00011
Tl7 -0.00004 0.00122 0.00120
Tl8 -0.00010 -0.00083 -0.00051
Tl9 -0.00116 0.00156 0.00033
Tl10 -0.00263 -0.00351 -0.00289
Tl11 0.00063 -0.00109 -0.00191
Tl12 0.00027 0.00172 0.00036
Tl13 -0.00029 -0.00072 -0.00042
Tl14 0.00298 0.01029 0.01719
Tl15 -0.00013 0.00127 -0.00213
Tl16 -0.00034 -0.00235 0.00030

Tl15 moved by 0.01500 0.00001 0.00002; energy -267913.614136
Cl1 0.00136 -0.00017 -0.00003
Cl2 -0.00087 -0.00031 0.00030
Cl3 -0.00024 0.00046 0.00056
Cl4 -0.00019 0.00103 0.00061
Sc1 -0.00396 0.00431 0.00061
Sc2 0.00003 -0.00011 -0.00079
Fe1 0.01076 0.00370 0.00369
Fe2 0.00062 0.00058 -0.00067
Br1 -0.00103 -0.00023 -0.00071
Br2 0.00182 0.00036 -0.00325
Br3 0.00352 -0.00176 -0.00505
Br4 -0.00050 -0.00009 0.00023
Br5 -0.00076 -0.00025 0.00038
Br6 0.00057 0.00337 0.00017
Br7 0.00375 -0.00410 -0.00020
Br8 0.00114 -0.00088 -0.00137
Br9 0.00025 -0.00009 0.00040
Br10 -0.00104 -0.00049 -0.00013
Br11 -0.00032 -0.00085 -0.00079
Br12 -0.00030 0.00128 0.00113
Br13 0.00027 -0.00072 0.00005
Br14 0.00048 -0.00051 -0.00049
Br15 0.00013 -0.00040 0.00078
Br16 -0.00131 0.00067 0.00018
Br17 -0.00043 -0.00014 -0.00011
Br18 0.00119 -0.00066 0.00012
Br19 0.00023 0.00009 0.00028
Br20 0.00024 -0.00075 -0.00001
Br21 0.00132 -0.00121 0.00041
Br22 0.00025 -0.00003 0.00018
Br23 0.00058 -0.00116 0.00078
Br24 0.00027 0.00169 0.00026
Tl1 0.00069 -0.00004 0.00075
Tl2 0.00117 -0.00093 -0.00050
Tl3 -0.00068 0.00037 0.00073
Tl4 0.00291 0.00018 0.00087
Tl5 -0.00073 -0.00073 -0.00059
Tl6 0.00359 -0.00003 0.00098
Tl7 0.00043 0.00080 -0.00039
Tl8 0.00030 -0.00028 -0.00003
Tl9 -0.00160 -0.00089 -0.00203
Tl10 -0.00081 0.00014 -0.00117
Tl11 0.00102 0.00042 -0.00120
Tl12 -0.00119 0.00051 0.00134
Tl13 -0.00074 -0.00193 0.00038
Tl14 -0.00039 0.00090 -0.00051
Tl15 -0.02211 -0.00018 0.00409
Tl16 0.00033 -0.00094 -0.00023

Tl15 moved by -0.01500 -0.00001 -0.00002; energy -267913.614133
Cl1 -0.00034 0.00125 0.00039
Cl2 0.00044 0.00057 0.00012
Cl3 -0.00052 0.00033 0.00052
Cl4 0.00020 0.00092 0.00073
Sc1 0.00453 -0.00412 0.00094
Sc2 -0.00030 -0.00008 -0.00068
Fe1 -0.01010 -0.00320 -0.00112
Fe2 0.00104 0.00088 -0.00057
Br1 0.00092 0.00049 -0.00015
Br2 -0.00169 -0.00142 0.00209
Br3 -0.00308 0.00038 0.00417
Br4 -0.00007 -0.00023 0.00014
Br5 0.00081 0.00091 -0.00098
Br6 -0.00162 -0.00276 -0.00027
Br7 -0.00401 0.00337 -0.00047
Br8 -0.00061 0.00017 0.00043
Br9 0.00041 0.00025 0.00043
Br10 0.00101 0.00034 -0.00079
Br11 0.00014 -0.00102 -0.00062
Br12 0.00039 0.00106 0.00064
Br13 0.00044 -0.00084 -0.00023
Br14 -0.00123 0.00033 -0.00098
Br15 -0.00033 -0.00006 0.00085
Br16 -0.00133 0.00076 0.00005
Br17 -0.00014 -0.00004 -0.00019
Br18 0.00093 -0.00062 -0.00015
Br19 0.00016 0.00034 0.00014
Br20 0.00008 -0.00095 -0.00042
Br21 -0.00037 0.00206 -0.00065
Br22 0.00006 -0.00019 0.00023
Br23 -0.00043 -0.00149 0.00010
Br24 -0.00023 0.00127 -0.00031
Tl1 0.00014 -0.00066 0.00103
Tl2 -0.00178 -0.00029 0.00174
Tl3 0.00035 -0.00093 -0.00111
Tl4 -0.00328 0.00075 -0.00064
Tl5 -0.00070 -0.00056 -0.00056
Tl6 -0.00389 0.00099 0.00000
Tl7 0.00011 0.00054 -0.00027
Tl8 -0.00056 -0.00098 0.00040
Tl9 0.00111 0.00128 0.00120
Tl10 0.00013 -0.00043 0.00053
Tl11 -0.00020 -0.00128 -0.00224
Tl12 0.00094 0.00089 0.00075
Tl13 0.00022 0.00098 0.00077
Tl14 -0.00013 0.00103 -0.00108
Tl15 0.02212 0.00081 -0.00364
Tl16 0.00026 -0.00082 -0.00028

Tl15 moved by 0.00003 0.01500 0.00000; energy -267913.614097
Cl1 0.00083 -0.00216 -0.00081
Cl2 -0.00174 -0.00177 0.00046
Cl3 -0.00044 0.00007 0.00016
Cl4 -0.00018 0.00116 0.00055
Sc1 0.00344 0.01037 0.00030
Sc2 -0.00011 -0.00070 -0.00072
Fe1 0.00535 -0.00093 0.00176
Fe2 0.00082 0.00101 -0.00088
Br1 -0.00038 -0.00067 -0.00101
Br2 0.00174 0.00190 -0.00311
Br3 -0.00111 0.00071 0.00046
Br4 -0.00012 0.00036 -0.00015
Br5 0.00006 0.00174 -0.00105
Br6 0.00068 0.00839 0.00059
Br7 -0.00318 0.00491 -0.00082
Br8 -0.00170 0.00047 -0.00065
Br9 0.00015 -0.00019 0.00052
Br10 -0.00039 -0.00067 0.00002
Br11 -0.00001 -0.00098 -0.00003
Br12 -0.00020 0.00042 0.00075
Br13 0.00021 -0.00061 0.00033
Br14 -0.00034 -0.00226 0.00023
Br15 0.00021 -0.00086 0.00105
Br16 -0.00129 0.00073 -0.00006
Br17 -0.00015 -0.00007 0.00009
Br18 0.00108 -0.00095 0.00070
Br19 0.00013 0.00056 -0.00051
Br20 0.00013 -0.00104 0.00045
Br21 0.00033 0.00007 -0.00034
Br22 0.00006 0.00016 0.00036
Br23 0.00031 0.00002 0.00111
Br24 0.00035 0.00134 -0.00092
Tl1 0.00067 0.00073 0.00054
Tl2 0.00030 -0.00208 0.00065
Tl3 0.00003 0.00015 0.00147
Tl4 -0.00110 -0.00029 -0.00039
Tl5 -0.00079 -0.00074 -0.00033
Tl6 0.00037 -0.00127 0.00055
Tl7 0.00040 0.00109 -0.00081
Tl8 -0.00058 0.00350 -0.00025
Tl9 -0.00163 -0.00063 0.00341
Tl10 -0.00001 0.00185 -0.00214
Tl11 0.00100 0.00088 -0.00085
Tl12 -0.00096 0.00086 -0.00110
Tl13 -0.00173 0.00244 0.00114
Tl14 -0.00022 0.00179 -0.00208
Tl15 -0.00055 -0.02743 0.00122
Tl16 0.00031 -0.00136 0.00012

Tl15 moved by -0.00003 -0.01500 0.00000; energy -267913.614085
Cl1 0.00019 0.00325 0.00118
Cl2 0.00134 0.00202 -0.00004
Cl3 -0.00031 0.00072 0.00091
Cl4 0.00019 0.00079 0.00079
Sc1 -0.00297 -0.01033 0.00126
Sc2 -0.00016 0.00052 -0.00075
Fe1 -0.00457 0.00118 0.00077
Fe2 0.00083 0.00046 -0.00036
Br1 0.00026 0.00097 0.00016
Br2 -0.00166 -0.00300 0.00199
Br3 0.00112 -0.00209 -0.00108
Br4 -0.00046 -0.00069 0.00052
Br5 -0.00012 -0.00107 0.00041
Br6 -0.00156 -0.00733 -0.00066
Br7 0.00311 -0.00592 0.00018
Br8 0.00250 -0.00128 -0.00032
Br9 0.00052 0.00036 0.00031
Br10 0.00035 0.00056 -0.00094
Br11 -0.00017 -0.00090 -0.00137
Br12 0.00028 0.00192 0.00102
Br13 0.00050 -0.00095 -0.00053
Br14 -0.00040 0.00209 -0.00172
Br15 -0.00040 0.00041 0.00058
Br16 -0.00134 0.00069 0.00029
Br17 -0.00041 -0.00012 -0.00040
Br18 0.00104 -0.00034 -0.00072
Br19 0.00026 -0.00013 0.00094
Br20 0.00018 -0.00065 -0.00089
Br21 0.00061 0.00072 0.00007
Br22 0.00025 -0.00038 0.00005
Br23 -0.00015 -0.00266 -0.00026
Br24 -0.00030 0.00163 0.00087
Tl1 0.00015 -0.00144 0.00125
Tl2 -0.00092 0.00088 0.00054
Tl3 -0.00034 -0.00072 -0.00184
Tl4 0.00071 0.00121 0.00067
Tl5 -0.00065 -0.00054 -0.00083
Tl6 -0.00067 0.00231 0.00042
Tl7 0.00014 0.00025 0.00015
Tl8 0.00034 -0.00477 0.00062
Tl9 0.00118 0.00105 -0.00428
Tl10 -0.00066 -0.00214 0.00146
Tl11 -0.00018 -0.00174 -0.00259
Tl12 0.00072 0.00055 0.00322
Tl13 0.00115 -0.00341 0.00002
Tl14 -0.00030 0.00013 0.00049
Tl15 0.00050 0.02833 -0.00093
Tl16 0.00027 -0.00040 -0.00063

Tl15 moved by 0.00003 0.00492 0.01417; energy -267913.614149
Cl1 0.00057 0.00022 0.00090
Cl2 -0.00044 -0.00020 0.00097
Cl3 -0.00054 0.00000 -0.00017
Cl4 0.00013 0.00037 -0.00027
Sc1 0.00089 0.00104 -0.00481
Sc2 -0.00039 0.00029 0.00097
Fe1 0.00177 0.00026 -0.00305
Fe2 0.00054 0.00012 0.00102
Br1 -0.00020 -0.00038 -0.00039
Br2 -0.00102 0.00003 0.00247
Br3 -0.00312 0.00067 0.00361
Br4 -0.00012 -0.00014 -0.00054
Br5 -0.00119 -0.00048 0.00123
Br6 0.00040 0.00399 0.00075
Br7 -0.00156 0.00284 0.00036
Br8 -0.00009 -0.00036 0.00023
Br9 0.00033 0.00003 -0.00043
Br10 -0.00033 -0.00017 0.00083
Br11 -0.00007 -0.00060 -0.00092
Br12 0.00051 0.00067 0.00118
Br13 0.00048 -0.00081 -0.00074
Br14 -0.00046 -0.00029 -0.00020
Br15 0.00011 0.00030 0.00009
Br16 -0.00133 0.00084 -0.00042
Br17 -0.00036 -0.00014 -0.00070
Br18 0.00105 -0.00040 -0.00028
Br19 0.00040 0.00011 -0.00077
Br20 0.00006 -0.00063 -0.00080
Br21 0.00157 0.00021 0.00294
Br22 0.00034 0.00042 -0.00110
Br23 0.00059 -0.00330 0.01091
Br24 0.00034 0.00081 -0.00105
Tl1 0.00027 -0.00028 0.00140
Tl2 -0.00042 -0.00059 0.00201
Tl3 0.00017 0.00089 0.00143
Tl4 0.00272 -0.00012 -0.00004
Tl5 -0.00072 -0.00043 0.00005
Tl6 -0.00048 0.00002 -0.00112
Tl7 0.00023 0.00035 0.00030
Tl8 -0.00005 0.00033 -0.00056
Tl9 -0.00276 0.00372 0.00197
Tl10 -0.00126 -0.00171 -0.00113
Tl11 0.00062 0.00028 -0.00148
Tl12 0.00035 -0.00019 0.00184
Tl13 -0.00091 0.00089 0.00003
Tl14 -0.00047 -0.00004 0.00153
Tl15 0.00357 -0.00782 -0.01882
Tl16 0.00029 -0.00064 0.00075

Tl15 moved by -0.00003 -0.00492 -0.01417; energy -267913.614137
Cl1 0.00044 0.00085 -0.00055
Cl2 0.00003 0.00046 -0.00055
Cl3 -0.00021 0.00079 0.00125
Cl4 -0.00012 0.00159 0.00161
Sc1 -0.00031 -0.00085 0.00640
Sc2 0.00012 -0.00048 -0.00245
Fe1 -0.00109 0.00009 0.00557
Fe2 0.00111 0.00134 -0.00226
Br1 0.00007 0.00067 -0.00045
Br2 0.00115 -0.00106 -0.00367
Br3 0.00321 -0.00204 -0.00426
Br4 -0.00046 -0.00019 0.00092
Br5 0.00117 0.00114 -0.00183
Br6 -0.00146 -0.00339 -0.00088
Br7 0.00126 -0.00346 -0.00102
Br8 0.00096 -0.00047 -0.00123
Br9 0.00033 0.00014 0.00127
Br10 0.00029 0.00005 -0.00177
Br11 -0.00011 -0.00128 -0.00047
Br12 -0.00044 0.00169 0.00057
Br13 0.00022 -0.00075 0.00055
Br14 -0.00029 0.00010 -0.00126
Br15 -0.00030 -0.00077 0.00155
Br16 -0.00130 0.00058 0.00065
Br17 -0.00020 -0.00005 0.00040
Br18 0.00107 -0.00088 0.00025
Br19 -0.00001 0.00031 0.00120
Br20 0.00025 -0.00106 0.00038
Br21 -0.00067 0.00058 -0.00325
Br22 -0.00003 -0.00063 0.00150
Br23 -0.00048 0.00085 -0.01064
Br24 -0.00028 0.00214 0.00100
Tl1 0.00055 -0.00042 0.00037
Tl2 -0.00021 -0.00063 -0.00081
Tl3 -0.00048 -0.00145 -0.00181
Tl4 -0.00317 0.00105 0.00032
Tl5 -0.00071 -0.00086 -0.00120
Tl6 0.00018 0.00099 0.00208
Tl7 0.00030 0.00099 -0.00097
Tl8 -0.00021 -0.00159 0.00094
Tl9 0.00235 -0.00341 -0.00284
Tl10 0.00060 0.00144 0.00050
Tl11 0.00020 -0.00114 -0.00195
Tl12 -0.00059 0.00159 0.00024
Tl13 0.00037 -0.00186 0.00110
Tl14 -0.00004 0.00198 -0.00316
Tl15 -0.00337 0.00843 0.01994
Tl16 0.00029 -0.00112 -0.00127

Tl16 moved by 0.01500 0.00001 0.00002; energy -267913.614131
Cl1 0.00060 0.00044 0.00008
Cl2 -0.00006 0.00016 0.00013
Cl3 0.00135 0.00055 0.00218
Cl4 -0.00079 0.00266 0.00327
Sc1 -0.00002 0.00024 0.00071
Sc2 0.01277 -0.00524 -0.00316
Fe1 0.00050 0.00012 0.00120
Fe2 -0.00351 -0.00320 0.00001
Br1 -0.00017 0.00010 -0.00043
Br2 0.00030 -0.00063 -0.00064
Br3 -0.00011 -0.00065 -0.00020
Br4 -0.00143 0.00051 -0.00046
Br5 -0.00026 0.00033 -0.00030
Br6 -0.00069 0.00034 0.00002
Br7 -0.00011 -0.00021 -0.00051
Br8 0.00045 -0.00028 -0.00059
Br9 -0.00088 0.00047 0.00008
Br10 -0.00011 0.00009 -0.00039
Br11 -0.00044 -0.00112 -0.00090
Br12 -0.00023 0.00105 0.00094
Br13 -0.00074 -0.00029 0.00021
Br14 -0.00017 0.00003 -0.00064
Br15 0.00073 0.00004 0.00053
Br16 0.00299 0.00539 -0.00008
Br17 0.00061 -0.00272 -0.00028
Br18 0.00053 -0.00042 -0.00014
Br19 0.00365 0.00145 0.00123
Br20 0.00094 -0.00034 -0.00010
Br21 0.00067 0.00036 -0.00001
Br22 0.00175 0.00052 -0.00146
Br23 0.00035 -0.00155 0.00011
Br24 0.00083 0.00132 0.00022
Tl1 0.00005 -0.00060 0.00168
Tl2 -0.00159 0.00074 0.00262
Tl3 0.00249 -0.00008 -0.00129
Tl4 -0.00069 -0.00032 -0.00077
Tl5 0.00296 -0.00036 -0.00062
Tl6 -0.00015 0.00058 0.00042
Tl7 0.00075 0.00043 -0.00011
Tl8 0.00001 -0.00072 0.00018
Tl9 0.00117 0.00016 0.00102
Tl10 -0.00009 -0.00033 -0.00018
Tl11 -0.00054 -0.00006 -0.00218
Tl12 0.00045 -0.00007 0.00053
Tl13 -0.00039 -0.00039 0.00023
Tl14 -0.00100 0.00256 -0.00068
Tl15 0.00015 0.00035 0.00018
Tl16 -0.02284 -0.00140 -0.00165

Tl16 moved by -0.01500 -0.00001 -0.00002; energy -267913.614123
Cl1 0.00042 0.00064 0.00028
Cl2 -0.00035 0.00010 0.00028
Cl3 -0.00206 0.00018 -0.00107
Cl4 0.00054 -0.00070 -0.00206
Sc1 0.00056 -0.00008 0.00084
Sc2 -0.01303 0.00524 0.00172
Fe1 0.00018 0.00025 0.00134
Fe2 0.00514 0.00469 -0.00124
Br1 0.00004 0.00019 -0.00041
Br2 -0.00013 -0.00034 -0.00057
Br3 0.00012 -0.00074 -0.00045
Br4 0.00074 -0.00083 0.00089
Br5 0.00020 0.00033 -0.00035
Br6 -0.00040 0.00019 -0.00011
Br7 -0.00019 -0.00035 -0.00018
Br8 0.00042 -0.00054 -0.00039
Br9 0.00153 -0.00033 0.00077
Br10 0.00007 -0.00022 -0.00053
Br11 0.00025 -0.00077 -0.00051
Br12 0.00032 0.00130 0.00082
Br13 0.00144 -0.00130 -0.00041
Br14 -0.00058 -0.00020 -0.00084
Br15 -0.00092 -0.00051 0.00111
Br16 -0.00568 -0.00416 0.00032
Br17 -0.00123 0.00260 -0.00002
Br18 0.00160 -0.00086 0.00012
Br19 -0.00280 -0.00089 -0.00076
Br20 -0.00062 -0.00135 -0.00033
Br21 0.00033 0.00053 -0.00021
Br22 -0.00139 -0.00081 0.00182
Br23 -0.00019 -0.00111 0.00082
Br24 -0.00077 0.00166 -0.00033
Tl1 0.00078 -0.00012 0.00011
Tl2 0.00100 -0.00194 -0.00141
Tl3 -0.00284 -0.00049 0.00086
Tl4 0.00030 0.00126 0.00104
Tl5 -0.00439 -0.00098 -0.00052
Tl6 -0.00014 0.00042 0.00055
Tl7 -0.00020 0.00092 -0.00055
Tl8 -0.00026 -0.00055 0.00019
Tl9 -0.00164 0.00021 -0.00182
Tl10 -0.00058 0.00006 -0.00047
Tl11 0.00137 -0.00080 -0.00127
Tl12 -0.00069 0.00147 0.00157
Tl13 -0.00014 -0.00059 0.00094
Tl14 0.00046 -0.00060 -0.00093
Tl15 0.00008 0.00032 0.00019
Tl16 0.02335 -0.00040 0.00116

Tl16 moved by 0.00003 0.01500 0.00000; energy -267913.614052
Cl1 0.00057 0.00034 0.00078
Cl2 -0.00030 -0.00020 0.00088
Cl3 -0.00099 0.00107 -0.00070
Cl4 0.00082 0.00330 0.00164
Sc1 0.00029 0.00045 0.00047
Sc2 -0.00632 -0.00103 -0.00019
Fe1 0.00034 -0.00030 0.00129
Fe2 -0.00218 0.01070 -0.00092
Br1 0.00008 0.00032 -0.00003
Br2 0.00013 -0.00078 -0.00101
Br3 0.00017 -0.00059 -0.00051
Br4 -0.00016 0.00147 -0.00087
Br5 -0.00033 0.00083 -0.00069
Br6 -0.00068 0.00027 0.00022
Br7 -0.00015 -0.00026 -0.00054
Br8 0.00055 -0.00012 -0.00118
Br9 0.00092 -0.00064 0.00115
Br10 0.00017 -0.00036 -0.00033
Br11 0.00021 -0.00156 -0.00089
Br12 -0.00019 0.00125 0.00152
Br13 0.00086 -0.00196 -0.00086
Br14 -0.00067 -0.00073 -0.00055
Br15 -0.00011 -0.00229 0.00177
Br16 0.00329 0.00829 -0.00044
Br17 -0.00153 0.00812 0.00009
Br18 0.00244 -0.00237 0.00020
Br19 0.00270 0.00117 0.00007
Br20 -0.00012 -0.00334 -0.00119
Br21 0.00063 0.00082 0.00000
Br22 -0.00078 0.00078 0.00138
Br23 -0.00023 -0.00166 -0.00044
Br24 -0.00019 0.00306 0.00080
Tl1 0.00016 0.00165 -0.00099
Tl2 0.00108 -0.00161 0.00423
Tl3 0.00074 -0.00112 -0.00078
Tl4 -0.00047 0.00102 0.00184
Tl5 -0.00116 -0.00260 -0.00071
Tl6 -0.00003 0.00035 0.00075
Tl7 0.00068 0.00486 -0.00071
Tl8 -0.00022 -0.00024 -0.00027
Tl9 -0.00074 -0.00119 -0.00013
Tl10 -0.00067 0.00095 -0.00074
Tl11 0.00122 -0.00038 -0.00406
Tl12 -0.00079 0.00195 0.00198
Tl13 -0.00037 0.00025 -0.00068
Tl14 0.00136 0.00430 -0.00040
Tl15 0.00006 -0.00015 0.00060
Tl16 -0.00008 -0.03211 -0.00088

Tl16 moved by -0.00003 -0.01500 0.00000; energy -267913.614077
Cl1 0.00045 0.00073 -0.00043
Cl2 -0.00012 0.00045 -0.00047
Cl3 0.00030 -0.00040 0.00184
Cl4 -0.00082 -0.00133 -0.00028
Sc1 0.00025 -0.00028 0.00108
Sc2 0.00593 0.00071 -0.00129
Fe1 0.00033 0.00067 0.00125
Fe2 0.00391 -0.00936 -0.00031
Br1 -0.00020 -0.00003 -0.00082
Br2 0.00004 -0.00019 -0.00020
Br3 -0.00016 -0.00080 -0.00013
Br4 -0.00043 -0.00179 0.00124
Br5 0.00028 -0.00017 0.00004
Br6 -0.00041 0.00025 -0.00033
Br7 -0.00016 -0.00031 -0.00013
Br8 0.00032 -0.00070 0.00020
Br9 -0.00025 0.00082 -0.00032
Br10 -0.00022 0.00023 -0.00060
Br11 -0.00039 -0.00032 -0.00050
Br12 0.00027 0.00109 0.00024
Br13 -0.00015 0.00041 0.00067
Br14 -0.00008 0.00056 -0.00093
Br15 -0.00008 0.00183 -0.00015
Br16 -0.00622 -0.00741 0.00071
Br17 0.00077 -0.00774 -0.00039
Br18 -0.00033 0.00108 -0.00023
Br19 -0.00221 -0.00073 0.00036
Br20 0.00043 0.00165 0.00077
Br21 0.00036 0.00006 -0.00022
Br22 0.00120 -0.00117 -0.00107
Br23 0.00038 -0.00099 0.00136
Br24 0.00024 -0.00008 -0.00093
Tl1 0.00066 -0.00236 0.00274
Tl2 -0.00171 0.00045 -0.00306
Tl3 -0.00107 0.00055 0.00041
Tl4 0.00006 -0.00010 -0.00155
Tl5 -0.00028 0.00136 -0.00045
Tl6 -0.00027 0.00066 0.00021
Tl7 -0.00015 -0.00353 0.00004
Tl8 -0.00003 -0.00103 0.00064
Tl9 0.00028 0.00158 -0.00073
Tl10 0.00001 -0.00123 0.00011
Tl11 -0.00041 -0.00046 0.00065
Tl12 0.00055 -0.00055 0.00011
Tl13 -0.00017 -0.00124 0.00185
Tl14 -0.00184 -0.00236 -0.00121
Tl15 0.00017 0.00081 -0.00024
Tl16 0.00098 0.03069 0.00041

Tl16 moved by 0.00003 0.00492 0.01417; energy -267913.614147
Cl1 0.00059 0.00082 -0.00039
Cl2 -0.00019 0.00043 -0.00009
Cl3 0.00041 0.00167 0.00326
Cl4 0.00152 0.00280 0.00448
Sc1 0.00057 -0.00079 0.00275
Sc2 -0.00217 0.00015 -0.00577
Fe1 0.00050 0.00056 0.00271
Fe2 0.00059 0.00201 -0.00566
Br1 -0.00020 0.00008 -0.00105
Br2 0.00027 -0.00097 -0.00141
Br3 -0.00005 -0.00124 -0.00115
Br4 0.00077 -0.00089 0.00186
Br5 -0.00031 0.00037 -0.00112
Br6 -0.00044 0.00017 -0.00049
Br7 -0.00016 -0.00011 -0.00098
Br8 0.00025 -0.00054 -0.00145
Br9 0.00068 -0.00011 0.00176
Br10 -0.00001 -0.00015 -0.00120
Br11 -0.00044 -0.00138 -0.00054
Br12 0.00009 0.00158 0.00074
Br13 0.00057 -0.00146 -0.00009
Br14 -0.00046 0.00050 -0.00144
Br15 -0.00016 -0.00056 0.00146
Br16 0.00043 0.00471 0.00033
Br17 -0.00081 0.00246 0.00043
Br18 0.00141 -0.00104 0.00058
Br19 0.00146 0.00044 0.00077
Br20 -0.00006 -0.00142 0.00014
Br21 0.00034 0.00109 -0.00167
Br22 -0.00233 0.00139 0.00431
Br23 -0.00027 -0.00206 -0.00054
Br24 -0.00040 -0.00028 0.00860
Tl1 0.00129 -0.00164 0.00009
Tl2 0.00229 0.00284 0.00344
Tl3 -0.00281 -0.00084 -0.00035
Tl4 -0.00057 0.00175 0.00171
Tl5 -0.00079 -0.00143 -0.00199
Tl6 -0.00016 0.00070 0.00119
Tl7 0.00021 0.00169 -0.00102
Tl8 -0.00012 -0.00093 0.00075
Tl9 -0.00006 -0.00005 0.00106
Tl10 -0.00026 0.00003 0.00007
Tl11 0.00006 -0.00157 -0.00116
Tl12 -0.00035 0.00135 0.00129
Tl13 0.00000 -0.00134 0.00275
Tl14 0.00036 0.00244 -0.00136
Tl15 0.00012 0.00053 0.00120
Tl16 -0.00123 -0.01175 -0.01684

Tl16 moved by -0.00003 -0.00492 -0.01417; energy -267913.614159
Cl1 0.00043 0.00026 0.00075
Cl2 -0.00022 -0.00017 0.00050
Cl3 -0.00114 -0.00093 -0.00218
Cl4 -0.00158 -0.00084 -0.00316
Sc1 -0.00003 0.00094 -0.00121
Sc2 0.00190 -0.00036 0.00427
Fe1 0.00017 -0.00020 -0.00017
Fe2 0.00102 -0.00051 0.00446
Br1 0.00008 0.00020 0.00021
Br2 -0.00011 0.00000 0.00020
Br3 0.00006 -0.00015 0.00051
Br4 -0.00140 0.00056 -0.00143
Br5 0.00026 0.00029 0.00048
Br6 -0.00066 0.00035 0.00039
Br7 -0.00015 -0.00045 0.00030
Br8 0.00062 -0.00029 0.00048
Br9 -0.00003 0.00028 -0.00093
Br10 -0.00003 0.00002 0.00028
Br11 0.00027 -0.00049 -0.00088
Br12 -0.00001 0.00076 0.00103
Br13 0.00013 -0.00009 -0.00009
Br14 -0.00029 -0.00068 -0.00004
Br15 -0.00004 0.00010 0.00018
Br16 -0.00306 -0.00333 -0.00007
Br17 0.00024 -0.00262 -0.00076
Br18 0.00071 -0.00024 -0.00061
Br19 -0.00107 -0.00002 -0.00037
Br20 0.00038 -0.00028 -0.00058
Br21 0.00065 -0.00020 0.00143
Br22 0.00278 -0.00176 -0.00402
Br23 0.00042 -0.00061 0.00147
Br24 0.00049 0.00344 -0.00923
Tl1 -0.00048 0.00095 0.00170
Tl2 -0.00297 -0.00411 -0.00227
Tl3 0.00252 0.00028 -0.00002
Tl4 0.00016 -0.00081 -0.00144
Tl5 -0.00064 0.00015 0.00083
Tl6 -0.00014 0.00030 -0.00022
Tl7 0.00033 -0.00034 0.00036
Tl8 -0.00013 -0.00033 -0.00039
Tl9 -0.00039 0.00043 -0.00190
Tl10 -0.00041 -0.00030 -0.00072
Tl11 0.00076 0.00070 -0.00229
Tl12 0.00011 0.00006 0.00081
Tl13 -0.00054 0.00037 -0.00162
Tl14 -0.00087 -0.00051 -0.00026
Tl15 0.00011 0.00014 -0.00085
Tl16 0.00179 0.01004 0.01705
```

The force constants are Φ(iα, jβ) = −ΔF(jβ)/Δu(iα), with the forces at rest taken off. In the first cell the force on Cl1 changes by -0.03361 eV/Å along its shift, so its spring that way is 0.03361/0.015 = 2.240 eV/Å² from this one sense. The two senses are averaged, and symmetry supplies the other atoms.

An exact Φ is symmetric, and each row sums to zero over the atoms, since moving the whole crystal costs nothing. The raw one is asymmetric by 0.00011 eV/Å² in root mean square and 0.0036 at most, and its sums miss zero by up to 0.00072. Both faults were taken out. That repair, weighted by the masses and applied to a mode's eigenvector, measures the mode's noise, which is taken as no less than the root-mean-square asymmetry divided by the mode's mean mass, weighted by the squared displacements. For the lowest mode its size is 2.02e-06 eV/Å²/amu, which is worth 521.47 × √2.02e-06 = 0.7 cm⁻¹. A mode whose frequency is under its own noise can't be told from zero.

Each site's own block of Φ gives the springs that hold it when all other atoms stand still, and the frequencies at which it would rattle alone:

| Site | Atoms | Principal springs (eV/Å²) | Lone frequencies (cm⁻¹) |
| --- | --- | --- | --- |
| Cl1 | 1 | 1.52 1.87 7.18 | 108 120 235 |
| Cl2 | 1 | 1.57 2.14 5.82 | 110 128 211 |
| Cl3 | 1 | 1.79 2.25 6.45 | 117 131 222 |
| Cl4 | 1 | 1.62 1.98 7.08 | 112 123 233 |
| Sc1 | 1 | 7.42 8.00 9.99 | 212 220 246 |
| Sc2 | 1 | 7.16 7.54 9.93 | 208 214 245 |
| Fe1 | 1 | 5.82 6.49 8.15 | 168 178 199 |
| Fe2 | 1 | 5.81 6.47 9.15 | 168 178 211 |
| Br1 | 1 | 1.94 2.60 5.56 | 81 94 138 |
| Br2 | 1 | 1.87 2.55 5.81 | 80 93 141 |
| Br3 | 1 | 1.96 2.76 5.70 | 82 97 139 |
| Br4 | 1 | 1.43 1.98 5.11 | 70 82 132 |
| Br5 | 1 | 1.69 2.19 4.59 | 76 86 125 |
| Br6 | 1 | 1.92 2.68 4.43 | 81 95 123 |
| Br7 | 1 | 1.77 2.54 5.07 | 78 93 131 |
| Br8 | 1 | 1.91 2.71 4.68 | 81 96 126 |
| Br9 | 1 | 1.42 1.95 5.11 | 70 81 132 |
| Br10 | 1 | 1.60 2.26 4.62 | 74 88 125 |
| Br11 | 1 | 0.77 2.22 2.29 | 51 87 88 |
| Br12 | 1 | 0.94 1.86 2.35 | 57 80 89 |
| Br13 | 1 | 1.89 2.55 5.86 | 80 93 141 |
| Br14 | 1 | 1.47 1.97 5.08 | 71 82 131 |
| Br15 | 1 | 1.68 2.31 4.52 | 76 89 124 |
| Br16 | 1 | 1.86 2.91 4.36 | 80 99 122 |
| Br17 | 1 | 1.62 2.49 5.40 | 74 92 136 |
| Br18 | 1 | 1.87 2.93 4.66 | 80 100 126 |
| Br19 | 1 | 1.78 2.51 5.10 | 78 92 132 |
| Br20 | 1 | 2.00 2.84 5.57 | 83 98 138 |
| Br21 | 1 | 1.51 1.96 4.96 | 72 82 130 |
| Br22 | 1 | 1.62 2.27 4.66 | 74 88 126 |
| Br23 | 1 | 0.77 2.20 2.33 | 51 87 89 |
| Br24 | 1 | 0.84 2.10 2.24 | 53 85 87 |
| Tl1 | 1 | 0.80 0.92 1.69 | 33 35 47 |
| Tl2 | 1 | 0.81 0.93 1.69 | 33 35 47 |
| Tl3 | 1 | 0.72 1.59 1.72 | 31 46 48 |
| Tl4 | 1 | 0.70 1.47 1.87 | 31 44 50 |
| Tl5 | 1 | 1.21 1.44 2.06 | 40 44 52 |
| Tl6 | 1 | 1.18 1.70 1.75 | 40 48 48 |
| Tl7 | 1 | 1.14 1.67 1.95 | 39 47 51 |
| Tl8 | 1 | 1.10 1.33 1.98 | 38 42 51 |
| Tl9 | 1 | 0.68 0.86 1.82 | 30 34 49 |
| Tl10 | 1 | 0.85 0.95 1.76 | 34 36 48 |
| Tl11 | 1 | 0.73 1.54 1.66 | 31 45 47 |
| Tl12 | 1 | 0.69 1.45 1.86 | 30 44 50 |
| Tl13 | 1 | 1.10 1.54 1.85 | 38 45 50 |
| Tl14 | 1 | 1.19 1.74 2.03 | 40 48 52 |
| Tl15 | 1 | 1.17 1.67 1.89 | 39 47 50 |
| Tl16 | 1 | 1.16 1.56 2.10 | 39 46 53 |

#### The modes

Dividing Φ by the square roots of the two masses gives the dynamical matrix, whose eigenvalues are the squared frequencies. Three are the crystal's rigid translations, which leaves 141 optical modes. The matrix was first split by the point group's representations, so that each mode has a label however close two frequencies lie. By symmetry the optical modes are 141A, allowed in both Raman and infrared spectra.

For the highest mode the eigenvalue is 0.3384 eV/Å²/amu, and 521.47 × √0.3384 = 303.3 cm⁻¹. These are transverse frequencies, without the field of a long polar wave. The number of atoms that take part is the inverse of the sum of the squares of their shares of the kinetic energy.

| Mode | cm⁻¹ | THz | Symmetry | Allowed in | Atoms taking part | Kinetic energy and motion |
| --- | --- | --- | --- | --- | --- | --- |
| 1 | 12.3 | 0.37 | A | Raman and infrared | 16.9 | Tl 80%, Br 19% |
| 2 | 15.3 | 0.46 | A | Raman and infrared | 16.5 | Tl 81%, Br 18% |
| 3 | 18.0 | 0.54 | A | Raman and infrared | 10.8 | Tl 86% |
| 4 | 19.3 | 0.58 | A | Raman and infrared | 19.2 | Tl 77%, Br 20% |
| 5 | 21.1 | 0.63 | A | Raman and infrared | 9.8 | Tl 82%, Br 16% |
| 6 | 22.6 | 0.68 | A | Raman and infrared | 20.4 | Tl 63%, Br 31% |
| 7 | 23.6 | 0.71 | A | Raman and infrared | 5.1 | Tl 87% |
| 8 | 24.4 | 0.73 | A | Raman and infrared | 6.9 | Tl 91% |
| 9 | 24.6 | 0.74 | A | Raman and infrared | 11.6 | Tl 86% |
| 10 | 25.0 | 0.75 | A | Raman and infrared | 7.5 | Tl 89% |
| 11 | 25.6 | 0.77 | A | Raman and infrared | 7.9 | Tl 90% |
| 12 | 26.3 | 0.79 | A | Raman and infrared | 18.3 | Tl 79%, Br 18% |
| 13 | 26.5 | 0.80 | A | Raman and infrared | 9.2 | Tl 92% |
| 14 | 28.0 | 0.84 | A | Raman and infrared | 10.6 | Tl 90% |
| 15 | 28.7 | 0.86 | A | Raman and infrared | 9.7 | Tl 88% |
| 16 | 28.9 | 0.87 | A | Raman and infrared | 16.8 | Tl 81%, Br 16% |
| 17 | 29.7 | 0.89 | A | Raman and infrared | 12.0 | Tl 86% |
| 18 | 30.0 | 0.90 | A | Raman and infrared | 17.1 | Tl 83%, Br 16% |
| 19 | 30.4 | 0.91 | A | Raman and infrared | 8.0 | Tl 89% |
| 20 | 31.6 | 0.95 | A | Raman and infrared | 12.7 | Tl 93% |
| 21 | 32.2 | 0.96 | A | Raman and infrared | 18.5 | Tl 73%, Br 22% |
| 22 | 32.9 | 0.99 | A | Raman and infrared | 20.9 | Tl 76%, Br 19% |
| 23 | 34.0 | 1.02 | A | Raman and infrared | 10.8 | Tl 84%, Br 15% |
| 24 | 34.9 | 1.05 | A | Raman and infrared | 14.1 | Tl 87% |
| 25 | 35.4 | 1.06 | A | Raman and infrared | 13.4 | Tl 89% |
| 26 | 35.9 | 1.08 | A | Raman and infrared | 9.3 | Tl 91% |
| 27 | 36.8 | 1.10 | A | Raman and infrared | 13.2 | Tl 91% |
| 28 | 37.9 | 1.14 | A | Raman and infrared | 16.4 | Tl 87% |
| 29 | 38.2 | 1.14 | A | Raman and infrared | 12.1 | Tl 89% |
| 30 | 38.8 | 1.16 | A | Raman and infrared | 8.7 | Tl 93% |
| 31 | 39.3 | 1.18 | A | Raman and infrared | 9.5 | Tl 89% |
| 32 | 39.5 | 1.18 | A | Raman and infrared | 14.6 | Tl 72%, Br 24% |
| 33 | 40.4 | 1.21 | A | Raman and infrared | 9.2 | Tl 91% |
| 34 | 41.6 | 1.25 | A | Raman and infrared | 7.1 | Br 62%, Tl 37% |
| 35 | 41.9 | 1.25 | A | Raman and infrared | 17.3 | Tl 73%, Br 24% |
| 36 | 42.0 | 1.26 | A | Raman and infrared | 14.0 | Tl 54%, Br 45% |
| 37 | 42.6 | 1.28 | A | Raman and infrared | 16.4 | Tl 73%, Br 26% |
| 38 | 43.6 | 1.31 | A | Raman and infrared | 15.8 | Tl 84% |
| 39 | 43.8 | 1.31 | A | Raman and infrared | 7.2 | Tl 86% |
| 40 | 45.3 | 1.36 | A | Raman and infrared | 14.9 | Tl 73%, Br 25% |
| 41 | 46.0 | 1.38 | A | Raman and infrared | 11.4 | Tl 76%, Br 21% |
| 42 | 47.9 | 1.44 | A | Raman and infrared | 19.7 | Tl 58%, Br 39% |
| 43 | 48.5 | 1.45 | A | Raman and infrared | 24.6 | Br 50%, Tl 47% |
| 44 | 49.2 | 1.47 | A | Raman and infrared | 23.8 | Tl 62%, Br 34% |
| 45 | 50.5 | 1.51 | A | Raman and infrared | 24.5 | Tl 61%, Br 37% |
| 46 | 50.8 | 1.52 | A | Raman and infrared | 21.2 | Br 49%, Tl 46% |
| 47 | 50.9 | 1.53 | A | Raman and infrared | 24.4 | Tl 60%, Br 38% |
| 48 | 51.9 | 1.56 | A | Raman and infrared | 19.8 | Br 56%, Tl 40% |
| 49 | 52.8 | 1.58 | A | Raman and infrared | 24.4 | Tl 51%, Br 46% |
| 50 | 52.9 | 1.59 | A | Raman and infrared | 23.7 | Br 60%, Tl 38% |
| 51 | 54.2 | 1.63 | A | Raman and infrared | 26.0 | Tl 48%, Br 47% |
| 52 | 54.5 | 1.63 | A | Raman and infrared | 22.5 | Br 60%, Tl 30% |
| 53 | 54.9 | 1.65 | A | Raman and infrared | 25.9 | Tl 48%, Br 48% |
| 54 | 55.2 | 1.66 | A | Raman and infrared | 18.3 | Br 71%, Tl 26% |
| 55 | 55.8 | 1.67 | A | Raman and infrared | 20.0 | Tl 51%, Br 45% |
| 56 | 56.9 | 1.71 | A | Raman and infrared | 22.9 | Br 72%, Tl 25% |
| 57 | 58.0 | 1.74 | A | Raman and infrared | 22.4 | Br 71%, Tl 23% |
| 58 | 58.5 | 1.76 | A | Raman and infrared | 16.1 | Br 65%, Tl 29% |
| 59 | 59.1 | 1.77 | A | Raman and infrared | 12.2 | Br 68%, Tl 25% |
| 60 | 59.4 | 1.78 | A | Raman and infrared | 25.5 | Br 59%, Tl 37% |
| 61 | 60.4 | 1.81 | A | Raman and infrared | 20.1 | Br 60%, Tl 29% |
| 62 | 61.1 | 1.83 | A | Raman and infrared | 25.4 | Br 66%, Tl 27% |
| 63 | 61.6 | 1.85 | A | Raman and infrared | 28.6 | Br 57%, Tl 31% |
| 64 | 65.0 | 1.95 | A | Raman and infrared | 26.9 | Br 52%, Tl 40% |
| 65 | 65.4 | 1.96 | A | Raman and infrared | 30.0 | Br 64%, Tl 23% |
| 66 | 65.7 | 1.97 | A | Raman and infrared | 23.4 | Br 63%, Tl 32% |
| 67 | 67.0 | 2.01 | A | Raman and infrared | 20.1 | Br 67%, Tl 18% |
| 68 | 67.5 | 2.02 | A | Raman and infrared | 26.0 | Br 56%, Tl 39% |
| 69 | 68.2 | 2.05 | A | Raman and infrared | 24.3 | Br 75% |
| 70 | 70.3 | 2.11 | A | Raman and infrared | 20.8 | Br 83% |
| 71 | 71.6 | 2.15 | A | Raman and infrared | 11.5 | Br 81%, Tl 17% |
| 72 | 72.3 | 2.17 | A | Raman and infrared | 17.6 | Br 85% |
| 73 | 74.5 | 2.23 | A | Raman and infrared | 11.6 | Br 83% |
| 74 | 74.7 | 2.24 | A | Raman and infrared | 14.2 | Br 79% |
| 75 | 76.4 | 2.29 | A | Raman and infrared | 22.7 | Br 89% |
| 76 | 77.2 | 2.32 | A | Raman and infrared | 18.7 | Br 85% |
| 77 | 77.7 | 2.33 | A | Raman and infrared | 23.1 | Br 87% |
| 78 | 79.6 | 2.39 | A | Raman and infrared | 15.2 | Br 90% |
| 79 | 81.0 | 2.43 | A | Raman and infrared | 19.4 | Br 90% |
| 80 | 82.7 | 2.48 | A | Raman and infrared | 14.9 | Br 82% |
| 81 | 84.1 | 2.52 | A | Raman and infrared | 14.8 | Br 90% |
| 82 | 85.8 | 2.57 | A | Raman and infrared | 13.9 | Br 85% |
| 83 | 87.5 | 2.62 | A | Raman and infrared | 9.5 | Br 79% |
| 84 | 89.6 | 2.69 | A | Raman and infrared | 6.4 | Br 87% |
| 85 | 89.9 | 2.70 | A | Raman and infrared | 11.5 | Br 93% |
| 86 | 90.2 | 2.70 | A | Raman and infrared | 6.1 | Br 90% |
| 87 | 91.2 | 2.74 | A | Raman and infrared | 5.7 | Br 91% |
| 88 | 93.2 | 2.79 | A | Raman and infrared | 12.9 | Br 86% |
| 89 | 93.8 | 2.81 | A | Raman and infrared | 12.5 | Br 91% |
| 90 | 94.3 | 2.83 | A | Raman and infrared | 15.4 | Br 91% |
| 91 | 96.2 | 2.88 | A | Raman and infrared | 19.3 | Br 89% |
| 92 | 96.9 | 2.90 | A | Raman and infrared | 9.4 | Br 85% |
| 93 | 98.1 | 2.94 | A | Raman and infrared | 21.4 | Br 89% |
| 94 | 99.7 | 2.99 | A | Raman and infrared | 17.2 | Br 93% |
| 95 | 101.2 | 3.03 | A | Raman and infrared | 14.8 | Br 94% |
| 96 | 101.5 | 3.04 | A | Raman and infrared | 16.7 | Br 92% |
| 97 | 103.8 | 3.11 | A | Raman and infrared | 17.3 | Br 90% |
| 98 | 104.3 | 3.13 | A | Raman and infrared | 10.5 | Br 90% |
| 99 | 105.3 | 3.16 | A | Raman and infrared | 11.3 | Br 91% |
| 100 | 106.7 | 3.20 | A | Raman and infrared | 14.0 | Br 95% |
| 101 | 108.2 | 3.24 | A | Raman and infrared | 7.6 | Br 92% |
| 102 | 109.4 | 3.28 | A | Raman and infrared | 10.9 | Br 94% |
| 103 | 110.6 | 3.31 | A | Raman and infrared | 10.6 | Br 89% |
| 104 | 112.5 | 3.37 | A | Raman and infrared | 16.9 | Br 92% |
| 105 | 114.0 | 3.42 | A | Raman and infrared | 12.6 | Br 76%, Cl 16% |
| 106 | 114.5 | 3.43 | A | Raman and infrared | 15.3 | Br 78%, Cl 19% |
| 107 | 116.1 | 3.48 | A | Raman and infrared | 12.2 | Br 81% |
| 108 | 116.4 | 3.49 | A | Raman and infrared | 8.6 | Br 68%, Cl 28% |
| 109 | 119.0 | 3.57 | A | Raman and infrared | 11.1 | Br 86% |
| 110 | 120.1 | 3.60 | A | Raman and infrared | 15.1 | Br 88% |
| 111 | 121.9 | 3.66 | A | Raman and infrared | 17.2 | Br 79% |
| 112 | 122.4 | 3.67 | A | Raman and infrared | 12.1 | Br 92% |
| 113 | 123.3 | 3.70 | A | Raman and infrared | 12.2 | Br 92% |
| 114 | 125.2 | 3.75 | A | Raman and infrared | 9.9 | Br 54%, Cl 38% |
| 115 | 125.3 | 3.76 | A | Raman and infrared | 8.6 | Br 57%, Cl 40% |
| 116 | 127.1 | 3.81 | A | Raman and infrared | 8.9 | Br 86% |
| 117 | 129.3 | 3.88 | A | Raman and infrared | 8.7 | Br 71%, Cl 28% |
| 118 | 131.7 | 3.95 | A | Raman and infrared | 10.5 | Br 61%, Cl 32% |
| 119 | 134.5 | 4.03 | A | Raman and infrared | 7.2 | Cl 54%, Br 42% |
| 120 | 134.9 | 4.04 | A | Raman and infrared | 6.5 | Cl 62%, Br 35% |
| 121 | 139.5 | 4.18 | A | Raman and infrared | 6.3 | Cl 52%, Br 45% |
| 122 | 142.9 | 4.28 | A | Raman and infrared | 9.3 | Br 63%, Cl 33% |
| 123 | 144.3 | 4.33 | A | Raman and infrared | 7.4 | Cl 49%, Br 48% |
| 124 | 147.1 | 4.41 | A | Raman and infrared | 2.6 | Cl 70%, Br 28% |
| 125 | 163.4 | 4.90 | A | Raman and infrared | 5.3 | Cl 46%, Br 32%, Sc 21% |
| 126 | 165.8 | 4.97 | A | Raman and infrared | 6.1 | Br 96% |
| 127 | 182.1 | 5.46 | A | Raman and infrared | 2.9 | Fe 63%, Br 30% |
| 128 | 185.1 | 5.55 | A | Raman and infrared | 2.2 | Fe 70%, Br 25% |
| 129 | 187.5 | 5.62 | A | Raman and infrared | 4.3 | Fe 43%, Br 40% |
| 130 | 193.8 | 5.81 | A | Raman and infrared | 3.4 | Fe 75%, Br 22% |
| 131 | 196.2 | 5.88 | A | Raman and infrared | 5.0 | Br 44%, Cl 30%, Sc 20% |
| 132 | 201.9 | 6.05 | A | Raman and infrared | 6.8 | Fe 49%, Br 29% |
| 133 | 205.1 | 6.15 | A | Raman and infrared | 8.3 | Br 33%, Cl 26%, Fe 24% |
| 134 | 221.4 | 6.64 | A | Raman and infrared | 2.1 | Fe 67%, Br 23% |
| 135 | 225.7 | 6.77 | A | Raman and infrared | 2.8 | Sc 78%, Br 17% |
| 136 | 227.9 | 6.83 | A | Raman and infrared | 2.6 | Sc 82%, Br 16% |
| 137 | 240.6 | 7.21 | A | Raman and infrared | 3.5 | Sc 73%, Br 18% |
| 138 | 264.9 | 7.94 | A | Raman and infrared | 2.3 | Sc 53%, Cl 42%; stretches Sc–Cl |
| 139 | 272.1 | 8.16 | A | Raman and infrared | 2.6 | Cl 50%, Fe 40%; stretches Fe–Cl |
| 140 | 298.4 | 8.95 | A | Raman and infrared | 3.3 | Sc 54%, Cl 43%; stretches Sc–Cl |
| 141 | 303.3 | 9.09 | A | Raman and infrared | 3.5 | Sc 54%, Cl 44%; stretches Sc–Cl |

The eigenvectors of the lowest and highest modes follow, weighted by mass and of unit length, with one partner of any degenerate set:

| Atom | 12 cm⁻¹ (A) | 15 cm⁻¹ (A) | 18 cm⁻¹ (A) | 298 cm⁻¹ (A) | 303 cm⁻¹ (A) |
| --- | --- | --- | --- | --- | --- |
| Cl1 | -0.008 0.038 -0.044 | 0.006 0.009 -0.015 | -0.005 0.015 -0.015 | 0.098 -0.211 -0.219 | -0.172 0.369 0.384 |
| Cl2 | -0.007 0.008 -0.019 | 0.015 -0.019 -0.013 | -0.010 0.023 -0.041 | -0.065 -0.035 0.000 | 0.095 0.051 0.001 |
| Cl3 | 0.008 0.038 -0.042 | -0.015 0.013 -0.014 | -0.001 0.020 -0.016 | 0.022 0.047 0.054 | -0.015 -0.031 -0.067 |
| Cl4 | -0.009 0.034 -0.045 | -0.020 -0.018 0.008 | 0.001 -0.019 0.017 | 0.157 -0.381 -0.383 | 0.092 -0.218 -0.222 |
| Sc1 | -0.004 0.002 -0.004 | 0.009 -0.003 -0.009 | 0.006 0.003 0.000 | -0.047 0.282 0.218 | 0.095 -0.477 -0.402 |
| Sc2 | -0.002 0.000 -0.005 | -0.010 -0.003 -0.002 | -0.009 -0.002 -0.003 | -0.128 0.499 0.386 | -0.074 0.274 0.238 |
| Fe1 | 0.001 0.003 -0.002 | 0.009 0.003 0.001 | 0.012 -0.008 -0.008 | 0.005 -0.032 -0.038 | -0.017 0.022 -0.031 |
| Fe2 | 0.005 0.002 -0.004 | -0.012 -0.006 -0.001 | -0.015 0.005 0.004 | 0.003 -0.069 -0.049 | 0.021 0.025 0.073 |
| Br1 | 0.007 0.071 -0.067 | 0.028 -0.029 0.015 | 0.001 -0.047 0.030 | 0.005 0.007 0.019 | -0.002 -0.004 0.013 |
| Br2 | 0.008 -0.060 0.065 | -0.012 -0.036 0.011 | 0.020 -0.021 0.034 | 0.009 -0.019 -0.028 | -0.026 0.052 0.066 |
| Br3 | -0.004 -0.062 0.063 | -0.006 0.027 -0.011 | 0.031 0.018 -0.045 | 0.004 0.011 0.016 | -0.002 -0.002 0.010 |
| Br4 | 0.000 -0.069 -0.057 | -0.009 0.019 0.009 | 0.063 0.051 0.015 | 0.009 -0.023 0.020 | 0.004 -0.009 0.006 |
| Br5 | -0.003 0.074 0.050 | -0.009 -0.017 -0.017 | 0.076 -0.070 -0.045 | 0.001 0.003 0.010 | 0.000 -0.008 0.014 |
| Br6 | 0.007 0.009 -0.032 | 0.033 0.039 0.005 | -0.014 -0.043 0.063 | -0.006 0.009 0.004 | 0.010 -0.015 0.009 |
| Br7 | 0.004 -0.014 0.021 | -0.009 0.025 0.009 | 0.039 -0.036 0.074 | 0.003 -0.003 -0.002 | -0.007 0.003 0.006 |
| Br8 | -0.004 -0.009 0.027 | -0.008 -0.032 -0.010 | 0.045 0.027 -0.079 | -0.005 0.007 0.008 | 0.009 -0.013 0.008 |
| Br9 | 0.000 0.071 0.046 | -0.003 -0.020 -0.014 | -0.081 -0.063 -0.029 | -0.003 -0.002 -0.014 | -0.003 0.004 -0.015 |
| Br10 | 0.007 -0.067 -0.056 | 0.021 0.024 0.016 | -0.051 0.046 0.019 | -0.001 0.003 0.007 | 0.000 -0.008 0.014 |
| Br11 | 0.004 0.074 0.147 | -0.003 -0.124 -0.167 | -0.011 -0.011 -0.017 | 0.002 0.005 -0.004 | 0.002 0.007 -0.009 |
| Br12 | -0.004 -0.024 -0.124 | -0.005 0.117 0.143 | -0.004 0.005 0.019 | -0.003 0.001 -0.004 | 0.006 0.008 -0.010 |
| Br13 | 0.006 -0.063 0.062 | 0.009 0.019 -0.012 | -0.029 0.021 -0.037 | 0.024 -0.051 -0.063 | 0.019 -0.038 -0.046 |
| Br14 | -0.010 -0.068 -0.056 | 0.016 -0.032 -0.028 | -0.060 -0.048 -0.018 | 0.006 -0.015 0.011 | -0.008 0.019 -0.013 |
| Br15 | -0.010 0.072 0.048 | 0.004 0.020 0.022 | -0.077 0.057 0.032 | -0.001 0.005 0.005 | 0.000 0.006 -0.019 |
| Br16 | 0.014 0.013 -0.039 | -0.035 -0.044 -0.013 | 0.011 0.038 -0.067 | -0.015 0.015 -0.001 | -0.003 0.007 -0.010 |
| Br17 | 0.003 -0.013 0.014 | 0.005 -0.035 -0.018 | -0.042 0.033 -0.079 | 0.005 -0.005 -0.004 | 0.005 -0.001 -0.004 |
| Br18 | -0.004 -0.019 0.027 | 0.006 0.022 0.007 | -0.048 -0.032 0.069 | -0.006 0.012 0.003 | -0.007 0.009 -0.010 |
| Br19 | -0.008 0.006 -0.022 | -0.034 0.031 0.009 | 0.015 -0.035 0.075 | -0.035 -0.019 0.001 | -0.018 -0.009 0.000 |
| Br20 | -0.002 -0.062 0.062 | 0.005 -0.041 0.016 | -0.035 -0.020 0.036 | 0.006 0.013 0.013 | -0.002 -0.005 -0.020 |
| Br21 | -0.001 0.077 0.052 | 0.006 0.021 0.008 | 0.084 0.063 0.026 | -0.002 0.001 -0.011 | 0.005 -0.006 0.025 |
| Br22 | 0.019 -0.068 -0.055 | -0.021 -0.037 -0.022 | 0.049 -0.046 -0.020 | -0.001 0.007 -0.004 | -0.001 0.004 -0.012 |
| Br23 | 0.001 0.057 0.130 | 0.000 0.121 0.177 | 0.001 0.037 0.023 | 0.001 0.000 0.003 | -0.003 -0.008 0.010 |
| Br24 | -0.005 -0.019 -0.109 | 0.007 -0.112 -0.135 | 0.022 -0.002 -0.010 | -0.005 -0.003 0.002 | -0.003 -0.007 0.010 |
| Tl1 | -0.010 0.041 -0.001 | 0.137 -0.192 -0.041 | -0.182 0.159 -0.124 | 0.001 0.008 0.004 | -0.003 -0.003 0.002 |
| Tl2 | 0.001 0.001 -0.006 | -0.111 -0.202 -0.036 | 0.142 0.163 -0.118 | 0.007 -0.015 -0.010 | -0.002 0.004 0.003 |
| Tl3 | -0.007 0.260 -0.129 | 0.005 -0.045 0.002 | 0.030 -0.366 0.124 | -0.013 0.005 -0.005 | -0.006 0.003 -0.004 |
| Tl4 | 0.002 -0.266 0.120 | 0.000 0.063 -0.019 | 0.011 0.341 -0.146 | -0.010 0.001 -0.008 | -0.006 0.003 -0.006 |
| Tl5 | -0.029 -0.003 -0.240 | -0.035 0.053 0.234 | -0.005 -0.067 0.031 | -0.007 -0.013 0.010 | -0.006 -0.009 0.013 |
| Tl6 | -0.032 0.005 0.236 | 0.036 -0.066 -0.240 | 0.058 0.062 -0.047 | 0.006 -0.001 0.001 | -0.012 0.001 -0.007 |
| Tl7 | 0.045 -0.001 0.246 | -0.064 -0.073 -0.259 | -0.059 0.074 -0.021 | -0.007 -0.014 0.008 | -0.006 -0.009 0.011 |
| Tl8 | 0.023 -0.002 -0.242 | 0.048 0.065 0.215 | -0.031 -0.071 0.051 | 0.006 0.002 0.003 | -0.012 -0.002 -0.010 |
| Tl9 | 0.014 -0.010 -0.003 | -0.083 0.284 0.046 | 0.208 -0.094 0.123 | 0.001 0.008 0.002 | 0.001 -0.003 -0.004 |
| Tl10 | -0.013 -0.006 -0.005 | 0.117 0.210 0.031 | -0.141 -0.125 0.107 | 0.007 -0.015 -0.011 | -0.001 0.004 0.003 |
| Tl11 | -0.006 0.269 -0.146 | -0.007 0.074 -0.033 | 0.000 0.325 -0.121 | -0.008 0.002 -0.003 | 0.013 -0.005 0.008 |
| Tl12 | 0.007 -0.279 0.125 | -0.006 -0.099 0.019 | -0.022 -0.344 0.133 | -0.007 -0.001 -0.003 | 0.011 -0.002 0.009 |
| Tl13 | -0.036 0.010 -0.214 | 0.000 -0.058 -0.225 | -0.004 0.056 -0.016 | -0.004 -0.006 0.004 | 0.008 0.013 -0.016 |
| Tl14 | -0.035 -0.010 0.229 | -0.046 0.052 0.266 | -0.071 -0.063 0.035 | 0.011 -0.001 0.003 | 0.008 -0.001 0.006 |
| Tl15 | 0.034 -0.008 0.217 | 0.055 0.064 0.289 | 0.045 -0.079 0.016 | -0.003 -0.008 0.001 | 0.007 0.015 -0.013 |
| Tl16 | 0.031 0.005 -0.240 | -0.031 -0.072 -0.229 | 0.026 0.062 -0.041 | 0.015 0.003 0.006 | 0.010 0.000 0.007 |

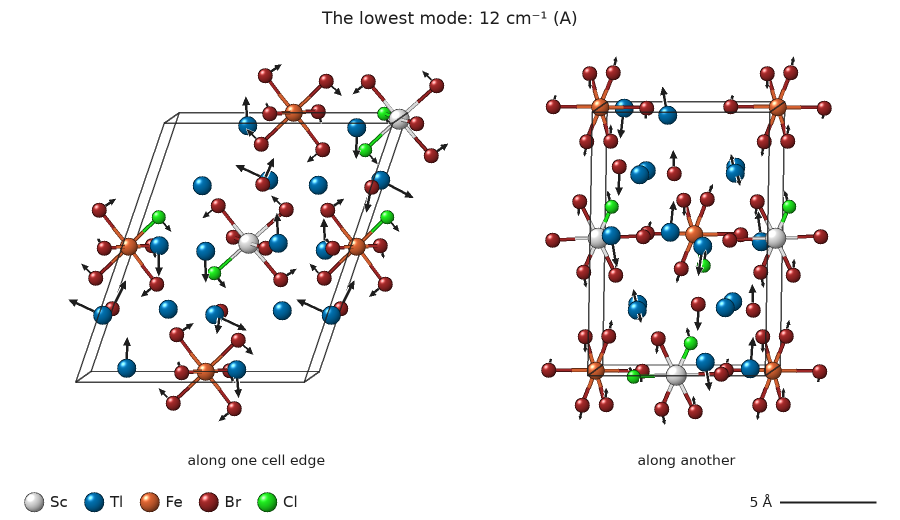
The lowest mode of ordering F2-121 (P1), at 12 cm⁻¹ (A). Its kinetic energy and motion: Tl 80%, Br 19%. The arrows give the atoms' displacements, much enlarged and seen along two edges of the cell. Those under 15% of the largest are left out.

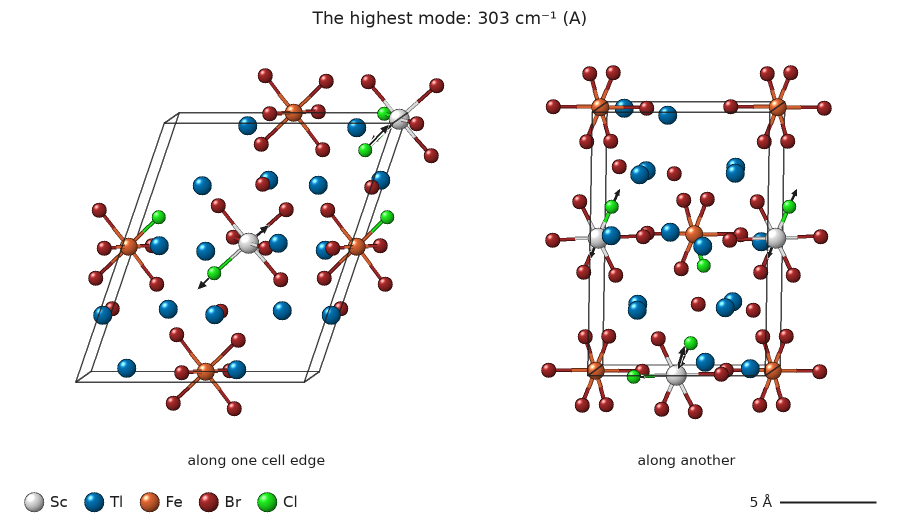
The highest mode of ordering F2-121 (P1), at 303 cm⁻¹ (A). Its kinetic energy and motion: Sc 54%, Cl 44%; stretches Sc–Cl. The arrows give the atoms' displacements, much enlarged and seen along two edges of the cell. Those under 15% of the largest are left out.

#### Convergence and error bars

To test the settings, a mode was frozen in, by 0.03 Å for the atom that moves most, in both senses. The table has its normal coordinate Q in Å √amu, and the returned forces projected on it, in eV/(Å √amu). The frequency is 521.47 times the root of (F₋ − F₊)/2Q.

| Mode | k-mesh | Cutoff (eV) | Q | F₊ | F₋ | cm⁻¹ |
| --- | --- | --- | --- | --- | --- | --- |
| 21 cm⁻¹ (A) | 3×3×2 | 500 | 0.91935 | -0.001533 | 0.001470 | 21.07 |
| 21 cm⁻¹ (A) | 5×4×3 | 500 | 0.91935 | -0.001532 | 0.001470 | 21.07 |
| 21 cm⁻¹ (A) | 3×3×2 | 650 | 0.91935 | -0.001535 | 0.001471 | 21.09 |
| 303 cm⁻¹ (A) | 3×3×2 | 500 | 0.31881 | -0.115539 | 0.101858 | 304.49 |
| 303 cm⁻¹ (A) | 5×4×3 | 500 | 0.31881 | -0.115545 | 0.101852 | 304.49 |
| 303 cm⁻¹ (A) | 3×3×2 | 650 | 0.31881 | -0.115576 | 0.101866 | 304.52 |

So the mode at 21 cm⁻¹ (A) moves by 0.00 for the finer mesh, 0.01 for the higher cutoff, 0.00 for freezing the mode in place of single atoms and 0.01 for the noise in the force constants, which add in quadrature to ±0.1 cm⁻¹.

So the mode at 303 cm⁻¹ (A) moves by 0.00 for the finer mesh, 0.03 for the higher cutoff, 1.15 for freezing the mode in place of single atoms and 0.02 for the noise in the force constants, which add in quadrature to ±1.2 cm⁻¹.

The error bars are numerical, and rounded up. They leave out the functional's own error, which is usually the larger, and all effects of temperature.

#### Against the learned potential

The search kept no frequencies for this cell, so they can't be compared.

### Ordering F2-1 (P2_1/c)

#### The relaxed cell

A calculation with spin can converge on a state that isn't the lowest. With a U, here 4.15 eV on Fe, several fillings of a partly filled shell can each be self-consistent too. So a single point in r²SCAN+rVV10+U came before the relaxation, on a coarse k-mesh and with scf.lower_state_search set to standard. At that setting our DFT code can try other magnetic orders of the same cell and keep a lower one. It doesn't always try any, and no setting proves that a state is the lowest.

That run ended at an energy of -267913.6923 eV, with a net moment of 0.00 μB in its cell. It left the order that it started from, going from parallel moments on 2 Fe to opposed moments (1 Fe up, 1 Fe down). The relaxed cell has a net moment of 0.00 μB, with opposed moments (1 Fe up, 1 Fe down). The table has each atom that was given a starting moment or ended either run with at least 0.3 μB. These moments needn't add up to the cell's.

| Atom | Start (μB) | After the single point (μB) | Relaxed (μB) |
|---|---:|---:|---:|
| Fe1 | 3.88 | 4.03 | 4.04 |
| Fe2 | 3.88 | -4.03 | -4.04 |

Frequencies are curvatures of the energy at its minimum, and a low one moves a lot with a small error in the structure. So the cell and the atoms were relaxed again with the settings that give the forces: r²SCAN+rVV10 with a Hubbard U of 4.15 eV on Fe in our DFT code, with projector-augmented waves up to 500 eV and a mesh of 3×3×2 k-points through Γ. All the runs here are without spin–orbit coupling. Our DFT code's steps follow, between which the energy can also shift slightly as the basis follows the cell. The aim was forces under 0.004 eV/Å and stresses under 0.01 GPa.

| Step | Energy above the lowest (meV/atom) | Largest force component (eV/Å) | Pressure (GPa) |
| --- | --- | --- | --- |
| 1 | 0.697 | 0.1071 | 0.042 |
| 2 | 0.166 | 0.0687 | -0.026 |
| 3 | 0.035 | 0.0188 | -0.014 |
| 4 | 0.002 | 0.0035 | -0.001 |
| 5 | 0.001 | 0.0025 | 0.000 |
| 6 | 0.000 | 0.0015 | -0.001 |

The volume went from 31.498 to 31.420 Å³ per atom. The total energy at rest is -5581.5362 eV per atom, which compares only with runs of the same build and settings and the same U. The space group is P2_1/c and the point group 2/m. The gap on this mesh is 1.40 eV. The primitive cell that it returned, averaged over that symmetry, has these vectors, as rows in Å. They fix the Cartesian axes x, y and z of every tensor below:

```
 9.2940  -0.0085  -0.0059
 0.0110  12.0142   0.0100
 0.0129   4.7445  13.5107
```

The conventional cell, to whose axes a, b and c the modes' labels refer, is:

```
 -0.0129   -4.7445  -13.5107
 -9.2940    0.0085    0.0059
  0.0110   12.0142    0.0100
```

| Atom | Fractional coordinates in the primitive cell | Moment (μB) |
| --- | --- | --- |
| Cl1 | 0.06730 0.39703 0.88416 | 0.00 |
| Cl2 | 0.43270 0.89703 0.88416 | 0.00 |
| Cl3 | 0.93270 0.60297 0.11584 | 0.00 |
| Cl4 | 0.56730 0.10297 0.11584 | 0.00 |
| Sc1 | 0.00000 0.50000 0.00000 | 0.00 |
| Sc2 | 0.50000 0.00000 0.00000 | 0.00 |
| Fe1 | 0.00000 0.50000 0.50000 | 4.04 |
| Fe2 | 0.50000 0.00000 0.50000 | -4.04 |
| Br1 | 0.08489 0.68583 0.36049 | 0.10 |
| Br2 | 0.90983 0.68796 0.85180 | 0.00 |
| Br3 | 0.73639 0.40661 0.00985 | 0.00 |
| Br4 | 0.76361 0.90661 0.00985 | 0.00 |
| Br5 | 0.26361 0.59339 0.99015 | 0.00 |
| Br6 | 0.23639 0.09339 0.99015 | 0.00 |
| Br7 | 0.91511 0.31417 0.63951 | 0.10 |
| Br8 | 0.09017 0.31204 0.14820 | 0.00 |
| Br9 | 0.07314 0.00591 0.75505 | 0.00 |
| Br10 | 0.92686 0.99409 0.24495 | 0.00 |
| Br11 | 0.57107 0.90339 0.37426 | -0.10 |
| Br12 | 0.92893 0.40339 0.37426 | 0.10 |
| Br13 | 0.59017 0.18796 0.85180 | 0.00 |
| Br14 | 0.41511 0.18583 0.36049 | -0.10 |
| Br15 | 0.24285 0.91085 0.50460 | -0.08 |
| Br16 | 0.25715 0.41085 0.50460 | 0.08 |
| Br17 | 0.75715 0.08915 0.49540 | -0.08 |
| Br18 | 0.74285 0.58915 0.49540 | 0.08 |
| Br19 | 0.42893 0.09661 0.62574 | -0.10 |
| Br20 | 0.07107 0.59661 0.62574 | 0.10 |
| Br21 | 0.40983 0.81204 0.14820 | 0.00 |
| Br22 | 0.58489 0.81417 0.63951 | -0.10 |
| Br23 | 0.57314 0.49409 0.24495 | 0.00 |
| Br24 | 0.42686 0.50591 0.75505 | 0.00 |
| Tl1 | 0.24702 0.26565 0.74848 | 0.00 |
| Tl2 | 0.25298 0.76565 0.74848 | 0.00 |
| Tl3 | 0.76959 0.48998 0.75373 | 0.00 |
| Tl4 | 0.23041 0.51002 0.24627 | 0.00 |
| Tl5 | 0.89534 0.84367 0.47658 | -0.01 |
| Tl6 | 0.10843 0.84341 0.98048 | 0.00 |
| Tl7 | 0.10466 0.15633 0.52342 | -0.01 |
| Tl8 | 0.89157 0.15659 0.01952 | 0.00 |
| Tl9 | 0.75298 0.73435 0.25152 | 0.00 |
| Tl10 | 0.74702 0.23435 0.25152 | 0.00 |
| Tl11 | 0.26959 0.01002 0.24627 | 0.00 |
| Tl12 | 0.73041 0.98998 0.75373 | 0.00 |
| Tl13 | 0.39157 0.34341 0.98048 | 0.00 |
| Tl14 | 0.60466 0.34367 0.47658 | 0.01 |
| Tl15 | 0.60843 0.65659 0.01952 | 0.00 |
| Tl16 | 0.39534 0.65633 0.52342 | 0.01 |

The spins are collinear and not all parallel, with 0.0 μB in the cell: opposed moments (1 Fe up, 1 Fe down), reached from a parallel start; the lowest order of the magnetic calculations needs a larger cell.

The U is the same as in the magnetic calculations, where it is calculated by linear response. A U belongs to its program's projectors, so this one is our DFT code's alone.

The tensors are averaged over the crystal's symmetry without its spins, which this order may break slightly.

#### Displaced cells and force constants

Each atom that symmetry doesn't relate to an earlier one was moved by 0.015 Å, in as many directions as its site's symmetry needs, and in both senses unless symmetry turns one into the other. That takes 72 cells, where there would be 288 without symmetry. Our DFT code returned these energies in eV (at zero smearing) and forces along x, y and z in eV/Å, with the shifts in Å:

```
at rest; energy -267913.737202
Cl1 -0.00007 0.00008 -0.00012
Cl2 0.00007 0.00008 -0.00012
Cl3 0.00007 -0.00008 0.00012
Cl4 -0.00007 -0.00008 0.00012
Sc1 0.00000 0.00000 0.00000
Sc2 0.00000 0.00000 0.00000
Fe1 0.00000 0.00000 0.00000
Fe2 0.00000 0.00000 0.00000
Br1 -0.00003 0.00004 -0.00012
Br2 -0.00012 -0.00008 0.00035
Br3 -0.00010 0.00018 0.00002
Br4 0.00010 0.00018 0.00002
Br5 0.00010 -0.00018 -0.00002
Br6 -0.00010 -0.00018 -0.00002
Br7 0.00003 -0.00004 0.00012
Br8 0.00012 0.00008 -0.00035
Br9 -0.00009 -0.00043 0.00130
Br10 0.00009 0.00043 -0.00130
Br11 0.00006 0.00013 -0.00007
Br12 -0.00006 0.00013 -0.00007
Br13 0.00012 -0.00008 0.00035
Br14 0.00003 0.00004 -0.00012
Br15 0.00009 -0.00023 0.00015
Br16 -0.00009 -0.00023 0.00015
Br17 -0.00009 0.00023 -0.00015
Br18 0.00009 0.00023 -0.00015
Br19 -0.00006 -0.00013 0.00007
Br20 0.00006 -0.00013 0.00007
Br21 -0.00012 0.00008 -0.00035
Br22 -0.00003 -0.00004 0.00012
Br23 -0.00010 0.00043 -0.00130
Br24 0.00010 -0.00043 0.00130
Tl1 -0.00021 0.00046 -0.00127
Tl2 0.00022 0.00047 -0.00127
Tl3 0.00032 -0.00013 -0.00102
Tl4 -0.00032 0.00013 0.00102
Tl5 0.00018 -0.00022 0.00025
Tl6 0.00028 0.00032 -0.00051
Tl7 -0.00018 0.00022 -0.00025
Tl8 -0.00028 -0.00032 0.00051
Tl9 0.00021 -0.00046 0.00127
Tl10 -0.00022 -0.00047 0.00127
Tl11 0.00032 0.00012 0.00102
Tl12 -0.00032 -0.00012 -0.00102
Tl13 -0.00028 0.00032 -0.00051
Tl14 -0.00018 -0.00022 0.00025
Tl15 0.00028 -0.00032 0.00051
Tl16 0.00018 0.00022 -0.00025

Cl1 moved by 0.01500 -0.00001 -0.00001; energy -267913.736939
Cl1 -0.03500 0.01678 0.01325
Cl2 0.00026 -0.00020 -0.00013
Cl3 0.00154 -0.00258 -0.00194
Cl4 0.00119 -0.00123 0.00054
Sc1 0.00932 -0.01143 -0.00899
Sc2 -0.00129 0.00097 0.00008
Fe1 0.00071 -0.00010 0.00014
Fe2 -0.00021 0.00042 0.00019
Br1 -0.00016 0.00011 -0.00023
Br2 0.00052 -0.00418 0.00099
Br3 0.01149 -0.00117 -0.00561
Br4 0.00084 0.00054 0.00015
Br5 0.00082 0.00401 0.00247
Br6 0.00114 -0.00212 0.00087
Br7 -0.00027 0.00013 0.00023
Br8 -0.00175 0.00083 0.00043
Br9 -0.00049 -0.00097 0.00137
Br10 -0.00019 0.00070 -0.00258
Br11 0.00017 0.00004 -0.00016
Br12 -0.00018 0.00017 -0.00012
Br13 0.00074 -0.00050 0.00026
Br14 0.00010 0.00005 -0.00014
Br15 0.00005 -0.00025 0.00011
Br16 -0.00031 0.00004 -0.00048
Br17 0.00001 0.00025 -0.00029
Br18 -0.00014 0.00039 0.00073
Br19 0.00026 -0.00073 -0.00044
Br20 -0.00034 -0.00002 -0.00035
Br21 0.00012 -0.00018 -0.00016
Br22 0.00015 -0.00024 0.00028
Br23 0.00015 0.00039 -0.00161
Br24 0.00641 0.00051 -0.00167
Tl1 0.00076 -0.00046 -0.00164
Tl2 0.00043 0.00002 -0.00092
Tl3 0.00169 -0.00180 0.00060
Tl4 -0.00005 0.00003 0.00084
Tl5 0.00024 -0.00021 0.00037
Tl6 0.00114 0.00066 -0.00050
Tl7 0.00002 0.00029 -0.00007
Tl8 0.00171 0.00054 -0.00074
Tl9 -0.00001 -0.00027 0.00136
Tl10 -0.00031 -0.00069 0.00185
Tl11 0.00063 0.00016 0.00069
Tl12 -0.00053 0.00021 -0.00115
Tl13 -0.00017 0.00114 0.00112
Tl14 -0.00037 -0.00039 0.00041
Tl15 -0.00095 0.00026 0.00054
Tl16 0.00011 0.00006 0.00002

Cl1 moved by -0.01500 0.00001 0.00001; energy -267913.736941
Cl1 0.03476 -0.01678 -0.01368
Cl2 -0.00012 0.00034 -0.00012
Cl3 -0.00139 0.00234 0.00211
Cl4 -0.00131 0.00104 -0.00029
Sc1 -0.00918 0.01163 0.00916
Sc2 0.00130 -0.00094 -0.00007
Fe1 -0.00071 0.00010 -0.00014
Fe2 0.00021 -0.00042 -0.00018
Br1 0.00011 -0.00004 0.00000
Br2 -0.00072 0.00402 -0.00027
Br3 -0.01187 0.00164 0.00583
Br4 -0.00063 -0.00018 -0.00011
Br5 -0.00064 -0.00433 -0.00249
Br6 -0.00134 0.00173 -0.00090
Br7 0.00032 -0.00021 0.00001
Br8 0.00197 -0.00068 -0.00125
Br9 0.00030 0.00011 0.00124
Br10 0.00038 0.00016 -0.00003
Br11 -0.00006 0.00022 0.00001
Br12 0.00006 0.00009 -0.00002
Br13 -0.00049 0.00034 0.00044
Br14 -0.00004 0.00003 -0.00010
Br15 0.00012 -0.00021 0.00018
Br16 0.00014 -0.00049 0.00077
Br17 -0.00018 0.00021 0.00000
Br18 0.00032 0.00006 -0.00105
Br19 -0.00038 0.00046 0.00058
Br20 0.00045 -0.00025 0.00052
Br21 -0.00036 0.00033 -0.00055
Br22 -0.00021 0.00017 -0.00005
Br23 -0.00034 0.00047 -0.00100
Br24 -0.00612 -0.00134 0.00420
Tl1 -0.00116 0.00135 -0.00094
Tl2 0.00002 0.00091 -0.00163
Tl3 -0.00131 0.00160 -0.00283
Tl4 -0.00057 0.00023 0.00121
Tl5 0.00011 -0.00024 0.00013
Tl6 -0.00058 -0.00001 -0.00052
Tl7 -0.00038 0.00015 -0.00042
Tl8 -0.00231 -0.00128 0.00183
Tl9 0.00043 -0.00065 0.00119
Tl10 -0.00014 -0.00025 0.00068
Tl11 0.00002 0.00008 0.00134
Tl12 -0.00012 -0.00045 -0.00089
Tl13 -0.00012 -0.00048 -0.00199
Tl14 0.00001 -0.00005 0.00009
Tl15 0.00149 -0.00092 0.00047
Tl16 0.00026 0.00038 -0.00051

Cl1 moved by 0.00001 0.01500 0.00001; energy -267913.736752
Cl1 0.01706 -0.06034 -0.03370
Cl2 0.00034 0.00118 0.00011
Cl3 -0.00238 0.00873 0.00659
Cl4 0.00105 0.00026 -0.00035
Sc1 -0.00962 0.03399 0.02512
Sc2 0.00112 -0.00225 -0.00005
Fe1 -0.00015 0.00056 -0.00120
Fe2 0.00011 -0.00050 -0.00048
Br1 -0.00005 0.00011 0.00031
Br2 -0.00553 0.00960 -0.00254
Br3 -0.00571 -0.00222 0.00128
Br4 0.00017 0.00257 0.00010
Br5 0.00643 0.00608 0.00352
Br6 -0.00261 0.00338 -0.00151
Br7 0.00046 -0.00017 0.00147
Br8 0.00104 -0.00353 0.00232
Br9 0.00040 0.00081 0.00072
Br10 -0.00030 0.00097 -0.00407
Br11 -0.00001 0.00029 0.00005
Br12 -0.00011 0.00033 0.00067
Br13 -0.00047 0.00016 0.00002
Br14 0.00003 -0.00012 0.00014
Br15 0.00006 -0.00014 -0.00020
Br16 0.00012 -0.00058 0.00159
Br17 -0.00011 0.00019 -0.00003
Br18 0.00018 0.00021 0.00013
Br19 -0.00059 0.00086 0.00090
Br20 -0.00006 -0.00042 -0.00099
Br21 -0.00017 0.00112 -0.00078
Br22 0.00008 0.00014 -0.00021
Br23 0.00001 0.00030 -0.00045
Br24 0.00028 -0.00121 0.00098
Tl1 -0.00033 0.00065 -0.00164
Tl2 -0.00079 -0.00022 0.00034
Tl3 -0.00146 0.00194 -0.00101
Tl4 -0.00084 -0.00014 -0.00065
Tl5 0.00006 -0.00040 0.00064
Tl6 -0.00037 -0.00259 0.00003
Tl7 -0.00029 -0.00011 -0.00059
Tl8 -0.00017 0.00079 0.00134
Tl9 0.00054 -0.00162 0.00061
Tl10 -0.00003 0.00051 0.00089
Tl11 0.00039 0.00036 0.00140
Tl12 0.00009 -0.00114 -0.00074
Tl13 0.00126 0.00259 0.00053
Tl14 -0.00014 -0.00011 -0.00040
Tl15 0.00078 -0.00131 0.00018
Tl16 0.00024 0.00045 -0.00042

Cl1 moved by -0.00001 -0.01500 -0.00001; energy -267913.736759
Cl1 -0.01633 0.05866 0.03123
Cl2 -0.00020 -0.00104 -0.00036
Cl3 0.00251 -0.00879 -0.00631
Cl4 -0.00122 -0.00040 0.00059
Sc1 0.00876 -0.03214 -0.02298
Sc2 -0.00114 0.00225 0.00006
Fe1 0.00015 -0.00060 0.00118
Fe2 -0.00012 0.00051 0.00049
Br1 0.00000 -0.00003 -0.00053
Br2 0.00516 -0.00952 0.00321
Br3 0.00554 0.00253 -0.00128
Br4 0.00002 -0.00222 -0.00005
Br5 -0.00613 -0.00634 -0.00348
Br6 0.00249 -0.00385 0.00153
Br7 -0.00042 0.00009 -0.00126
Br8 -0.00080 0.00365 -0.00312
Br9 -0.00058 -0.00167 0.00188
Br10 0.00050 -0.00011 0.00149
Br11 0.00013 -0.00004 -0.00019
Br12 0.00000 -0.00007 -0.00081
Br13 0.00071 -0.00030 0.00069
Br14 0.00003 0.00021 -0.00037
Br15 0.00011 -0.00032 0.00049
Br16 -0.00030 0.00013 -0.00131
Br17 -0.00006 0.00027 -0.00027
Br18 -0.00001 0.00025 -0.00041
Br19 0.00048 -0.00114 -0.00077
Br20 0.00018 0.00016 0.00116
Br21 -0.00006 -0.00097 0.00008
Br22 -0.00013 -0.00023 0.00044
Br23 -0.00020 0.00055 -0.00215
Br24 -0.00009 0.00035 0.00165
Tl1 -0.00005 0.00020 -0.00096
Tl2 0.00122 0.00118 -0.00288
Tl3 0.00206 -0.00221 -0.00105
Tl4 0.00020 0.00040 0.00269
Tl5 0.00029 -0.00004 -0.00015
Tl6 0.00092 0.00323 -0.00104
Tl7 -0.00006 0.00056 0.00010
Tl8 -0.00047 -0.00155 -0.00025
Tl9 -0.00011 0.00069 0.00191
Tl10 -0.00040 -0.00146 0.00165
Tl11 0.00025 -0.00012 0.00063
Tl12 -0.00073 0.00089 -0.00129
Tl13 -0.00178 -0.00198 -0.00152
Tl14 -0.00022 -0.00034 0.00090
Tl15 -0.00022 0.00068 0.00083
Tl16 0.00012 0.00000 -0.00009

Cl1 moved by 0.00001 0.00497 0.01415; energy -267913.736562
Cl1 0.01863 -0.05182 -0.07278
Cl2 0.00017 0.00067 -0.00047
Cl3 -0.00266 0.00896 0.00773
Cl4 -0.00008 -0.00040 -0.00016
Sc1 -0.01261 0.03878 0.03802
Sc2 0.00083 -0.00130 0.00113
Fe1 -0.00034 -0.00101 -0.00286
Fe2 0.00009 -0.00018 -0.00137
Br1 -0.00020 0.00008 0.00126
Br2 -0.00192 0.00262 -0.00384
Br3 -0.00770 -0.00053 0.00169
Br4 -0.00041 0.00078 -0.00015
Br5 0.00535 0.00492 0.00122
Br6 -0.00070 0.00048 -0.00072
Br7 0.00036 0.00013 0.00198
Br8 0.00154 -0.00068 0.01406
Br9 0.00051 0.00075 0.00060
Br10 -0.00003 0.00020 -0.00154
Br11 0.00006 0.00026 0.00045
Br12 0.00001 0.00098 0.00141
Br13 -0.00052 0.00024 -0.00098
Br14 0.00009 -0.00026 0.00071
Br15 0.00002 -0.00027 0.00014
Br16 -0.00002 -0.00043 0.00177
Br17 -0.00011 0.00013 0.00023
Br18 0.00012 0.00025 0.00106
Br19 -0.00062 0.00099 0.00115
Br20 0.00044 -0.00135 0.00571
Br21 -0.00017 0.00071 -0.00064
Br22 0.00006 -0.00022 0.00023
Br23 0.00004 0.00041 -0.00029
Br24 -0.00011 -0.00129 0.00129
Tl1 -0.00002 -0.00020 -0.00146
Tl2 -0.00010 0.00112 -0.00005
Tl3 -0.00113 0.00079 0.00064
Tl4 -0.00119 -0.00100 -0.00102
Tl5 -0.00008 0.00033 -0.00039
Tl6 -0.00011 -0.00166 0.00060
Tl7 -0.00024 -0.00030 -0.00099
Tl8 -0.00233 -0.00155 0.00416
Tl9 0.00054 -0.00133 0.00000
Tl10 0.00069 0.00021 0.00000
Tl11 -0.00001 0.00071 0.00075
Tl12 -0.00027 -0.00065 -0.00056
Tl13 0.00315 0.00190 0.00350
Tl14 -0.00023 -0.00037 -0.00080
Tl15 0.00077 -0.00137 0.00070
Tl16 0.00043 0.00074 -0.00110

Cl1 moved by -0.00001 -0.00497 -0.01415; energy -267913.736581
Cl1 -0.01768 0.04878 0.07010
Cl2 -0.00002 -0.00051 0.00024
Cl3 0.00277 -0.00900 -0.00737
Cl4 -0.00005 0.00027 0.00040
Sc1 0.01143 -0.03559 -0.03574
Sc2 -0.00082 0.00127 -0.00115
Fe1 0.00034 0.00101 0.00287
Fe2 -0.00009 0.00019 0.00138
Br1 0.00014 0.00001 -0.00150
Br2 0.00171 -0.00283 0.00451
Br3 0.00742 0.00086 -0.00167
Br4 0.00062 -0.00039 0.00019
Br5 -0.00509 -0.00523 -0.00127
Br6 0.00047 -0.00081 0.00068
Br7 -0.00033 -0.00023 -0.00180
Br8 -0.00128 0.00083 -0.01437
Br9 -0.00071 -0.00163 0.00202
Br10 0.00022 0.00067 -0.00111
Br11 0.00006 -0.00001 -0.00060
Br12 -0.00013 -0.00072 -0.00155
Br13 0.00077 -0.00039 0.00171
Br14 -0.00003 0.00034 -0.00094
Br15 0.00016 -0.00019 0.00015
Br16 -0.00016 -0.00002 -0.00148
Br17 -0.00006 0.00032 -0.00052
Br18 0.00005 0.00021 -0.00135
Br19 0.00051 -0.00127 -0.00103
Br20 -0.00033 0.00116 -0.00572
Br21 -0.00006 -0.00054 -0.00008
Br22 -0.00012 0.00013 0.00000
Br23 -0.00023 0.00045 -0.00233
Br24 0.00030 0.00044 0.00135
Tl1 -0.00035 0.00104 -0.00114
Tl2 0.00054 -0.00018 -0.00250
Tl3 0.00172 -0.00104 -0.00274
Tl4 0.00054 0.00124 0.00307
Tl5 0.00044 -0.00078 0.00090
Tl6 0.00066 0.00229 -0.00161
Tl7 -0.00011 0.00075 0.00050
Tl8 0.00171 0.00082 -0.00311
Tl9 -0.00010 0.00038 0.00254
Tl10 -0.00111 -0.00114 0.00255
Tl11 0.00065 -0.00046 0.00130
Tl12 -0.00037 0.00040 -0.00149
Tl13 -0.00356 -0.00127 -0.00450
Tl14 -0.00013 -0.00008 0.00131
Tl15 -0.00021 0.00073 0.00032
Tl16 -0.00007 -0.00029 0.00059

Sc1 moved by 0.01500 -0.00001 -0.00001; energy -267913.736367
Cl1 0.00908 -0.00912 -0.00963
Cl2 -0.00123 -0.00106 -0.00060
Cl3 0.00943 -0.00934 -0.00947
Cl4 -0.00137 -0.00120 -0.00036
Sc1 -0.11140 0.00919 0.00427
Sc2 0.00202 0.00166 0.00039
Fe1 -0.00050 0.00003 0.00007
Fe2 0.00089 -0.00008 0.00025
Br1 0.00062 -0.00040 -0.00023
Br2 0.00960 -0.00633 0.00822
Br3 0.02925 0.01052 -0.00164
Br4 0.00004 0.00020 -0.00005
Br5 0.03228 0.01150 -0.00185
Br6 -0.00016 -0.00017 -0.00009
Br7 0.00067 -0.00047 0.00000
Br8 0.00976 -0.00624 0.00760
Br9 0.00069 0.00013 0.00124
Br10 0.00088 0.00099 -0.00137
Br11 -0.00024 0.00022 -0.00004
Br12 0.00057 0.00013 -0.00012
Br13 -0.00099 -0.00049 0.00066
Br14 -0.00039 0.00015 -0.00035
Br15 -0.00017 -0.00054 0.00112
Br16 0.00013 -0.00037 -0.00026
Br17 -0.00035 -0.00008 0.00082
Br18 0.00030 0.00009 -0.00055
Br19 -0.00036 -0.00004 0.00010
Br20 0.00068 -0.00013 0.00002
Br21 -0.00122 -0.00035 -0.00005
Br22 -0.00045 0.00007 -0.00012
Br23 -0.00140 0.00086 -0.00032
Br24 -0.00120 0.00002 0.00230
Tl1 0.00054 -0.00070 -0.00210
Tl2 -0.00153 0.00267 -0.00605
Tl3 -0.00044 0.00269 0.00476
Tl4 -0.00113 0.00295 0.00684
Tl5 -0.00008 -0.00017 0.00055
Tl6 -0.00435 0.00366 -0.00103
Tl7 -0.00045 0.00027 0.00005
Tl8 -0.00485 0.00303 -0.00002
Tl9 0.00099 -0.00165 0.00043
Tl10 -0.00195 0.00172 -0.00347
Tl11 0.00106 -0.00065 0.00124
Tl12 0.00043 -0.00091 -0.00079
Tl13 0.01276 -0.00592 -0.00043
Tl14 -0.00003 -0.00018 -0.00002
Tl15 0.01325 -0.00647 0.00059
Tl16 0.00033 0.00027 -0.00053

Sc1 moved by 0.00001 0.01500 0.00001; energy -267913.736145
Cl1 -0.01114 0.03220 0.02666
Cl2 -0.00089 -0.00217 -0.00069
Cl3 -0.01183 0.03393 0.02899
Cl4 -0.00103 -0.00232 -0.00045
Sc1 0.00900 -0.14096 -0.02509
Sc2 -0.00166 0.00574 0.00076
Fe1 -0.00021 0.00027 0.00159
Fe2 0.00000 0.00170 -0.00148
Br1 -0.00048 0.00020 -0.00105
Br2 -0.00639 0.01855 -0.01424
Br3 0.01162 0.01178 -0.00099
Br4 0.00139 -0.00371 0.00015
Br5 0.01217 0.01141 -0.00104
Br6 0.00117 -0.00408 0.00010
Br7 -0.00043 0.00013 -0.00081
Br8 -0.00577 0.01819 -0.01405
Br9 -0.00052 -0.00275 0.00363
Br10 -0.00033 -0.00189 0.00101
Br11 0.00052 -0.00037 -0.00002
Br12 0.00022 0.00068 -0.00110
Br13 0.00020 -0.00179 0.00032
Br14 -0.00024 -0.00050 0.00126
Br15 0.00011 -0.00042 0.00144
Br16 -0.00016 -0.00009 -0.00120
Br17 -0.00006 0.00004 0.00115
Br18 0.00002 0.00037 -0.00149
Br19 0.00040 -0.00063 0.00012
Br20 0.00034 0.00042 -0.00095
Br21 -0.00004 -0.00164 -0.00039
Br22 -0.00030 -0.00058 0.00150
Br23 -0.00007 0.00202 -0.00299
Br24 0.00012 0.00116 -0.00038
Tl1 -0.00231 0.00476 0.00211
Tl2 0.00322 0.00007 -0.00502
Tl3 0.00338 -0.00409 0.00276
Tl4 0.00274 -0.00386 0.00478
Tl5 0.00033 0.00012 -0.00078
Tl6 0.00486 0.01211 -0.00327
Tl7 -0.00002 0.00056 -0.00128
Tl8 0.00426 0.01134 -0.00223
Tl9 -0.00188 0.00383 0.00464
Tl10 0.00278 -0.00086 -0.00249
Tl11 -0.00100 0.00242 0.00002
Tl12 -0.00164 0.00217 -0.00201
Tl13 -0.00547 -0.00084 0.00012
Tl14 -0.00019 -0.00076 0.00089
Tl15 -0.00495 -0.00152 0.00112
Tl16 0.00017 -0.00031 0.00039

Sc1 moved by 0.00001 0.00497 0.01415; energy -267913.736122
Cl1 -0.01182 0.03215 0.03683
Cl2 -0.00031 -0.00072 0.00085
Cl3 -0.01285 0.03511 0.03944
Cl4 -0.00046 -0.00088 0.00109
Sc1 0.00686 -0.07029 -0.12801
Sc2 -0.00092 0.00262 -0.00166
Fe1 0.00041 0.00226 0.00561
Fe2 0.00023 -0.00086 0.00305
Br1 0.00035 -0.00030 -0.00274
Br2 0.00519 -0.00715 0.02041
Br3 0.00297 0.00389 0.00562
Br4 0.00095 -0.00148 0.00106
Br5 0.00288 0.00339 0.00556
Br6 0.00074 -0.00185 0.00102
Br7 0.00040 -0.00037 -0.00251
Br8 0.00570 -0.00758 0.02018
Br9 0.00035 -0.00015 0.00233
Br10 0.00053 0.00071 -0.00028
Br11 0.00008 -0.00038 -0.00134
Br12 -0.00030 -0.00118 -0.00305
Br13 0.00014 -0.00086 0.00191
Br14 -0.00007 0.00086 -0.00173
Br15 0.00010 -0.00004 -0.00051
Br16 0.00002 -0.00033 -0.00204
Br17 -0.00008 0.00041 -0.00080
Br18 0.00020 0.00012 -0.00233
Br19 -0.00004 -0.00064 -0.00120
Br20 -0.00019 -0.00145 -0.00290
Br21 -0.00010 -0.00071 0.00121
Br22 -0.00012 0.00078 -0.00150
Br23 -0.00053 0.00087 -0.00139
Br24 -0.00034 0.00001 0.00120
Tl1 -0.00308 0.00471 0.00233
Tl2 -0.00299 -0.00156 -0.00038
Tl3 0.00777 0.00239 0.00543
Tl4 0.00722 0.00267 0.00753
Tl5 0.00028 -0.00033 0.00187
Tl6 0.00173 0.00422 -0.00693
Tl7 -0.00008 0.00010 0.00137
Tl8 0.00117 0.00360 -0.00590
Tl9 -0.00265 0.00379 0.00486
Tl10 -0.00343 -0.00252 0.00215
Tl11 0.00173 -0.00147 0.00145
Tl12 0.00108 -0.00173 -0.00058
Tl13 -0.00451 0.00059 -0.00560
Tl14 -0.00029 -0.00039 0.00206
Tl15 -0.00398 -0.00009 -0.00462
Tl16 0.00008 0.00006 0.00156

Fe1 moved by 0.01500 -0.00001 -0.00001; energy -267913.736545
Cl1 0.00064 -0.00008 -0.00043
Cl2 -0.00014 -0.00004 -0.00018
Cl3 0.00078 -0.00023 -0.00018
Cl4 -0.00028 -0.00019 0.00006
Sc1 -0.00050 -0.00021 0.00050
Sc2 0.00089 0.00000 -0.00024
Fe1 -0.08759 -0.00842 -0.00073
Fe2 0.00098 -0.00121 -0.00047
Br1 0.00979 0.00589 -0.00696
Br2 0.00043 0.00018 0.00002
Br3 0.00005 0.00031 0.00046
Br4 -0.00012 0.00050 -0.00077
Br5 0.00025 -0.00005 0.00042
Br6 -0.00033 0.00014 -0.00082
Br7 0.00992 0.00578 -0.00668
Br8 0.00067 0.00033 -0.00069
Br9 0.00064 -0.00134 0.00163
Br10 0.00082 -0.00049 -0.00097
Br11 -0.00082 0.00104 0.00048
Br12 0.00774 0.00664 0.00742
Br13 -0.00025 -0.00016 0.00050
Br14 -0.00093 0.00029 -0.00047
Br15 -0.00002 0.00012 0.00019
Br16 0.02291 -0.00820 -0.00014
Br17 -0.00019 0.00056 -0.00010
Br18 0.02063 -0.00660 -0.00049
Br19 -0.00094 0.00079 0.00062
Br20 0.00771 0.00633 0.00749
Br21 -0.00048 -0.00001 -0.00021
Br22 -0.00098 0.00020 -0.00024
Br23 -0.00076 0.00002 -0.00171
Br24 -0.00057 -0.00085 0.00090
Tl1 -0.00187 -0.00137 0.00343
Tl2 0.00084 0.00133 -0.00088
Tl3 -0.00047 -0.00220 -0.00566
Tl4 -0.00113 -0.00194 -0.00364
Tl5 -0.00378 -0.00308 0.00098
Tl6 0.00005 0.00036 -0.00084
Tl7 -0.00417 -0.00263 0.00048
Tl8 -0.00050 -0.00028 0.00017
Tl9 -0.00143 -0.00229 0.00594
Tl10 0.00041 0.00041 0.00166
Tl11 0.00089 0.00063 0.00096
Tl12 0.00025 0.00039 -0.00108
Tl13 -0.00009 0.00034 -0.00032
Tl14 0.01010 0.00455 0.00020
Tl15 0.00046 -0.00031 0.00069
Tl16 0.01052 0.00504 -0.00031

Fe1 moved by 0.00001 0.01500 0.00001; energy -267913.736365
Cl1 -0.00017 0.00065 -0.00141
Cl2 -0.00034 -0.00042 -0.00014
Cl3 -0.00003 0.00050 -0.00115
Cl4 -0.00049 -0.00058 0.00010
Sc1 0.00004 0.00027 0.00231
Sc2 0.00008 0.00170 -0.00151
Fe1 -0.00866 -0.11159 -0.01119
Fe2 0.00122 0.00368 0.00053
Br1 0.00632 0.01859 -0.01336
Br2 0.00037 0.00001 -0.00062
Br3 -0.00007 0.00027 -0.00085
Br4 0.00014 -0.00010 0.00095
Br5 0.00013 -0.00010 -0.00089
Br6 -0.00007 -0.00047 0.00091
Br7 0.00597 0.01794 -0.01218
Br8 0.00061 0.00017 -0.00133
Br9 0.00043 -0.00230 0.00308
Br10 0.00061 -0.00144 0.00048
Br11 0.00080 -0.00138 -0.00039
Br12 0.00798 0.02295 0.02005
Br13 0.00013 -0.00049 0.00155
Br14 0.00006 -0.00125 -0.00005
Br15 -0.00073 -0.00319 0.00015
Br16 -0.00756 0.00990 -0.00003
Br17 -0.00089 -0.00273 -0.00014
Br18 -0.00767 0.01037 -0.00032
Br19 0.00069 -0.00164 -0.00025
Br20 0.00866 0.02386 0.02163
Br21 -0.00010 -0.00033 0.00085
Br22 0.00001 -0.00133 0.00018
Br23 -0.00078 0.00172 -0.00299
Br24 -0.00059 0.00086 -0.00038
Tl1 -0.00294 -0.00107 -0.00457
Tl2 0.00143 0.00394 0.00046
Tl3 -0.00154 -0.00382 0.00121
Tl4 -0.00218 -0.00355 0.00328
Tl5 -0.00361 0.00871 -0.00170
Tl6 0.00014 0.00062 -0.00132
Tl7 -0.00392 0.00906 -0.00218
Tl8 -0.00042 -0.00003 -0.00030
Tl9 -0.00252 -0.00200 -0.00203
Tl10 0.00100 0.00301 0.00300
Tl11 0.00110 0.00182 0.00037
Tl12 0.00046 0.00158 -0.00166
Tl13 -0.00033 -0.00023 0.00005
Tl14 0.00329 -0.00085 0.00062
Tl15 0.00023 -0.00087 0.00106
Tl16 0.00369 -0.00041 0.00011

Fe1 moved by 0.00001 0.00497 0.01415; energy -267913.736325
Cl1 0.00002 -0.00085 -0.00303
Cl2 -0.00024 -0.00055 -0.00134
Cl3 0.00016 -0.00100 -0.00276
Cl4 -0.00038 -0.00070 -0.00110
Sc1 0.00008 0.00158 0.00585
Sc2 -0.00021 -0.00083 0.00304
Fe1 -0.00370 -0.04747 -0.10731
Fe2 0.00085 0.00172 -0.00094
Br1 -0.00492 -0.00622 0.01761
Br2 -0.00033 -0.00034 -0.00210
Br3 -0.00019 0.00012 -0.00177
Br4 0.00008 0.00038 -0.00061
Br5 0.00002 -0.00025 -0.00180
Br6 -0.00012 0.00002 -0.00066
Br7 -0.00508 -0.00677 0.01820
Br8 -0.00009 -0.00018 -0.00281
Br9 -0.00031 -0.00004 0.00177
Br10 -0.00013 0.00082 -0.00083
Br11 0.00047 -0.00058 0.00079
Br12 0.00850 0.02321 0.03020
Br13 0.00026 0.00082 -0.00118
Br14 -0.00017 -0.00045 0.00116
Br15 -0.00066 -0.00136 0.00097
Br16 -0.00286 0.00324 0.00658
Br17 -0.00082 -0.00090 0.00068
Br18 -0.00247 0.00358 0.00626
Br19 0.00036 -0.00084 0.00093
Br20 0.00954 0.02526 0.03231
Br21 0.00003 0.00097 -0.00189
Br22 -0.00022 -0.00053 0.00139
Br23 -0.00007 0.00062 -0.00192
Br24 0.00012 -0.00024 0.00069
Tl1 0.00296 -0.00173 -0.00024
Tl2 0.00236 0.00399 0.00082
Tl3 -0.00535 0.00134 0.00386
Tl4 -0.00592 0.00159 0.00586
Tl5 -0.00045 0.00199 -0.00510
Tl6 0.00026 0.00015 0.00100
Tl7 -0.00080 0.00246 -0.00558
Tl8 -0.00029 -0.00050 0.00201
Tl9 0.00338 -0.00264 0.00230
Tl10 0.00193 0.00306 0.00335
Tl11 -0.00070 -0.00087 0.00122
Tl12 -0.00134 -0.00111 -0.00081
Tl13 -0.00036 0.00017 0.00120
Tl14 0.00312 -0.00004 -0.00399
Tl15 0.00019 -0.00047 0.00221
Tl16 0.00350 0.00038 -0.00452

Br1 moved by 0.01500 -0.00001 -0.00001; energy -267913.736978
Cl1 -0.00021 0.00005 -0.00030
Cl2 0.00014 0.00007 -0.00019
Cl3 -0.00022 0.00036 0.00034
Cl4 0.00011 -0.00018 0.00006
Sc1 0.00065 -0.00046 0.00055
Sc2 -0.00042 0.00026 0.00001
Fe1 0.00986 0.00602 -0.00733
Fe2 -0.00095 -0.00004 0.00022
Br1 -0.02974 -0.00379 0.00935
Br2 -0.00028 -0.00001 0.00015
Br3 -0.00022 0.00018 -0.00005
Br4 0.00017 -0.00016 0.00074
Br5 0.00000 -0.00009 -0.00066
Br6 0.00001 -0.00040 0.00003
Br7 0.00024 0.00059 -0.00074
Br8 -0.00092 -0.00082 -0.00116
Br9 -0.00023 -0.00028 0.00112
Br10 -0.00011 -0.00057 -0.00039
Br11 0.00032 -0.00019 -0.00030
Br12 0.00112 0.00690 0.00023
Br13 0.00028 -0.00016 0.00028
Br14 0.00042 0.00010 0.00028
Br15 0.00056 0.00041 0.00053
Br16 0.00090 -0.00537 0.00453
Br17 0.00066 -0.00047 -0.00006
Br18 0.00980 0.00141 -0.00568
Br19 0.00015 -0.00022 -0.00001
Br20 -0.00176 -0.00089 -0.00079
Br21 0.00216 0.00012 -0.00050
Br22 0.00082 0.00073 0.00028
Br23 0.00138 0.00171 -0.00102
Br24 0.00019 -0.00088 0.00281
Tl1 0.00018 0.00070 -0.00151
Tl2 0.00042 0.00031 -0.00123
Tl3 0.00013 0.00009 -0.00032
Tl4 0.00049 -0.00107 0.00092
Tl5 0.00172 -0.00142 -0.00209
Tl6 0.00040 0.00018 -0.00026
Tl7 0.00061 0.00024 -0.00022
Tl8 -0.00007 -0.00004 0.00061
Tl9 0.00452 -0.00068 0.00209
Tl10 -0.00023 -0.00073 0.00080
Tl11 -0.00024 -0.00065 0.00143
Tl12 -0.00053 -0.00026 -0.00097
Tl13 -0.00039 0.00055 -0.00056
Tl14 -0.00119 -0.00060 0.00012
Tl15 0.00004 -0.00062 0.00028
Tl16 -0.00072 0.00004 -0.00145

Br1 moved by -0.01500 0.00001 0.00001; energy -267913.736976
Cl1 0.00006 0.00010 0.00005
Cl2 0.00000 0.00008 -0.00006
Cl3 0.00036 -0.00051 -0.00009
Cl4 -0.00025 0.00003 0.00018
Sc1 -0.00064 0.00045 -0.00055
Sc2 0.00042 -0.00028 0.00001
Fe1 -0.00985 -0.00625 0.00761
Fe2 0.00096 0.00003 -0.00022
Br1 0.03018 0.00411 -0.00983
Br2 0.00005 -0.00014 0.00055
Br3 0.00002 0.00018 0.00009
Br4 0.00004 0.00053 -0.00071
Br5 0.00020 -0.00027 0.00061
Br6 -0.00022 0.00004 -0.00008
Br7 -0.00018 -0.00066 0.00095
Br8 0.00115 0.00096 0.00045
Br9 0.00004 -0.00057 0.00148
Br10 0.00030 0.00142 -0.00220
Br11 -0.00020 0.00044 0.00016
Br12 -0.00120 -0.00664 -0.00035
Br13 -0.00004 0.00001 0.00042
Br14 -0.00036 -0.00002 -0.00051
Br15 -0.00039 -0.00086 -0.00024
Br16 -0.00111 0.00488 -0.00422
Br17 -0.00084 0.00094 -0.00023
Br18 -0.00983 -0.00101 0.00555
Br19 -0.00027 -0.00004 0.00015
Br20 0.00188 0.00061 0.00081
Br21 -0.00239 0.00005 -0.00025
Br22 -0.00087 -0.00079 -0.00004
Br23 -0.00158 -0.00086 -0.00158
Br24 0.00000 0.00001 -0.00017
Tl1 -0.00059 0.00023 -0.00102
Tl2 0.00002 0.00063 -0.00131
Tl3 0.00049 -0.00035 -0.00172
Tl4 -0.00108 0.00128 0.00109
Tl5 -0.00142 0.00109 0.00266
Tl6 0.00016 0.00047 -0.00075
Tl7 -0.00096 0.00019 -0.00028
Tl8 -0.00049 -0.00060 0.00040
Tl9 -0.00446 -0.00024 0.00027
Tl10 -0.00021 -0.00021 0.00174
Tl11 0.00088 0.00088 0.00060
Tl12 -0.00011 0.00001 -0.00106
Tl13 -0.00016 0.00010 -0.00046
Tl14 0.00082 0.00015 0.00038
Tl15 0.00052 -0.00002 0.00073
Tl16 0.00117 0.00041 0.00098

Br1 moved by 0.00001 0.01500 0.00001; energy -267913.736833
Cl1 0.00000 0.00014 -0.00011
Cl2 0.00006 -0.00009 -0.00038
Cl3 0.00024 -0.00020 0.00036
Cl4 0.00013 0.00011 -0.00013
Sc1 -0.00043 0.00016 -0.00042
Sc2 -0.00011 -0.00054 0.00105
Fe1 0.00562 0.01794 -0.01273
Fe2 -0.00024 -0.00129 -0.00006
Br1 -0.00382 -0.04909 0.01666
Br2 -0.00010 -0.00031 0.00043
Br3 0.00004 0.00022 0.00005
Br4 0.00023 0.00019 -0.00017
Br5 0.00020 -0.00029 0.00082
Br6 -0.00016 -0.00004 -0.00052
Br7 0.00065 0.00108 -0.00157
Br8 0.00091 0.00124 0.00034
Br9 -0.00015 0.00002 0.00092
Br10 -0.00234 0.00556 -0.00432
Br11 -0.00054 0.00020 -0.00011
Br12 0.00553 0.01300 0.00015
Br13 0.00010 0.00020 -0.00007
Br14 -0.00003 0.00077 -0.00022
Br15 0.00129 0.00143 0.00113
Br16 -0.00563 0.00658 -0.00566
Br17 -0.00067 0.00256 -0.00038
Br18 0.00296 -0.00160 -0.00057
Br19 -0.00030 0.00077 0.00032
Br20 -0.00054 -0.00331 0.00021
Br21 0.00039 0.00037 -0.00138
Br22 -0.00079 0.00033 0.00061
Br23 -0.00169 -0.00032 -0.00124
Br24 0.00009 -0.00071 0.00187
Tl1 0.00019 0.00034 -0.00029
Tl2 0.00045 0.00070 -0.00180
Tl3 0.00005 0.00035 -0.00073
Tl4 -0.00202 0.00685 0.00291
Tl5 0.00085 0.00081 0.00171
Tl6 0.00034 0.00061 0.00000
Tl7 0.00018 -0.00174 0.00015
Tl8 -0.00038 -0.00091 0.00125
Tl9 0.00172 0.00086 0.00146
Tl10 -0.00032 -0.00202 0.00108
Tl11 -0.00053 -0.00130 0.00176
Tl12 -0.00054 -0.00053 -0.00110
Tl13 -0.00012 0.00007 -0.00051
Tl14 -0.00062 -0.00088 0.00040
Tl15 0.00027 0.00015 0.00036
Tl16 -0.00043 0.00153 -0.00153

Br1 moved by -0.00001 -0.01500 -0.00001; energy -267913.736826
Cl1 -0.00015 0.00001 -0.00014
Cl2 0.00008 0.00024 0.00014
Cl3 -0.00010 0.00006 -0.00011
Cl4 -0.00027 -0.00026 0.00037
Sc1 0.00044 -0.00017 0.00041
Sc2 0.00011 0.00055 -0.00106
Fe1 -0.00608 -0.01859 0.01387
Fe2 0.00024 0.00129 0.00007
Br1 0.00419 0.05027 -0.01790
Br2 -0.00013 0.00015 0.00028
Br3 -0.00024 0.00015 -0.00001
Br4 -0.00003 0.00016 0.00023
Br5 0.00000 -0.00007 -0.00087
Br6 -0.00004 -0.00033 0.00047
Br7 -0.00060 -0.00117 0.00180
Br8 -0.00068 -0.00109 -0.00105
Br9 -0.00004 -0.00088 0.00169
Br10 0.00246 -0.00458 0.00164
Br11 0.00065 0.00005 -0.00004
Br12 -0.00583 -0.01308 -0.00028
Br13 0.00014 -0.00036 0.00077
Br14 0.00009 -0.00069 -0.00001
Br15 -0.00109 -0.00184 -0.00081
Br16 0.00557 -0.00716 0.00608
Br17 0.00047 -0.00208 0.00008
Br18 -0.00273 0.00207 0.00024
Br19 0.00019 -0.00103 -0.00018
Br20 0.00066 0.00304 -0.00017
Br21 -0.00062 -0.00023 0.00069
Br22 0.00072 -0.00041 -0.00037
Br23 0.00151 0.00120 -0.00136
Br24 0.00010 -0.00015 0.00072
Tl1 -0.00062 0.00058 -0.00225
Tl2 -0.00002 0.00024 -0.00074
Tl3 0.00059 -0.00061 -0.00131
Tl4 0.00156 -0.00691 -0.00107
Tl5 -0.00057 -0.00113 -0.00110
Tl6 0.00022 0.00004 -0.00102
Tl7 -0.00053 0.00218 -0.00065
Tl8 -0.00018 0.00027 -0.00023
Tl9 -0.00130 -0.00177 0.00107
Tl10 -0.00010 0.00108 0.00147
Tl11 0.00117 0.00155 0.00029
Tl12 -0.00011 0.00028 -0.00094
Tl13 -0.00044 0.00058 -0.00050
Tl14 0.00026 0.00042 0.00010
Tl15 0.00028 -0.00081 0.00065
Tl16 0.00079 -0.00106 0.00104

Br1 moved by 0.00001 0.00497 0.01415; energy -267913.736883
Cl1 -0.00015 0.00049 0.00112
Cl2 0.00009 0.00026 0.00053
Cl3 0.00023 0.00115 0.00161
Cl4 -0.00016 -0.00032 0.00026
Sc1 -0.00025 -0.00082 -0.00244
Sc2 0.00018 0.00112 -0.00172
Fe1 -0.00464 -0.00633 0.01797
Fe2 0.00026 -0.00036 0.00123
Br1 0.00783 0.00022 -0.04517
Br2 0.00001 -0.00007 0.00130
Br3 0.00010 0.00039 0.00042
Br4 -0.00001 0.00003 0.00056
Br5 0.00022 -0.00017 0.00105
Br6 -0.00001 -0.00041 0.00036
Br7 -0.00056 -0.00125 0.00149
Br8 0.00126 0.00121 0.00090
Br9 0.00000 -0.00071 0.00195
Br10 0.00092 -0.00115 -0.00148
Br11 -0.00034 -0.00015 -0.00105
Br12 0.00131 0.00222 -0.00321
Br13 0.00000 -0.00044 0.00111
Br14 -0.00036 0.00019 -0.00105
Br15 0.00079 0.00076 0.00033
Br16 0.00271 -0.00384 0.00084
Br17 -0.00089 0.00142 -0.00045
Br18 -0.00512 -0.00043 0.00103
Br19 0.00004 -0.00017 0.00001
Br20 -0.00063 0.00130 0.01648
Br21 -0.00007 -0.00078 0.00146
Br22 -0.00043 0.00055 0.00018
Br23 -0.00183 0.00083 -0.00201
Br24 -0.00003 -0.00065 0.00243
Tl1 -0.00061 0.00087 -0.00206
Tl2 0.00002 -0.00014 -0.00222
Tl3 0.00112 -0.00026 -0.00217
Tl4 -0.00130 0.00337 0.00264
Tl5 -0.00107 0.00147 0.00444
Tl6 0.00022 0.00057 -0.00176
Tl7 -0.00033 0.00043 0.00013
Tl8 -0.00039 -0.00026 -0.00004
Tl9 0.00062 -0.00049 0.00247
Tl10 -0.00042 -0.00055 0.00183
Tl11 0.00106 0.00121 0.00135
Tl12 -0.00017 -0.00011 -0.00167
Tl13 -0.00016 0.00031 -0.00130
Tl14 -0.00003 0.00004 0.00146
Tl15 0.00031 -0.00051 -0.00028
Tl16 0.00071 -0.00004 0.00113

Br1 moved by -0.00001 -0.00497 -0.01415; energy -267913.736889
Cl1 0.00001 -0.00035 -0.00137
Cl2 0.00005 -0.00011 -0.00078
Cl3 -0.00010 -0.00134 -0.00142
Cl4 0.00002 0.00017 -0.00002
Sc1 0.00026 0.00083 0.00246
Sc2 -0.00019 -0.00113 0.00173
Fe1 0.00434 0.00567 -0.01749
Fe2 -0.00025 0.00037 -0.00123
Br1 -0.00754 0.00048 0.04398
Br2 -0.00025 -0.00008 -0.00061
Br3 -0.00030 -0.00003 -0.00039
Br4 0.00021 0.00033 -0.00051
Br5 -0.00002 -0.00019 -0.00111
Br6 -0.00019 0.00005 -0.00040
Br7 0.00062 0.00118 -0.00126
Br8 -0.00104 -0.00108 -0.00162
Br9 -0.00019 -0.00014 0.00065
Br10 -0.00072 0.00199 -0.00109
Br11 0.00045 0.00041 0.00091
Br12 -0.00141 -0.00191 0.00309
Br13 0.00024 0.00029 -0.00041
Br14 0.00042 -0.00011 0.00083
Br15 -0.00062 -0.00121 -0.00003
Br16 -0.00291 0.00342 -0.00060
Br17 0.00071 -0.00095 0.00015
Br18 0.00529 0.00087 -0.00134
Br19 -0.00016 -0.00009 0.00013
Br20 0.00072 -0.00156 -0.01584
Br21 -0.00015 0.00094 -0.00219
Br22 0.00037 -0.00063 0.00005
Br23 0.00168 0.00004 -0.00059
Br24 0.00022 -0.00021 0.00017
Tl1 0.00019 0.00006 -0.00046
Tl2 0.00041 0.00107 -0.00031
Tl3 -0.00047 0.00001 0.00014
Tl4 0.00075 -0.00330 -0.00067
Tl5 0.00128 -0.00174 -0.00384
Tl6 0.00033 0.00007 0.00076
Tl7 -0.00003 0.00001 -0.00063
Tl8 -0.00016 -0.00038 0.00105
Tl9 -0.00023 -0.00044 0.00004
Tl10 -0.00001 -0.00039 0.00071
Tl11 -0.00041 -0.00096 0.00067
Tl12 -0.00047 -0.00014 -0.00036
Tl13 -0.00040 0.00034 0.00029
Tl14 -0.00034 -0.00049 -0.00097
Tl15 0.00025 -0.00014 0.00129
Tl16 -0.00027 0.00050 -0.00157

Br2 moved by 0.01500 -0.00001 -0.00001; energy -267913.737010
Cl1 0.00053 -0.00527 -0.00016
Cl2 0.00069 0.00067 0.00036
Cl3 -0.00179 0.00084 0.00123
Cl4 0.00017 -0.00002 0.00016
Sc1 0.00967 -0.00621 0.00804
Sc2 -0.00111 -0.00008 0.00001
Fe1 0.00054 0.00048 -0.00039
Fe2 -0.00036 -0.00002 -0.00014
Br1 -0.00019 0.00005 0.00002
Br2 -0.02546 0.00638 -0.01076
Br3 0.00007 0.00394 -0.00361
Br4 0.00031 -0.00037 -0.00028
Br5 0.00838 -0.00100 0.00465
Br6 0.00056 0.00032 -0.00010
Br7 -0.00100 0.00075 0.00105
Br8 0.00136 -0.00159 0.00177
Br9 -0.00012 0.00109 0.00033
Br10 -0.00004 0.00036 -0.00116
Br11 0.00012 0.00019 0.00005
Br12 -0.00019 0.00014 0.00008
Br13 0.00074 -0.00008 -0.00028
Br14 0.00019 0.00006 0.00001
Br15 0.00021 0.00001 -0.00056
Br16 -0.00014 -0.00025 0.00020
Br17 -0.00001 0.00041 -0.00010
Br18 -0.00006 0.00017 0.00029
Br19 0.00032 -0.00005 0.00016
Br20 -0.00008 -0.00086 -0.00054
Br21 0.00072 -0.00048 -0.00049
Br22 0.00225 -0.00054 0.00023
Br23 0.00012 0.00106 -0.00317
Br24 0.00098 -0.00114 0.00100
Tl1 -0.00040 0.00059 -0.00080
Tl2 0.00266 0.00051 -0.00087
Tl3 0.00141 0.00042 -0.00128
Tl4 -0.00062 -0.00014 0.00020
Tl5 0.00031 -0.00016 0.00004
Tl6 0.00108 -0.00014 0.00069
Tl7 0.00000 -0.00004 -0.00022
Tl8 0.00058 -0.00023 0.00048
Tl9 0.00050 -0.00035 0.00126
Tl10 0.00017 -0.00072 0.00149
Tl11 0.00008 0.00032 0.00093
Tl12 -0.00070 0.00056 -0.00135
Tl13 -0.00149 0.00091 -0.00036
Tl14 -0.00024 -0.00039 0.00035
Tl15 -0.00071 -0.00049 0.00166
Tl16 -0.00001 0.00041 -0.00012

Br2 moved by -0.01500 0.00001 0.00001; energy -267913.737015
Cl1 -0.00070 0.00543 -0.00007
Cl2 -0.00055 -0.00051 -0.00060
Cl3 0.00193 -0.00101 -0.00109
Cl4 -0.00031 -0.00013 0.00008
Sc1 -0.00969 0.00599 -0.00775
Sc2 0.00110 0.00007 -0.00001
Fe1 -0.00055 -0.00049 0.00039
Fe2 0.00036 0.00001 0.00016
Br1 0.00014 0.00002 -0.00025
Br2 0.02494 -0.00637 0.01122
Br3 -0.00024 -0.00359 0.00367
Br4 -0.00010 0.00074 0.00032
Br5 -0.00803 0.00059 -0.00456
Br6 -0.00077 -0.00068 0.00005
Br7 0.00106 -0.00083 -0.00082
Br8 -0.00114 0.00178 -0.00252
Br9 -0.00007 -0.00195 0.00228
Br10 0.00023 0.00050 -0.00145
Br11 0.00000 0.00007 -0.00019
Br12 0.00007 0.00012 -0.00022
Br13 -0.00051 -0.00007 0.00099
Br14 -0.00013 0.00002 -0.00024
Br15 -0.00004 -0.00046 0.00084
Br16 -0.00004 -0.00020 0.00009
Br17 -0.00016 0.00005 -0.00020
Br18 0.00024 0.00029 -0.00058
Br19 -0.00044 -0.00021 -0.00002
Br20 0.00020 0.00061 0.00068
Br21 -0.00096 0.00065 -0.00021
Br22 -0.00230 0.00048 -0.00005
Br23 -0.00031 -0.00021 0.00060
Br24 -0.00079 0.00027 0.00161
Tl1 -0.00002 0.00034 -0.00174
Tl2 -0.00197 0.00046 -0.00178
Tl3 -0.00081 -0.00072 -0.00079
Tl4 0.00001 0.00040 0.00184
Tl5 0.00004 -0.00028 0.00045
Tl6 -0.00048 0.00086 -0.00166
Tl7 -0.00035 0.00048 -0.00028
Tl8 -0.00114 -0.00042 0.00053
Tl9 -0.00009 -0.00058 0.00128
Tl10 -0.00061 -0.00022 0.00105
Tl11 0.00057 -0.00008 0.00111
Tl12 0.00005 -0.00080 -0.00070
Tl13 0.00094 -0.00025 -0.00066
Tl14 -0.00012 -0.00006 0.00015
Tl15 0.00117 -0.00014 -0.00061
Tl16 0.00038 0.00005 -0.00038

Br2 moved by 0.00001 0.01500 0.00001; energy -267913.736874
Cl1 -0.00410 0.00952 -0.00057
Cl2 0.00049 0.00029 0.00013
Cl3 0.00082 -0.00367 0.00055
Cl4 0.00019 0.00097 0.00042
Sc1 -0.00605 0.01809 -0.01369
Sc2 0.00042 -0.00171 -0.00023
Fe1 0.00025 0.00008 -0.00031
Fe2 0.00009 -0.00040 0.00109
Br1 0.00004 -0.00019 -0.00003
Br2 0.00603 -0.04354 0.02140
Br3 0.00421 0.00521 -0.00459
Br4 -0.00095 0.00183 0.00096
Br5 -0.00247 -0.00218 -0.00017
Br6 0.00015 0.00181 -0.00022
Br7 -0.00086 0.00113 0.00092
Br8 -0.00157 0.00342 -0.00435
Br9 0.00231 0.00434 -0.00103
Br10 0.00010 0.00087 -0.00169
Br11 0.00001 -0.00005 -0.00034
Br12 -0.00011 0.00020 -0.00014
Br13 0.00012 0.00123 0.00035
Br14 0.00011 0.00032 -0.00060
Br15 -0.00007 -0.00023 -0.00019
Br16 -0.00025 -0.00015 0.00016
Br17 -0.00005 0.00032 -0.00092
Br18 0.00001 0.00011 0.00062
Br19 -0.00056 -0.00001 -0.00046
Br20 -0.00020 0.00032 0.00081
Br21 0.00045 0.00039 0.00015
Br22 -0.00007 0.00025 -0.00089
Br23 -0.00014 0.00006 -0.00071
Br24 0.00144 -0.00119 0.00154
Tl1 -0.00004 -0.00113 -0.00163
Tl2 -0.00107 0.00182 -0.00124
Tl3 0.00130 0.00531 -0.00066
Tl4 -0.00002 0.00072 0.00133
Tl5 0.00008 0.00014 0.00080
Tl6 -0.00133 -0.00001 -0.00071
Tl7 0.00001 -0.00046 0.00065
Tl8 -0.00064 -0.00257 0.00101
Tl9 -0.00002 -0.00021 0.00081
Tl10 -0.00065 -0.00081 0.00242
Tl11 0.00063 -0.00039 0.00111
Tl12 0.00105 -0.00121 -0.00044
Tl13 0.00015 -0.00033 -0.00049
Tl14 -0.00036 -0.00055 0.00030
Tl15 0.00084 0.00147 -0.00081
Tl16 0.00028 0.00077 -0.00041

Br2 moved by -0.00001 -0.01500 -0.00001; energy -267913.736872
Cl1 0.00408 -0.00959 0.00037
Cl2 -0.00035 -0.00016 -0.00038
Cl3 -0.00069 0.00351 -0.00040
Cl4 -0.00033 -0.00112 -0.00017
Sc1 0.00648 -0.01864 0.01476
Sc2 -0.00042 0.00172 0.00023
Fe1 -0.00026 -0.00010 0.00031
Fe2 -0.00008 0.00042 -0.00109
Br1 -0.00009 0.00027 -0.00020
Br2 -0.00661 0.04424 -0.02160
Br3 -0.00447 -0.00492 0.00472
Br4 0.00112 -0.00142 -0.00089
Br5 0.00262 0.00184 0.00009
Br6 -0.00034 -0.00215 0.00018
Br7 0.00092 -0.00120 -0.00070
Br8 0.00180 -0.00327 0.00363
Br9 -0.00243 -0.00507 0.00357
Br10 0.00009 -0.00001 -0.00091
Br11 0.00010 0.00031 0.00020
Br12 -0.00001 0.00006 0.00000
Br13 0.00011 -0.00138 0.00037
Br14 -0.00005 -0.00024 0.00037
Br15 0.00024 -0.00023 0.00049
Br16 0.00007 -0.00030 0.00013
Br17 -0.00013 0.00014 0.00062
Br18 0.00017 0.00035 -0.00092
Br19 0.00043 -0.00025 0.00059
Br20 0.00032 -0.00057 -0.00067
Br21 -0.00068 -0.00024 -0.00084
Br22 0.00000 -0.00034 0.00114
Br23 -0.00006 0.00080 -0.00191
Br24 -0.00125 0.00034 0.00107
Tl1 -0.00039 0.00205 -0.00089
Tl2 0.00152 -0.00086 -0.00132
Tl3 -0.00082 -0.00589 -0.00154
Tl4 -0.00061 -0.00046 0.00072
Tl5 0.00028 -0.00058 -0.00031
Tl6 0.00192 0.00072 -0.00025
Tl7 -0.00037 0.00090 -0.00114
Tl8 0.00009 0.00193 -0.00001
Tl9 0.00044 -0.00071 0.00173
Tl10 0.00022 -0.00013 0.00012
Tl11 0.00002 0.00063 0.00092
Tl12 -0.00169 0.00100 -0.00160
Tl13 -0.00071 0.00096 -0.00052
Tl14 0.00000 0.00010 0.00021
Tl15 -0.00029 -0.00210 0.00182
Tl16 0.00009 -0.00033 -0.00009

Br2 moved by 0.00001 0.00497 0.01415; energy -267913.736908
Cl1 -0.00084 0.00055 -0.00349
Cl2 0.00030 -0.00017 -0.00127
Cl3 0.00114 0.00129 0.01380
Cl4 -0.00017 -0.00013 0.00008
Sc1 0.00557 -0.00765 0.02054
Sc2 -0.00015 -0.00059 0.00149
Fe1 -0.00023 -0.00088 -0.00222
Fe2 -0.00011 0.00099 -0.00156
Br1 -0.00019 0.00004 0.00084
Br2 -0.00858 0.00608 -0.04411
Br3 -0.00270 -0.00296 0.00076
Br4 -0.00061 0.00115 0.00015
Br5 0.00416 -0.00059 0.00068
Br6 0.00050 0.00070 -0.00034
Br7 -0.00102 0.00100 0.00141
Br8 0.00158 -0.00257 0.00331
Br9 -0.00060 -0.00130 0.00049
Br10 0.00005 0.00022 -0.00069
Br11 0.00010 0.00032 0.00053
Br12 0.00001 0.00061 0.00106
Br13 0.00072 0.00034 -0.00088
Br14 0.00012 -0.00026 0.00062
Br15 0.00021 -0.00030 0.00059
Br16 -0.00038 0.00006 0.00059
Br17 -0.00014 0.00007 0.00026
Br18 0.00003 0.00021 0.00074
Br19 0.00008 -0.00035 0.00028
Br20 -0.00011 0.00205 0.00250
Br21 0.00021 0.00065 -0.00027
Br22 0.00006 -0.00091 0.00193
Br23 0.00009 0.00010 0.00001
Br24 0.00129 -0.00045 0.00048
Tl1 -0.00009 0.00039 -0.00070
Tl2 0.00074 0.00065 -0.00035
Tl3 0.00070 0.00162 0.00001
Tl4 -0.00105 -0.00011 -0.00035
Tl5 0.00019 -0.00002 -0.00109
Tl6 0.00033 -0.00012 0.00257
Tl7 -0.00009 0.00020 -0.00071
Tl8 -0.00014 -0.00006 0.00090
Tl9 0.00044 -0.00123 0.00005
Tl10 0.00015 -0.00007 0.00038
Tl11 0.00008 0.00024 0.00034
Tl12 -0.00108 0.00120 -0.00058
Tl13 -0.00046 0.00079 0.00060
Tl14 -0.00026 -0.00018 -0.00059
Tl15 -0.00010 -0.00067 0.00206
Tl16 0.00027 0.00008 -0.00084

Br2 moved by -0.00001 -0.00497 -0.01415; energy -267913.736902
Cl1 0.00069 -0.00035 0.00326
Cl2 -0.00015 0.00032 0.00103
Cl3 -0.00096 -0.00144 -0.01314
Cl4 0.00003 -0.00002 0.00016
Sc1 -0.00523 0.00693 -0.02000
Sc2 0.00015 0.00060 -0.00150
Fe1 0.00024 0.00089 0.00224
Fe2 0.00011 -0.00100 0.00157
Br1 0.00014 0.00004 -0.00108
Br2 0.00802 -0.00550 0.04391
Br3 0.00251 0.00335 -0.00076
Br4 0.00081 -0.00078 -0.00010
Br5 -0.00396 0.00022 -0.00074
Br6 -0.00070 -0.00105 0.00029
Br7 0.00109 -0.00109 -0.00119
Br8 -0.00135 0.00275 -0.00402
Br9 0.00040 0.00042 0.00214
Br10 0.00014 0.00065 -0.00192
Br11 0.00001 -0.00006 -0.00067
Br12 -0.00013 -0.00036 -0.00120
Br13 -0.00048 -0.00051 0.00160
Br14 -0.00007 0.00034 -0.00086
Br15 -0.00004 -0.00015 -0.00029
Br16 0.00022 -0.00052 -0.00030
Br17 -0.00003 0.00039 -0.00056
Br18 0.00015 0.00025 -0.00103
Br19 -0.00019 0.00010 -0.00014
Br20 0.00025 -0.00238 -0.00244
Br21 -0.00044 -0.00049 -0.00044
Br22 -0.00014 0.00084 -0.00172
Br23 -0.00028 0.00076 -0.00262
Br24 -0.00112 -0.00040 0.00213
Tl1 -0.00034 0.00054 -0.00184
Tl2 -0.00028 0.00028 -0.00221
Tl3 -0.00012 -0.00201 -0.00210
Tl4 0.00040 0.00038 0.00240
Tl5 0.00017 -0.00042 0.00160
Tl6 0.00031 0.00088 -0.00351
Tl7 -0.00027 0.00025 0.00021
Tl8 -0.00041 -0.00059 0.00012
Tl9 0.00000 0.00030 0.00249
Tl10 -0.00058 -0.00087 0.00217
Tl11 0.00057 0.00001 0.00170
Tl12 0.00043 -0.00146 -0.00148
Tl13 -0.00009 -0.00015 -0.00162
Tl14 -0.00010 -0.00026 0.00109
Tl15 0.00057 0.00003 -0.00098
Tl16 0.00009 0.00037 0.00034

Br3 moved by 0.01500 -0.00001 -0.00001; energy -267913.736660
Cl1 0.01169 -0.00560 -0.00626
Cl2 0.00081 0.00000 0.00045
Cl3 0.00078 0.00621 0.00347
Cl4 0.00118 0.00246 -0.00015
Sc1 0.03217 0.01256 -0.00120
Sc2 -0.00008 -0.00128 -0.00044
Fe1 0.00016 0.00003 -0.00010
Fe2 -0.00023 -0.00004 0.00003
Br1 -0.00015 0.00018 0.00005
Br2 0.00001 0.00427 -0.00395
Br3 -0.07271 -0.01440 0.00444
Br4 -0.00155 -0.00176 0.00017
Br5 0.00788 0.00280 -0.00040
Br6 0.00154 0.00199 -0.00016
Br7 -0.00008 0.00006 0.00021
Br8 0.00840 -0.00250 0.00491
Br9 -0.00006 -0.00014 0.00108
Br10 -0.00014 0.00055 -0.00083
Br11 0.00006 0.00008 -0.00009
Br12 -0.00018 0.00005 -0.00004
Br13 0.00033 0.00096 0.00074
Br14 0.00010 -0.00009 0.00005
Br15 0.00016 -0.00020 -0.00005
Br16 -0.00004 -0.00020 0.00029
Br17 -0.00001 0.00038 -0.00062
Br18 -0.00003 0.00024 -0.00001
Br19 -0.00001 -0.00010 0.00004
Br20 -0.00017 -0.00027 0.00008
Br21 0.00055 -0.00017 -0.00090
Br22 0.00009 0.00002 0.00000
Br23 0.00061 -0.00051 -0.00292
Br24 0.00068 -0.00067 0.00247
Tl1 -0.00107 0.00067 -0.00134
Tl2 -0.00049 0.00033 -0.00066
Tl3 0.00230 0.00018 -0.00246
Tl4 -0.00148 -0.00053 0.00008
Tl5 0.00030 -0.00028 0.00029
Tl6 -0.00037 -0.00116 -0.00029
Tl7 -0.00016 0.00021 -0.00026
Tl8 0.00391 -0.00413 -0.00008
Tl9 0.00098 -0.00060 0.00119
Tl10 0.00103 -0.00096 0.00306
Tl11 -0.00035 0.00061 0.00130
Tl12 0.00021 -0.00056 -0.00110
Tl13 0.00223 0.00286 -0.00019
Tl14 -0.00013 -0.00032 0.00050
Tl15 0.00130 -0.00162 0.00005
Tl16 0.00004 0.00037 -0.00045

Br3 moved by -0.01500 0.00001 0.00001; energy -267913.736676
Cl1 -0.01167 0.00566 0.00584
Cl2 -0.00066 0.00015 -0.00069
Cl3 -0.00068 -0.00632 -0.00318
Cl4 -0.00131 -0.00264 0.00040
Sc1 -0.02936 -0.01119 0.00101
Sc2 0.00005 0.00128 0.00044
Fe1 -0.00015 -0.00003 0.00010
Fe2 0.00022 0.00003 -0.00003
Br1 0.00009 -0.00010 -0.00028
Br2 -0.00030 -0.00441 0.00462
Br3 0.06972 0.01369 -0.00412
Br4 0.00177 0.00215 -0.00013
Br5 -0.00756 -0.00313 0.00036
Br6 -0.00178 -0.00240 0.00012
Br7 0.00013 -0.00013 0.00002
Br8 -0.00801 0.00261 -0.00548
Br9 -0.00014 -0.00072 0.00152
Br10 0.00032 0.00032 -0.00179
Br11 0.00006 0.00018 -0.00005
Br12 0.00006 0.00020 -0.00011
Br13 -0.00008 -0.00112 -0.00004
Br14 -0.00003 0.00017 -0.00028
Br15 0.00002 -0.00025 0.00034
Br16 -0.00013 -0.00025 0.00000
Br17 -0.00016 0.00009 0.00030
Br18 0.00020 0.00022 -0.00027
Br19 -0.00010 -0.00017 0.00009
Br20 0.00027 0.00001 0.00007
Br21 -0.00078 0.00032 0.00020
Br22 -0.00014 -0.00010 0.00023
Br23 -0.00079 0.00137 0.00032
Br24 -0.00049 -0.00018 0.00009
Tl1 0.00065 0.00028 -0.00117
Tl2 0.00092 0.00059 -0.00187
Tl3 -0.00166 -0.00044 0.00039
Tl4 0.00084 0.00078 0.00194
Tl5 0.00006 -0.00017 0.00022
Tl6 0.00093 0.00180 -0.00072
Tl7 -0.00020 0.00023 -0.00024
Tl8 -0.00440 0.00331 0.00112
Tl9 -0.00055 -0.00033 0.00134
Tl10 -0.00148 0.00001 -0.00050
Tl11 0.00099 -0.00036 0.00072
Tl12 -0.00085 0.00031 -0.00093
Tl13 -0.00316 -0.00231 -0.00086
Tl14 -0.00024 -0.00012 0.00000
Tl15 -0.00077 0.00102 0.00096
Tl16 0.00032 0.00007 -0.00004

Br3 moved by 0.00001 0.01500 0.00001; energy -267913.736862
Cl1 -0.00150 -0.00228 -0.00001
Cl2 -0.00029 0.00248 -0.00035
Cl3 0.00431 0.00619 0.00336
Cl4 0.00183 0.00349 -0.00044
Sc1 0.01129 0.01161 -0.00022
Sc2 -0.00002 -0.00390 -0.00040
Fe1 0.00013 0.00009 -0.00011
Fe2 -0.00032 -0.00029 0.00032
Br1 -0.00002 0.00007 0.00009
Br2 0.00369 0.00502 -0.00482
Br3 -0.01447 -0.04553 0.00248
Br4 0.00206 0.00462 -0.00027
Br5 0.00305 0.00079 -0.00023
Br6 -0.00227 0.00143 0.00010
Br7 0.00011 -0.00014 0.00017
Br8 -0.00069 -0.00192 -0.00009
Br9 -0.00006 0.00019 0.00097
Br10 0.00017 0.00071 -0.00302
Br11 0.00005 0.00022 -0.00013
Br12 -0.00024 -0.00009 -0.00010
Br13 0.00067 0.00153 0.00079
Br14 0.00038 0.00006 -0.00028
Br15 0.00011 -0.00016 -0.00015
Br16 -0.00012 -0.00024 0.00037
Br17 0.00009 0.00045 -0.00124
Br18 0.00008 0.00028 0.00017
Br19 -0.00009 -0.00015 -0.00001
Br20 -0.00021 -0.00019 0.00008
Br21 -0.00063 0.00207 -0.00011
Br22 0.00020 0.00010 -0.00017
Br23 -0.00037 0.00032 0.00034
Br24 0.00006 -0.00078 0.00155
Tl1 -0.00037 0.00036 -0.00183
Tl2 -0.00039 0.00050 -0.00050
Tl3 0.00075 0.00068 -0.00105
Tl4 -0.00054 0.00042 0.00036
Tl5 0.00021 -0.00056 0.00068
Tl6 -0.00001 -0.00157 -0.00026
Tl7 -0.00012 0.00026 -0.00009
Tl8 -0.00436 0.00581 0.00233
Tl9 0.00012 -0.00147 0.00057
Tl10 -0.00036 0.00023 0.00051
Tl11 0.00045 -0.00011 0.00136
Tl12 -0.00015 -0.00082 -0.00078
Tl13 0.00061 0.00142 -0.00067
Tl14 -0.00030 0.00012 -0.00002
Tl15 -0.00260 0.00847 0.00108
Tl16 0.00012 0.00023 -0.00032

Br3 moved by -0.00001 -0.01500 -0.00001; energy -267913.736858
Cl1 0.00130 0.00248 -0.00021
Cl2 0.00042 -0.00231 0.00009
Cl3 -0.00405 -0.00624 -0.00305
Cl4 -0.00203 -0.00373 0.00073
Sc1 -0.01077 -0.01157 0.00020
Sc2 0.00002 0.00388 0.00040
Fe1 -0.00013 -0.00008 0.00010
Fe2 0.00032 0.00028 -0.00031
Br1 -0.00003 0.00000 -0.00032
Br2 -0.00384 -0.00511 0.00543
Br3 0.01378 0.04560 -0.00249
Br4 -0.00187 -0.00427 0.00031
Br5 -0.00289 -0.00116 0.00019
Br6 0.00212 -0.00179 -0.00015
Br7 -0.00007 0.00007 0.00007
Br8 0.00088 0.00210 -0.00064
Br9 -0.00012 -0.00105 0.00163
Br10 0.00001 0.00016 0.00045
Br11 0.00007 0.00004 0.00000
Br12 0.00012 0.00035 -0.00004
Br13 -0.00045 -0.00171 -0.00011
Br14 -0.00032 0.00003 0.00004
Br15 0.00007 -0.00029 0.00045
Br16 -0.00006 -0.00021 -0.00008
Br17 -0.00026 0.00001 0.00094
Br18 0.00010 0.00017 -0.00045
Br19 -0.00003 -0.00011 0.00015
Br20 0.00032 -0.00007 0.00007
Br21 0.00037 -0.00190 -0.00058
Br22 -0.00025 -0.00019 0.00041
Br23 0.00018 0.00053 -0.00295
Br24 0.00014 -0.00008 0.00106
Tl1 -0.00005 0.00055 -0.00070
Tl2 0.00082 0.00044 -0.00204
Tl3 -0.00011 -0.00094 -0.00101
Tl4 -0.00010 -0.00015 0.00168
Tl5 0.00015 0.00012 -0.00019
Tl6 0.00056 0.00223 -0.00075
Tl7 -0.00023 0.00018 -0.00040
Tl8 0.00407 -0.00691 -0.00133
Tl9 0.00030 0.00056 0.00194
Tl10 -0.00008 -0.00118 0.00205
Tl11 0.00020 0.00035 0.00066
Tl12 -0.00050 0.00057 -0.00125
Tl13 -0.00116 -0.00078 -0.00033
Tl14 -0.00006 -0.00057 0.00052
Tl15 0.00291 -0.00851 -0.00003
Tl16 0.00024 0.00022 -0.00018

Br3 moved by 0.00001 0.00497 0.01415; energy -267913.737002
Cl1 -0.00588 0.00050 0.00117
Cl2 -0.00017 0.00094 -0.00039
Cl3 0.00383 0.00532 0.00127
Cl4 -0.00027 -0.00031 -0.00027
Sc1 0.00198 0.00286 0.00584
Sc2 0.00006 -0.00117 0.00086
Fe1 0.00045 -0.00079 -0.00153
Fe2 0.00065 0.00078 -0.00084
Br1 -0.00009 0.00008 0.00035
Br2 -0.00231 -0.00279 0.00098
Br3 -0.00081 -0.01252 -0.02398
Br4 0.00061 0.00138 -0.00004
Br5 0.00070 -0.00007 0.00007
Br6 -0.00070 0.00047 -0.00014
Br7 -0.00054 0.00071 0.00093
Br8 0.00421 -0.00072 0.00048
Br9 -0.00011 -0.00046 0.00130
Br10 0.00055 -0.00027 -0.00245
Br11 -0.00001 -0.00011 0.00010
Br12 0.00008 0.00079 0.00060
Br13 0.00058 0.00132 0.00031
Br14 -0.00055 -0.00014 0.00043
Br15 -0.00008 -0.00040 0.00030
Br16 -0.00024 -0.00008 0.00049
Br17 -0.00036 -0.00032 0.00220
Br18 -0.00009 0.00041 0.00153
Br19 -0.00017 -0.00003 0.00033
Br20 -0.00092 -0.00005 0.00112
Br21 -0.00021 0.00054 -0.00053
Br22 -0.00001 -0.00046 0.00057
Br23 -0.00096 0.00192 0.00048
Br24 0.00078 -0.00045 0.00150
Tl1 -0.00014 -0.00012 -0.00164
Tl2 0.00047 0.00086 -0.00124
Tl3 0.00055 -0.00056 0.00168
Tl4 -0.00035 -0.00010 0.00066
Tl5 0.00006 0.00035 -0.00013
Tl6 0.00027 -0.00012 0.00013
Tl7 -0.00022 0.00001 -0.00068
Tl8 -0.00168 0.00161 0.00164
Tl9 0.00020 -0.00088 0.00075
Tl10 0.00060 -0.00108 0.00610
Tl11 0.00025 0.00035 0.00112
Tl12 -0.00042 -0.00027 -0.00136
Tl13 0.00111 0.00058 0.00014
Tl14 -0.00020 -0.00072 -0.00054
Tl15 -0.00072 0.00269 0.00118
Tl16 0.00021 0.00050 -0.00085

Br3 moved by -0.00001 -0.00497 -0.01415; energy -267913.736999
Cl1 0.00582 -0.00033 -0.00140
Cl2 0.00031 -0.00079 0.00015
Cl3 -0.00362 -0.00540 -0.00102
Cl4 0.00013 0.00016 0.00051
Sc1 -0.00208 -0.00292 -0.00587
Sc2 -0.00006 0.00118 -0.00087
Fe1 -0.00046 0.00080 0.00154
Fe2 -0.00064 -0.00078 0.00084
Br1 0.00004 0.00000 -0.00059
Br2 0.00207 0.00263 -0.00022
Br3 0.00060 0.01296 0.02400
Br4 -0.00041 -0.00102 0.00008
Br5 -0.00056 -0.00032 -0.00010
Br6 0.00049 -0.00083 0.00010
Br7 0.00060 -0.00081 -0.00070
Br8 -0.00396 0.00087 -0.00122
Br9 -0.00008 -0.00041 0.00131
Br10 -0.00035 0.00112 -0.00016
Br11 0.00012 0.00037 -0.00024
Br12 -0.00020 -0.00053 -0.00075
Br13 -0.00036 -0.00151 0.00038
Br14 0.00059 0.00022 -0.00067
Br15 0.00025 -0.00006 -0.00001
Br16 0.00007 -0.00038 -0.00020
Br17 0.00018 0.00078 -0.00246
Br18 0.00027 0.00004 -0.00186
Br19 0.00005 -0.00023 -0.00019
Br20 0.00106 -0.00020 -0.00099
Br21 -0.00002 -0.00040 -0.00018
Br22 -0.00005 0.00038 -0.00033
Br23 0.00073 -0.00102 -0.00304
Br24 -0.00060 -0.00040 0.00111
Tl1 -0.00028 0.00105 -0.00090
Tl2 -0.00003 0.00007 -0.00131
Tl3 0.00010 0.00031 -0.00403
Tl4 -0.00028 0.00036 0.00140
Tl5 0.00030 -0.00080 0.00063
Tl6 0.00028 0.00077 -0.00114
Tl7 -0.00014 0.00044 0.00018
Tl8 0.00112 -0.00227 -0.00060
Tl9 0.00023 -0.00005 0.00180
Tl10 -0.00102 0.00003 -0.00325
Tl11 0.00039 -0.00011 0.00092
Tl12 -0.00022 0.00002 -0.00069
Tl13 -0.00163 0.00007 -0.00114
Tl14 -0.00015 0.00028 0.00104
Tl15 0.00125 -0.00329 -0.00020
Tl16 0.00015 -0.00006 0.00035

Br9 moved by 0.01500 -0.00001 -0.00001; energy -267913.736969
Cl1 -0.00047 0.00057 0.00036
Cl2 0.00637 -0.00012 0.00022
Cl3 -0.00021 -0.00047 0.00013
Cl4 0.00018 -0.00018 0.00002
Sc1 0.00078 -0.00043 0.00061
Sc2 -0.00129 -0.00004 0.00045
Fe1 0.00073 0.00053 -0.00041
Fe2 -0.00066 0.00070 -0.00024
Br1 -0.00016 -0.00001 0.00000
Br2 -0.00013 0.00229 -0.00101
Br3 -0.00006 0.00021 0.00000
Br4 0.00068 0.00022 -0.00071
Br5 -0.00013 -0.00010 0.00043
Br6 0.00059 0.00009 0.00078
Br7 -0.00017 -0.00243 0.00183
Br8 -0.00002 0.00009 -0.00040
Br9 -0.03085 -0.00064 0.00192
Br10 0.00002 0.00045 -0.00136
Br11 0.00023 0.00011 -0.00003
Br12 -0.00021 0.00040 -0.00012
Br13 0.00100 -0.00141 -0.00044
Br14 0.00012 0.00005 0.00001
Br15 0.00046 -0.00024 -0.00031
Br16 -0.00027 -0.00032 -0.00022
Br17 0.00068 0.00018 0.00029
Br18 0.00015 0.00018 -0.00013
Br19 0.00829 -0.00044 -0.00183
Br20 -0.00024 -0.00068 -0.00053
Br21 0.00009 0.00011 -0.00056
Br22 0.00144 0.00155 0.00140
Br23 -0.00005 0.00045 -0.00138
Br24 0.00191 -0.00065 0.00138
Tl1 0.00033 0.00083 -0.00107
Tl2 0.00097 -0.00091 -0.00149
Tl3 -0.00021 -0.00013 -0.00106
Tl4 -0.00036 0.00012 0.00096
Tl5 0.00041 -0.00049 0.00005
Tl6 0.00108 0.00046 0.00024
Tl7 0.00045 0.00005 -0.00077
Tl8 0.00000 0.00006 0.00082
Tl9 0.00027 -0.00060 0.00143
Tl10 -0.00018 -0.00038 0.00114
Tl11 0.00026 0.00013 0.00099
Tl12 0.00943 0.00104 -0.00166
Tl13 -0.00061 0.00056 -0.00099
Tl14 -0.00041 -0.00017 0.00026
Tl15 -0.00001 -0.00059 0.00071
Tl16 -0.00020 0.00000 0.00028

Br9 moved by -0.01500 0.00001 0.00001; energy -267913.736969
Cl1 0.00033 -0.00041 -0.00060
Cl2 -0.00616 0.00026 -0.00034
Cl3 0.00036 0.00033 0.00011
Cl4 -0.00032 0.00003 0.00023
Sc1 -0.00078 0.00042 -0.00062
Sc2 0.00131 0.00000 -0.00049
Fe1 -0.00073 -0.00052 0.00042
Fe2 0.00068 -0.00067 0.00028
Br1 0.00011 0.00009 -0.00024
Br2 -0.00009 -0.00246 0.00172
Br3 -0.00014 0.00015 0.00004
Br4 -0.00048 0.00014 0.00078
Br5 0.00033 -0.00025 -0.00047
Br6 -0.00081 -0.00045 -0.00082
Br7 0.00024 0.00237 -0.00160
Br8 0.00026 0.00007 -0.00030
Br9 0.03128 -0.00011 0.00075
Br10 0.00017 0.00041 -0.00124
Br11 -0.00011 0.00014 -0.00012
Br12 0.00011 -0.00015 -0.00002
Br13 -0.00077 0.00128 0.00116
Br14 -0.00008 0.00003 -0.00025
Br15 -0.00030 -0.00022 0.00060
Br16 0.00009 -0.00014 0.00051
Br17 -0.00085 0.00028 -0.00060
Br18 0.00002 0.00027 -0.00016
Br19 -0.00827 0.00020 0.00180
Br20 0.00035 0.00041 0.00067
Br21 -0.00034 0.00003 -0.00014
Br22 -0.00153 -0.00165 -0.00119
Br23 -0.00014 0.00041 -0.00123
Br24 -0.00172 -0.00021 0.00123
Tl1 -0.00072 0.00018 -0.00146
Tl2 -0.00047 0.00173 -0.00106
Tl3 0.00085 -0.00012 -0.00099
Tl4 -0.00028 0.00013 0.00108
Tl5 -0.00006 0.00005 0.00044
Tl6 -0.00053 0.00017 -0.00126
Tl7 -0.00081 0.00041 0.00027
Tl8 -0.00057 -0.00070 0.00019
Tl9 0.00016 -0.00033 0.00111
Tl10 -0.00025 -0.00056 0.00140
Tl11 0.00039 0.00011 0.00105
Tl12 -0.01094 -0.00135 -0.00037
Tl13 0.00006 0.00008 -0.00003
Tl14 0.00004 -0.00029 0.00025
Tl15 0.00056 -0.00005 0.00029
Tl16 0.00057 0.00046 -0.00078

Br9 moved by 0.00001 0.01500 0.00001; energy -267913.737061
Cl1 -0.00061 0.00132 0.00071
Cl2 -0.00086 -0.00070 -0.00078
Cl3 0.00034 0.00047 -0.00031
Cl4 -0.00003 -0.00021 0.00014
Sc1 0.00056 -0.00232 0.00109
Sc2 -0.00044 0.00161 -0.00008
Fe1 -0.00092 -0.00186 0.00109
Fe2 0.00041 0.00127 -0.00026
Br1 0.00012 0.00049 -0.00058
Br2 0.00137 0.00457 -0.00218
Br3 0.00019 0.00080 -0.00022
Br4 0.00035 -0.00017 0.00011
Br5 0.00022 0.00010 -0.00085
Br6 0.00085 -0.00029 0.00159
Br7 -0.00099 0.00509 -0.00337
Br8 0.00004 0.00052 -0.00073
Br9 -0.00053 -0.01836 0.01039
Br10 0.00012 0.00024 -0.00107
Br11 0.00007 0.00003 -0.00005
Br12 -0.00024 0.00048 -0.00046
Br13 0.00083 -0.00085 0.00060
Br14 0.00047 -0.00024 -0.00025
Br15 -0.00033 -0.00062 0.00122
Br16 -0.00017 -0.00013 -0.00065
Br17 -0.00023 -0.00007 -0.00006
Br18 -0.00026 0.00079 -0.00040
Br19 0.00110 -0.00123 -0.00031
Br20 0.00038 0.00102 0.00083
Br21 -0.00076 -0.00029 -0.00058
Br22 -0.00130 -0.00079 0.00080
Br23 -0.00012 0.00056 -0.00175
Br24 0.00034 0.00491 0.00149
Tl1 -0.00100 0.00043 -0.00122
Tl2 -0.00005 0.00314 -0.00112
Tl3 0.00040 -0.00104 -0.00168
Tl4 -0.00036 0.00001 0.00179
Tl5 0.00006 -0.00052 -0.00033
Tl6 0.00032 0.00206 -0.00401
Tl7 -0.00052 0.00146 -0.00176
Tl8 0.00003 -0.00059 -0.00025
Tl9 0.00025 -0.00049 0.00167
Tl10 -0.00022 -0.00047 0.00152
Tl11 0.00030 0.00028 0.00081
Tl12 0.00086 0.00089 -0.00075
Tl13 -0.00047 -0.00036 -0.00074
Tl14 -0.00003 -0.00011 0.00058
Tl15 0.00019 -0.00034 0.00093
Tl16 0.00027 -0.00048 -0.00057

Br9 moved by -0.00001 -0.01500 -0.00001; energy -267913.737073
Cl1 0.00046 -0.00116 -0.00094
Cl2 0.00101 0.00086 0.00051
Cl3 -0.00020 -0.00061 0.00056
Cl4 -0.00011 0.00005 0.00010
Sc1 -0.00056 0.00231 -0.00112
Sc2 0.00044 -0.00157 0.00010
Fe1 0.00091 0.00187 -0.00106
Fe2 -0.00042 -0.00130 0.00025
Br1 -0.00017 -0.00041 0.00033
Br2 -0.00167 -0.00484 0.00295
Br3 -0.00039 -0.00044 0.00027
Br4 -0.00014 0.00053 -0.00008
Br5 -0.00002 -0.00045 0.00082
Br6 -0.00104 -0.00007 -0.00161
Br7 0.00099 -0.00505 0.00351
Br8 0.00019 -0.00037 0.00003
Br9 0.00008 0.01758 -0.00779
Br10 0.00007 0.00062 -0.00154
Br11 0.00005 0.00023 -0.00009
Br12 0.00013 -0.00024 0.00031
Br13 -0.00058 0.00067 0.00011
Br14 -0.00042 0.00032 0.00002
Br15 0.00051 0.00017 -0.00094
Br16 -0.00001 -0.00034 0.00093
Br17 0.00006 0.00053 -0.00022
Br18 0.00043 -0.00033 0.00010
Br19 -0.00122 0.00096 0.00048
Br20 -0.00026 -0.00128 -0.00070
Br21 0.00051 0.00044 -0.00014
Br22 0.00127 0.00074 -0.00057
Br23 -0.00007 0.00030 -0.00085
Br24 -0.00011 -0.00576 0.00112
Tl1 0.00068 0.00070 -0.00132
Tl2 0.00067 -0.00253 -0.00143
Tl3 0.00023 0.00079 -0.00036
Tl4 -0.00028 0.00024 0.00026
Tl5 0.00030 0.00007 0.00083
Tl6 0.00025 -0.00143 0.00305
Tl7 0.00016 -0.00100 0.00123
Tl8 -0.00058 -0.00004 0.00126
Tl9 0.00018 -0.00045 0.00088
Tl10 -0.00022 -0.00047 0.00101
Tl11 0.00034 -0.00003 0.00123
Tl12 -0.00151 -0.00112 -0.00129
Tl13 -0.00009 0.00102 -0.00029
Tl14 -0.00033 -0.00032 -0.00008
Tl15 0.00037 -0.00032 0.00008
Tl16 0.00008 0.00092 0.00009

Br9 moved by 0.00001 0.00497 0.01415; energy -267913.737052
Cl1 -0.00019 -0.00006 -0.00038
Cl2 0.00254 -0.00050 -0.00028
Cl3 -0.00106 -0.00254 0.00068
Cl4 0.00023 0.00068 0.00087
Sc1 0.00013 0.00143 0.00065
Sc2 -0.00108 -0.00106 0.00046
Fe1 0.00002 0.00106 0.00021
Fe2 0.00052 -0.00117 -0.00016
Br1 -0.00015 -0.00017 0.00052
Br2 -0.00053 -0.00067 -0.00058
Br3 -0.00022 0.00008 0.00004
Br4 -0.00095 0.00029 0.00018
Br5 0.00060 -0.00174 -0.00087
Br6 0.00177 0.00135 0.00175
Br7 0.00055 -0.00119 -0.00021
Br8 0.00023 -0.00015 0.00026
Br9 0.00017 0.00223 -0.02314
Br10 0.00005 0.00059 -0.00011
Br11 -0.00006 0.00076 0.00063
Br12 0.00087 -0.00203 0.00065
Br13 0.00064 -0.00011 -0.00048
Br14 -0.00122 0.00049 0.00078
Br15 -0.00095 0.00065 0.00077
Br16 -0.00050 -0.00167 -0.00054
Br17 0.00053 0.00045 0.00009
Br18 0.00018 0.00008 -0.00002
Br19 -0.00357 -0.00056 0.00099
Br20 0.00013 -0.00021 -0.00006
Br21 0.00146 0.00053 0.00069
Br22 -0.00072 -0.00023 -0.00037
Br23 -0.00003 0.00005 -0.00046
Br24 0.00009 0.00151 0.00077
Tl1 -0.00036 0.00017 0.00073
Tl2 0.00001 0.00123 0.00092
Tl3 0.00032 0.00001 -0.00024
Tl4 -0.00031 0.00077 -0.00030
Tl5 -0.00009 -0.00105 -0.00063
Tl6 0.00051 0.00101 0.00891
Tl7 -0.00022 0.00166 0.00755
Tl8 0.00022 -0.00138 -0.00047
Tl9 0.00009 -0.00034 -0.00016
Tl10 -0.00007 -0.00058 -0.00004
Tl11 0.00023 -0.00068 -0.00079
Tl12 0.00027 0.00056 0.00132
Tl13 -0.00058 -0.00009 -0.00022
Tl14 -0.00020 0.00037 -0.00008
Tl15 0.00033 0.00031 0.00032
Tl16 0.00039 -0.00012 -0.00012

Br9 moved by -0.00001 -0.00497 -0.01415; energy -267913.737020
Cl1 0.00005 0.00020 0.00012
Cl2 -0.00237 0.00064 -0.00001
Cl3 0.00118 0.00235 -0.00044
Cl4 -0.00037 -0.00083 -0.00063
Sc1 -0.00012 -0.00142 -0.00060
Sc2 0.00108 0.00107 -0.00041
Fe1 0.00000 -0.00106 -0.00026
Fe2 -0.00052 0.00116 0.00012
Br1 0.00010 0.00025 -0.00074
Br2 0.00030 0.00055 0.00125
Br3 0.00001 0.00029 -0.00001
Br4 0.00113 0.00007 -0.00013
Br5 -0.00039 0.00135 0.00082
Br6 -0.00192 -0.00167 -0.00174
Br7 -0.00050 0.00108 0.00048
Br8 0.00001 0.00030 -0.00097
Br9 -0.00068 -0.00307 0.02568
Br10 0.00014 0.00027 -0.00249
Br11 0.00017 -0.00050 -0.00076
Br12 -0.00100 0.00233 -0.00079
Br13 -0.00040 -0.00005 0.00117
Br14 0.00130 -0.00041 -0.00101
Br15 0.00115 -0.00112 -0.00050
Br16 0.00033 0.00124 0.00084
Br17 -0.00072 0.00001 -0.00038
Br18 -0.00001 0.00038 -0.00027
Br19 0.00350 0.00031 -0.00081
Br20 -0.00002 -0.00004 0.00021
Br21 -0.00167 -0.00036 -0.00139
Br22 0.00066 0.00016 0.00063
Br23 -0.00016 0.00081 -0.00215
Br24 0.00008 -0.00238 0.00183
Tl1 -0.00004 0.00081 -0.00328
Tl2 0.00046 -0.00036 -0.00344
Tl3 0.00032 -0.00027 -0.00180
Tl4 -0.00033 -0.00051 0.00234
Tl5 0.00046 0.00061 0.00113
Tl6 0.00011 -0.00053 -0.00936
Tl7 -0.00010 -0.00109 -0.00861
Tl8 -0.00076 0.00073 0.00149
Tl9 0.00034 -0.00059 0.00269
Tl10 -0.00036 -0.00036 0.00258
Tl11 0.00041 0.00093 0.00282
Tl12 -0.00091 -0.00081 -0.00336
Tl13 0.00002 0.00074 -0.00078
Tl14 -0.00016 -0.00082 0.00057
Tl15 0.00023 -0.00096 0.00071
Tl16 -0.00003 0.00056 -0.00040

Br11 moved by 0.01500 -0.00001 -0.00001; energy -267913.736896
Cl1 0.00004 0.00001 -0.00010
Cl2 -0.00005 0.00013 -0.00022
Cl3 0.00039 -0.00062 -0.00030
Cl4 -0.00047 0.00004 -0.00031
Sc1 -0.00030 0.00046 -0.00013
Sc2 0.00062 -0.00028 0.00035
Fe1 -0.00088 0.00076 0.00018
Fe2 0.00772 -0.00820 -0.00651
Br1 0.00024 -0.00056 -0.00032
Br2 -0.00006 -0.00012 0.00041
Br3 -0.00011 0.00017 -0.00004
Br4 -0.00002 0.00036 -0.00019
Br5 0.00015 -0.00021 -0.00013
Br6 -0.00032 0.00008 0.00093
Br7 0.00023 -0.00029 0.00031
Br8 0.00050 -0.00041 -0.00004
Br9 0.00008 -0.00042 0.00118
Br10 0.00844 0.00160 -0.00552
Br11 -0.04086 0.01380 0.00820
Br12 0.00004 -0.00010 -0.00006
Br13 -0.00001 -0.00003 0.00026
Br14 0.00120 -0.00563 0.00044
Br15 0.01375 -0.00196 -0.00704
Br16 0.00055 0.00004 0.00026
Br17 0.00126 0.00514 0.00293
Br18 0.00132 -0.00140 0.00060
Br19 0.00009 -0.00071 -0.00042
Br20 0.00130 -0.00146 0.00054
Br21 -0.00025 0.00034 -0.00024
Br22 -0.00185 0.00055 0.00057
Br23 -0.00039 0.00011 -0.00127
Br24 -0.00006 -0.00024 0.00024
Tl1 -0.00045 0.00062 -0.00138
Tl2 0.00018 0.00029 -0.00081
Tl3 0.00063 -0.00013 -0.00131
Tl4 -0.00047 0.00046 0.00102
Tl5 0.00321 0.00082 0.00338
Tl6 0.00014 0.00015 -0.00037
Tl7 -0.00117 0.00065 -0.00019
Tl8 -0.00039 -0.00046 0.00070
Tl9 0.00049 -0.00127 0.00111
Tl10 -0.00017 -0.00113 0.00179
Tl11 0.00334 -0.00246 0.00390
Tl12 -0.00008 -0.00020 -0.00124
Tl13 -0.00018 0.00038 -0.00048
Tl14 0.00056 0.00002 0.00033
Tl15 0.00040 -0.00026 0.00066
Tl16 0.00160 0.00157 -0.00168

Br11 moved by -0.01500 0.00001 0.00001; energy -267913.736894
Cl1 -0.00018 0.00015 -0.00015
Cl2 0.00019 0.00002 -0.00003
Cl3 -0.00025 0.00046 0.00053
Cl4 0.00032 -0.00020 0.00059
Sc1 0.00030 -0.00046 0.00014
Sc2 -0.00063 0.00028 -0.00036
Fe1 0.00088 -0.00074 -0.00017
Fe2 -0.00768 0.00837 0.00669
Br1 -0.00028 0.00063 0.00009
Br2 -0.00018 -0.00003 0.00029
Br3 -0.00010 0.00019 0.00009
Br4 0.00022 0.00000 0.00023
Br5 0.00006 -0.00015 0.00008
Br6 0.00012 -0.00044 -0.00099
Br7 -0.00018 0.00021 -0.00007
Br8 -0.00027 0.00058 -0.00067
Br9 -0.00027 -0.00044 0.00143
Br10 -0.00811 -0.00072 0.00281
Br11 0.04096 -0.01381 -0.00860
Br12 -0.00016 0.00036 -0.00008
Br13 0.00025 -0.00013 0.00045
Br14 -0.00110 0.00571 -0.00066
Br15 -0.01381 0.00161 0.00755
Br16 -0.00072 -0.00050 0.00003
Br17 -0.00147 -0.00465 -0.00321
Br18 -0.00115 0.00184 -0.00088
Br19 -0.00021 0.00043 0.00055
Br20 -0.00117 0.00116 -0.00039
Br21 0.00002 -0.00018 -0.00045
Br22 0.00179 -0.00064 -0.00046
Br23 0.00020 0.00075 -0.00133
Br24 0.00026 -0.00062 0.00236
Tl1 0.00002 0.00031 -0.00115
Tl2 0.00024 0.00065 -0.00173
Tl3 0.00001 -0.00013 -0.00073
Tl4 -0.00018 -0.00020 0.00102
Tl5 -0.00248 -0.00125 -0.00266
Tl6 0.00041 0.00050 -0.00064
Tl7 0.00080 -0.00022 -0.00030
Tl8 -0.00016 -0.00018 0.00032
Tl9 -0.00007 0.00032 0.00141
Tl10 -0.00025 0.00020 0.00073
Tl11 -0.00302 0.00282 -0.00210
Tl12 -0.00055 -0.00004 -0.00079
Tl13 -0.00038 0.00027 -0.00053
Tl14 -0.00092 -0.00046 0.00016
Tl15 0.00016 -0.00039 0.00036
Tl16 -0.00128 -0.00121 0.00126

Br11 moved by 0.00001 0.01500 0.00001; energy -267913.736835
Cl1 -0.00016 0.00024 -0.00004
Cl2 0.00004 0.00028 0.00071
Cl3 -0.00052 0.00091 0.00096
Cl4 -0.00018 -0.00037 -0.00108
Sc1 0.00009 -0.00049 -0.00036
Sc2 0.00000 0.00053 -0.00160
Fe1 0.00091 -0.00151 -0.00022
Fe2 -0.00678 0.02405 0.01828
Br1 -0.00034 0.00012 -0.00044
Br2 -0.00006 -0.00026 0.00062
Br3 -0.00015 0.00027 -0.00026
Br4 0.00018 -0.00003 0.00079
Br5 0.00014 -0.00020 0.00009
Br6 0.00004 -0.00024 0.00009
Br7 -0.00006 0.00086 -0.00024
Br8 0.00020 0.00019 -0.00063
Br9 -0.00011 -0.00053 0.00200
Br10 -0.00023 -0.00066 -0.00137
Br11 0.01413 -0.04933 -0.02403
Br12 0.00017 0.00091 0.00007
Br13 0.00011 -0.00001 0.00085
Br14 -0.00684 0.01327 -0.00252
Br15 -0.00569 -0.00220 0.00188
Br16 0.00007 0.00165 0.00030
Br17 0.00686 0.00790 0.00466
Br18 -0.00227 0.00318 -0.00141
Br19 -0.00063 0.00246 0.00196
Br20 0.00135 0.00026 -0.00047
Br21 0.00061 0.00052 0.00182
Br22 0.00072 -0.00323 0.00271
Br23 0.00045 0.00157 -0.00180
Br24 -0.00018 -0.00007 -0.00111
Tl1 -0.00007 -0.00049 -0.00150
Tl2 0.00044 0.00127 -0.00176
Tl3 0.00031 0.00000 -0.00068
Tl4 -0.00005 -0.00068 0.00124
Tl5 0.00135 0.00115 0.00115
Tl6 0.00022 0.00046 -0.00112
Tl7 0.00025 -0.00067 -0.00051
Tl8 -0.00024 -0.00011 0.00033
Tl9 0.00008 -0.00077 0.00118
Tl10 -0.00121 -0.00088 0.00280
Tl11 -0.00166 0.00191 0.00051
Tl12 -0.00078 -0.00027 -0.00233
Tl13 -0.00039 0.00014 -0.00021
Tl14 -0.00081 -0.00255 0.00059
Tl15 0.00021 -0.00060 0.00018
Tl16 0.00050 0.00200 -0.00006

Br11 moved by -0.00001 -0.01500 -0.00001; energy -267913.736838
Cl1 0.00002 -0.00009 -0.00021
Cl2 0.00011 -0.00012 -0.00095
Cl3 0.00067 -0.00109 -0.00074
Cl4 0.00005 0.00021 0.00136
Sc1 -0.00009 0.00051 0.00037
Sc2 0.00000 -0.00057 0.00158
Fe1 -0.00092 0.00151 0.00023
Fe2 0.00617 -0.02279 -0.01671
Br1 0.00029 -0.00003 0.00021
Br2 -0.00018 0.00010 0.00009
Br3 -0.00005 0.00009 0.00031
Br4 0.00002 0.00041 -0.00076
Br5 0.00007 -0.00017 -0.00013
Br6 -0.00024 -0.00012 -0.00012
Br7 0.00012 -0.00094 0.00048
Br8 0.00004 -0.00005 -0.00007
Br9 -0.00008 -0.00033 0.00060
Br10 0.00039 0.00152 -0.00121
Br11 -0.01331 0.04820 0.02225
Br12 -0.00029 -0.00066 -0.00021
Br13 0.00012 -0.00014 -0.00014
Br14 0.00669 -0.01284 0.00227
Br15 0.00590 0.00170 -0.00163
Br16 -0.00025 -0.00212 -0.00001
Br17 -0.00690 -0.00730 -0.00483
Br18 0.00251 -0.00282 0.00117
Br19 0.00051 -0.00271 -0.00182
Br20 -0.00126 -0.00051 0.00061
Br21 -0.00087 -0.00037 -0.00257
Br22 -0.00078 0.00313 -0.00258
Br23 -0.00064 -0.00072 -0.00081
Br24 0.00037 -0.00080 0.00376
Tl1 -0.00036 0.00142 -0.00105
Tl2 -0.00001 -0.00035 -0.00077
Tl3 0.00033 -0.00026 -0.00137
Tl4 -0.00058 0.00093 0.00080
Tl5 -0.00100 -0.00164 -0.00066
Tl6 0.00033 0.00017 0.00011
Tl7 -0.00061 0.00113 0.00001
Tl8 -0.00031 -0.00053 0.00067
Tl9 0.00038 -0.00022 0.00131
Tl10 0.00079 -0.00001 -0.00027
Tl11 0.00227 -0.00169 0.00152
Tl12 0.00014 0.00003 0.00030
Tl13 -0.00017 0.00052 -0.00081
Tl14 0.00045 0.00210 -0.00009
Tl15 0.00035 -0.00005 0.00084
Tl16 -0.00021 -0.00165 -0.00035

Br11 moved by 0.00001 0.00497 0.01415; energy -267913.736630
Cl1 -0.00018 0.00024 0.00039
Cl2 0.00011 0.00084 0.00138
Cl3 -0.00060 0.00103 0.00121
Cl4 0.00030 -0.00116 0.00571
Sc1 0.00005 -0.00011 -0.00140
Sc2 0.00005 -0.00079 -0.00316
Fe1 0.00083 -0.00081 0.00089
Fe2 -0.00963 0.02863 0.03115
Br1 -0.00035 0.00003 -0.00118
Br2 0.00001 -0.00039 0.00113
Br3 -0.00014 0.00015 0.00012
Br4 0.00009 0.00008 0.00096
Br5 0.00009 -0.00027 0.00030
Br6 -0.00006 -0.00019 0.00106
Br7 -0.00007 0.00050 -0.00015
Br8 0.00023 -0.00038 -0.00006
Br9 -0.00005 -0.00044 0.00222
Br10 -0.00171 -0.00030 -0.00029
Br11 0.01290 -0.03905 -0.06760
Br12 0.00001 0.00052 -0.00043
Br13 -0.00003 -0.00012 0.00166
Br14 -0.00248 0.00456 -0.00415
Br15 -0.00880 -0.00020 0.00281
Br16 -0.00053 0.00016 0.00001
Br17 0.00600 0.00710 0.00240
Br18 -0.00049 0.00067 -0.00069
Br19 -0.00070 0.00252 0.00201
Br20 0.00005 -0.00050 -0.00015
Br21 0.00068 0.00090 0.00255
Br22 0.00100 -0.00094 0.01735
Br23 0.00064 0.00153 -0.00185
Br24 0.00005 -0.00067 0.00133
Tl1 -0.00004 -0.00009 -0.00207
Tl2 0.00103 0.00091 -0.00243
Tl3 0.00014 0.00023 -0.00120
Tl4 -0.00032 -0.00033 0.00148
Tl5 0.00482 0.00091 0.00434
Tl6 0.00013 0.00021 -0.00151
Tl7 0.00022 -0.00067 -0.00010
Tl8 -0.00025 0.00013 -0.00037
Tl9 0.00067 -0.00168 0.00091
Tl10 -0.00047 0.00079 0.00229
Tl11 0.00032 0.00034 0.00267
Tl12 -0.00111 -0.00093 -0.00265
Tl13 -0.00040 0.00082 -0.00114
Tl14 -0.00055 -0.00181 0.00113
Tl15 0.00023 -0.00072 -0.00019
Tl16 -0.00172 -0.00126 0.00329

Br11 moved by -0.00001 -0.00497 -0.01415; energy -267913.736646
Cl1 0.00004 -0.00009 -0.00064
Cl2 0.00003 -0.00068 -0.00163
Cl3 0.00075 -0.00121 -0.00099
Cl4 -0.00045 0.00107 -0.00562
Sc1 -0.00006 0.00012 0.00141
Sc2 -0.00005 0.00078 0.00316
Fe1 -0.00081 0.00079 -0.00090
Fe2 0.00868 -0.02620 -0.02916
Br1 0.00030 0.00005 0.00097
Br2 -0.00025 0.00024 -0.00042
Br3 -0.00007 0.00021 -0.00007
Br4 0.00011 0.00029 -0.00092
Br5 0.00011 -0.00010 -0.00035
Br6 -0.00014 -0.00017 -0.00111
Br7 0.00013 -0.00057 0.00038
Br8 0.00000 0.00053 -0.00064
Br9 -0.00013 -0.00042 0.00038
Br10 0.00191 0.00117 -0.00229
Br11 -0.01190 0.03684 0.06523
Br12 -0.00012 -0.00026 0.00030
Br13 0.00026 -0.00003 -0.00097
Br14 0.00255 -0.00451 0.00388
Br15 0.00885 -0.00028 -0.00253
Br16 0.00036 -0.00060 0.00028
Br17 -0.00607 -0.00652 -0.00266
Br18 0.00063 -0.00019 0.00039
Br19 0.00058 -0.00276 -0.00184
Br20 0.00007 0.00026 0.00028
Br21 -0.00096 -0.00079 -0.00334
Br22 -0.00103 0.00084 -0.01660
Br23 -0.00084 -0.00068 -0.00075
Br24 0.00014 -0.00019 0.00125
Tl1 -0.00038 0.00101 -0.00046
Tl2 -0.00059 0.00003 -0.00010
Tl3 0.00050 -0.00048 -0.00084
Tl4 -0.00031 0.00059 0.00055
Tl5 -0.00432 -0.00138 -0.00383
Tl6 0.00042 0.00043 0.00050
Tl7 -0.00058 0.00112 -0.00040
Tl8 -0.00031 -0.00078 0.00138
Tl9 -0.00022 0.00071 0.00159
Tl10 0.00004 -0.00171 0.00024
Tl11 0.00028 -0.00007 -0.00066
Tl12 0.00046 0.00068 0.00061
Tl13 -0.00016 -0.00018 0.00014
Tl14 0.00018 0.00135 -0.00063
Tl15 0.00033 0.00008 0.00120
Tl16 0.00203 0.00164 -0.00377

Br15 moved by 0.01500 -0.00001 -0.00001; energy -267913.736737
Cl1 -0.00010 0.00006 -0.00019
Cl2 -0.00016 -0.00014 -0.00012
Cl3 0.00017 -0.00010 0.00010
Cl4 -0.00031 -0.00017 0.00012
Sc1 -0.00027 0.00002 0.00000
Sc2 0.00022 0.00007 -0.00015
Fe1 -0.00011 -0.00081 -0.00050
Fe2 0.02305 0.00823 0.00010
Br1 0.00046 0.00122 0.00021
Br2 0.00002 -0.00023 0.00054
Br3 -0.00003 0.00020 -0.00016
Br4 0.00014 0.00021 0.00017
Br5 0.00018 0.00000 -0.00038
Br6 -0.00021 -0.00017 0.00017
Br7 0.00078 -0.00061 -0.00054
Br8 0.00020 0.00012 -0.00042
Br9 0.00029 -0.00085 0.00034
Br10 0.00086 0.00029 -0.00061
Br11 0.01395 -0.00573 -0.00752
Br12 0.00058 -0.00003 0.00046
Br13 0.00007 0.00008 0.00062
Br14 0.00102 0.00566 -0.00509
Br15 -0.06253 -0.01101 0.00279
Br16 -0.00157 -0.00192 0.00028
Br17 0.00358 0.00181 -0.00046
Br18 0.00158 0.00198 -0.00024
Br19 0.00129 0.00676 0.00407
Br20 0.00130 0.00225 -0.00017
Br21 -0.00027 0.00016 -0.00032
Br22 0.00990 -0.00293 0.00672
Br23 -0.00003 0.00078 -0.00153
Br24 -0.00009 -0.00035 0.00171
Tl1 0.00049 0.00022 -0.00122
Tl2 0.00142 0.00013 0.00072
Tl3 -0.00036 0.00028 -0.00069
Tl4 0.00018 -0.00023 0.00089
Tl5 0.00111 0.00187 0.00006
Tl6 0.00028 0.00024 -0.00030
Tl7 0.00079 -0.00081 -0.00053
Tl8 -0.00043 -0.00020 0.00037
Tl9 -0.00053 -0.00017 0.00110
Tl10 -0.00096 -0.00054 0.00195
Tl11 0.00187 0.00035 -0.00060
Tl12 -0.00137 -0.00066 -0.00190
Tl13 -0.00015 0.00029 -0.00051
Tl14 -0.00081 -0.00155 0.00042
Tl15 0.00031 -0.00034 0.00053
Tl16 0.00423 -0.00373 -0.00029

Br15 moved by -0.01500 0.00001 0.00001; energy -267913.736748
Cl1 -0.00004 0.00010 -0.00005
Cl2 0.00029 0.00028 -0.00013
Cl3 -0.00002 -0.00005 0.00014
Cl4 0.00016 0.00002 0.00013
Sc1 0.00025 -0.00003 0.00000
Sc2 -0.00021 -0.00007 0.00015
Fe1 0.00010 0.00081 0.00050
Fe2 -0.02051 -0.00701 -0.00018
Br1 -0.00050 -0.00115 -0.00044
Br2 -0.00024 0.00008 0.00016
Br3 -0.00017 0.00016 0.00020
Br4 0.00006 0.00015 -0.00013
Br5 0.00003 -0.00035 0.00031
Br6 0.00001 -0.00019 -0.00020
Br7 -0.00072 0.00053 0.00077
Br8 0.00004 0.00004 -0.00028
Br9 -0.00047 -0.00001 0.00228
Br10 -0.00067 0.00058 -0.00203
Br11 -0.01361 0.00588 0.00714
Br12 -0.00069 0.00029 -0.00060
Br13 0.00017 -0.00024 0.00009
Br14 -0.00100 -0.00554 0.00482
Br15 0.06002 0.00965 -0.00234
Br16 0.00141 0.00148 0.00001
Br17 -0.00370 -0.00134 0.00016
Br18 -0.00143 -0.00157 -0.00005
Br19 -0.00144 -0.00697 -0.00389
Br20 -0.00118 -0.00253 0.00032
Br21 0.00003 0.00000 -0.00039
Br22 -0.00974 0.00279 -0.00630
Br23 -0.00016 0.00008 -0.00108
Br24 0.00028 -0.00051 0.00089
Tl1 -0.00092 0.00070 -0.00132
Tl2 -0.00100 0.00081 -0.00325
Tl3 0.00100 -0.00054 -0.00136
Tl4 -0.00081 0.00048 0.00116
Tl5 -0.00104 -0.00239 0.00041
Tl6 0.00027 0.00041 -0.00071
Tl7 -0.00116 0.00128 0.00003
Tl8 -0.00012 -0.00045 0.00065
Tl9 0.00096 -0.00074 0.00145
Tl10 0.00052 -0.00040 0.00060
Tl11 -0.00123 -0.00010 0.00262
Tl12 0.00072 0.00041 -0.00015
Tl13 -0.00041 0.00036 -0.00050
Tl14 0.00046 0.00110 0.00009
Tl15 0.00025 -0.00031 0.00049
Tl16 -0.00381 0.00402 -0.00019

Br15 moved by 0.00001 0.01500 0.00001; energy -267913.736859
Cl1 -0.00009 0.00016 -0.00019
Cl2 -0.00019 -0.00028 -0.00022
Cl3 0.00009 -0.00011 0.00003
Cl4 -0.00024 -0.00010 0.00015
Sc1 -0.00031 -0.00019 0.00026
Sc2 0.00014 0.00014 -0.00017
Fe1 0.00033 -0.00297 -0.00016
Fe2 0.00764 0.01016 0.00005
Br1 0.00060 0.00166 0.00034
Br2 0.00012 -0.00008 0.00027
Br3 -0.00008 0.00025 -0.00018
Br4 0.00008 0.00016 0.00018
Br5 0.00025 0.00004 -0.00069
Br6 -0.00011 -0.00013 0.00017
Br7 -0.00069 0.00229 0.00056
Br8 0.00030 0.00017 -0.00055
Br9 -0.00010 -0.00083 0.00238
Br10 0.00005 0.00013 -0.00096
Br11 -0.00175 -0.00180 0.00067
Br12 -0.00034 0.00202 -0.00034
Br13 0.00015 -0.00001 0.00064
Br14 0.00521 0.00696 -0.00644
Br15 -0.01058 -0.04558 0.00192
Br16 0.00161 0.00364 -0.00005
Br17 0.00147 0.00044 -0.00030
Br18 -0.00167 0.00185 -0.00005
Br19 0.00491 0.00754 0.00467
Br20 0.00165 0.00283 -0.00051
Br21 -0.00006 -0.00004 -0.00033
Br22 -0.00128 -0.00186 0.00005
Br23 -0.00005 0.00099 -0.00166
Br24 0.00018 -0.00032 -0.00026
Tl1 -0.00026 -0.00050 -0.00166
Tl2 0.00017 0.00106 -0.00190
Tl3 0.00038 -0.00037 -0.00075
Tl4 -0.00016 -0.00036 0.00108
Tl5 0.00086 0.00057 0.00004
Tl6 0.00014 0.00061 -0.00069
Tl7 -0.00314 0.00802 0.00054
Tl8 -0.00035 -0.00030 0.00042
Tl9 0.00002 -0.00066 0.00079
Tl10 -0.00083 -0.00026 0.00191
Tl11 0.00065 0.00076 0.00068
Tl12 -0.00064 0.00021 -0.00156
Tl13 -0.00024 0.00002 -0.00018
Tl14 -0.00049 -0.00185 0.00043
Tl15 0.00034 -0.00031 0.00065
Tl16 -0.00369 0.00620 0.00091

Br15 moved by -0.00001 -0.01500 -0.00001; energy -267913.736868
Cl1 -0.00005 -0.00001 -0.00005
Cl2 0.00033 0.00043 -0.00003
Cl3 0.00005 -0.00004 0.00021
Cl4 0.00009 -0.00006 0.00010
Sc1 0.00030 0.00019 -0.00026
Sc2 -0.00013 -0.00014 0.00016
Fe1 -0.00034 0.00296 0.00016
Fe2 -0.00711 -0.01008 -0.00007
Br1 -0.00068 -0.00161 -0.00060
Br2 -0.00035 -0.00007 0.00043
Br3 -0.00012 0.00012 0.00023
Br4 0.00013 0.00020 -0.00014
Br5 -0.00004 -0.00040 0.00063
Br6 -0.00009 -0.00024 -0.00019
Br7 0.00072 -0.00235 -0.00031
Br8 -0.00006 -0.00002 -0.00015
Br9 -0.00008 -0.00004 0.00023
Br10 0.00014 0.00073 -0.00164
Br11 0.00180 0.00211 -0.00077
Br12 0.00021 -0.00176 0.00018
Br13 0.00009 -0.00015 0.00007
Br14 -0.00504 -0.00677 0.00608
Br15 0.01023 0.04475 -0.00169
Br16 -0.00180 -0.00412 0.00034
Br17 -0.00167 0.00001 0.00001
Br18 0.00188 -0.00141 -0.00024
Br19 -0.00491 -0.00767 -0.00442
Br20 -0.00159 -0.00316 0.00069
Br21 -0.00018 0.00020 -0.00038
Br22 0.00116 0.00181 0.00015
Br23 -0.00014 -0.00013 -0.00095
Br24 0.00000 -0.00053 0.00290
Tl1 -0.00017 0.00144 -0.00090
Tl2 0.00026 -0.00013 -0.00063
Tl3 0.00026 0.00011 -0.00131
Tl4 -0.00048 0.00062 0.00097
Tl5 -0.00051 -0.00103 0.00047
Tl6 0.00041 0.00003 -0.00031
Tl7 0.00254 -0.00704 -0.00098
Tl8 -0.00020 -0.00034 0.00059
Tl9 0.00041 -0.00029 0.00175
Tl10 0.00040 -0.00067 0.00062
Tl11 0.00000 -0.00053 0.00134
Tl12 0.00000 -0.00045 -0.00047
Tl13 -0.00031 0.00064 -0.00084
Tl14 0.00013 0.00143 0.00008
Tl15 0.00022 -0.00034 0.00036
Tl16 0.00431 -0.00620 -0.00139

Br15 moved by 0.00001 0.00497 0.01415; energy -267913.736971
Cl1 -0.00011 -0.00022 -0.00004
Cl2 0.00058 0.00133 0.00099
Cl3 -0.00006 0.00003 0.00043
Cl4 -0.00095 0.00017 0.00124
Sc1 0.00082 0.00116 -0.00099
Sc2 0.00042 -0.00122 -0.00179
Fe1 0.00015 -0.00097 0.00077
Fe2 0.00274 0.00317 0.00648
Br1 0.00054 0.00148 -0.00010
Br2 -0.00071 -0.00040 0.00088
Br3 -0.00028 -0.00008 0.00021
Br4 -0.00004 0.00039 0.00034
Br5 -0.00029 -0.00115 0.00247
Br6 -0.00023 0.00013 0.00161
Br7 -0.00012 0.00051 0.00003
Br8 0.00022 -0.00062 0.00025
Br9 -0.00053 0.00047 0.00194
Br10 0.00049 0.00040 -0.00098
Br11 -0.00735 0.00115 0.00226
Br12 -0.00026 0.00090 -0.00034
Br13 0.00008 -0.00003 0.00088
Br14 -0.00241 -0.00324 0.00051
Br15 -0.00108 -0.01348 -0.02803
Br16 0.00036 0.00087 0.00013
Br17 0.00013 0.00015 -0.00041
Br18 -0.00042 0.00085 -0.00026
Br19 0.00452 0.00693 0.00255
Br20 -0.00010 -0.00035 -0.00024
Br21 -0.00050 0.00076 0.00029
Br22 0.00486 -0.00104 0.00140
Br23 -0.00009 0.00037 -0.00121
Br24 0.00047 -0.00114 0.00034
Tl1 -0.00014 0.00016 -0.00165
Tl2 0.00077 -0.00013 0.00554
Tl3 0.00025 0.00006 -0.00090
Tl4 -0.00033 -0.00004 0.00063
Tl5 0.00107 -0.00016 0.00087
Tl6 0.00039 -0.00036 -0.00137
Tl7 -0.00139 0.00345 0.00057
Tl8 -0.00036 -0.00008 -0.00008
Tl9 0.00025 -0.00108 0.00093
Tl10 -0.00003 0.00001 0.00128
Tl11 0.00040 -0.00048 0.00310
Tl12 -0.00046 -0.00028 -0.00125
Tl13 -0.00035 0.00101 -0.00093
Tl14 -0.00017 -0.00050 0.00085
Tl15 0.00013 -0.00044 0.00001
Tl16 -0.00087 0.00163 0.00080

Br15 moved by -0.00001 -0.00497 -0.01415; energy -267913.736970
Cl1 -0.00003 0.00037 -0.00021
Cl2 -0.00043 -0.00117 -0.00124
Cl3 0.00020 -0.00017 -0.00018
Cl4 0.00083 -0.00032 -0.00101
Sc1 -0.00080 -0.00115 0.00099
Sc2 -0.00043 0.00123 0.00180
Fe1 -0.00016 0.00098 -0.00077
Fe2 -0.00273 -0.00319 -0.00653
Br1 -0.00061 -0.00143 -0.00013
Br2 0.00046 0.00025 -0.00018
Br3 0.00008 0.00044 -0.00016
Br4 0.00025 -0.00003 -0.00030
Br5 0.00048 0.00077 -0.00248
Br6 0.00003 -0.00050 -0.00169
Br7 0.00018 -0.00060 0.00019
Br8 0.00001 0.00078 -0.00095
Br9 0.00033 -0.00131 0.00068
Br10 -0.00032 0.00046 -0.00162
Br11 0.00756 -0.00087 -0.00239
Br12 0.00014 -0.00064 0.00020
Br13 0.00016 -0.00012 -0.00018
Br14 0.00245 0.00329 -0.00068
Br15 0.00108 0.01300 0.02815
Br16 -0.00053 -0.00133 0.00016
Br17 -0.00033 0.00030 0.00012
Br18 0.00058 -0.00040 -0.00003
Br19 -0.00454 -0.00706 -0.00238
Br20 0.00023 0.00010 0.00038
Br21 0.00027 -0.00062 -0.00099
Br22 -0.00491 0.00095 -0.00120
Br23 -0.00010 0.00048 -0.00139
Br24 -0.00027 0.00027 0.00225
Tl1 -0.00029 0.00077 -0.00087
Tl2 -0.00032 0.00096 -0.00765
Tl3 0.00039 -0.00031 -0.00114
Tl4 -0.00031 0.00030 0.00140
Tl5 -0.00068 -0.00028 -0.00035
Tl6 0.00017 0.00100 0.00035
Tl7 0.00099 -0.00294 -0.00110
Tl8 -0.00019 -0.00056 0.00110
Tl9 0.00018 0.00015 0.00160
Tl10 -0.00040 -0.00095 0.00124
Tl11 0.00026 0.00076 -0.00134
Tl12 -0.00018 0.00004 -0.00077
Tl13 -0.00021 -0.00036 -0.00007
Tl14 -0.00019 0.00006 -0.00035
Tl15 0.00042 -0.00021 0.00100
Tl16 0.00122 -0.00119 -0.00127

Tl1 moved by 0.01500 -0.00001 -0.00001; energy -267913.737098
Cl1 0.00087 -0.00002 0.00014
Cl2 0.00028 0.00108 -0.00013
Cl3 -0.00015 0.00025 0.00035
Cl4 -0.00015 -0.00026 -0.00078
Sc1 0.00076 -0.00210 -0.00231
Sc2 -0.00177 -0.00302 0.00448
Fe1 -0.00162 -0.00271 0.00429
Fe2 0.00062 -0.00121 -0.00184
Br1 0.00036 0.00044 -0.00068
Br2 -0.00031 0.00010 0.00042
Br3 -0.00096 0.00002 0.00015
Br4 -0.00061 0.00079 -0.00046
Br5 0.00086 -0.00027 0.00000
Br6 0.00117 -0.00004 -0.00094
Br7 0.00434 0.00146 -0.00003
Br8 0.00041 -0.00015 -0.00004
Br9 0.00041 -0.00130 0.00143
Br10 0.00015 0.00047 -0.00145
Br11 -0.00017 0.00027 0.00006
Br12 -0.00009 -0.00010 -0.00085
Br13 0.00256 0.00122 -0.00061
Br14 0.00023 -0.00019 0.00017
Br15 0.00079 -0.00027 0.00024
Br16 0.00111 -0.00018 -0.00043
Br17 -0.00083 0.00003 -0.00004
Br18 -0.00065 0.00084 -0.00055
Br19 0.00023 -0.00030 0.00057
Br20 0.00009 0.00087 -0.00001
Br21 0.00028 0.00051 -0.00090
Br22 -0.00003 0.00007 0.00030
Br23 -0.00006 0.00043 -0.00146
Br24 0.00085 -0.00002 0.00142
Tl1 -0.01364 -0.00038 -0.00325
Tl2 -0.00141 0.00177 -0.00143
Tl3 0.00404 -0.00075 -0.00180
Tl4 -0.00062 0.00015 0.00125
Tl5 0.00048 -0.00058 0.00049
Tl6 -0.00010 0.00059 -0.00149
Tl7 -0.00149 0.00176 0.00169
Tl8 0.00123 0.00032 0.00017
Tl9 0.00043 -0.00068 0.00161
Tl10 0.00001 -0.00024 0.00145
Tl11 0.00006 0.00011 0.00120
Tl12 0.00226 -0.00080 -0.00160
Tl13 -0.00163 0.00165 0.00205
Tl14 0.00125 0.00026 -0.00003
Tl15 0.00051 -0.00051 0.00075
Tl16 -0.00036 0.00065 -0.00160

Tl1 moved by -0.01500 0.00001 0.00001; energy -267913.737104
Cl1 -0.00105 0.00026 -0.00032
Cl2 -0.00013 -0.00092 -0.00011
Cl3 0.00029 -0.00041 -0.00010
Cl4 0.00002 0.00011 0.00101
Sc1 -0.00076 0.00210 0.00231
Sc2 0.00170 0.00299 -0.00443
Fe1 0.00168 0.00275 -0.00435
Fe2 -0.00062 0.00121 0.00184
Br1 -0.00042 -0.00036 0.00045
Br2 0.00007 -0.00025 0.00028
Br3 0.00076 0.00034 -0.00011
Br4 0.00081 -0.00042 0.00049
Br5 -0.00066 -0.00009 -0.00004
Br6 -0.00134 -0.00033 0.00089
Br7 -0.00464 -0.00156 0.00013
Br8 -0.00018 0.00031 -0.00067
Br9 -0.00064 0.00038 0.00117
Br10 0.00004 0.00039 -0.00116
Br11 0.00029 -0.00002 -0.00020
Br12 -0.00003 0.00036 0.00072
Br13 -0.00207 -0.00137 0.00139
Br14 -0.00017 0.00028 -0.00040
Br15 -0.00062 -0.00018 0.00005
Br16 -0.00131 -0.00027 0.00074
Br17 0.00066 0.00043 -0.00025
Br18 0.00083 -0.00039 0.00027
Br19 -0.00033 -0.00001 -0.00047
Br20 0.00001 -0.00113 0.00015
Br21 -0.00051 -0.00036 0.00019
Br22 -0.00002 -0.00015 -0.00006
Br23 -0.00013 0.00043 -0.00114
Br24 -0.00060 -0.00074 0.00119
Tl1 0.01331 0.00124 0.00074
Tl2 0.00184 -0.00083 -0.00111
Tl3 -0.00341 0.00053 -0.00024
Tl4 -0.00001 0.00011 0.00080
Tl5 -0.00012 0.00014 0.00001
Tl6 0.00066 0.00006 0.00047
Tl7 0.00116 -0.00131 -0.00219
Tl8 -0.00177 -0.00096 0.00086
Tl9 -0.00001 -0.00024 0.00092
Tl10 -0.00045 -0.00070 0.00109
Tl11 0.00059 0.00013 0.00083
Tl12 -0.00290 0.00053 -0.00044
Tl13 0.00105 -0.00100 -0.00306
Tl14 -0.00163 -0.00071 0.00052
Tl15 0.00005 -0.00014 0.00026
Tl16 0.00072 -0.00021 0.00110

Tl1 moved by 0.00001 0.01500 0.00001; energy -267913.737122
Cl1 -0.00103 0.00036 -0.00080
Cl2 0.00051 -0.00063 0.00080
Cl3 0.00026 -0.00123 -0.00038
Cl4 0.00015 0.00091 0.00050
Sc1 -0.00117 0.00430 0.00301
Sc2 -0.00220 -0.00036 -0.00203
Fe1 -0.00182 -0.00158 -0.00176
Fe2 -0.00087 0.00347 0.00251
Br1 0.00021 -0.00007 0.00036
Br2 0.00001 -0.00167 0.00083
Br3 0.00009 0.00009 -0.00057
Br4 0.00023 0.00021 0.00043
Br5 -0.00004 -0.00120 -0.00011
Br6 0.00039 0.00052 -0.00084
Br7 -0.00020 0.00129 -0.00039
Br8 0.00024 0.00033 -0.00125
Br9 0.00018 -0.00067 0.00102
Br10 -0.00004 0.00041 -0.00116
Br11 0.00021 -0.00083 -0.00032
Br12 0.00012 0.00094 0.00011
Br13 0.00010 0.00126 0.00009
Br14 0.00018 0.00027 -0.00084
Br15 -0.00015 -0.00120 0.00017
Br16 0.00025 0.00037 -0.00064
Br17 0.00020 0.00004 -0.00073
Br18 0.00016 0.00044 0.00029
Br19 -0.00082 -0.00044 -0.00113
Br20 0.00073 -0.00056 0.00156
Br21 0.00013 -0.00027 0.00019
Br22 0.00023 -0.00159 0.00058
Br23 -0.00019 0.00043 -0.00143
Br24 0.00152 0.00258 0.00115
Tl1 -0.00109 -0.01110 -0.00294
Tl2 -0.00108 0.00452 -0.00153
Tl3 0.00160 -0.00029 -0.00134
Tl4 -0.00021 0.00018 0.00082
Tl5 -0.00017 0.00086 -0.00011
Tl6 0.00047 0.00232 -0.00256
Tl7 0.00099 -0.00028 0.00349
Tl8 -0.00035 -0.00184 0.00076
Tl9 -0.00001 -0.00015 0.00089
Tl10 -0.00045 -0.00083 0.00184
Tl11 0.00039 0.00004 0.00064
Tl12 0.00094 0.00019 -0.00122
Tl13 0.00097 -0.00096 0.00372
Tl14 -0.00036 -0.00148 0.00066
Tl15 0.00016 0.00068 0.00041
Tl16 0.00062 0.00224 -0.00274

Tl1 moved by -0.00001 -0.01500 -0.00001; energy -267913.737109
Cl1 0.00079 -0.00009 0.00066
Cl2 -0.00038 0.00077 -0.00107
Cl3 -0.00012 0.00108 0.00062
Cl4 -0.00029 -0.00106 -0.00025
Sc1 0.00117 -0.00429 -0.00299
Sc2 0.00219 0.00042 0.00202
Fe1 0.00183 0.00151 0.00177
Fe2 0.00087 -0.00349 -0.00253
Br1 -0.00026 0.00016 -0.00059
Br2 -0.00024 0.00152 -0.00013
Br3 -0.00029 0.00028 0.00061
Br4 -0.00002 0.00015 -0.00039
Br5 0.00024 0.00083 0.00006
Br6 -0.00058 -0.00088 0.00082
Br7 0.00023 -0.00135 0.00059
Br8 0.00000 -0.00017 0.00054
Br9 -0.00047 -0.00040 0.00159
Br10 0.00023 0.00045 -0.00144
Br11 -0.00010 0.00108 0.00018
Br12 -0.00024 -0.00068 -0.00026
Br13 0.00015 -0.00142 0.00064
Br14 -0.00013 -0.00019 0.00061
Br15 0.00032 0.00074 0.00013
Br16 -0.00043 -0.00082 0.00091
Br17 -0.00038 0.00041 0.00044
Br18 0.00001 0.00003 -0.00058
Br19 0.00077 0.00010 0.00121
Br20 -0.00060 0.00032 -0.00139
Br21 -0.00036 0.00041 -0.00090
Br22 -0.00029 0.00151 -0.00034
Br23 0.00000 0.00043 -0.00119
Br24 -0.00113 -0.00308 0.00146
Tl1 0.00059 0.01187 0.00035
Tl2 0.00151 -0.00359 -0.00101
Tl3 -0.00094 0.00002 -0.00071
Tl4 -0.00043 0.00008 0.00124
Tl5 0.00053 -0.00130 0.00060
Tl6 0.00009 -0.00168 0.00158
Tl7 -0.00136 0.00076 -0.00403
Tl8 -0.00021 0.00119 0.00024
Tl9 0.00043 -0.00078 0.00165
Tl10 0.00002 -0.00011 0.00070
Tl11 0.00026 0.00021 0.00138
Tl12 -0.00161 -0.00042 -0.00081
Tl13 -0.00152 0.00157 -0.00469
Tl14 0.00000 0.00104 -0.00015
Tl15 0.00040 -0.00133 0.00061
Tl16 -0.00025 -0.00179 0.00221

Tl1 moved by 0.00001 0.00497 0.01415; energy -267913.736994
Cl1 -0.00076 -0.00010 -0.00036
Cl2 -0.00012 0.00136 0.00088
Cl3 0.00021 -0.00107 -0.00110
Cl4 -0.00055 -0.00010 -0.00090
Sc1 -0.00118 0.00462 0.00348
Sc2 0.00378 -0.00368 0.00144
Fe1 0.00378 -0.00362 0.00155
Fe2 -0.00065 0.00278 0.00235
Br1 -0.00018 0.00092 -0.00109
Br2 0.00037 -0.00096 0.00121
Br3 -0.00012 -0.00039 -0.00036
Br4 -0.00042 0.00092 -0.00006
Br5 -0.00002 -0.00117 -0.00035
Br6 -0.00163 -0.00074 0.00481
Br7 0.00080 0.00058 0.00109
Br8 0.00015 -0.00027 -0.00172
Br9 0.00019 -0.00045 0.00319
Br10 0.00020 0.00079 -0.00282
Br11 0.00000 -0.00040 -0.00088
Br12 -0.00043 -0.00007 -0.00101
Br13 -0.00031 0.00040 0.00120
Br14 0.00004 -0.00038 -0.00114
Br15 0.00005 -0.00091 -0.00012
Br16 -0.00183 -0.00059 0.00648
Br17 -0.00016 -0.00028 -0.00051
Br18 -0.00053 0.00090 -0.00020
Br19 -0.00043 -0.00032 -0.00066
Br20 -0.00022 0.00118 0.00107
Br21 -0.00024 0.00105 -0.00145
Br22 0.00050 -0.00074 0.00089
Br23 0.00000 0.00067 -0.00274
Br24 0.00076 0.00068 0.00338
Tl1 -0.00237 -0.00491 -0.02654
Tl2 -0.00006 0.00156 -0.00252
Tl3 0.00078 -0.00042 -0.00303
Tl4 -0.00029 0.00046 0.00330
Tl5 0.00026 -0.00037 0.00076
Tl6 -0.00041 -0.00079 -0.00134
Tl7 0.00154 0.00348 0.00199
Tl8 -0.00166 -0.00088 0.00210
Tl9 0.00047 -0.00072 0.00235
Tl10 -0.00047 -0.00005 0.00277
Tl11 0.00057 0.00039 0.00318
Tl12 -0.00013 -0.00039 -0.00264
Tl13 0.00221 0.00353 0.00273
Tl14 -0.00126 -0.00026 0.00162
Tl15 0.00034 -0.00025 0.00101
Tl16 -0.00059 -0.00101 -0.00128

Tl1 moved by -0.00001 -0.00497 -0.01415; energy -267913.737025
Cl1 0.00050 0.00039 0.00022
Cl2 0.00026 -0.00121 -0.00112
Cl3 -0.00007 0.00092 0.00134
Cl4 0.00041 -0.00004 0.00115
Sc1 0.00117 -0.00459 -0.00346
Sc2 -0.00374 0.00368 -0.00147
Fe1 -0.00384 0.00364 -0.00153
Fe2 0.00065 -0.00279 -0.00235
Br1 0.00013 -0.00085 0.00085
Br2 -0.00060 0.00080 -0.00050
Br3 -0.00008 0.00075 0.00040
Br4 0.00063 -0.00056 0.00010
Br5 0.00022 0.00080 0.00031
Br6 0.00141 0.00026 -0.00451
Br7 -0.00079 -0.00065 -0.00089
Br8 0.00010 0.00043 0.00101
Br9 -0.00040 -0.00045 -0.00059
Br10 -0.00001 0.00006 0.00021
Br11 0.00012 0.00066 0.00074
Br12 0.00032 0.00033 0.00087
Br13 0.00057 -0.00057 -0.00045
Br14 0.00001 0.00046 0.00090
Br15 0.00012 0.00046 0.00041
Br16 0.00168 0.00023 -0.00663
Br17 -0.00001 0.00075 0.00022
Br18 0.00070 -0.00045 -0.00010
Br19 0.00038 -0.00002 0.00075
Br20 0.00034 -0.00144 -0.00094
Br21 0.00001 -0.00089 0.00074
Br22 -0.00056 0.00066 -0.00066
Br23 -0.00019 0.00018 0.00014
Br24 -0.00053 -0.00148 -0.00077
Tl1 0.00199 0.00576 0.02405
Tl2 0.00049 -0.00063 -0.00002
Tl3 -0.00016 0.00016 0.00098
Tl4 -0.00035 -0.00021 -0.00126
Tl5 0.00009 -0.00008 -0.00025
Tl6 0.00095 0.00143 0.00031
Tl7 -0.00194 -0.00309 -0.00252
Tl8 0.00109 0.00022 -0.00108
Tl9 -0.00004 -0.00021 0.00019
Tl10 0.00003 -0.00089 -0.00023
Tl11 0.00007 -0.00014 -0.00115
Tl12 -0.00050 0.00015 0.00062
Tl13 -0.00271 -0.00283 -0.00370
Tl14 0.00092 -0.00019 -0.00112
Tl15 0.00022 -0.00039 0.00000
Tl16 0.00096 0.00146 0.00080

Tl3 moved by 0.01500 -0.00001 -0.00001; energy -267913.737017
Cl1 0.00156 -0.00172 -0.00096
Cl2 -0.00013 -0.00034 -0.00003
Cl3 0.00033 -0.00059 -0.00061
Cl4 0.00023 -0.00014 0.00049
Sc1 -0.00083 0.00309 0.00688
Sc2 0.00075 0.00132 -0.00196
Fe1 -0.00084 -0.00188 -0.00534
Fe2 0.00057 -0.00078 0.00136
Br1 -0.00020 -0.00023 0.00083
Br2 0.00103 0.00101 0.00044
Br3 0.00189 0.00061 0.00012
Br4 0.00063 0.00000 0.00019
Br5 -0.00105 -0.00041 0.00002
Br6 -0.00077 -0.00030 0.00010
Br7 0.00085 -0.00188 -0.00039
Br8 -0.00019 0.00037 -0.00123
Br9 -0.00062 -0.00035 0.00127
Br10 0.00006 0.00039 -0.00128
Br11 0.00037 0.00012 -0.00026
Br12 0.00018 0.00059 0.00060
Br13 -0.00027 -0.00145 0.00164
Br14 -0.00018 0.00025 -0.00035
Br15 -0.00060 -0.00017 0.00005
Br16 -0.00112 0.00010 0.00019
Br17 0.00041 0.00039 -0.00021
Br18 0.00164 -0.00010 -0.00012
Br19 -0.00020 0.00013 -0.00003
Br20 0.00339 0.00189 -0.00072
Br21 -0.00037 -0.00023 0.00001
Br22 -0.00059 0.00081 -0.00096
Br23 -0.00016 0.00045 -0.00121
Br24 0.00983 -0.00159 0.00109
Tl1 0.00350 0.00171 -0.00122
Tl2 0.00279 -0.00079 -0.00102
Tl3 -0.02489 0.00044 -0.00040
Tl4 0.00008 0.00010 0.00087
Tl5 -0.00075 0.00060 -0.00048
Tl6 0.00084 0.00087 -0.00047
Tl7 0.00049 -0.00051 -0.00025
Tl8 -0.00135 -0.00120 0.00120
Tl9 -0.00010 -0.00035 0.00127
Tl10 -0.00048 -0.00053 0.00103
Tl11 0.00064 0.00014 0.00095
Tl12 -0.00116 0.00016 -0.00093
Tl13 0.00264 0.00123 -0.00367
Tl14 -0.00068 -0.00006 0.00051
Tl15 -0.00021 -0.00067 0.00020
Tl16 0.00305 -0.00050 0.00279

Tl3 moved by -0.01500 0.00001 0.00001; energy -267913.737006
Cl1 -0.00144 0.00181 0.00083
Cl2 0.00027 0.00049 -0.00022
Cl3 -0.00018 0.00044 0.00086
Cl4 -0.00038 0.00000 -0.00025
Sc1 0.00075 -0.00302 -0.00685
Sc2 -0.00074 -0.00133 0.00195
Fe1 0.00077 0.00182 0.00532
Fe2 -0.00057 0.00079 -0.00136
Br1 0.00016 0.00031 -0.00105
Br2 -0.00120 -0.00109 0.00032
Br3 -0.00208 -0.00025 -0.00005
Br4 -0.00043 0.00036 -0.00015
Br5 0.00127 0.00004 -0.00007
Br6 0.00057 -0.00005 -0.00014
Br7 -0.00072 0.00171 0.00054
Br8 0.00044 -0.00022 0.00051
Br9 0.00044 -0.00051 0.00133
Br10 0.00014 0.00047 -0.00133
Br11 -0.00025 0.00014 0.00012
Br12 -0.00029 -0.00033 -0.00074
Br13 0.00048 0.00129 -0.00093
Br14 0.00024 -0.00017 0.00012
Br15 0.00077 -0.00030 0.00025
Br16 0.00096 -0.00055 0.00011
Br17 -0.00059 0.00007 -0.00008
Br18 -0.00145 0.00055 -0.00020
Br19 0.00008 -0.00039 0.00017
Br20 -0.00297 -0.00205 0.00071
Br21 0.00013 0.00038 -0.00072
Br22 0.00053 -0.00089 0.00119
Br23 -0.00003 0.00041 -0.00139
Br24 -0.01054 0.00080 0.00152
Tl1 -0.00395 -0.00083 -0.00132
Tl2 -0.00238 0.00176 -0.00152
Tl3 0.02591 -0.00077 -0.00160
Tl4 -0.00072 0.00016 0.00117
Tl5 0.00109 -0.00105 0.00097
Tl6 -0.00030 -0.00023 -0.00055
Tl7 -0.00086 0.00097 -0.00025
Tl8 0.00078 0.00056 -0.00020
Tl9 0.00052 -0.00058 0.00128
Tl10 0.00005 -0.00040 0.00150
Tl11 0.00000 0.00011 0.00109
Tl12 0.00052 -0.00041 -0.00111
Tl13 -0.00319 -0.00061 0.00272
Tl14 0.00033 -0.00038 -0.00001
Tl15 0.00077 0.00001 0.00081
Tl16 -0.00268 0.00097 -0.00334

Tl3 moved by 0.00001 0.01500 0.00001; energy -267913.737101
Cl1 -0.00178 0.00216 0.00012
Cl2 -0.00026 -0.00094 -0.00032
Cl3 -0.00003 -0.00034 -0.00098
Cl4 -0.00011 0.00016 0.00066
Sc1 0.00282 -0.00401 0.00410
Sc2 0.00077 0.00229 -0.00248
Fe1 -0.00208 -0.00366 0.00284
Fe2 -0.00051 0.00170 -0.00166
Br1 0.00019 0.00052 -0.00043
Br2 0.00053 0.00569 0.00038
Br3 0.00022 0.00100 -0.00073
Br4 0.00053 -0.00051 0.00011
Br5 -0.00056 0.00011 -0.00036
Br6 -0.00058 -0.00041 0.00030
Br7 -0.00106 0.00669 0.00115
Br8 -0.00016 0.00067 -0.00082
Br9 -0.00010 -0.00134 0.00177
Br10 0.00009 0.00031 -0.00059
Br11 0.00006 0.00027 0.00026
Br12 0.00002 -0.00002 -0.00087
Br13 -0.00057 -0.00121 0.00215
Br14 0.00016 -0.00037 0.00004
Br15 0.00050 -0.00047 0.00043
Br16 0.00045 0.00010 -0.00014
Br17 -0.00045 -0.00026 -0.00015
Br18 -0.00013 0.00087 -0.00103
Br19 0.00027 -0.00094 -0.00013
Br20 0.00269 0.00165 -0.00034
Br21 -0.00032 -0.00043 -0.00006
Br22 0.00074 -0.00146 0.00177
Br23 -0.00011 0.00059 -0.00222
Br24 -0.00111 0.00057 0.00168
Tl1 -0.00084 0.00032 -0.00152
Tl2 0.00089 0.00076 -0.00167
Tl3 0.00075 -0.01337 -0.00590
Tl4 -0.00035 0.00021 0.00150
Tl5 0.00041 -0.00017 -0.00074
Tl6 0.00105 0.00160 -0.00021
Tl7 -0.00098 0.00145 0.00000
Tl8 -0.00065 -0.00021 -0.00072
Tl9 0.00024 -0.00041 0.00161
Tl10 -0.00021 -0.00055 0.00157
Tl11 0.00030 0.00006 0.00086
Tl12 -0.00060 0.00185 -0.00085
Tl13 -0.00007 -0.00062 -0.00074
Tl14 0.00049 0.00027 0.00134
Tl15 -0.00052 0.00025 0.00167
Tl16 -0.00006 -0.00039 -0.00067

Tl3 moved by -0.00001 -0.01500 -0.00001; energy -267913.737104
Cl1 0.00161 -0.00198 -0.00037
Cl2 0.00040 0.00109 0.00007
Cl3 0.00017 0.00019 0.00121
Cl4 -0.00003 -0.00032 -0.00042
Sc1 -0.00283 0.00394 -0.00408
Sc2 -0.00078 -0.00230 0.00251
Fe1 0.00207 0.00372 -0.00286
Fe2 0.00050 -0.00169 0.00164
Br1 -0.00025 -0.00044 0.00020
Br2 -0.00062 -0.00552 0.00047
Br3 -0.00040 -0.00062 0.00076
Br4 -0.00033 0.00088 -0.00007
Br5 0.00076 -0.00047 0.00032
Br6 0.00039 0.00004 -0.00035
Br7 0.00127 -0.00707 -0.00109
Br8 0.00039 -0.00051 0.00012
Br9 -0.00009 0.00048 0.00084
Br10 0.00010 0.00054 -0.00202
Br11 0.00006 0.00000 -0.00039
Br12 -0.00014 0.00028 0.00074
Br13 0.00079 0.00100 -0.00145
Br14 -0.00010 0.00045 -0.00027
Br15 -0.00032 0.00001 -0.00013
Br16 -0.00063 -0.00056 0.00043
Br17 0.00027 0.00072 -0.00013
Br18 0.00032 -0.00042 0.00073
Br19 -0.00039 0.00068 0.00028
Br20 -0.00259 -0.00194 0.00048
Br21 0.00008 0.00059 -0.00065
Br22 -0.00079 0.00139 -0.00153
Br23 -0.00009 0.00027 -0.00039
Br24 0.00129 -0.00144 0.00093
Tl1 0.00043 0.00063 -0.00101
Tl2 -0.00044 0.00015 -0.00087
Tl3 -0.00038 0.01317 0.00388
Tl4 -0.00029 0.00004 0.00054
Tl5 -0.00005 -0.00028 0.00123
Tl6 -0.00049 -0.00096 -0.00080
Tl7 0.00062 -0.00100 -0.00050
Tl8 0.00010 -0.00042 0.00174
Tl9 0.00019 -0.00052 0.00093
Tl10 -0.00023 -0.00038 0.00095
Tl11 0.00034 0.00019 0.00117
Tl12 -0.00004 -0.00210 -0.00119
Tl13 -0.00048 0.00129 -0.00030
Tl14 -0.00085 -0.00071 -0.00085
Tl15 0.00107 -0.00091 -0.00065
Tl16 0.00042 0.00082 0.00020

Tl3 moved by 0.00001 0.00497 0.01415; energy -267913.737006
Cl1 0.00102 0.00078 0.00167
Cl2 0.00008 -0.00001 0.00019
Cl3 -0.00014 -0.00174 -0.00173
Cl4 0.00022 0.00037 -0.00010
Sc1 0.00647 0.00224 0.00661
Sc2 0.00004 -0.00017 -0.00008
Fe1 -0.00502 0.00089 0.00504
Fe2 -0.00011 -0.00005 -0.00011
Br1 0.00070 0.00047 -0.00147
Br2 -0.00012 0.00227 0.00128
Br3 -0.00136 0.00044 0.00280
Br4 0.00033 0.00017 -0.00036
Br5 -0.00100 -0.00071 -0.00028
Br6 -0.00054 0.00008 0.00007
Br7 -0.00038 0.00401 0.00143
Br8 -0.00075 0.00056 -0.00198
Br9 -0.00013 -0.00135 0.00245
Br10 0.00003 0.00111 -0.00264
Br11 -0.00021 0.00050 -0.00026
Br12 0.00018 -0.00116 -0.00153
Br13 0.00019 0.00009 0.00122
Br14 0.00003 -0.00017 -0.00069
Br15 0.00053 -0.00004 0.00027
Br16 0.00091 -0.00063 -0.00001
Br17 -0.00033 0.00012 -0.00056
Br18 0.00152 0.00013 0.00174
Br19 0.00005 -0.00019 0.00039
Br20 -0.00187 -0.00001 0.00175
Br21 -0.00010 -0.00001 -0.00096
Br22 -0.00017 0.00019 0.00075
Br23 -0.00007 0.00029 -0.00334
Br24 0.00028 0.00015 0.00368
Tl1 -0.00115 0.00013 -0.00325
Tl2 0.00099 0.00036 -0.00296
Tl3 0.00088 -0.00911 -0.02348
Tl4 -0.00047 0.00061 0.00246
Tl5 0.00000 -0.00221 0.00124
Tl6 0.00093 0.00145 -0.00046
Tl7 -0.00099 0.00157 -0.00026
Tl8 0.00008 -0.00265 0.00170
Tl9 0.00043 -0.00065 0.00373
Tl10 -0.00039 -0.00085 0.00367
Tl11 0.00038 -0.00004 0.00184
Tl12 -0.00051 0.00070 -0.00206
Tl13 -0.00123 -0.00048 -0.00055
Tl14 0.00092 0.00153 0.00168
Tl15 -0.00087 0.00161 0.00191
Tl16 0.00071 -0.00060 -0.00045

Tl3 moved by -0.00001 -0.00497 -0.01415; energy -267913.737036
Cl1 -0.00110 -0.00062 -0.00185
Cl2 0.00006 0.00015 -0.00043
Cl3 0.00027 0.00158 0.00197
Cl4 -0.00036 -0.00052 0.00035
Sc1 -0.00635 -0.00222 -0.00656
Sc2 -0.00004 0.00019 0.00005
Fe1 0.00512 -0.00090 -0.00508
Fe2 0.00011 0.00004 0.00014
Br1 -0.00076 -0.00039 0.00124
Br2 -0.00004 -0.00227 -0.00050
Br3 0.00112 -0.00006 -0.00243
Br4 -0.00012 0.00019 0.00041
Br5 0.00119 0.00035 0.00024
Br6 0.00033 -0.00044 -0.00011
Br7 0.00054 -0.00430 -0.00130
Br8 0.00098 -0.00040 0.00128
Br9 -0.00006 0.00050 0.00015
Br10 0.00015 -0.00025 0.00003
Br11 0.00033 -0.00024 0.00011
Br12 -0.00030 0.00142 0.00139
Br13 0.00003 -0.00027 -0.00049
Br14 0.00003 0.00026 0.00046
Br15 -0.00036 -0.00041 0.00002
Br16 -0.00109 0.00018 0.00030
Br17 0.00016 0.00034 0.00026
Br18 -0.00137 0.00033 -0.00233
Br19 -0.00017 -0.00007 -0.00026
Br20 0.00204 -0.00025 -0.00165
Br21 -0.00014 0.00015 0.00026
Br22 0.00010 -0.00025 -0.00054
Br23 -0.00012 0.00057 0.00073
Br24 -0.00014 -0.00102 -0.00107
Tl1 0.00075 0.00082 0.00073
Tl2 -0.00054 0.00055 0.00042
Tl3 -0.00056 0.00887 0.02139
Tl4 -0.00017 -0.00036 -0.00042
Tl5 0.00037 0.00177 -0.00074
Tl6 -0.00038 -0.00080 -0.00055
Tl7 0.00064 -0.00113 -0.00023
Tl8 -0.00063 0.00199 -0.00070
Tl9 0.00000 -0.00028 -0.00120
Tl10 -0.00004 -0.00009 -0.00112
Tl11 0.00026 0.00029 0.00019
Tl12 -0.00015 -0.00094 0.00002
Tl13 0.00066 0.00113 -0.00049
Tl14 -0.00129 -0.00200 -0.00118
Tl15 0.00141 -0.00223 -0.00090
Tl16 -0.00036 0.00104 -0.00001

Tl5 moved by 0.01500 -0.00001 -0.00001; energy -267913.737040
Cl1 0.00000 -0.00004 -0.00035
Cl2 -0.00012 0.00003 -0.00006
Cl3 0.00027 -0.00019 0.00009
Cl4 -0.00015 -0.00014 -0.00012
Sc1 -0.00027 0.00015 0.00005
Sc2 0.00015 0.00001 0.00011
Fe1 -0.00399 -0.00376 0.00067
Fe2 0.01031 -0.00343 -0.00228
Br1 0.00157 0.00071 -0.00164
Br2 0.00002 -0.00018 0.00040
Br3 0.00002 0.00022 -0.00012
Br4 0.00015 0.00030 0.00000
Br5 0.00012 -0.00012 -0.00009
Br6 -0.00024 -0.00012 -0.00007
Br7 0.00082 0.00031 -0.00017
Br8 0.00030 0.00027 -0.00033
Br9 0.00014 -0.00055 0.00106
Br10 0.00073 0.00010 -0.00128
Br11 0.00270 0.00131 0.00425
Br12 0.00068 0.00076 0.00010
Br13 0.00006 0.00010 0.00037
Br14 -0.00098 0.00047 -0.00043
Br15 0.00134 0.00051 0.00085
Br16 -0.00072 0.00008 0.00003
Br17 0.00086 -0.00258 -0.00041
Br18 0.00409 0.00414 -0.00044
Br19 -0.00105 0.00029 0.00034
Br20 0.00152 -0.00052 0.00220
Br21 -0.00032 -0.00002 -0.00041
Br22 -0.00102 0.00057 -0.00059
Br23 -0.00048 0.00033 -0.00149
Br24 -0.00013 -0.00058 0.00137
Tl1 0.00009 0.00011 -0.00105
Tl2 0.00165 0.00064 -0.00016
Tl3 -0.00060 0.00011 -0.00130
Tl4 0.00036 -0.00067 0.00043
Tl5 -0.02171 0.00024 -0.00248
Tl6 0.00031 0.00037 -0.00054
Tl7 -0.00066 0.00150 -0.00006
Tl8 -0.00040 -0.00023 0.00025
Tl9 -0.00110 0.00071 0.00271
Tl10 -0.00075 -0.00091 0.00224
Tl11 0.00317 0.00036 0.00034
Tl12 -0.00082 -0.00079 -0.00195
Tl13 -0.00013 0.00021 -0.00045
Tl14 0.00017 -0.00064 0.00048
Tl15 0.00027 -0.00023 0.00048
Tl16 0.00377 0.00076 -0.00055

Tl5 moved by -0.01500 0.00001 0.00001; energy -267913.737034
Cl1 -0.00013 0.00019 0.00011
Cl2 0.00026 0.00011 -0.00019
Cl3 -0.00013 0.00004 0.00015
Cl4 0.00000 -0.00002 0.00037
Sc1 0.00026 -0.00016 -0.00005
Sc2 -0.00014 -0.00001 -0.00011
Fe1 0.00396 0.00378 -0.00067
Fe2 -0.01029 0.00357 0.00231
Br1 -0.00157 -0.00070 0.00136
Br2 -0.00025 0.00002 0.00031
Br3 -0.00023 0.00015 0.00016
Br4 0.00005 0.00006 0.00004
Br5 0.00008 -0.00024 0.00004
Br6 0.00004 -0.00024 0.00003
Br7 -0.00076 -0.00040 0.00040
Br8 -0.00006 -0.00011 -0.00038
Br9 -0.00033 -0.00031 0.00155
Br10 -0.00053 0.00078 -0.00138
Br11 -0.00299 -0.00103 -0.00462
Br12 -0.00079 -0.00049 -0.00023
Br13 0.00018 -0.00026 0.00033
Br14 0.00103 -0.00042 0.00021
Br15 -0.00081 -0.00086 -0.00053
Br16 0.00055 -0.00054 0.00027
Br17 -0.00108 0.00311 0.00012
Br18 -0.00397 -0.00386 0.00016
Br19 0.00092 -0.00057 -0.00021
Br20 -0.00137 0.00019 -0.00202
Br21 0.00008 0.00017 -0.00029
Br22 0.00087 -0.00065 0.00087
Br23 0.00029 0.00052 -0.00112
Br24 0.00032 -0.00028 0.00123
Tl1 -0.00051 0.00082 -0.00148
Tl2 -0.00123 0.00029 -0.00234
Tl3 0.00124 -0.00036 -0.00075
Tl4 -0.00099 0.00093 0.00161
Tl5 0.02223 -0.00070 0.00310
Tl6 0.00024 0.00027 -0.00047
Tl7 0.00028 -0.00104 -0.00043
Tl8 -0.00014 -0.00042 0.00079
Tl9 0.00155 -0.00163 -0.00016
Tl10 0.00033 -0.00004 0.00030
Tl11 -0.00256 -0.00011 0.00165
Tl12 0.00019 0.00055 -0.00008
Tl13 -0.00043 0.00044 -0.00056
Tl14 -0.00052 0.00020 0.00002
Tl15 0.00029 -0.00042 0.00053
Tl16 -0.00341 -0.00036 0.00007

Tl5 moved by 0.00001 0.01500 0.00001; energy -267913.736982
Cl1 -0.00005 -0.00010 0.00053
Cl2 0.00024 0.00019 -0.00032
Cl3 0.00014 -0.00041 -0.00032
Cl4 0.00009 0.00015 0.00059
Sc1 0.00005 0.00034 -0.00024
Sc2 -0.00004 -0.00053 0.00002
Fe1 -0.00282 0.00883 -0.00076
Fe2 -0.00486 -0.00067 0.00039
Br1 -0.00123 0.00093 0.00120
Br2 -0.00006 0.00028 0.00044
Br3 -0.00016 -0.00016 0.00075
Br4 0.00020 0.00052 -0.00063
Br5 0.00009 -0.00014 -0.00026
Br6 -0.00025 -0.00017 0.00027
Br7 0.00005 -0.00200 0.00102
Br8 -0.00014 -0.00060 -0.00014
Br9 -0.00037 -0.00072 0.00052
Br10 -0.00008 0.00166 -0.00030
Br11 0.00110 0.00153 0.00067
Br12 -0.00030 -0.00219 -0.00092
Br13 0.00028 -0.00040 0.00050
Br14 0.00041 -0.00060 0.00040
Br15 0.00226 0.00058 -0.00007
Br16 0.00123 -0.00188 0.00042
Br17 -0.00123 0.00802 0.00061
Br18 0.00384 0.00619 -0.00081
Br19 0.00038 -0.00102 -0.00056
Br20 -0.00130 0.00164 -0.00206
Br21 -0.00029 0.00063 -0.00070
Br22 0.00016 0.00126 -0.00062
Br23 0.00014 -0.00027 -0.00142
Br24 0.00004 -0.00033 0.00190
Tl1 -0.00057 0.00154 -0.00179
Tl2 -0.00027 -0.00079 -0.00087
Tl3 0.00114 -0.00007 -0.00314
Tl4 -0.00106 0.00135 0.00202
Tl5 0.00072 -0.02901 -0.00040
Tl6 0.00025 -0.00015 -0.00012
Tl7 0.00111 0.00342 0.00017
Tl8 -0.00036 0.00045 -0.00068
Tl9 0.00174 -0.00097 0.00492
Tl10 -0.00064 0.00154 -0.00077
Tl11 0.00104 -0.00049 0.00037
Tl12 -0.00048 0.00036 0.00069
Tl13 -0.00037 0.00071 -0.00094
Tl14 0.00024 0.00379 -0.00010
Tl15 0.00037 -0.00046 0.00082
Tl16 -0.00038 -0.00179 -0.00026

Tl5 moved by -0.00001 -0.01500 -0.00001; energy -267913.736987
Cl1 -0.00009 0.00026 -0.00077
Cl2 -0.00010 -0.00004 0.00008
Cl3 0.00000 0.00026 0.00057
Cl4 -0.00023 -0.00030 -0.00035
Sc1 -0.00005 -0.00034 0.00024
Sc2 0.00004 0.00054 -0.00001
Fe1 0.00289 -0.00894 0.00077
Fe2 0.00475 0.00057 -0.00041
Br1 0.00129 -0.00102 -0.00153
Br2 -0.00018 -0.00044 0.00027
Br3 -0.00005 0.00052 -0.00071
Br4 0.00000 -0.00016 0.00067
Br5 0.00011 -0.00022 0.00022
Br6 0.00005 -0.00019 -0.00032
Br7 0.00000 0.00192 -0.00080
Br8 0.00038 0.00076 -0.00056
Br9 0.00018 -0.00013 0.00208
Br10 0.00027 -0.00078 -0.00238
Br11 -0.00098 -0.00126 -0.00079
Br12 0.00018 0.00246 0.00079
Br13 -0.00005 0.00025 0.00020
Br14 -0.00035 0.00070 -0.00063
Br15 -0.00200 -0.00102 0.00037
Br16 -0.00141 0.00141 -0.00013
Br17 0.00085 -0.00705 -0.00088
Br18 -0.00392 -0.00621 0.00056
Br19 -0.00049 0.00078 0.00071
Br20 0.00149 -0.00202 0.00229
Br21 0.00006 -0.00048 0.00000
Br22 -0.00022 -0.00133 0.00085
Br23 -0.00033 0.00113 -0.00118
Br24 0.00015 -0.00053 0.00071
Tl1 0.00015 -0.00062 -0.00073
Tl2 0.00070 0.00173 -0.00168
Tl3 -0.00050 -0.00018 0.00112
Tl4 0.00042 -0.00110 0.00002
Tl5 -0.00012 0.02889 0.00090
Tl6 0.00030 0.00080 -0.00089
Tl7 -0.00144 -0.00297 -0.00065
Tl8 -0.00019 -0.00111 0.00172
Tl9 -0.00133 0.00007 -0.00242
Tl10 0.00021 -0.00249 0.00328
Tl11 -0.00041 0.00073 0.00168
Tl12 -0.00017 -0.00062 -0.00271
Tl13 -0.00018 -0.00006 -0.00006
Tl14 -0.00061 -0.00425 0.00059
Tl15 0.00019 -0.00019 0.00019
Tl16 0.00074 0.00227 -0.00025

Tl5 moved by 0.00001 0.00497 0.01415; energy -267913.737053
Cl1 0.00005 0.00039 -0.00068
Cl2 -0.00002 -0.00050 -0.00102
Cl3 0.00026 -0.00051 -0.00066
Cl4 -0.00027 -0.00016 -0.00051
Sc1 0.00030 -0.00087 0.00189
Sc2 0.00024 0.00043 0.00160
Fe1 -0.00028 0.00113 -0.00493
Fe2 -0.00155 0.00014 -0.00425
Br1 -0.00261 0.00161 0.00396
Br2 -0.00029 0.00057 -0.00115
Br3 -0.00009 0.00048 -0.00026
Br4 -0.00010 0.00004 -0.00089
Br5 0.00009 -0.00002 -0.00058
Br6 0.00004 -0.00024 -0.00050
Br7 0.00007 -0.00031 0.00067
Br8 0.00006 0.00070 -0.00104
Br9 -0.00037 -0.00108 0.00036
Br10 -0.00042 -0.00050 0.00732
Br11 0.00321 0.00145 0.00395
Br12 -0.00022 -0.00032 0.00041
Br13 0.00008 -0.00014 -0.00045
Br14 0.00027 -0.00003 0.00122
Br15 0.00063 -0.00017 0.00075
Br16 0.00020 -0.00061 0.00078
Br17 -0.00071 0.00347 0.00067
Br18 0.00142 0.00334 0.00029
Br19 0.00014 -0.00067 0.00010
Br20 0.00100 0.00058 0.00284
Br21 -0.00030 0.00011 -0.00100
Br22 0.00116 -0.00083 0.00167
Br23 -0.00052 -0.00011 -0.00110
Br24 0.00007 -0.00009 0.00107
Tl1 -0.00010 0.00049 -0.00083
Tl2 0.00032 0.00043 0.00010
Tl3 -0.00009 -0.00104 -0.00042
Tl4 -0.00056 0.00077 0.00126
Tl5 -0.00233 -0.01039 -0.01740
Tl6 0.00027 0.00057 0.00049
Tl7 0.00042 0.00167 -0.00074
Tl8 0.00005 -0.00133 0.00277
Tl9 0.00253 0.00287 0.00348
Tl10 0.00091 -0.00213 0.00038
Tl11 -0.00231 -0.00048 0.00073
Tl12 -0.00062 0.00108 0.00061
Tl13 -0.00030 0.00002 0.00006
Tl14 -0.00025 0.00079 -0.00046
Tl15 0.00027 -0.00015 0.00117
Tl16 0.00028 -0.00045 -0.00169

Tl5 moved by -0.00001 -0.00497 -0.01415; energy -267913.737045
Cl1 -0.00019 -0.00024 0.00044
Cl2 0.00017 0.00065 0.00078
Cl3 -0.00012 0.00036 0.00090
Cl4 0.00012 0.00000 0.00076
Sc1 -0.00030 0.00086 -0.00189
Sc2 -0.00025 -0.00042 -0.00161
Fe1 0.00024 -0.00110 0.00497
Fe2 0.00155 -0.00015 0.00423
Br1 0.00269 -0.00168 -0.00430
Br2 0.00005 -0.00071 0.00185
Br3 -0.00012 -0.00011 0.00031
Br4 0.00030 0.00032 0.00094
Br5 0.00011 -0.00034 0.00054
Br6 -0.00024 -0.00012 0.00046
Br7 -0.00001 0.00023 -0.00043
Br8 0.00018 -0.00055 0.00034
Br9 0.00018 0.00021 0.00225
Br10 0.00066 0.00152 -0.01052
Br11 -0.00318 -0.00117 -0.00411
Br12 0.00010 0.00058 -0.00056
Br13 0.00016 -0.00002 0.00116
Br14 -0.00022 0.00011 -0.00146
Br15 -0.00045 -0.00029 -0.00047
Br16 -0.00037 0.00015 -0.00049
Br17 0.00051 -0.00295 -0.00099
Br18 -0.00125 -0.00293 -0.00057
Br19 -0.00025 0.00042 0.00004
Br20 -0.00085 -0.00090 -0.00268
Br21 0.00006 0.00005 0.00030
Br22 -0.00126 0.00075 -0.00139
Br23 0.00034 0.00098 -0.00152
Br24 0.00012 -0.00077 0.00155
Tl1 -0.00033 0.00045 -0.00172
Tl2 0.00012 0.00050 -0.00264
Tl3 0.00073 0.00078 -0.00164
Tl4 -0.00007 -0.00051 0.00079
Tl5 0.00268 0.00998 0.01862
Tl6 0.00028 0.00007 -0.00151
Tl7 -0.00078 -0.00122 0.00024
Tl8 -0.00060 0.00069 -0.00177
Tl9 -0.00215 -0.00387 -0.00097
Tl10 -0.00135 0.00120 0.00217
Tl11 0.00299 0.00074 0.00131
Tl12 -0.00003 -0.00131 -0.00265
Tl13 -0.00025 0.00063 -0.00107
Tl14 -0.00010 -0.00123 0.00097
Tl15 0.00029 -0.00051 -0.00016
Tl16 0.00008 0.00090 0.00118

Tl6 moved by 0.01500 -0.00001 -0.00001; energy -267913.737035
Cl1 0.00079 -0.00057 -0.00030
Cl2 0.00020 -0.00143 -0.00322
Cl3 0.00205 0.00004 -0.00205
Cl4 -0.00129 -0.00059 -0.00023
Sc1 -0.00458 0.00457 -0.00006
Sc2 0.01301 0.00529 0.00268
Fe1 -0.00022 -0.00014 0.00004
Fe2 0.00018 0.00005 0.00007
Br1 0.00010 0.00010 -0.00020
Br2 0.00064 -0.00172 0.00092
Br3 -0.00075 -0.00010 0.00011
Br4 0.00257 -0.00064 -0.00109
Br5 0.00428 -0.00450 -0.00002
Br6 0.00096 0.00261 0.00006
Br7 0.00024 -0.00014 0.00003
Br8 0.00097 -0.00029 -0.00008
Br9 0.00071 -0.00039 0.00146
Br10 0.00038 0.00073 -0.00089
Br11 -0.00007 0.00007 -0.00020
Br12 0.00004 0.00024 0.00002
Br13 -0.00110 -0.00052 0.00071
Br14 -0.00009 -0.00012 -0.00019
Br15 0.00009 -0.00036 0.00031
Br16 0.00004 -0.00026 0.00023
Br17 -0.00025 0.00015 -0.00020
Br18 0.00012 0.00017 0.00002
Br19 -0.00017 -0.00009 0.00009
Br20 0.00018 -0.00006 0.00010
Br21 -0.00100 -0.00048 0.00023
Br22 -0.00026 -0.00003 0.00008
Br23 -0.00038 0.00052 -0.00139
Br24 -0.00023 -0.00024 0.00155
Tl1 -0.00060 0.00065 -0.00205
Tl2 -0.00115 -0.00077 -0.00343
Tl3 0.00089 0.00064 -0.00060
Tl4 -0.00139 -0.00024 0.00152
Tl5 0.00022 -0.00025 0.00025
Tl6 -0.02251 0.00048 0.00209
Tl7 -0.00031 0.00013 0.00014
Tl8 -0.00102 -0.00211 0.00040
Tl9 0.00171 -0.00054 -0.00015
Tl10 0.00002 -0.00035 0.00117
Tl11 -0.00017 0.00092 0.00195
Tl12 0.00261 -0.00034 0.00003
Tl13 0.00027 0.00057 -0.00073
Tl14 -0.00003 -0.00013 0.00025
Tl15 0.00414 -0.00068 0.00077
Tl16 0.00017 0.00013 -0.00021

Tl6 moved by -0.01500 0.00001 0.00001; energy -267913.737027
Cl1 -0.00094 0.00072 0.00006
Cl2 0.00026 0.00159 0.00282
Cl3 -0.00196 -0.00026 0.00234
Cl4 0.00115 0.00041 0.00046
Sc1 0.00462 -0.00455 0.00006
Sc2 -0.01302 -0.00510 -0.00264
Fe1 0.00022 0.00014 -0.00003
Fe2 -0.00019 -0.00005 -0.00007
Br1 -0.00015 -0.00002 -0.00004
Br2 -0.00092 0.00153 -0.00024
Br3 0.00054 0.00047 -0.00007
Br4 -0.00281 0.00113 0.00119
Br5 -0.00403 0.00395 -0.00001
Br6 -0.00111 -0.00291 -0.00010
Br7 -0.00019 0.00006 0.00020
Br8 -0.00074 0.00044 -0.00062
Br9 -0.00091 -0.00046 0.00108
Br10 -0.00019 0.00013 -0.00172
Br11 0.00019 0.00018 0.00006
Br12 -0.00016 0.00003 -0.00016
Br13 0.00134 0.00034 0.00001
Br14 0.00014 0.00020 -0.00004
Br15 0.00008 -0.00009 -0.00002
Br16 -0.00022 -0.00019 0.00006
Br17 0.00007 0.00030 -0.00009
Br18 0.00006 0.00029 -0.00032
Br19 0.00006 -0.00017 0.00005
Br20 -0.00007 -0.00020 0.00004
Br21 0.00088 0.00064 -0.00088
Br22 0.00021 -0.00005 0.00015
Br23 0.00019 0.00035 -0.00123
Br24 0.00043 -0.00062 0.00105
Tl1 0.00016 0.00027 -0.00048
Tl2 0.00154 0.00171 0.00090
Tl3 -0.00025 -0.00090 -0.00145
Tl4 0.00074 0.00050 0.00051
Tl5 0.00014 -0.00019 0.00025
Tl6 0.02306 0.00009 -0.00309
Tl7 -0.00005 0.00030 -0.00061
Tl8 0.00050 0.00149 0.00061
Tl9 -0.00128 -0.00040 0.00272
Tl10 -0.00045 -0.00059 0.00137
Tl11 0.00080 -0.00066 0.00008
Tl12 -0.00322 0.00009 -0.00211
Tl13 -0.00084 0.00009 -0.00028
Tl14 -0.00033 -0.00032 0.00026
Tl15 -0.00358 -0.00003 0.00026
Tl16 0.00019 0.00031 -0.00029

Tl6 moved by 0.00001 0.01500 0.00001; energy -267913.736979
Cl1 0.00026 -0.00282 -0.00119
Cl2 -0.00073 0.00237 0.00077
Cl3 0.00095 0.00103 -0.00151
Cl4 -0.00067 -0.00106 -0.00064
Sc1 0.00331 0.01165 0.00002
Sc2 0.00624 -0.00125 0.00066
Fe1 0.00004 0.00029 -0.00029
Fe2 -0.00002 -0.00055 0.00004
Br1 -0.00017 0.00032 0.00005
Br2 -0.00064 -0.00049 -0.00006
Br3 -0.00157 -0.00172 0.00022
Br4 -0.00253 0.00129 -0.00009
Br5 -0.00348 0.00594 -0.00018
Br6 0.00134 0.00861 0.00017
Br7 0.00031 -0.00063 0.00038
Br8 0.00021 -0.00217 0.00071
Br9 0.00005 0.00132 0.00147
Br10 0.00048 0.00016 -0.00233
Br11 -0.00012 0.00027 -0.00024
Br12 -0.00011 -0.00006 0.00052
Br13 -0.00047 -0.00072 0.00108
Br14 -0.00020 -0.00022 -0.00004
Br15 0.00000 0.00006 -0.00067
Br16 -0.00005 -0.00054 0.00098
Br17 0.00004 0.00025 0.00010
Br18 0.00010 0.00024 -0.00027
Br19 -0.00020 0.00008 0.00047
Br20 -0.00001 -0.00041 -0.00026
Br21 0.00006 0.00187 -0.00135
Br22 0.00027 0.00044 -0.00025
Br23 0.00017 0.00042 -0.00063
Br24 -0.00014 -0.00112 0.00111
Tl1 0.00005 0.00246 -0.00316
Tl2 -0.00111 -0.00077 0.00254
Tl3 0.00087 0.00115 -0.00028
Tl4 -0.00120 0.00023 -0.00145
Tl5 0.00023 -0.00070 0.00069
Tl6 0.00026 -0.03004 0.00071
Tl7 -0.00009 0.00100 -0.00158
Tl8 -0.00209 0.00280 0.00093
Tl9 0.00085 -0.00197 0.00121
Tl10 -0.00003 0.00053 0.00100
Tl11 0.00067 0.00070 0.00286
Tl12 -0.00123 -0.00108 -0.00153
Tl13 -0.00051 0.00468 -0.00095
Tl14 -0.00007 0.00016 -0.00020
Tl15 0.00060 -0.00210 0.00047
Tl16 0.00009 0.00009 -0.00001

Tl6 moved by -0.00001 -0.01500 -0.00001; energy -267913.736968
Cl1 -0.00040 0.00299 0.00095
Cl2 0.00088 -0.00220 -0.00099
Cl3 -0.00088 -0.00132 0.00183
Cl4 0.00052 0.00093 0.00089
Sc1 -0.00339 -0.01180 -0.00001
Sc2 -0.00612 0.00113 -0.00067
Fe1 -0.00004 -0.00029 0.00029
Fe2 0.00002 0.00055 -0.00003
Br1 0.00012 -0.00025 -0.00028
Br2 0.00036 0.00024 0.00073
Br3 0.00139 0.00208 -0.00018
Br4 0.00264 -0.00092 0.00014
Br5 0.00394 -0.00679 0.00016
Br6 -0.00132 -0.00837 -0.00020
Br7 -0.00025 0.00056 -0.00015
Br8 0.00003 0.00233 -0.00143
Br9 -0.00024 -0.00216 0.00104
Br10 -0.00029 0.00071 -0.00028
Br11 0.00023 -0.00001 0.00009
Br12 0.00000 0.00032 -0.00067
Br13 0.00070 0.00058 -0.00038
Br14 0.00026 0.00030 -0.00020
Br15 0.00017 -0.00052 0.00097
Br16 -0.00012 0.00008 -0.00068
Br17 -0.00021 0.00021 -0.00040
Br18 0.00007 0.00021 -0.00002
Br19 0.00008 -0.00034 -0.00034
Br20 0.00013 0.00015 0.00040
Br21 -0.00029 -0.00171 0.00064
Br22 -0.00033 -0.00052 0.00048
Br23 -0.00037 0.00044 -0.00198
Br24 0.00034 0.00026 0.00151
Tl1 -0.00048 -0.00154 0.00060
Tl2 0.00154 0.00175 -0.00510
Tl3 -0.00023 -0.00141 -0.00177
Tl4 0.00057 0.00003 0.00353
Tl5 0.00013 0.00026 -0.00019
Tl6 -0.00003 0.03087 -0.00173
Tl7 -0.00027 -0.00057 0.00110
Tl8 0.00150 -0.00344 0.00009
Tl9 -0.00043 0.00106 0.00131
Tl10 -0.00041 -0.00148 0.00155
Tl11 -0.00001 -0.00046 -0.00081
Tl12 0.00061 0.00083 -0.00049
Tl13 -0.00004 -0.00404 -0.00006
Tl14 -0.00029 -0.00061 0.00071
Tl15 -0.00004 0.00150 0.00054
Tl16 0.00027 0.00036 -0.00049

Tl6 moved by 0.00001 0.00497 0.01415; energy -267913.737050
Cl1 0.00005 -0.00039 0.00045
Cl2 -0.00162 0.00180 0.00382
Cl3 -0.00085 0.00103 0.00294
Cl4 -0.00030 -0.00071 0.00018
Sc1 0.00063 0.00132 -0.00548
Sc2 0.00196 0.00019 -0.00511
Fe1 -0.00030 -0.00067 0.00168
Fe2 -0.00018 0.00034 0.00153
Br1 0.00016 0.00062 -0.00150
Br2 0.00078 -0.00046 0.00329
Br3 -0.00039 -0.00022 0.00064
Br4 -0.00107 0.00038 0.00067
Br5 -0.00168 0.00362 0.00045
Br6 0.00078 0.00317 0.00053
Br7 0.00022 0.00046 -0.00058
Br8 0.00013 -0.00019 0.00023
Br9 0.00063 -0.00308 0.01137
Br10 0.00052 -0.00038 -0.00237
Br11 0.00013 -0.00040 -0.00092
Br12 -0.00010 0.00035 -0.00061
Br13 -0.00021 -0.00028 0.00170
Br14 0.00000 -0.00005 -0.00089
Br15 0.00025 -0.00031 -0.00092
Br16 -0.00007 -0.00001 -0.00012
Br17 -0.00018 0.00015 -0.00062
Br18 0.00008 0.00037 -0.00073
Br19 0.00007 -0.00022 -0.00061
Br20 -0.00011 -0.00053 -0.00062
Br21 -0.00111 -0.00057 0.00131
Br22 0.00028 -0.00002 -0.00074
Br23 -0.00020 0.00083 -0.00141
Br24 0.00047 -0.00087 0.00159
Tl1 -0.00105 -0.00082 -0.00203
Tl2 -0.00260 0.00398 0.00180
Tl3 0.00054 0.00057 -0.00082
Tl4 0.00005 -0.00100 0.00180
Tl5 0.00017 -0.00002 0.00127
Tl6 0.00273 -0.00863 -0.01798
Tl7 -0.00040 -0.00065 0.00197
Tl8 -0.00097 0.00111 -0.00012
Tl9 0.00010 -0.00073 0.00275
Tl10 -0.00038 -0.00023 0.00171
Tl11 0.00073 0.00141 0.00265
Tl12 0.00237 -0.00065 -0.00114
Tl13 -0.00015 0.00136 -0.00119
Tl14 -0.00020 -0.00051 0.00081
Tl15 0.00014 -0.00095 -0.00097
Tl16 0.00018 0.00047 0.00039

Tl6 moved by -0.00001 -0.00497 -0.01415; energy -267913.737057
Cl1 -0.00019 0.00054 -0.00070
Cl2 0.00183 -0.00164 -0.00408
Cl3 0.00096 -0.00124 -0.00269
Cl4 0.00016 0.00056 0.00008
Sc1 -0.00059 -0.00128 0.00553
Sc2 -0.00196 -0.00020 0.00509
Fe1 0.00030 0.00066 -0.00168
Fe2 0.00018 -0.00034 -0.00153
Br1 -0.00021 -0.00053 0.00126
Br2 -0.00111 0.00022 -0.00268
Br3 0.00019 0.00058 -0.00060
Br4 0.00128 -0.00002 -0.00065
Br5 0.00190 -0.00404 -0.00047
Br6 -0.00096 -0.00349 -0.00060
Br7 -0.00017 -0.00055 0.00082
Br8 0.00011 0.00034 -0.00092
Br9 -0.00089 0.00245 -0.00938
Br10 -0.00033 0.00123 -0.00024
Br11 -0.00001 0.00066 0.00078
Br12 -0.00002 -0.00009 0.00047
Br13 0.00045 0.00012 -0.00100
Br14 0.00006 0.00013 0.00066
Br15 -0.00008 -0.00015 0.00122
Br16 -0.00011 -0.00044 0.00041
Br17 0.00001 0.00030 0.00033
Br18 0.00010 0.00008 0.00044
Br19 -0.00019 -0.00004 0.00075
Br20 0.00023 0.00027 0.00077
Br21 0.00092 0.00073 -0.00195
Br22 -0.00034 -0.00006 0.00097
Br23 0.00001 0.00003 -0.00119
Br24 -0.00028 0.00002 0.00101
Tl1 0.00063 0.00176 -0.00050
Tl2 0.00309 -0.00312 -0.00438
Tl3 0.00010 -0.00083 -0.00121
Tl4 -0.00069 0.00125 0.00023
Tl5 0.00019 -0.00043 -0.00077
Tl6 -0.00220 0.00922 0.01769
Tl7 0.00004 0.00110 -0.00248
Tl8 0.00042 -0.00175 0.00113
Tl9 0.00032 -0.00021 -0.00022
Tl10 -0.00005 -0.00070 0.00082
Tl11 -0.00007 -0.00115 -0.00061
Tl12 -0.00305 0.00041 -0.00088
Tl13 -0.00041 -0.00069 0.00019
Tl14 -0.00017 0.00006 -0.00031
Tl15 0.00041 0.00031 0.00198
Tl16 0.00019 -0.00003 -0.00089
```

The force constants are Φ(iα, jβ) = −ΔF(jβ)/Δu(iα), with the forces at rest taken off. In the first cell the force on Cl1 changes by -0.03495 eV/Å along its shift, so its spring that way is 0.03495/0.015 = 2.330 eV/Å² from this one sense. The two senses are averaged, and symmetry supplies the other atoms.

An exact Φ is symmetric, and each row sums to zero over the atoms, since moving the whole crystal costs nothing. The raw one is asymmetric by 0.00011 eV/Å² in root mean square and 0.0035 at most, and its sums miss zero by up to 0.00071. Both faults were taken out. That repair, weighted by the masses and applied to a mode's eigenvector, measures the mode's noise, which is taken as no less than the root-mean-square asymmetry divided by the mode's mean mass, weighted by the squared displacements. For the lowest mode its size is 1.91e-06 eV/Å²/amu, which is worth 521.47 × √1.91e-06 = 0.7 cm⁻¹. A mode whose frequency is under its own noise can't be told from zero.

Each site's own block of Φ gives the springs that hold it when all other atoms stand still, and the frequencies at which it would rattle alone:

| Site | Atoms | Principal springs (eV/Å²) | Lone frequencies (cm⁻¹) |
| --- | --- | --- | --- |
| Cl1 | 4 | 1.71 2.12 6.75 | 115 128 228 |
| Sc1 | 2 | 7.10 7.40 10.79 | 207 212 255 |
| Fe1 | 2 | 5.64 6.75 8.21 | 166 181 200 |
| Br1 | 4 | 1.75 2.37 4.75 | 77 90 127 |
| Br2 | 4 | 1.43 1.83 4.96 | 70 79 130 |
| Br3 | 4 | 1.72 2.62 5.19 | 77 95 133 |
| Br9 | 4 | 0.86 2.06 2.29 | 54 84 88 |
| Br11 | 4 | 1.83 2.65 5.65 | 79 95 139 |
| Br15 | 4 | 2.01 2.67 4.44 | 83 95 123 |
| Tl1 | 4 | 0.74 0.89 1.78 | 31 34 49 |
| Tl3 | 4 | 0.74 1.59 1.72 | 31 46 48 |
| Tl5 | 4 | 1.14 1.57 1.93 | 39 46 51 |
| Tl6 | 4 | 1.19 1.61 2.04 | 40 46 52 |

#### The modes

Dividing Φ by the square roots of the two masses gives the dynamical matrix, whose eigenvalues are the squared frequencies. Three are the crystal's rigid translations, which leaves 141 optical modes. The matrix was first split by the point group's representations, so that each mode has a label however close two frequencies lie. By symmetry the optical modes are 33Ag + 33Bg, allowed in Raman spectra alone; 38Au + 37Bu, allowed in infrared spectra alone.

For the highest mode the eigenvalue is 0.3590 eV/Å²/amu, and 521.47 × √0.3590 = 312.5 cm⁻¹. These are transverse frequencies, without the field of a long polar wave. The number of atoms that take part is the inverse of the sum of the squares of their shares of the kinetic energy.

| Mode | cm⁻¹ | THz | Symmetry | Allowed in | Atoms taking part | Kinetic energy and motion |
| --- | --- | --- | --- | --- | --- | --- |
| 1 | 13.0 | 0.39 | Bg | Raman | 17.5 | Tl 81%, Br 18% |
| 2 | 15.5 | 0.46 | Ag | Raman | 15.7 | Tl 84%, Br 16% |
| 3 | 18.0 | 0.54 | Ag | Raman | 11.5 | Tl 84%, Br 16% |
| 4 | 19.9 | 0.60 | Bu | infrared | 20.4 | Tl 71%, Br 26% |
| 5 | 20.2 | 0.61 | Au | infrared | 17.9 | Tl 78%, Br 19% |
| 6 | 23.1 | 0.69 | Bu | infrared | 21.0 | Tl 74%, Br 20% |
| 7 | 23.5 | 0.70 | Au | infrared | 9.2 | Tl 91% |
| 8 | 24.3 | 0.73 | Ag | Raman | 9.6 | Tl 93% |
| 9 | 24.5 | 0.73 | Bg | Raman | 9.9 | Tl 87% |
| 10 | 25.2 | 0.76 | Bu | infrared | 13.5 | Tl 88% |
| 11 | 25.8 | 0.77 | Au | infrared | 14.8 | Tl 87% |
| 12 | 26.0 | 0.78 | Au | infrared | 19.6 | Tl 76%, Br 20% |
| 13 | 26.3 | 0.79 | Bg | Raman | 8.9 | Tl 94% |
| 14 | 27.3 | 0.82 | Bu | infrared | 11.6 | Tl 90% |
| 15 | 28.0 | 0.84 | Au | infrared | 11.7 | Tl 93% |
| 16 | 28.3 | 0.85 | Ag | Raman | 11.7 | Tl 86% |
| 17 | 28.4 | 0.85 | Bu | infrared | 16.5 | Tl 77%, Br 18% |
| 18 | 30.1 | 0.90 | Ag | Raman | 14.9 | Tl 83%, Br 17% |
| 19 | 30.4 | 0.91 | Bg | Raman | 13.5 | Tl 89% |
| 20 | 32.0 | 0.96 | Bg | Raman | 16.9 | Tl 93% |
| 21 | 32.4 | 0.97 | Au | infrared | 17.8 | Tl 69%, Br 25% |
| 22 | 34.0 | 1.02 | Bu | infrared | 18.9 | Tl 76%, Br 19% |
| 23 | 34.5 | 1.03 | Ag | Raman | 12.3 | Tl 86% |
| 24 | 35.0 | 1.05 | Au | infrared | 13.9 | Tl 87% |
| 25 | 35.3 | 1.06 | Ag | Raman | 16.3 | Tl 83%, Br 17% |
| 26 | 36.1 | 1.08 | Bg | Raman | 12.6 | Tl 89% |
| 27 | 38.2 | 1.14 | Ag | Raman | 18.2 | Tl 90% |
| 28 | 38.2 | 1.15 | Bu | infrared | 14.3 | Tl 86% |
| 29 | 38.6 | 1.16 | Bg | Raman | 14.6 | Tl 88% |
| 30 | 38.8 | 1.16 | Au | infrared | 16.0 | Tl 89% |
| 31 | 39.2 | 1.17 | Ag | Raman | 8.9 | Tl 93% |
| 32 | 40.0 | 1.20 | Bu | infrared | 21.2 | Tl 67%, Br 28% |
| 33 | 40.3 | 1.21 | Ag | Raman | 6.4 | Tl 97% |
| 34 | 41.5 | 1.24 | Bu | infrared | 15.3 | Tl 72%, Br 26% |
| 35 | 42.7 | 1.28 | Bg | Raman | 15.9 | Tl 82%, Br 18% |
| 36 | 42.7 | 1.28 | Bu | infrared | 19.7 | Tl 65%, Br 32% |
| 37 | 43.1 | 1.29 | Ag | Raman | 11.7 | Br 65%, Tl 35% |
| 38 | 44.6 | 1.34 | Bu | infrared | 19.2 | Tl 58%, Br 39% |
| 39 | 44.9 | 1.35 | Au | infrared | 8.1 | Tl 79%, Br 18% |
| 40 | 45.5 | 1.36 | Ag | Raman | 18.1 | Tl 79%, Br 20% |
| 41 | 46.6 | 1.40 | Au | infrared | 7.2 | Tl 87% |
| 42 | 47.2 | 1.41 | Au | infrared | 22.6 | Tl 60%, Br 36% |
| 43 | 48.1 | 1.44 | Bg | Raman | 28.9 | Tl 61%, Br 37% |
| 44 | 49.5 | 1.48 | Bg | Raman | 23.0 | Tl 70%, Br 28% |
| 45 | 51.4 | 1.54 | Au | infrared | 30.4 | Tl 48%, Br 47% |
| 46 | 51.5 | 1.54 | Bu | infrared | 21.6 | Tl 51%, Br 46% |
| 47 | 51.5 | 1.54 | Ag | Raman | 21.2 | Tl 61%, Br 38% |
| 48 | 52.5 | 1.58 | Au | infrared | 25.0 | Br 55%, Tl 40% |
| 49 | 53.2 | 1.59 | Ag | Raman | 26.6 | Br 78%, Tl 19% |
| 50 | 53.6 | 1.61 | Bg | Raman | 20.3 | Br 54%, Tl 45% |
| 51 | 54.5 | 1.63 | Bg | Raman | 17.8 | Tl 83%, Br 17% |
| 52 | 54.6 | 1.64 | Bu | infrared | 16.4 | Br 51%, Tl 45% |
| 53 | 55.3 | 1.66 | Au | infrared | 29.0 | Br 66%, Tl 25% |
| 54 | 55.9 | 1.67 | Bu | infrared | 26.9 | Br 49%, Tl 45% |
| 55 | 55.9 | 1.68 | Au | infrared | 27.5 | Br 67%, Tl 27% |
| 56 | 56.7 | 1.70 | Bg | Raman | 18.1 | Br 71%, Tl 28% |
| 57 | 57.0 | 1.71 | Ag | Raman | 22.3 | Br 88% |
| 58 | 58.8 | 1.76 | Bu | infrared | 23.3 | Br 76%, Tl 15% |
| 59 | 60.0 | 1.80 | Au | infrared | 33.4 | Br 61%, Tl 31% |
| 60 | 60.1 | 1.80 | Bg | Raman | 24.4 | Br 66%, Tl 30% |
| 61 | 60.4 | 1.81 | Ag | Raman | 25.1 | Br 57%, Tl 41% |
| 62 | 61.0 | 1.83 | Bg | Raman | 23.8 | Br 56%, Tl 40% |
| 63 | 63.0 | 1.89 | Bu | infrared | 18.2 | Br 58%, Tl 28% |
| 64 | 64.6 | 1.94 | Au | infrared | 27.1 | Br 65%, Tl 28% |
| 65 | 66.0 | 1.98 | Bg | Raman | 25.0 | Br 58%, Tl 42% |
| 66 | 66.1 | 1.98 | Bu | infrared | 31.9 | Br 65%, Tl 18% |
| 67 | 66.6 | 2.00 | Bg | Raman | 21.3 | Br 50%, Tl 48% |
| 68 | 67.6 | 2.03 | Ag | Raman | 13.5 | Br 82% |
| 69 | 68.7 | 2.06 | Au | infrared | 25.1 | Br 69% |
| 70 | 70.9 | 2.13 | Bg | Raman | 17.6 | Br 90% |
| 71 | 73.3 | 2.20 | Ag | Raman | 16.6 | Br 89% |
| 72 | 74.8 | 2.24 | Ag | Raman | 15.7 | Br 72% |
| 73 | 75.3 | 2.26 | Bu | infrared | 27.3 | Br 85% |
| 74 | 75.7 | 2.27 | Bg | Raman | 20.9 | Br 70%, Cl 17% |
| 75 | 77.0 | 2.31 | Au | infrared | 24.7 | Br 89% |
| 76 | 77.3 | 2.32 | Bu | infrared | 27.2 | Br 86% |
| 77 | 78.2 | 2.34 | Au | infrared | 28.4 | Br 87% |
| 78 | 79.2 | 2.38 | Au | infrared | 22.3 | Br 83% |
| 79 | 81.9 | 2.46 | Bu | infrared | 29.9 | Br 80% |
| 80 | 82.1 | 2.46 | Au | infrared | 21.0 | Br 88% |
| 81 | 82.9 | 2.49 | Bg | Raman | 10.9 | Br 91% |
| 82 | 84.8 | 2.54 | Bu | infrared | 22.4 | Br 93% |
| 83 | 86.0 | 2.58 | Ag | Raman | 8.0 | Br 90% |
| 84 | 88.9 | 2.67 | Au | infrared | 15.0 | Br 84% |
| 85 | 89.6 | 2.69 | Bg | Raman | 8.5 | Br 93% |
| 86 | 90.0 | 2.70 | Bu | infrared | 9.2 | Br 88% |
| 87 | 92.1 | 2.76 | Au | infrared | 14.4 | Br 95% |
| 88 | 92.8 | 2.78 | Ag | Raman | 9.6 | Br 88% |
| 89 | 93.7 | 2.81 | Ag | Raman | 13.3 | Br 88% |
| 90 | 93.8 | 2.81 | Bu | infrared | 17.4 | Br 92% |
| 91 | 95.3 | 2.86 | Bu | infrared | 22.5 | Br 89% |
| 92 | 96.0 | 2.88 | Au | infrared | 14.5 | Br 88% |
| 93 | 98.0 | 2.94 | Au | infrared | 12.9 | Br 86% |
| 94 | 99.0 | 2.97 | Bu | infrared | 26.5 | Br 91% |
| 95 | 100.1 | 3.00 | Ag | Raman | 15.2 | Br 96% |
| 96 | 101.8 | 3.05 | Bg | Raman | 16.3 | Br 97% |
| 97 | 103.3 | 3.10 | Bg | Raman | 14.8 | Br 92% |
| 98 | 103.3 | 3.10 | Ag | Raman | 11.4 | Br 96% |
| 99 | 107.9 | 3.23 | Ag | Raman | 12.4 | Br 97% |
| 100 | 108.3 | 3.25 | Bg | Raman | 10.7 | Br 98% |
| 101 | 108.7 | 3.26 | Au | infrared | 14.6 | Br 88% |
| 102 | 109.1 | 3.27 | Bu | infrared | 14.6 | Br 89% |
| 103 | 111.2 | 3.33 | Bg | Raman | 16.2 | Br 96% |
| 104 | 114.3 | 3.43 | Bu | infrared | 14.7 | Br 86% |
| 105 | 115.8 | 3.47 | Bg | Raman | 10.0 | Br 94% |
| 106 | 116.0 | 3.48 | Ag | Raman | 13.6 | Br 86% |
| 107 | 119.0 | 3.57 | Ag | Raman | 15.3 | Br 95% |
| 108 | 119.2 | 3.57 | Au | infrared | 17.5 | Br 52%, Cl 40% |
| 109 | 120.3 | 3.61 | Bg | Raman | 17.7 | Br 96% |
| 110 | 121.6 | 3.65 | Au | infrared | 18.7 | Br 83% |
| 111 | 121.7 | 3.65 | Ag | Raman | 12.6 | Br 73%, Cl 26% |
| 112 | 122.3 | 3.67 | Au | infrared | 17.8 | Br 80% |
| 113 | 122.8 | 3.68 | Bu | infrared | 15.6 | Br 89% |
| 114 | 125.0 | 3.75 | Ag | Raman | 13.1 | Br 51%, Cl 49% |
| 115 | 125.2 | 3.75 | Bg | Raman | 15.4 | Br 87% |
| 116 | 126.0 | 3.78 | Bu | infrared | 11.0 | Cl 53%, Br 30% |
| 117 | 133.6 | 4.00 | Bu | infrared | 7.3 | Cl 71%, Br 20% |
| 118 | 134.7 | 4.04 | Bg | Raman | 8.9 | Cl 65%, Br 34% |
| 119 | 137.4 | 4.12 | Au | infrared | 10.7 | Cl 51%, Br 30%, Sc 18% |
| 120 | 138.5 | 4.15 | Bg | Raman | 8.7 | Cl 65%, Br 35% |
| 121 | 139.5 | 4.18 | Bu | infrared | 9.0 | Cl 62%, Br 29% |
| 122 | 139.8 | 4.19 | Ag | Raman | 9.1 | Br 65%, Cl 34% |
| 123 | 140.4 | 4.21 | Au | infrared | 7.6 | Cl 70%, Br 26% |
| 124 | 145.5 | 4.36 | Bg | Raman | 9.1 | Br 92% |
| 125 | 147.4 | 4.42 | Ag | Raman | 10.6 | Br 61%, Cl 38% |
| 126 | 165.1 | 4.95 | Bg | Raman | 10.9 | Br 100% |
| 127 | 166.2 | 4.98 | Ag | Raman | 11.1 | Br 100% |
| 128 | 180.2 | 5.40 | Bu | infrared | 3.1 | Fe 79%, Br 20%; stretches Fe–Br |
| 129 | 182.1 | 5.46 | Au | infrared | 3.2 | Fe 77%, Br 22%; stretches Fe–Br |
| 130 | 202.1 | 6.06 | Au | infrared | 3.4 | Fe 75%, Br 23%; stretches Fe–Br |
| 131 | 202.1 | 6.06 | Bu | infrared | 3.8 | Fe 71%, Br 23%; stretches Fe–Br |
| 132 | 219.8 | 6.59 | Bu | infrared | 5.9 | Fe 50%, Sc 29%, Br 21%; stretches Fe–Br |
| 133 | 223.6 | 6.70 | Au | infrared | 5.9 | Fe 50%, Sc 28%, Br 21%; stretches Fe–Br |
| 134 | 225.1 | 6.75 | Bu | infrared | 4.5 | Sc 64%, Fe 18%, Br 17% |
| 135 | 226.2 | 6.78 | Au | infrared | 2.9 | Sc 82%, Br 16% |
| 136 | 232.0 | 6.95 | Au | infrared | 5.7 | Sc 53%, Fe 26%, Br 20%; stretches Fe–Br |
| 137 | 236.0 | 7.08 | Bu | infrared | 4.1 | Sc 69%, Br 18% |
| 138 | 247.4 | 7.42 | Ag | Raman | 4.5 | Cl 94%; stretches Sc–Cl |
| 139 | 248.2 | 7.44 | Bg | Raman | 4.4 | Cl 95%; stretches Sc–Cl |
| 140 | 308.9 | 9.26 | Bu | infrared | 4.5 | Sc 61%, Cl 37%; stretches Sc–Cl |
| 141 | 312.5 | 9.37 | Au | infrared | 4.3 | Sc 63%, Cl 36%; stretches Sc–Cl |

The eigenvectors of the lowest and highest modes follow, weighted by mass and of unit length, with one partner of any degenerate set:

| Atom | 13 cm⁻¹ (Bg) | 15 cm⁻¹ (Ag) | 18 cm⁻¹ (Ag) | 309 cm⁻¹ (Bu) | 312 cm⁻¹ (Au) |
| --- | --- | --- | --- | --- | --- |
| Cl1 | 0.010 -0.031 0.039 | 0.016 0.014 -0.006 | -0.014 0.015 -0.021 | 0.086 -0.195 -0.217 | 0.088 -0.205 -0.203 |
| Cl2 | 0.010 0.031 -0.039 | -0.016 0.014 -0.006 | 0.014 0.015 -0.021 | -0.087 -0.195 -0.217 | 0.088 0.204 0.202 |
| Cl3 | -0.010 0.031 -0.039 | -0.016 -0.014 0.006 | 0.014 -0.015 0.021 | 0.086 -0.195 -0.217 | 0.088 -0.205 -0.203 |
| Cl4 | -0.010 -0.031 0.039 | 0.016 -0.014 0.006 | -0.014 -0.015 0.021 | -0.087 -0.195 -0.217 | 0.088 0.204 0.202 |
| Sc1 | 0.000 0.000 0.000 | 0.000 0.000 0.000 | 0.000 0.000 0.000 | -0.144 0.391 0.366 | -0.096 0.448 0.323 |
| Sc2 | 0.000 0.000 0.000 | 0.000 0.000 0.000 | 0.000 0.000 0.000 | 0.146 0.390 0.366 | -0.097 -0.448 -0.323 |
| Fe1 | 0.000 0.000 0.000 | 0.000 0.000 0.000 | 0.000 0.000 0.000 | -0.007 -0.018 -0.050 | -0.002 -0.004 -0.021 |
| Fe2 | 0.000 0.000 0.000 | 0.000 0.000 0.000 | 0.000 0.000 0.000 | 0.007 -0.018 -0.050 | -0.002 0.004 0.021 |
| Br1 | -0.006 0.076 0.059 | -0.012 -0.022 -0.017 | 0.067 -0.055 -0.031 | 0.000 -0.003 0.013 | 0.001 0.000 0.008 |
| Br2 | -0.004 -0.062 -0.047 | -0.013 0.014 0.010 | 0.071 0.063 0.024 | 0.003 0.000 -0.007 | 0.001 -0.014 0.007 |
| Br3 | 0.007 -0.012 0.011 | 0.029 -0.047 -0.008 | -0.029 0.039 -0.078 | 0.000 0.005 -0.006 | -0.020 -0.022 0.003 |
| Br4 | 0.007 0.012 -0.011 | -0.029 -0.047 -0.008 | 0.029 0.039 -0.078 | 0.000 0.005 -0.006 | -0.020 0.022 -0.003 |
| Br5 | -0.007 0.012 -0.011 | -0.029 0.047 0.008 | 0.029 -0.039 0.078 | 0.000 0.005 -0.006 | -0.020 -0.022 0.003 |
| Br6 | -0.007 -0.012 0.011 | 0.029 0.047 0.008 | -0.029 -0.039 0.078 | 0.000 0.005 -0.006 | -0.020 0.022 -0.003 |
| Br7 | 0.006 -0.076 -0.059 | 0.012 0.022 0.017 | -0.067 0.055 0.031 | 0.000 -0.003 0.013 | 0.001 0.000 0.008 |
| Br8 | 0.004 0.062 0.047 | 0.013 -0.014 -0.010 | -0.071 -0.063 -0.024 | 0.003 0.000 -0.007 | 0.001 -0.014 0.007 |
| Br9 | 0.016 -0.041 -0.128 | -0.002 0.107 0.148 | 0.029 0.032 0.033 | 0.003 0.001 -0.001 | -0.001 0.009 -0.011 |
| Br10 | -0.016 0.041 0.128 | 0.002 -0.107 -0.148 | -0.029 -0.032 -0.033 | 0.003 0.001 -0.001 | -0.001 0.009 -0.011 |
| Br11 | -0.002 -0.073 0.069 | -0.008 -0.021 0.011 | -0.004 -0.036 0.035 | -0.005 0.010 0.023 | -0.001 0.001 -0.009 |
| Br12 | -0.002 0.073 -0.069 | 0.008 -0.021 0.011 | 0.004 -0.036 0.035 | 0.005 0.010 0.023 | 0.000 -0.001 0.009 |
| Br13 | -0.004 0.062 0.047 | 0.013 0.014 0.010 | -0.071 0.063 0.024 | -0.003 0.000 -0.007 | 0.001 0.014 -0.007 |
| Br14 | -0.006 -0.076 -0.059 | 0.012 -0.022 -0.017 | -0.068 -0.055 -0.030 | 0.000 -0.003 0.013 | 0.001 0.000 -0.008 |
| Br15 | 0.006 -0.010 0.039 | -0.015 0.023 0.002 | 0.023 -0.023 0.081 | -0.001 -0.001 0.009 | 0.000 0.000 -0.008 |
| Br16 | 0.006 0.010 -0.039 | 0.015 0.023 0.002 | -0.023 -0.023 0.081 | 0.001 -0.001 0.009 | 0.000 0.000 0.008 |
| Br17 | -0.006 0.010 -0.039 | 0.015 -0.023 -0.002 | -0.023 0.023 -0.081 | -0.001 -0.001 0.009 | 0.000 0.000 -0.008 |
| Br18 | -0.006 -0.010 0.039 | -0.015 -0.023 -0.002 | 0.023 0.023 -0.081 | 0.001 -0.001 0.009 | 0.000 0.000 0.008 |
| Br19 | 0.002 0.073 -0.069 | 0.008 0.021 -0.011 | 0.004 0.036 -0.035 | -0.005 0.010 0.023 | -0.001 0.001 -0.009 |
| Br20 | 0.002 -0.073 0.069 | -0.008 0.021 -0.011 | -0.004 0.036 -0.035 | 0.005 0.010 0.023 | 0.000 -0.001 0.009 |
| Br21 | 0.004 -0.062 -0.047 | -0.013 -0.014 -0.010 | 0.071 -0.063 -0.024 | -0.003 0.000 -0.007 | 0.001 0.014 -0.007 |
| Br22 | 0.006 0.076 0.059 | -0.012 0.022 0.017 | 0.068 0.055 0.030 | 0.000 -0.003 0.013 | 0.001 0.000 -0.008 |
| Br23 | -0.016 -0.041 -0.128 | -0.002 -0.107 -0.148 | 0.028 -0.032 -0.033 | -0.003 0.001 -0.001 | -0.001 -0.009 0.011 |
| Br24 | 0.016 0.041 0.128 | 0.002 0.107 0.148 | -0.028 0.032 0.033 | -0.003 0.001 -0.001 | -0.001 -0.009 0.011 |
| Tl1 | -0.003 0.048 -0.010 | 0.114 0.257 0.030 | -0.166 -0.120 0.127 | 0.003 -0.003 -0.006 | 0.004 -0.010 -0.007 |
| Tl2 | -0.003 -0.048 0.010 | -0.113 0.257 0.031 | 0.166 -0.121 0.127 | -0.003 -0.003 -0.006 | 0.004 0.010 0.007 |
| Tl3 | 0.003 -0.263 0.122 | -0.004 0.051 -0.012 | -0.023 0.340 -0.132 | -0.010 0.001 -0.005 | -0.010 0.004 -0.008 |
| Tl4 | -0.003 0.263 -0.122 | 0.004 -0.051 0.012 | 0.023 -0.340 0.132 | -0.010 0.001 -0.005 | -0.010 0.004 -0.008 |
| Tl5 | -0.036 -0.004 0.231 | 0.014 -0.054 -0.220 | 0.040 0.047 -0.081 | -0.002 0.001 -0.006 | 0.000 -0.001 0.002 |
| Tl6 | -0.034 0.001 -0.245 | 0.003 0.083 0.263 | 0.031 -0.073 0.035 | -0.020 -0.012 0.016 | 0.005 -0.013 0.004 |
| Tl7 | 0.036 0.004 -0.231 | -0.014 0.054 0.220 | -0.040 -0.047 0.081 | -0.002 0.001 -0.006 | 0.000 -0.001 0.002 |
| Tl8 | 0.034 -0.001 0.245 | -0.003 -0.083 -0.263 | -0.031 0.073 -0.035 | -0.020 -0.012 0.016 | 0.005 -0.013 0.004 |
| Tl9 | 0.003 -0.048 0.010 | -0.114 -0.257 -0.030 | 0.166 0.120 -0.127 | 0.003 -0.003 -0.006 | 0.004 -0.010 -0.007 |
| Tl10 | 0.003 0.048 -0.010 | 0.113 -0.257 -0.031 | -0.166 0.121 -0.127 | -0.003 -0.003 -0.006 | 0.004 0.010 0.007 |
| Tl11 | -0.003 -0.263 0.122 | -0.004 -0.051 0.012 | -0.024 -0.340 0.132 | 0.010 0.001 -0.005 | -0.010 -0.004 0.008 |
| Tl12 | 0.003 0.263 -0.122 | 0.004 0.051 -0.012 | 0.024 0.340 -0.132 | 0.010 0.001 -0.005 | -0.010 -0.004 0.008 |
| Tl13 | -0.034 -0.001 0.245 | -0.003 0.083 0.263 | -0.031 -0.073 0.035 | 0.020 -0.012 0.016 | 0.005 0.013 -0.004 |
| Tl14 | -0.036 0.004 -0.231 | -0.014 -0.054 -0.220 | -0.040 0.047 -0.081 | 0.002 0.001 -0.006 | 0.000 0.001 -0.002 |
| Tl15 | 0.034 0.001 -0.245 | 0.003 -0.083 -0.263 | 0.031 0.073 -0.035 | 0.020 -0.012 0.016 | 0.005 0.013 -0.004 |
| Tl16 | 0.036 -0.004 0.231 | 0.014 0.054 0.220 | 0.040 -0.047 0.081 | 0.002 0.001 -0.006 | 0.000 0.001 -0.002 |

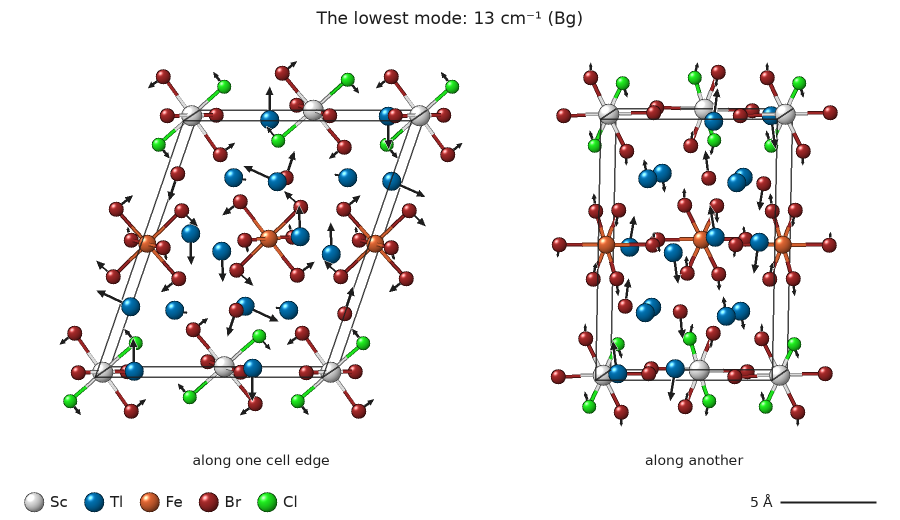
The lowest mode of ordering F2-1 (P2_1/c), at 13 cm⁻¹ (Bg). Its kinetic energy and motion: Tl 81%, Br 18%. The arrows give the atoms' displacements, much enlarged and seen along two edges of the cell. Those under 15% of the largest are left out.

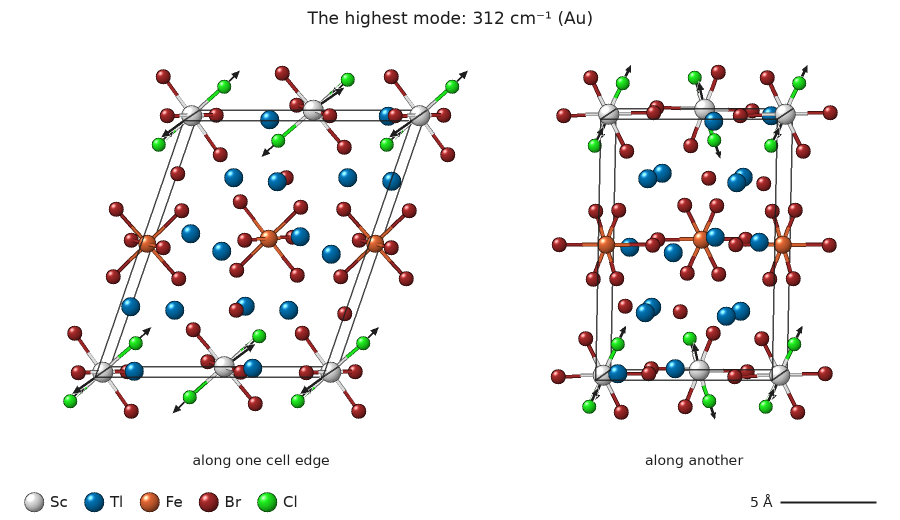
The highest mode of ordering F2-1 (P2_1/c), at 312 cm⁻¹ (Au). Its kinetic energy and motion: Sc 63%, Cl 36%; stretches Sc–Cl. The arrows give the atoms' displacements, much enlarged and seen along two edges of the cell. Those under 15% of the largest are left out.

#### Convergence and error bars

To test the settings, a mode was frozen in, by 0.03 Å for the atom that moves most, in both senses. The table has its normal coordinate Q in Å √amu, and the returned forces projected on it, in eV/(Å √amu). The frequency is 521.47 times the root of (F₋ − F₊)/2Q.

| Mode | k-mesh | Cutoff (eV) | Q | F₊ | F₋ | cm⁻¹ |
| --- | --- | --- | --- | --- | --- | --- |
| 51 cm⁻¹ (Au) | 3×3×2 | 500 | 1.36613 | -0.013325 | 0.013325 | 51.50 |
| 51 cm⁻¹ (Au) | 5×4×4 | 500 | 1.36613 | -0.013326 | 0.013326 | 51.50 |
| 51 cm⁻¹ (Au) | 3×3×2 | 650 | 1.36613 | -0.013332 | 0.013332 | 51.52 |
| 312 cm⁻¹ (Au) | 3×3×2 | 500 | 0.35878 | -0.129776 | 0.129776 | 313.63 |
| 312 cm⁻¹ (Au) | 5×4×4 | 500 | 0.35878 | -0.129776 | 0.129776 | 313.63 |
| 312 cm⁻¹ (Au) | 3×3×2 | 650 | 0.35878 | -0.129812 | 0.129812 | 313.67 |

So the mode at 51 cm⁻¹ (Au) moves by 0.00 for the finer mesh, 0.01 for the higher cutoff, 0.06 for freezing the mode in place of single atoms and 0.01 for the noise in the force constants, which add in quadrature to ±0.1 cm⁻¹.

So the mode at 312 cm⁻¹ (Au) moves by 0.00 for the finer mesh, 0.04 for the higher cutoff, 1.18 for freezing the mode in place of single atoms and 0.02 for the noise in the force constants, which add in quadrature to ±1.2 cm⁻¹.

The error bars are numerical, and rounded up. They leave out the functional's own error, which is usually the larger, and all effects of temperature.

#### Against the learned potential

The search for structures calculated the same modes in its learned interatomic potential, which is neither PET-MAD nor PET-OMat, and returned the frequencies in the last column.

| Place | DFT (cm⁻¹) | Potential (cm⁻¹) |
| --- | --- | --- |
| 1 | 13 | 14 |
| 2 | 15 | 17 |
| 3 | 18 | 19 |
| 4 | 20 | 20 |
| 5 | 20 | 22 |
| 6 | 23 | 22 |
| 7 | 23 | 23 |
| 8 | 24 | 24 |
| 9 | 24 | 25 |
| 10 | 25 | 25 |
| 11 | 26 | 26 |
| 12 | 26 | 26 |
| 13 | 26 | 26 |
| 14 | 27 | 28 |
| 15 | 28 | 28 |
| 16 | 28 | 28 |
| 17 | 28 | 29 |
| 18 | 30 | 30 |
| 19 | 30 | 32 |
| 20 | 32 | 32 |
| 21 | 32 | 33 |
| 22 | 34 | 34 |
| 23 | 34 | 35 |
| 24 | 35 | 35 |
| 25 | 35 | 36 |
| 26 | 36 | 36 |
| 27 | 38 | 38 |
| 28 | 38 | 38 |
| 29 | 39 | 38 |
| 30 | 39 | 38 |
| 31 | 39 | 39 |
| 32 | 40 | 40 |
| 33 | 40 | 41 |
| 34 | 41 | 42 |
| 35 | 43 | 43 |
| 36 | 43 | 43 |
| 37 | 43 | 43 |
| 38 | 45 | 44 |
| 39 | 45 | 44 |
| 40 | 45 | 46 |
| 41 | 47 | 47 |
| 42 | 47 | 48 |
| 43 | 48 | 49 |
| 44 | 49 | 50 |
| 45 | 51 | 51 |
| 46 | 51 | 51 |
| 47 | 52 | 52 |
| 48 | 53 | 53 |
| 49 | 53 | 53 |
| 50 | 54 | 54 |
| 51 | 55 | 54 |
| 52 | 55 | 55 |
| 53 | 55 | 55 |
| 54 | 56 | 55 |
| 55 | 56 | 56 |
| 56 | 57 | 56 |
| 57 | 57 | 57 |
| 58 | 59 | 59 |
| 59 | 60 | 59 |
| 60 | 60 | 60 |
| 61 | 60 | 61 |
| 62 | 61 | 62 |
| 63 | 63 | 62 |
| 64 | 65 | 64 |
| 65 | 66 | 65 |
| 66 | 66 | 66 |
| 67 | 67 | 67 |
| 68 | 68 | 67 |
| 69 | 69 | 68 |
| 70 | 71 | 72 |
| 71 | 73 | 73 |
| 72 | 75 | 75 |
| 73 | 75 | 75 |
| 74 | 76 | 75 |
| 75 | 77 | 77 |
| 76 | 77 | 77 |
| 77 | 78 | 78 |
| 78 | 79 | 80 |
| 79 | 82 | 81 |
| 80 | 82 | 82 |
| 81 | 83 | 82 |
| 82 | 85 | 84 |
| 83 | 86 | 84 |
| 84 | 89 | 89 |
| 85 | 90 | 89 |
| 86 | 90 | 90 |
| 87 | 92 | 93 |
| 88 | 93 | 94 |
| 89 | 94 | 94 |
| 90 | 94 | 95 |
| 91 | 95 | 96 |
| 92 | 96 | 96 |
| 93 | 98 | 99 |
| 94 | 99 | 99 |
| 95 | 100 | 101 |
| 96 | 102 | 104 |
| 97 | 103 | 105 |
| 98 | 103 | 105 |
| 99 | 108 | 109 |
| 100 | 108 | 110 |
| 101 | 109 | 111 |
| 102 | 109 | 111 |
| 103 | 111 | 113 |
| 104 | 114 | 116 |
| 105 | 116 | 116 |
| 106 | 116 | 117 |
| 107 | 119 | 121 |
| 108 | 119 | 121 |
| 109 | 120 | 122 |
| 110 | 122 | 123 |
| 111 | 122 | 124 |
| 112 | 122 | 125 |
| 113 | 123 | 125 |
| 114 | 125 | 126 |
| 115 | 125 | 127 |
| 116 | 126 | 129 |
| 117 | 134 | 134 |
| 118 | 135 | 135 |
| 119 | 137 | 138 |
| 120 | 139 | 141 |
| 121 | 139 | 142 |
| 122 | 140 | 143 |
| 123 | 140 | 144 |
| 124 | 146 | 150 |
| 125 | 147 | 150 |
| 126 | 165 | 168 |
| 127 | 166 | 170 |
| 128 | 180 | 171 |
| 129 | 182 | 172 |
| 130 | 202 | 196 |
| 131 | 202 | 198 |
| 132 | 220 | 212 |
| 133 | 224 | 217 |
| 134 | 225 | 235 |
| 135 | 226 | 237 |
| 136 | 232 | 244 |
| 137 | 236 | 249 |
| 138 | 247 | 250 |
| 139 | 248 | 252 |
| 140 | 309 | 319 |
| 141 | 312 | 322 |

Paired in order of frequency, the learned potential's 141 optical modes differ from DFT's by 3 cm⁻¹ in root mean square (3.4% of DFT's mean frequency), and by 12 at most. Above 100 cm⁻¹ the potential is 1.8% higher at the median. Its lowest is 14 cm⁻¹ and its highest 322. Each method is on its own relaxed cell.

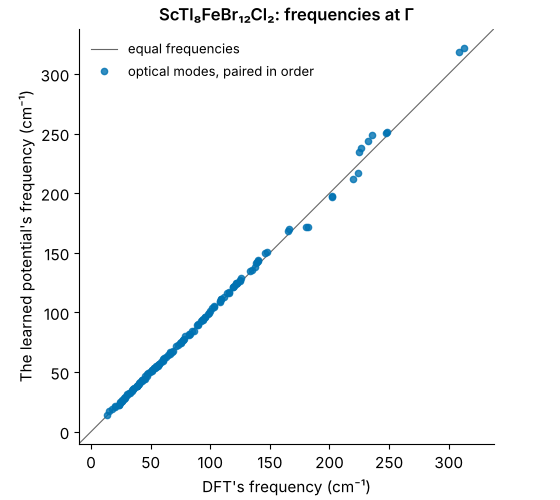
The optical frequencies at Γ of ordering F2-1 (P2_1/c), in the learned potential against DFT, paired in order of frequency and not by symmetry. An imaginary frequency is drawn as negative.


```
Our DFT code, r²SCAN+rVV10+U with spin, the search for a lower electronic state: 48 atoms (P1 at rest), 2×2×2 k-points, 500 eV, 31 s on one NVIDIA H100 GPU
Our DFT code, r²SCAN+rVV10+U with spin, a relaxation of the cell and the atoms: 48 atoms (P1 at rest), 3×3×2 k-points, 500 eV, 22 s on one NVIDIA H100 GPU
Our DFT code, r²SCAN+rVV10+U with spin, the forces and stress at rest: 48 atoms (P1 at rest), 3×3×2 k-points, 500 eV, 7 s on one NVIDIA H100 GPU
Our DFT code, r²SCAN+rVV10+U with spin, the forces of a displaced cell: 48 atoms (P1 at rest), 3×3×2 k-points, 500 eV, 7 s (median of 288 runs) on one NVIDIA H100 GPU
Our DFT code, r²SCAN+rVV10+U with spin, the forces of a frozen mode: 48 atoms (P1 at rest), 3×3×2 k-points, 500 eV, 7 s (median of 4 runs) on one NVIDIA H100 GPU
Our DFT code, r²SCAN+rVV10+U with spin, the forces of a frozen mode: 48 atoms (P1 at rest), 5×4×3 k-points, 500 eV, 14 s (median of 4 runs) on one NVIDIA H100 GPU
Our DFT code, r²SCAN+rVV10+U with spin, the forces of a frozen mode: 48 atoms (P1 at rest), 3×3×2 k-points, 650 eV, 9 s (median of 4 runs) on one NVIDIA H100 GPU
Our DFT code, r²SCAN+rVV10+U with spin, the search for a lower electronic state: 48 atoms (P2_1/c at rest), 2×2×2 k-points, 500 eV, 34 s on one NVIDIA H100 GPU
Our DFT code, r²SCAN+rVV10+U with spin, a relaxation of the cell and the atoms: 48 atoms (P2_1/c at rest), 3×3×2 k-points, 500 eV, 15 s on one NVIDIA H100 GPU
Our DFT code, r²SCAN+rVV10+U with spin, the forces and stress at rest: 48 atoms (P2_1/c at rest), 3×3×2 k-points, 500 eV, 6 s on one NVIDIA H100 GPU
Our DFT code, r²SCAN+rVV10+U with spin, the forces of a displaced cell: 48 atoms (P2_1/c at rest), 3×3×2 k-points, 500 eV, 7 s (median of 72 runs) on one NVIDIA H100 GPU
Our DFT code, r²SCAN+rVV10+U with spin, the forces of a frozen mode: 48 atoms (P2_1/c at rest), 3×3×2 k-points, 500 eV, 7 s (median of 4 runs) on one NVIDIA H100 GPU
Our DFT code, r²SCAN+rVV10+U with spin, the forces of a frozen mode: 48 atoms (P2_1/c at rest), 5×4×4 k-points, 500 eV, 17 s (median of 4 runs) on one NVIDIA H100 GPU
Our DFT code, r²SCAN+rVV10+U with spin, the forces of a frozen mode: 48 atoms (P2_1/c at rest), 3×3×2 k-points, 650 eV, 9 s (median of 4 runs) on one NVIDIA H100 GPU
```

### Limits

Only Γ was calculated, so these modes say nothing of distortions that enlarge the cell. They are harmonic, at 0 K.

## Permittivity and Born charges: polymorph F2 of ScTl8FeBr12Cl2

Polymorph F2 of ScTl8FeBr12Cl2 has several orderings, and each that is calculated stands for those nearest to it. At 300 K, ordering F2-121 (P1) stands for 51% and ordering F2-1 (P2_1/c) stands for 39% of the polymorph. Orderings that stand for the other 9% weren't taken further.

### Ordering F2-121 (P1)

#### The electrons' response

A steady field polarises the electrons while the nuclei stay where they are. Density-functional perturbation theory gives that response, local fields included, here in HSE06 in our DFT code, starting from a mesh of 3×2×2 k-points. The cell is the one that was relaxed for the vibrations, in r²SCAN+rVV10 with a Hubbard U of 4.15 eV on Fe, and the axes are its Cartesian ones. The gap in this run is 2.00 eV. Our DFT code warns that this mesh is coarse for a field, which can put ε∞ off by several percent.

It printed the following, with the sites numbered from 0 in the order Cl1, Cl2, Cl3, Cl4, Sc1, Sc2, Fe1, Fe2, Br1, Br2, Br3, Br4, Br5, Br6, Br7, Br8, Br9, Br10, Br11, Br12, Br13, Br14, Br15, Br16, Br17, Br18, Br19, Br20, Br21, Br22, Br23, Br24, Tl1, Tl2, Tl3, Tl4, Tl5, Tl6, Tl7, Tl8, Tl9, Tl10, Tl11, Tl12, Tl13, Tl14, Tl15, Tl16.

```
  ε∞ (high-frequency dielectric tensor):
        4.609549    -0.014950     0.004617
       -0.014950     4.555982    -0.055477
        0.004617    -0.055477     4.374877
  Born effective charges Z* (e; rows j = field, columns β = displacement):
    site 0:
        -1.41903    0.31391    0.14474
         0.36200   -1.80395   -0.62105
         0.15079   -0.53807   -1.55197
    site 1:
        -2.01348   -0.26826    0.10330
        -0.26903   -1.71113    0.11468
         0.04105    0.14469   -1.26906
    site 2:
        -1.43954   -0.35632   -0.13006
        -0.33383   -1.69280   -0.65023
        -0.16527   -0.57699   -1.47805
    site 3:
        -1.47621    0.34694    0.14663
         0.33566   -1.80765   -0.62350
         0.17369   -0.55531   -1.54384
    site 4:
         3.33949    0.07732   -0.20491
         0.03232    3.91114    0.21780
        -0.08469    0.00267    3.44364
    site 5:
         3.39185    0.07659   -0.18978
         0.08674    3.87421    0.23678
        -0.05066    0.02281    3.40703
    site 6:
         3.40020   -0.10446    0.28101
        -0.01294    3.63086    0.25206
         0.09232    0.05140    3.28074
    site 7:
         3.45915   -0.12072    0.24015
        -0.04470    3.64692    0.17436
         0.06586   -0.01920    3.29493
    site 8:
        -1.53693   -0.37821   -0.10920
        -0.33011   -1.68828   -0.61093
        -0.14908   -0.55777   -1.42754
    site 9:
        -1.61784    0.32174    0.07428
         0.33950   -1.69387   -0.49383
         0.07122   -0.41435   -1.47157
    site 10:
        -1.52487   -0.35644   -0.08735
        -0.33429   -1.63623   -0.60148
        -0.10427   -0.55506   -1.40754
    site 11:
        -1.37082   -0.07760   -0.14494
        -0.08699   -1.63193    0.23244
        -0.08990    0.24754   -1.57891
    site 12:
        -1.31025    0.02662    0.18303
         0.04339   -1.52489    0.35282
         0.11013    0.32621   -1.57819
    site 13:
        -2.14399    0.29656   -0.12577
         0.17155   -1.58995    0.12569
        -0.02431    0.12809   -1.24186
    site 14:
        -2.01308   -0.16946    0.11092
        -0.11327   -1.74143    0.14751
         0.01533    0.14654   -1.33593
    site 15:
        -2.12372    0.25698   -0.14726
         0.22263   -1.56647    0.11431
        -0.03067    0.08606   -1.21639
    site 16:
        -1.35379   -0.09702   -0.14945
        -0.11302   -1.58631    0.22048
        -0.11193    0.26496   -1.61714
    site 17:
        -1.27256    0.05131    0.19829
         0.05502   -1.59329    0.32628
         0.13918    0.34310   -1.57068
    site 18:
        -1.84075    0.04238    0.00722
         0.08893   -1.64303    0.53061
         0.01237    0.39243   -1.95563
    site 19:
        -1.66533    0.00728   -0.03156
         0.03926   -1.69171    0.53084
        -0.00511    0.38001   -1.98538
    site 20:
        -1.60562    0.30693    0.08482
         0.32227   -1.71406   -0.52531
         0.08273   -0.42812   -1.48761
    site 21:
        -1.37236   -0.09452   -0.11565
        -0.08404   -1.65074    0.23702
        -0.07643    0.24111   -1.54036
    site 22:
        -1.29975    0.07859    0.18188
         0.10616   -1.54360    0.29571
         0.13533    0.35158   -1.61932
    site 23:
        -2.10669    0.23404   -0.11366
         0.21585   -1.66281    0.11867
         0.00897    0.10628   -1.21977
    site 24:
        -2.04925   -0.20144    0.10152
        -0.16036   -1.71006    0.14140
         0.02653    0.14575   -1.24908
    site 25:
        -2.14996    0.23859   -0.14052
         0.14010   -1.61729    0.12538
        -0.06202    0.11448   -1.20078
    site 26:
        -2.01353   -0.18745    0.08916
        -0.19701   -1.74226    0.12372
         0.00477    0.14921   -1.33910
    site 27:
        -1.56826   -0.36356   -0.10182
        -0.34516   -1.64370   -0.60505
        -0.10434   -0.52804   -1.43456
    site 28:
        -1.40076   -0.06810   -0.12529
        -0.09214   -1.57894    0.20189
        -0.08720    0.21938   -1.61046
    site 29:
        -1.29578    0.02338    0.20905
         0.04623   -1.62874    0.37380
         0.11610    0.32250   -1.53619
    site 30:
        -1.83631    0.01453   -0.02317
         0.02743   -1.59884    0.51618
        -0.00807    0.41999   -1.99125
    site 31:
        -1.78613   -0.02492   -0.04341
        -0.03872   -1.63999    0.48669
        -0.00890    0.38363   -1.94219
    site 32:
         1.73903   -0.05694   -0.21329
        -0.03637    2.23652    0.03744
        -0.17985    0.09876    1.97922
    site 33:
         1.63973    0.05098    0.31285
        -0.01905    2.07425   -0.07696
         0.28724   -0.00092    2.03189
    site 34:
         2.40181    0.01429   -0.10991
         0.05358    1.37381    0.22018
        -0.14552    0.27643    2.02127
    site 35:
         2.52935   -0.01923   -0.02576
        -0.01637    1.32792    0.19602
        -0.06032    0.22943    1.96388
    site 36:
         2.06020    0.37262    0.05385
         0.35663    2.18817   -0.24725
         0.09311   -0.20743    1.59358
    site 37:
         2.12328   -0.29508    0.06197
        -0.33376    2.05398   -0.31871
         0.03514   -0.26331    1.62342
    site 38:
         2.16077    0.41830   -0.11285
         0.38933    2.09772   -0.29817
        -0.04427   -0.28894    1.62202
    site 39:
         1.82745   -0.39849   -0.01328
        -0.44202    2.32724   -0.30437
        -0.02750   -0.26052    1.64520
    site 40:
         1.69755   -0.12042   -0.25096
        -0.11126    2.13876   -0.03626
        -0.21784   -0.01420    2.09002
    site 41:
         1.63536    0.04728    0.30703
        -0.00150    2.05952   -0.06884
         0.28104   -0.00980    2.06497
    site 42:
         2.27442   -0.01583   -0.02764
        -0.00085    1.46369    0.28120
        -0.03165    0.32656    1.98080
    site 43:
         2.52139   -0.01409   -0.05242
        -0.01643    1.33383    0.17493
        -0.07578    0.22983    1.97710
    site 44:
         2.18263    0.42587   -0.02935
         0.40978    2.04924   -0.21091
         0.04222   -0.18500    1.59156
    site 45:
         2.07743   -0.33734    0.08065
        -0.35573    2.19813   -0.28570
         0.04591   -0.28068    1.59891
    site 46:
         2.16011    0.37421   -0.09201
         0.37103    2.06032   -0.31805
        -0.01047   -0.27929    1.62933
    site 47:
         1.98538   -0.29137   -0.06108
        -0.32643    2.28771   -0.21026
        -0.07500   -0.18845    1.56083
  Z* charge neutrality: 5.407e-4 e pre-enforcement
```

The principal values of the electronic permittivity ε∞ are 4.359, 4.566 and 4.615, with a mean of 4.513. Their square roots, 2.088, 2.137 and 2.148, are the refractive indices well below the gap and above the vibrations.

The log of the vibrations tells of the spins and the U.

With spin, version 0.2.0 of this code has no perturbation theory for an electric field in r²SCAN, so that is in the hybrid HSE06, without a U, on the same structure and in the same spin order.

#### Born charges

A Born charge Z*(αβ) is the dipole along α that appears for each Å that the atom moves along β, which is also the force along β in a field along α. The charges have to sum to zero over the cell. Our DFT code's raw ones missed that by 0.00054 e, which it took off itself. The printed tensors come to the following in e, for one atom of each site:

| Site | Atoms | Mean | Principal values of the symmetric part |
| --- | --- | --- | --- |
| Cl1 | 1 | -1.592 | -2.40 -1.32 -1.05 |
| Cl2 | 1 | -1.665 | -2.19 -1.57 -1.23 |
| Cl3 | 1 | -1.537 | -2.35 -1.33 -0.93 |
| Cl4 | 1 | -1.609 | -2.42 -1.36 -1.05 |
| Sc1 | 1 | 3.565 | 3.22 3.54 3.94 |
| Sc2 | 1 | 3.558 | 3.24 3.52 3.91 |
| Fe1 | 1 | 3.437 | 3.10 3.53 3.69 |
| Fe2 | 1 | 3.467 | 3.18 3.54 3.68 |
| Br1 | 1 | -1.551 | -2.32 -1.40 -0.93 |
| Br2 | 1 | -1.594 | -2.21 -1.50 -1.07 |
| Br3 | 1 | -1.523 | -2.26 -1.41 -0.89 |
| Br4 | 1 | -1.527 | -1.85 -1.51 -1.22 |
| Br5 | 1 | -1.471 | -1.90 -1.39 -1.12 |
| Br6 | 1 | -1.659 | -2.24 -1.53 -1.20 |
| Br7 | 1 | -1.697 | -2.09 -1.71 -1.29 |
| Br8 | 1 | -1.636 | -2.23 -1.49 -1.19 |
| Br9 | 1 | -1.519 | -1.85 -1.52 -1.19 |
| Br10 | 1 | -1.479 | -1.93 -1.41 -1.10 |
| Br11 | 1 | -1.813 | -2.29 -1.85 -1.31 |
| Br12 | 1 | -1.781 | -2.32 -1.66 -1.36 |
| Br13 | 1 | -1.602 | -2.24 -1.50 -1.07 |
| Br14 | 1 | -1.521 | -1.84 -1.49 -1.23 |
| Br15 | 1 | -1.488 | -1.91 -1.45 -1.10 |
| Br16 | 1 | -1.663 | -2.21 -1.59 -1.19 |
| Br17 | 1 | -1.669 | -2.14 -1.66 -1.21 |
| Br18 | 1 | -1.656 | -2.23 -1.57 -1.17 |
| Br19 | 1 | -1.698 | -2.13 -1.67 -1.30 |
| Br20 | 1 | -1.549 | -2.28 -1.44 -0.92 |
| Br21 | 1 | -1.530 | -1.81 -1.52 -1.26 |
| Br22 | 1 | -1.487 | -1.94 -1.40 -1.11 |
| Br23 | 1 | -1.809 | -2.30 -1.84 -1.29 |
| Br24 | 1 | -1.789 | -2.25 -1.79 -1.33 |
| Tl1 | 1 | 1.985 | 1.63 2.05 2.27 |
| Tl2 | 1 | 1.915 | 1.48 2.07 2.20 |
| Tl3 | 1 | 1.932 | 1.28 2.07 2.44 |
| Tl4 | 1 | 1.940 | 1.26 2.02 2.53 |
| Tl5 | 1 | 1.947 | 1.45 1.88 2.51 |
| Tl6 | 1 | 1.934 | 1.46 1.87 2.47 |
| Tl7 | 1 | 1.960 | 1.46 1.82 2.60 |
| Tl8 | 1 | 1.933 | 1.43 1.74 2.62 |
| Tl9 | 1 | 1.975 | 1.56 2.15 2.21 |
| Tl10 | 1 | 1.920 | 1.48 2.06 2.22 |
| Tl11 | 1 | 1.906 | 1.32 2.12 2.28 |
| Tl12 | 1 | 1.944 | 1.28 2.03 2.53 |
| Tl13 | 1 | 1.941 | 1.47 1.80 2.56 |
| Tl14 | 1 | 1.958 | 1.48 1.84 2.56 |
| Tl15 | 1 | 1.950 | 1.45 1.85 2.55 |
| Tl16 | 1 | 1.945 | 1.46 1.87 2.50 |

The mean Born charges are -1.60 on Cl (nominally -1), +3.56 on Sc (nominally +3), +3.45 on Fe (nominally +3), -1.61 on Br (nominally -1) and +1.94 on Tl (nominally +1). A Born charge differs from the ion's own charge because electrons shift along the bonds as their lengths change. The nominal charges are only those assumed for the formula, and needn't be the ions' own.

#### The lattice's part

In a slow field the ions move too, along the modes that were calculated for the vibrations at Γ. A mode with the mass-weighted eigenvector e has the dipole p(α) = Σ Z*(αβ) e(β)/√m, summed over the atoms, and adds 4π(e²/4πε₀) p(α) p(β)/(V ω²) to the permittivity, where e²/4πε₀ = 14.400 eV Å.

For the mode that adds most, at 21 cm⁻¹ (A), |p|² is 0.04141 e²/amu, ω² is 0.00163 eV/Å²/amu and V is 1510.39 Å³. So it adds 4π × 14.400 × 0.04141/(1510.39 × 0.00163) = 3.039 to the trace, or 1.013 to the mean. All the real modes that carry a dipole follow.

| cm⁻¹ | Symmetry | Dipole p (e/√amu) | Δε xx | yy | zz | yz | xz | xy | Mean |
| --- | --- | --- | --- | --- | --- | --- | --- | --- | --- |
| 12.3 | A | -0.0013 -0.0084 -0.0072 | 0.000 | 0.015 | 0.011 | 0.013 | 0.002 | 0.002 | 0.009 |
| 15.3 | A | 0.0048 0.0174 0.0023 | 0.003 | 0.042 | 0.001 | 0.006 | 0.002 | 0.012 | 0.015 |
| 18.0 | A | -0.0003 0.0102 -0.0012 | 0.000 | 0.010 | 0.000 | -0.001 | 0.000 | 0.000 | 0.004 |
| 19.3 | A | -0.0062 -0.0152 -0.0025 | 0.003 | 0.020 | 0.001 | 0.003 | 0.001 | 0.008 | 0.008 |
| 21.1 | A | 0.0008 0.1971 0.0507 | 0.000 | 2.851 | 0.189 | 0.733 | 0.003 | 0.011 | 1.013 |
| 22.6 | A | 0.0045 0.0102 -0.0054 | 0.001 | 0.007 | 0.002 | -0.004 | -0.002 | 0.003 | 0.003 |
| 23.6 | A | -0.0061 -0.0032 -0.0121 | 0.002 | 0.001 | 0.009 | 0.002 | 0.004 | 0.001 | 0.004 |
| 24.4 | A | 0.0127 0.0163 -0.0147 | 0.009 | 0.015 | 0.012 | -0.013 | -0.010 | 0.011 | 0.012 |
| 24.6 | A | -0.0139 -0.0437 0.0192 | 0.010 | 0.103 | 0.020 | -0.045 | -0.014 | 0.033 | 0.044 |
| 25.0 | A | -0.0111 -0.0291 0.0114 | 0.006 | 0.044 | 0.007 | -0.017 | -0.007 | 0.017 | 0.019 |
| 25.6 | A | -0.0107 0.0670 -0.0524 | 0.006 | 0.223 | 0.136 | -0.175 | 0.028 | -0.036 | 0.122 |
| 26.3 | A | 0.0074 0.0013 -0.0073 | 0.003 | 0.000 | 0.003 | 0.000 | -0.003 | 0.000 | 0.002 |
| 26.5 | A | 0.0076 -0.0175 0.0160 | 0.003 | 0.014 | 0.012 | -0.013 | 0.006 | -0.006 | 0.010 |
| 28.0 | A | -0.0008 0.0134 -0.0118 | 0.000 | 0.007 | 0.006 | -0.007 | 0.000 | 0.000 | 0.004 |
| 28.7 | A | -0.0142 -0.0280 0.0158 | 0.008 | 0.031 | 0.010 | -0.018 | -0.009 | 0.016 | 0.016 |
| 28.9 | A | 0.0117 -0.0090 0.0079 | 0.005 | 0.003 | 0.002 | -0.003 | 0.004 | -0.004 | 0.004 |
| 29.7 | A | -0.0051 -0.0063 0.0086 | 0.001 | 0.001 | 0.003 | -0.002 | -0.002 | 0.001 | 0.002 |
| 30.0 | A | -0.0360 -0.0134 0.0059 | 0.047 | 0.007 | 0.001 | -0.003 | -0.008 | 0.017 | 0.018 |
| 30.4 | A | -0.0058 0.0064 0.0065 | 0.001 | 0.001 | 0.001 | 0.001 | -0.001 | -0.001 | 0.001 |
| 31.6 | A | 0.0089 0.0139 -0.0137 | 0.003 | 0.006 | 0.006 | -0.006 | -0.004 | 0.004 | 0.005 |
| 32.2 | A | 0.0411 -0.0556 0.0311 | 0.053 | 0.097 | 0.030 | -0.055 | 0.040 | -0.072 | 0.060 |
| 32.9 | A | -0.0350 0.1216 -0.1009 | 0.037 | 0.444 | 0.306 | -0.369 | 0.106 | -0.128 | 0.262 |
| 34.0 | A | -0.0192 -0.0262 -0.0010 | 0.010 | 0.019 | 0.000 | 0.001 | 0.001 | 0.014 | 0.010 |
| 34.9 | A | 0.0065 -0.0203 -0.0007 | 0.001 | 0.011 | 0.000 | 0.000 | 0.000 | -0.004 | 0.004 |
| 35.4 | A | 0.0002 0.0049 -0.0014 | 0.000 | 0.001 | 0.000 | 0.000 | 0.000 | 0.000 | 0.000 |
| 35.9 | A | -0.0504 0.0063 0.0134 | 0.064 | 0.001 | 0.005 | 0.002 | -0.017 | -0.008 | 0.023 |
| 36.8 | A | 0.0070 -0.0038 0.0088 | 0.001 | 0.000 | 0.002 | -0.001 | 0.001 | -0.001 | 0.001 |
| 37.9 | A | 0.0173 0.0009 -0.0383 | 0.007 | 0.000 | 0.033 | -0.001 | -0.015 | 0.000 | 0.013 |
| 38.2 | A | -0.0203 0.0311 0.0010 | 0.009 | 0.022 | 0.000 | 0.001 | 0.000 | -0.014 | 0.010 |
| 38.8 | A | -0.0191 -0.0168 -0.0322 | 0.008 | 0.006 | 0.022 | 0.012 | 0.013 | 0.007 | 0.012 |
| 39.3 | A | -0.0329 0.0406 0.0430 | 0.023 | 0.035 | 0.039 | 0.037 | -0.030 | -0.028 | 0.032 |
| 39.5 | A | 0.0002 0.0145 0.1880 | 0.000 | 0.004 | 0.738 | 0.057 | 0.001 | 0.000 | 0.248 |
| 40.4 | A | -0.0601 -0.0287 -0.0503 | 0.072 | 0.016 | 0.050 | 0.029 | 0.060 | 0.035 | 0.046 |
| 41.6 | A | 0.0151 0.3133 -0.0742 | 0.004 | 1.850 | 0.104 | -0.438 | -0.021 | 0.089 | 0.653 |
| 41.9 | A | -0.0522 -0.1500 0.0611 | 0.051 | 0.418 | 0.069 | -0.170 | -0.059 | 0.146 | 0.179 |
| 42.0 | A | -0.0062 0.1153 -0.0596 | 0.001 | 0.245 | 0.066 | -0.127 | 0.007 | -0.013 | 0.104 |
| 42.6 | A | -0.0029 0.1337 -0.0391 | 0.000 | 0.321 | 0.027 | -0.094 | 0.002 | -0.007 | 0.116 |
| 43.6 | A | -0.0252 0.0895 -0.0271 | 0.011 | 0.137 | 0.013 | -0.042 | 0.012 | -0.039 | 0.054 |
| 43.8 | A | 0.0123 0.0141 0.0257 | 0.003 | 0.003 | 0.011 | 0.006 | 0.005 | 0.003 | 0.006 |
| 45.3 | A | 0.0496 0.0065 0.0433 | 0.039 | 0.001 | 0.030 | 0.005 | 0.034 | 0.005 | 0.023 |
| 46.0 | A | 0.0389 0.0099 -0.0118 | 0.023 | 0.002 | 0.002 | -0.002 | -0.007 | 0.006 | 0.009 |
| 47.9 | A | -0.1107 0.0248 0.0711 | 0.174 | 0.009 | 0.072 | 0.025 | -0.112 | -0.039 | 0.085 |
| 48.5 | A | -0.0494 -0.0145 0.0667 | 0.034 | 0.003 | 0.062 | -0.013 | -0.046 | 0.010 | 0.033 |
| 49.2 | A | 0.4563 0.0036 0.0343 | 2.802 | 0.000 | 0.016 | 0.002 | 0.211 | 0.022 | 0.939 |
| 50.5 | A | -0.2657 0.0406 -0.1443 | 0.903 | 0.021 | 0.266 | -0.075 | 0.491 | -0.138 | 0.397 |
| 50.8 | A | -0.2345 0.0098 -0.3733 | 0.694 | 0.001 | 1.759 | -0.046 | 1.105 | -0.029 | 0.818 |
| 50.9 | A | -0.1110 -0.0086 0.2688 | 0.155 | 0.001 | 0.908 | -0.029 | -0.375 | 0.012 | 0.355 |
| 51.9 | A | 0.3701 -0.0571 -0.2431 | 1.657 | 0.039 | 0.715 | 0.168 | -1.089 | -0.256 | 0.804 |
| 52.8 | A | 0.1701 -0.0346 0.0507 | 0.338 | 0.014 | 0.030 | -0.020 | 0.101 | -0.069 | 0.127 |
| 52.9 | A | 0.1568 0.0557 -0.1097 | 0.286 | 0.036 | 0.140 | -0.071 | -0.200 | 0.102 | 0.154 |
| 54.2 | A | 0.0054 0.0344 0.3185 | 0.000 | 0.013 | 1.124 | 0.122 | 0.019 | 0.002 | 0.379 |
| 54.5 | A | -0.0031 -0.0755 -0.0726 | 0.000 | 0.063 | 0.058 | 0.060 | 0.002 | 0.003 | 0.040 |
| 54.9 | A | -0.0379 -0.4559 -0.1255 | 0.015 | 2.243 | 0.170 | 0.617 | 0.051 | 0.186 | 0.809 |
| 55.2 | A | 0.0079 -0.0504 0.0044 | 0.001 | 0.027 | 0.000 | -0.002 | 0.000 | -0.004 | 0.009 |
| 55.8 | A | 0.0011 0.4642 -0.1099 | 0.000 | 2.251 | 0.126 | -0.533 | -0.001 | 0.005 | 0.792 |
| 56.9 | A | 0.0604 0.0619 0.0079 | 0.037 | 0.039 | 0.001 | 0.005 | 0.005 | 0.038 | 0.025 |
| 58.0 | A | 0.0163 0.2086 -0.0183 | 0.003 | 0.422 | 0.003 | -0.037 | -0.003 | 0.033 | 0.142 |
| 58.5 | A | 0.0420 0.0118 0.0151 | 0.017 | 0.001 | 0.002 | 0.002 | 0.006 | 0.005 | 0.007 |
| 59.1 | A | 0.0253 0.0979 0.0743 | 0.006 | 0.089 | 0.051 | 0.068 | 0.018 | 0.023 | 0.049 |
| 59.4 | A | 0.0551 0.0488 0.0259 | 0.028 | 0.022 | 0.006 | 0.012 | 0.013 | 0.025 | 0.019 |
| 60.4 | A | 0.1714 0.0047 -0.1424 | 0.262 | 0.000 | 0.181 | -0.006 | -0.218 | 0.007 | 0.148 |
| 61.1 | A | -0.0179 -0.0675 -0.0326 | 0.003 | 0.040 | 0.009 | 0.019 | 0.005 | 0.011 | 0.017 |
| 61.6 | A | -0.0028 -0.1685 0.0073 | 0.000 | 0.244 | 0.000 | -0.011 | 0.000 | 0.004 | 0.081 |
| 65.0 | A | 0.4532 0.0663 -0.0271 | 1.585 | 0.034 | 0.006 | -0.014 | -0.095 | 0.232 | 0.542 |
| 65.4 | A | -0.0976 -0.0170 -0.0066 | 0.073 | 0.002 | 0.000 | 0.001 | 0.005 | 0.013 | 0.025 |
| 65.7 | A | -0.0211 0.0480 0.0159 | 0.003 | 0.017 | 0.002 | 0.006 | -0.003 | -0.008 | 0.008 |
| 67.0 | A | 0.0208 -0.0530 -0.0164 | 0.003 | 0.020 | 0.002 | 0.006 | -0.002 | -0.008 | 0.008 |
| 67.5 | A | 0.0296 -0.0256 0.0162 | 0.006 | 0.005 | 0.002 | -0.003 | 0.003 | -0.005 | 0.004 |
| 68.2 | A | 0.0586 0.0367 -0.0067 | 0.024 | 0.009 | 0.000 | -0.002 | -0.003 | 0.015 | 0.011 |
| 70.3 | A | 0.0054 -0.0699 0.0274 | 0.000 | 0.032 | 0.005 | -0.013 | 0.001 | -0.002 | 0.012 |
| 71.6 | A | 0.0011 -0.0007 0.0143 | 0.000 | 0.000 | 0.001 | 0.000 | 0.000 | 0.000 | 0.000 |
| 72.3 | A | 0.0198 0.0445 -0.0039 | 0.002 | 0.012 | 0.000 | -0.001 | 0.000 | 0.005 | 0.005 |
| 74.5 | A | -0.0158 0.0228 0.0078 | 0.001 | 0.003 | 0.000 | 0.001 | -0.001 | -0.002 | 0.002 |
| 74.7 | A | -0.0696 -0.0100 0.0469 | 0.028 | 0.001 | 0.013 | -0.003 | -0.019 | 0.004 | 0.014 |
| 76.4 | A | 0.0607 -0.0547 -0.0730 | 0.021 | 0.017 | 0.030 | 0.022 | -0.025 | -0.018 | 0.022 |
| 77.2 | A | -0.0738 0.1153 -0.0393 | 0.030 | 0.073 | 0.008 | -0.025 | 0.016 | -0.046 | 0.037 |
| 77.7 | A | 0.2808 -0.0571 0.0378 | 0.426 | 0.018 | 0.008 | -0.012 | 0.057 | -0.087 | 0.150 |
| 79.6 | A | 0.0179 0.1020 -0.0297 | 0.002 | 0.054 | 0.005 | -0.016 | -0.003 | 0.009 | 0.020 |
| 81.0 | A | 0.0900 -0.0450 -0.0647 | 0.040 | 0.010 | 0.021 | 0.014 | -0.029 | -0.020 | 0.024 |
| 82.7 | A | 0.0240 0.1548 0.0692 | 0.003 | 0.114 | 0.023 | 0.051 | 0.008 | 0.018 | 0.047 |
| 84.1 | A | 0.0565 0.0611 -0.0003 | 0.015 | 0.017 | 0.000 | 0.000 | 0.000 | 0.016 | 0.011 |
| 85.8 | A | 0.0448 -0.0379 -0.1052 | 0.009 | 0.006 | 0.049 | 0.018 | -0.021 | -0.007 | 0.021 |
| 87.5 | A | 0.0047 0.0049 -0.0504 | 0.000 | 0.000 | 0.011 | -0.001 | -0.001 | 0.000 | 0.004 |
| 89.6 | A | 0.0037 -0.1139 0.1893 | 0.000 | 0.053 | 0.145 | -0.088 | 0.003 | -0.002 | 0.066 |
| 89.9 | A | -0.0039 0.0533 -0.0808 | 0.000 | 0.011 | 0.026 | -0.017 | 0.001 | -0.001 | 0.013 |
| 90.2 | A | 0.1467 -0.1324 0.1651 | 0.086 | 0.070 | 0.109 | -0.088 | 0.097 | -0.078 | 0.089 |
| 91.2 | A | 0.0582 0.0996 -0.2178 | 0.013 | 0.039 | 0.186 | -0.085 | -0.050 | 0.023 | 0.079 |
| 93.2 | A | -0.0132 0.0243 -0.0744 | 0.001 | 0.002 | 0.021 | -0.007 | 0.004 | -0.001 | 0.008 |
| 93.8 | A | 0.0121 -0.0975 -0.0214 | 0.001 | 0.035 | 0.002 | 0.008 | -0.001 | -0.004 | 0.012 |
| 94.3 | A | 0.0139 -0.0714 0.0336 | 0.001 | 0.019 | 0.004 | -0.009 | 0.002 | -0.004 | 0.008 |
| 96.2 | A | 0.0303 0.0009 0.0023 | 0.003 | 0.000 | 0.000 | 0.000 | 0.000 | 0.000 | 0.001 |
| 96.9 | A | -0.0045 0.0477 -0.0172 | 0.000 | 0.008 | 0.001 | -0.003 | 0.000 | -0.001 | 0.003 |
| 98.1 | A | -0.0471 -0.0755 0.0139 | 0.008 | 0.019 | 0.001 | -0.004 | -0.002 | 0.012 | 0.009 |
| 99.7 | A | -0.0103 -0.0808 0.0571 | 0.000 | 0.021 | 0.011 | -0.015 | -0.002 | 0.003 | 0.011 |
| 101.2 | A | 0.0175 -0.0786 0.0835 | 0.001 | 0.020 | 0.022 | -0.021 | 0.005 | -0.004 | 0.014 |
| 101.5 | A | -0.0060 0.0178 -0.0261 | 0.000 | 0.001 | 0.002 | -0.001 | 0.000 | 0.000 | 0.001 |
| 103.8 | A | -0.0097 0.1125 -0.0934 | 0.000 | 0.038 | 0.026 | -0.032 | 0.003 | -0.003 | 0.022 |
| 104.3 | A | -0.0019 -0.0080 0.0224 | 0.000 | 0.000 | 0.001 | -0.001 | 0.000 | 0.000 | 0.001 |
| 105.3 | A | 0.0159 -0.0754 0.0818 | 0.001 | 0.017 | 0.020 | -0.018 | 0.004 | -0.004 | 0.012 |
| 106.7 | A | 0.0070 -0.0110 0.0120 | 0.000 | 0.000 | 0.000 | 0.000 | 0.000 | 0.000 | 0.000 |
| 108.2 | A | -0.0129 0.0233 -0.0428 | 0.000 | 0.002 | 0.005 | -0.003 | 0.002 | -0.001 | 0.002 |
| 109.4 | A | 0.0097 -0.0355 0.0390 | 0.000 | 0.003 | 0.004 | -0.004 | 0.001 | -0.001 | 0.003 |
| 110.6 | A | 0.0220 -0.0203 0.0000 | 0.001 | 0.001 | 0.000 | 0.000 | 0.000 | -0.001 | 0.001 |
| 112.5 | A | 0.0114 -0.0133 0.0143 | 0.000 | 0.000 | 0.001 | 0.000 | 0.000 | 0.000 | 0.000 |
| 114.0 | A | 0.0169 -0.0575 -0.0123 | 0.001 | 0.008 | 0.000 | 0.002 | -0.001 | -0.002 | 0.003 |
| 114.5 | A | 0.0075 0.0635 -0.1092 | 0.000 | 0.010 | 0.030 | -0.017 | -0.002 | 0.001 | 0.013 |
| 116.1 | A | 0.0113 0.1737 0.0316 | 0.000 | 0.073 | 0.002 | 0.013 | 0.001 | 0.005 | 0.025 |
| 116.4 | A | -0.0379 -0.0952 0.0544 | 0.003 | 0.022 | 0.007 | -0.012 | -0.005 | 0.009 | 0.011 |
| 119.0 | A | 0.0164 0.0232 0.0281 | 0.001 | 0.001 | 0.002 | 0.002 | 0.001 | 0.001 | 0.001 |
| 120.1 | A | -0.0210 -0.0104 0.0201 | 0.001 | 0.000 | 0.001 | 0.000 | -0.001 | 0.000 | 0.001 |
| 121.9 | A | 0.0766 0.0505 0.0530 | 0.013 | 0.006 | 0.006 | 0.006 | 0.009 | 0.008 | 0.008 |
| 122.4 | A | -0.1242 -0.0077 0.0994 | 0.034 | 0.000 | 0.021 | -0.002 | -0.027 | 0.002 | 0.018 |
| 123.3 | A | 0.0446 0.0032 -0.0111 | 0.004 | 0.000 | 0.000 | 0.000 | -0.001 | 0.000 | 0.002 |
| 125.2 | A | 0.0354 0.0189 0.0498 | 0.003 | 0.001 | 0.005 | 0.002 | 0.004 | 0.001 | 0.003 |
| 125.3 | A | -0.0327 -0.0400 -0.0526 | 0.002 | 0.003 | 0.006 | 0.004 | 0.004 | 0.003 | 0.004 |
| 127.1 | A | 0.0862 0.0247 -0.0225 | 0.015 | 0.001 | 0.001 | -0.001 | -0.004 | 0.004 | 0.006 |
| 129.3 | A | 0.0882 -0.0394 0.1168 | 0.015 | 0.003 | 0.027 | -0.009 | 0.020 | -0.007 | 0.015 |
| 131.7 | A | -0.0016 -0.0237 0.0626 | 0.000 | 0.001 | 0.007 | -0.003 | 0.000 | 0.000 | 0.003 |
| 134.5 | A | 0.0947 -0.1505 0.0805 | 0.016 | 0.041 | 0.012 | -0.022 | 0.014 | -0.026 | 0.023 |
| 134.9 | A | -0.0328 0.0940 -0.0903 | 0.002 | 0.016 | 0.015 | -0.015 | 0.005 | -0.006 | 0.011 |
| 139.5 | A | 0.0539 0.0401 0.0890 | 0.005 | 0.003 | 0.013 | 0.006 | 0.008 | 0.004 | 0.007 |
| 142.9 | A | -0.0415 0.0442 0.0122 | 0.003 | 0.003 | 0.000 | 0.001 | -0.001 | -0.003 | 0.002 |
| 144.3 | A | 0.0130 -0.1284 -0.0360 | 0.000 | 0.026 | 0.002 | 0.007 | -0.001 | -0.003 | 0.009 |
| 147.1 | A | 0.1604 0.0193 -0.0262 | 0.039 | 0.001 | 0.001 | -0.001 | -0.006 | 0.005 | 0.013 |
| 163.4 | A | -0.1703 0.0141 0.0566 | 0.035 | 0.000 | 0.004 | 0.001 | -0.012 | -0.003 | 0.013 |
| 165.8 | A | 0.0227 0.0137 -0.0100 | 0.001 | 0.000 | 0.000 | 0.000 | 0.000 | 0.000 | 0.000 |
| 182.1 | A | -0.5836 0.2399 -0.1893 | 0.335 | 0.057 | 0.035 | -0.045 | 0.109 | -0.138 | 0.142 |
| 185.1 | A | -0.3608 0.2707 -0.0557 | 0.124 | 0.070 | 0.003 | -0.014 | 0.019 | -0.093 | 0.065 |
| 187.5 | A | 0.1452 -0.2426 -0.1165 | 0.020 | 0.055 | 0.013 | 0.026 | -0.016 | -0.033 | 0.029 |
| 193.8 | A | 0.3096 0.3718 -0.5876 | 0.083 | 0.120 | 0.299 | -0.189 | -0.158 | 0.100 | 0.167 |
| 196.2 | A | 0.0037 0.1227 0.0480 | 0.000 | 0.013 | 0.002 | 0.005 | 0.000 | 0.000 | 0.005 |
| 201.9 | A | 0.0548 0.1237 0.0795 | 0.002 | 0.012 | 0.005 | 0.008 | 0.003 | 0.005 | 0.007 |
| 205.1 | A | -0.1375 -0.1850 -0.1378 | 0.015 | 0.027 | 0.015 | 0.020 | 0.015 | 0.020 | 0.019 |
| 221.4 | A | 0.1183 0.3834 0.4198 | 0.009 | 0.098 | 0.117 | 0.107 | 0.033 | 0.030 | 0.075 |
| 225.7 | A | -0.3142 -0.5591 0.3837 | 0.063 | 0.200 | 0.094 | -0.137 | -0.077 | 0.112 | 0.119 |
| 227.9 | A | -0.5380 0.1149 -0.4349 | 0.182 | 0.008 | 0.119 | -0.031 | 0.147 | -0.039 | 0.103 |
| 240.6 | A | 0.0372 0.2106 0.0946 | 0.001 | 0.025 | 0.005 | 0.011 | 0.002 | 0.004 | 0.010 |
| 264.9 | A | -0.5358 0.0241 0.2237 | 0.133 | 0.000 | 0.023 | 0.003 | -0.056 | -0.006 | 0.052 |
| 272.1 | A | 0.2216 0.5277 0.3603 | 0.022 | 0.123 | 0.057 | 0.084 | 0.035 | 0.051 | 0.067 |
| 298.4 | A | -0.1930 0.6731 0.4759 | 0.014 | 0.166 | 0.083 | 0.117 | -0.034 | -0.048 | 0.087 |
| 303.3 | A | 0.0240 -0.1683 -0.1064 | 0.000 | 0.010 | 0.004 | 0.006 | -0.001 | -0.001 | 0.005 |

With ε∞, the static permittivity is:

```
16.137   0.020   0.095
 0.020  19.177  -0.922
 0.095  -0.922  13.863
```

Its principal values are 13.70, 16.14 and 19.33, with a mean of 16.39, of which the lattice gives 72%. It is the value at fixed cell shape, harmonic and at 0 K.

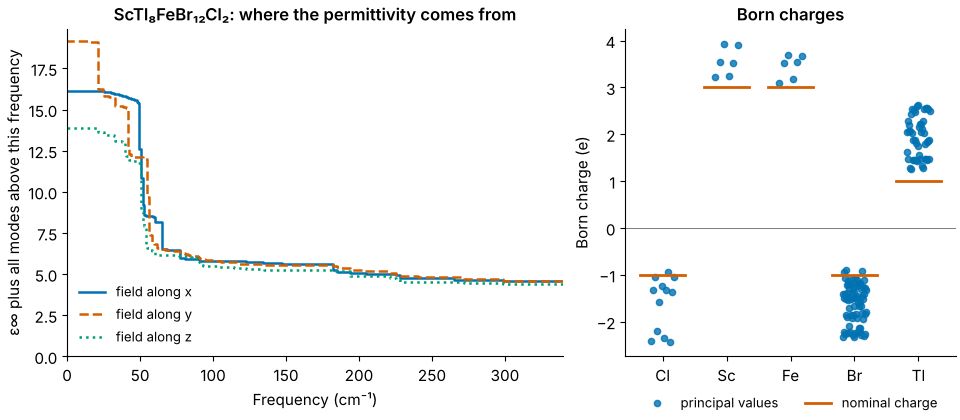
Left: the diagonal entries of the permittivity of ordering F2-121 (P1), as ε∞ plus what each real polar mode adds, summed from the highest mode down, so that they reach the static values at zero frequency. Right: the three principal values of the Born charge of each site, by element.

#### Longitudinal modes

A long longitudinal wave of polarisation carries its own field, which stiffens it. For a wave along the unit vector q, the dynamical matrix gains 4π(e²/4πε₀) (q·p)(q·p)′/(V q·ε∞·q) between any two polar modes. The table has the polar modes' frequencies in cm⁻¹, in order, without that field and for waves along each axis. A row needn't be one mode throughout, since the field mixes them.

| No field | q along x | q along y | q along z |
| --- | --- | --- | --- |
| 12.3 | 12.3 | 12.3 | 12.3 |
| 15.3 | 15.3 | 15.3 | 15.3 |
| 18.0 | 18.0 | 18.0 | 18.0 |
| 19.3 | 19.3 | 19.3 | 19.3 |
| 21.1 | 21.1 | 22.4 | 21.2 |
| 22.6 | 22.6 | 22.7 | 22.6 |
| 23.6 | 23.6 | 23.6 | 23.6 |
| 24.4 | 24.4 | 24.4 | 24.4 |
| 24.6 | 24.6 | 24.6 | 24.6 |
| 25.0 | 25.0 | 25.1 | 25.0 |
| 25.6 | 25.6 | 25.8 | 25.7 |
| 26.3 | 26.3 | 26.3 | 26.3 |
| 26.5 | 26.5 | 26.6 | 26.6 |
| 28.0 | 28.0 | 28.0 | 28.0 |
| 28.7 | 28.7 | 28.7 | 28.7 |
| 28.9 | 28.9 | 28.9 | 28.9 |
| 29.7 | 29.7 | 29.7 | 29.7 |
| 30.0 | 30.0 | 30.0 | 30.0 |
| 30.4 | 30.4 | 30.4 | 30.4 |
| 31.6 | 31.6 | 31.6 | 31.6 |
| 32.2 | 32.2 | 32.2 | 32.2 |
| 32.9 | 33.0 | 33.3 | 33.2 |
| 34.0 | 34.0 | 34.1 | 34.0 |
| 34.9 | 34.9 | 34.9 | 34.9 |
| 35.4 | 35.4 | 35.4 | 35.4 |
| 35.9 | 35.9 | 35.9 | 35.9 |
| 36.8 | 36.8 | 36.8 | 36.8 |
| 37.9 | 37.9 | 37.9 | 38.0 |
| 38.2 | 38.2 | 38.2 | 38.2 |
| 38.8 | 38.8 | 38.8 | 38.9 |
| 39.3 | 39.3 | 39.3 | 39.3 |
| 39.5 | 39.5 | 39.5 | 40.1 |
| 40.4 | 40.4 | 40.4 | 40.5 |
| 41.6 | 41.6 | 41.8 | 41.7 |
| 41.9 | 41.9 | 42.0 | 41.9 |
| 42.0 | 42.0 | 42.4 | 42.1 |
| 42.6 | 42.6 | 43.4 | 42.6 |
| 43.6 | 43.6 | 43.8 | 43.6 |
| 43.8 | 43.8 | 44.9 | 43.8 |
| 45.3 | 45.3 | 45.3 | 45.3 |
| 46.0 | 46.0 | 46.0 | 46.0 |
| 47.9 | 48.0 | 47.9 | 48.0 |
| 48.5 | 48.5 | 48.5 | 48.5 |
| 49.2 | 49.9 | 49.2 | 49.2 |
| 50.5 | 50.6 | 50.5 | 50.5 |
| 50.8 | 50.9 | 50.8 | 50.9 |
| 50.9 | 51.3 | 50.9 | 51.6 |
| 51.9 | 52.7 | 51.9 | 52.7 |
| 52.8 | 52.9 | 52.8 | 52.9 |
| 52.9 | 54.2 | 52.9 | 53.4 |
| 54.2 | 54.5 | 54.2 | 54.5 |
| 54.5 | 54.9 | 54.5 | 54.9 |
| 54.9 | 55.2 | 55.2 | 55.2 |
| 55.2 | 55.8 | 55.4 | 55.8 |
| 55.8 | 56.8 | 56.9 | 56.9 |
| 56.9 | 58.0 | 57.7 | 58.0 |
| 58.0 | 58.3 | 58.5 | 58.5 |
| 58.5 | 58.8 | 59.1 | 59.0 |
| 59.1 | 59.2 | 59.4 | 59.4 |
| 59.4 | 59.5 | 60.4 | 60.0 |
| 60.4 | 61.1 | 61.0 | 61.1 |
| 61.1 | 61.5 | 61.3 | 61.6 |
| 61.6 | 61.6 | 64.9 | 64.9 |
| 65.0 | 65.3 | 65.4 | 65.4 |
| 65.4 | 65.7 | 65.7 | 65.7 |
| 65.7 | 67.0 | 67.0 | 67.0 |
| 67.0 | 67.5 | 67.5 | 67.5 |
| 67.5 | 68.2 | 68.2 | 68.2 |
| 68.2 | 70.3 | 70.1 | 70.0 |
| 70.3 | 71.6 | 71.6 | 71.1 |
| 71.6 | 72.2 | 72.1 | 71.7 |
| 72.3 | 73.8 | 74.3 | 72.3 |
| 74.5 | 74.5 | 74.6 | 74.5 |
| 74.7 | 75.1 | 74.9 | 74.9 |
| 76.4 | 76.5 | 76.6 | 76.8 |
| 77.2 | 77.3 | 77.6 | 77.4 |
| 77.7 | 79.6 | 78.6 | 77.8 |
| 79.6 | 80.8 | 80.5 | 79.6 |
| 81.0 | 82.6 | 81.2 | 81.2 |
| 82.7 | 84.0 | 83.9 | 82.9 |
| 84.1 | 85.7 | 85.3 | 84.1 |
| 85.8 | 87.5 | 86.1 | 86.1 |
| 87.5 | 88.0 | 87.5 | 87.6 |
| 89.6 | 89.6 | 89.8 | 89.8 |
| 89.9 | 89.9 | 90.0 | 90.0 |
| 90.2 | 91.1 | 90.9 | 90.7 |
| 91.2 | 93.2 | 92.5 | 93.0 |
| 93.2 | 93.7 | 93.2 | 93.8 |
| 93.8 | 94.3 | 94.1 | 94.3 |
| 94.3 | 95.4 | 95.6 | 96.2 |
| 96.2 | 96.6 | 96.2 | 96.6 |
| 96.9 | 96.9 | 97.1 | 97.1 |
| 98.1 | 98.6 | 98.6 | 98.2 |
| 99.7 | 99.7 | 100.2 | 99.9 |
| 101.2 | 101.3 | 101.5 | 101.5 |
| 101.5 | 101.5 | 101.7 | 101.8 |
| 103.8 | 103.8 | 104.3 | 104.2 |
| 104.3 | 104.3 | 104.5 | 104.4 |
| 105.3 | 105.3 | 106.0 | 105.9 |
| 106.7 | 106.7 | 106.7 | 106.7 |
| 108.2 | 108.2 | 108.2 | 108.3 |
| 109.4 | 109.4 | 109.5 | 109.5 |
| 110.6 | 110.6 | 110.6 | 110.6 |
| 112.5 | 112.5 | 112.5 | 112.5 |
| 114.0 | 114.0 | 114.1 | 114.0 |
| 114.5 | 114.5 | 114.6 | 115.0 |
| 116.1 | 116.1 | 116.3 | 116.2 |
| 116.4 | 116.4 | 118.0 | 116.5 |
| 119.0 | 119.0 | 119.1 | 119.1 |
| 120.1 | 120.1 | 120.1 | 120.1 |
| 121.9 | 122.0 | 122.1 | 122.0 |
| 122.4 | 122.9 | 122.4 | 122.8 |
| 123.3 | 123.4 | 123.3 | 123.3 |
| 125.2 | 125.2 | 125.2 | 125.2 |
| 125.3 | 125.4 | 125.4 | 125.5 |
| 127.1 | 127.3 | 127.1 | 127.1 |
| 129.3 | 129.6 | 129.3 | 129.7 |
| 131.7 | 131.7 | 131.7 | 131.9 |
| 134.5 | 134.7 | 134.7 | 134.6 |
| 134.9 | 134.9 | 135.6 | 135.2 |
| 139.5 | 139.5 | 139.5 | 139.7 |
| 142.9 | 142.9 | 142.9 | 142.9 |
| 144.3 | 144.3 | 144.8 | 144.4 |
| 147.1 | 147.6 | 147.1 | 147.1 |
| 163.4 | 163.8 | 163.4 | 163.4 |
| 165.8 | 165.8 | 165.8 | 165.8 |
| 182.1 | 184.0 | 182.6 | 182.5 |
| 185.1 | 187.2 | 185.9 | 185.1 |
| 187.5 | 190.0 | 188.5 | 187.6 |
| 193.8 | 196.2 | 195.6 | 196.2 |
| 196.2 | 197.4 | 197.2 | 199.0 |
| 201.9 | 202.0 | 202.2 | 202.1 |
| 205.1 | 205.6 | 205.7 | 205.5 |
| 221.4 | 221.6 | 222.4 | 222.8 |
| 225.7 | 226.2 | 227.8 | 226.6 |
| 227.9 | 235.0 | 232.6 | 235.4 |
| 240.6 | 240.6 | 241.8 | 241.0 |
| 264.9 | 269.2 | 264.9 | 265.6 |
| 272.1 | 274.3 | 276.0 | 274.5 |
| 298.4 | 299.1 | 302.8 | 301.9 |
| 303.3 | 303.3 | 307.3 | 304.0 |

The Lyddane–Sachs–Teller relation checks the bookkeeping: the product of the squared frequencies with the field, over that without it, has to equal ε(0)/ε∞ along q. Along x the product is 3.501, and 16.137/4.610 = 3.501. Along y the product is 4.209, and 19.177/4.556 = 4.209. Along z the product is 3.169, and 13.863/4.375 = 3.169.

Over all directions the highest polar vibration reaches 311 cm⁻¹, against 303 without the field.

#### Error bars

The response was calculated again on the same structure on a mesh of 2×2×1, to see how much rests on the k-points. That run printed:

```
  ε∞ (high-frequency dielectric tensor):
        4.547869    -0.013896     0.002068
       -0.013896     4.535175    -0.074168
        0.002068    -0.074168     4.264919
  Born effective charges Z* (e; rows j = field, columns β = displacement):
    site 0:
        -1.41664    0.31145    0.14409
         0.36035   -1.80167   -0.62153
         0.14805   -0.53816   -1.54972
    site 1:
        -2.01248   -0.26884    0.10320
        -0.26857   -1.71131    0.11684
         0.04092    0.14259   -1.26711
    site 2:
        -1.43589   -0.35197   -0.12869
        -0.33336   -1.69234   -0.65144
        -0.16233   -0.57673   -1.47927
    site 3:
        -1.47334    0.34360    0.14569
         0.33369   -1.80502   -0.62473
         0.16990   -0.55480   -1.54213
    site 4:
         3.33499    0.08033   -0.20660
         0.03222    3.90771    0.21863
        -0.07968    0.00461    3.44542
    site 5:
         3.38806    0.07992   -0.19097
         0.08616    3.87116    0.23676
        -0.04674    0.02475    3.40757
    site 6:
         3.39659   -0.11154    0.27430
        -0.00943    3.63519    0.25412
         0.08758    0.05646    3.29396
    site 7:
         3.45790   -0.12689    0.23574
        -0.04252    3.64889    0.17494
         0.05972   -0.01618    3.30405
    site 8:
        -1.53116   -0.37285   -0.10701
        -0.33102   -1.69181   -0.61505
        -0.14655   -0.56386   -1.43372
    site 9:
        -1.61578    0.31892    0.07180
         0.33835   -1.69180   -0.49625
         0.06601   -0.41616   -1.47219
    site 10:
        -1.51909   -0.35051   -0.08500
        -0.33380   -1.63856   -0.60546
        -0.10060   -0.55682   -1.41436
    site 11:
        -1.36919   -0.07668   -0.14394
        -0.08739   -1.63182    0.23349
        -0.09315    0.24596   -1.57567
    site 12:
        -1.30656    0.02465    0.18192
         0.04273   -1.52530    0.35287
         0.11347    0.32526   -1.57872
    site 13:
        -2.14845    0.29864   -0.12343
         0.17143   -1.59024    0.12828
        -0.02366    0.12527   -1.24218
    site 14:
        -2.01279   -0.16968    0.10927
        -0.11223   -1.74115    0.14994
         0.01516    0.14338   -1.33543
    site 15:
        -2.12905    0.25902   -0.14387
         0.22247   -1.56684    0.11662
        -0.03092    0.08345   -1.21764
    site 16:
        -1.35168   -0.09554   -0.14793
        -0.11346   -1.58636    0.22113
        -0.11533    0.26260   -1.61309
    site 17:
        -1.26960    0.04932    0.19757
         0.05377   -1.59433    0.32763
         0.14236    0.33974   -1.57028
    site 18:
        -1.83935    0.04228    0.00711
         0.08889   -1.64227    0.53003
         0.01134    0.39713   -1.97658
    site 19:
        -1.66522    0.00768   -0.03252
         0.03914   -1.69181    0.53214
        -0.00683    0.38566   -2.00632
    site 20:
        -1.60327    0.30373    0.08221
         0.32084   -1.71203   -0.52716
         0.07812   -0.42998   -1.48629
    site 21:
        -1.37141   -0.09402   -0.11454
        -0.08450   -1.65099    0.23682
        -0.07984    0.23849   -1.53876
    site 22:
        -1.29642    0.07673    0.18054
         0.10477   -1.54460    0.29721
         0.13842    0.34859   -1.61738
    site 23:
        -2.11072    0.23609   -0.11158
         0.21583   -1.66290    0.12104
         0.00827    0.10440   -1.22134
    site 24:
        -2.04916   -0.20177    0.10060
        -0.15944   -1.71030    0.14428
         0.02637    0.14236   -1.24794
    site 25:
        -2.15633    0.24136   -0.13770
         0.14045   -1.61745    0.12812
        -0.05991    0.11134   -1.20093
    site 26:
        -2.01375   -0.18845    0.08820
        -0.19639   -1.74273    0.12691
         0.00520    0.14629   -1.33845
    site 27:
        -1.56260   -0.35770   -0.09951
        -0.34495   -1.64556   -0.60970
        -0.10107   -0.53087   -1.44158
    site 28:
        -1.39886   -0.06678   -0.12372
        -0.09266   -1.57891    0.20177
        -0.08949    0.21881   -1.60705
    site 29:
        -1.29263    0.02254    0.20813
         0.04582   -1.62881    0.37369
         0.12055    0.32126   -1.53704
    site 30:
        -1.83540    0.01439   -0.02293
         0.02718   -1.59928    0.51690
        -0.00883    0.42427   -2.01135
    site 31:
        -1.78529   -0.02477   -0.04338
        -0.03873   -1.63945    0.48666
        -0.00944    0.38943   -1.96133
    site 32:
         1.73694   -0.05658   -0.21053
        -0.03654    2.23822    0.03804
        -0.17739    0.10445    1.98080
    site 33:
         1.63846    0.04975    0.31161
        -0.01823    2.07499   -0.07802
         0.28786    0.00074    2.03292
    site 34:
         2.40072    0.01500   -0.11102
         0.05332    1.37477    0.22052
        -0.14509    0.27547    2.01781
    site 35:
         2.52895   -0.01886   -0.02622
        -0.01625    1.32863    0.19548
        -0.05914    0.23012    1.96130
    site 36:
         2.05990    0.37066    0.05421
         0.35675    2.18649   -0.24854
         0.09222   -0.20928    1.60142
    site 37:
         2.12099   -0.29404    0.06184
        -0.33348    2.05354   -0.31869
         0.03502   -0.26217    1.63328
    site 38:
         2.16059    0.41538   -0.11170
         0.39024    2.09648   -0.29900
        -0.04309   -0.28663    1.63040
    site 39:
         1.82535   -0.39751   -0.01348
        -0.44187    2.32714   -0.30527
        -0.02762   -0.25912    1.65332
    site 40:
         1.69526   -0.12126   -0.24832
        -0.11195    2.14040   -0.03723
        -0.21610   -0.00806    2.09075
    site 41:
         1.63408    0.04650    0.30604
        -0.00100    2.06095   -0.07132
         0.28068   -0.00721    2.06426
    site 42:
         2.27343   -0.01552   -0.02751
        -0.00042    1.46369    0.28132
        -0.03159    0.32524    1.97759
    site 43:
         2.52104   -0.01388   -0.05258
        -0.01670    1.33437    0.17521
        -0.07493    0.23012    1.97487
    site 44:
         2.18168    0.42287   -0.02808
         0.41041    2.04823   -0.21195
         0.04184   -0.18558    1.59883
    site 45:
         2.07478   -0.33638    0.08056
        -0.35558    2.19838   -0.28640
         0.04504   -0.27792    1.60804
    site 46:
         2.15931    0.37191   -0.09101
         0.37145    2.05919   -0.31897
        -0.01029   -0.27875    1.63815
    site 47:
         1.98304   -0.29069   -0.06086
        -0.32579    2.28722   -0.21071
        -0.07450   -0.18998    1.56908
  Z* charge neutrality: 5.388e-4 e pre-enforcement
```

Its mean ε∞ is 4.4493, and its Born charges differ from the first run's by at most 0.021 e. Our DFT code warns that this run's mesh is coarse for a field.

The mean of ε∞ is 4.51 ± 0.07. Worked out again, it changes by 0.064 with the field's response from the other k-mesh.

The mean static permittivity is 16.39 ± 0.07. Worked out again, it changes by 0.021 with every frequency raised by 0.07%, as the tests moved the first frozen mode, with its noise added in quadrature; by 0.061 with the field's response from the other k-mesh. In quadrature those give 0.065.

By our DFT code's own warning the response is unsettled on its k-mesh, so the true error from the mesh may be several times these bars.

The error bars are numerical, and rounded up. They leave out the functional's own error, which is usually the larger, and all effects of temperature.

### Ordering F2-1 (P2_1/c)

#### The electrons' response

A steady field polarises the electrons while the nuclei stay where they are. Density-functional perturbation theory gives that response, local fields included, here in HSE06 in our DFT code, starting from a mesh of 3×2×2 k-points. The cell is the one that was relaxed for the vibrations, in r²SCAN+rVV10 with a Hubbard U of 4.15 eV on Fe, and the axes are its Cartesian ones. The gap in this run is 2.05 eV. Our DFT code warns that this mesh is coarse for a field, which can put ε∞ off by several percent.

It printed the following, with the sites numbered from 0 in the order Cl1, Cl2, Cl3, Cl4, Sc1, Sc2, Fe1, Fe2, Br1, Br2, Br3, Br4, Br5, Br6, Br7, Br8, Br9, Br10, Br11, Br12, Br13, Br14, Br15, Br16, Br17, Br18, Br19, Br20, Br21, Br22, Br23, Br24, Tl1, Tl2, Tl3, Tl4, Tl5, Tl6, Tl7, Tl8, Tl9, Tl10, Tl11, Tl12, Tl13, Tl14, Tl15, Tl16.

```
  ε∞ (high-frequency dielectric tensor):
        4.615808    -0.000077    -0.000211
       -0.000077     4.573749    -0.061494
       -0.000211    -0.061494     4.372183
  Born effective charges Z* (e; rows j = field, columns β = displacement):
    site 0:
        -1.53189    0.31683    0.11269
         0.30983   -1.74537   -0.58941
         0.15976   -0.52448   -1.58345
    site 1:
        -1.53339   -0.31788   -0.11383
        -0.31096   -1.74422   -0.58880
        -0.16079   -0.52379   -1.58310
    site 2:
        -1.53189    0.31683    0.11269
         0.30983   -1.74537   -0.58941
         0.15976   -0.52448   -1.58345
    site 3:
        -1.53339   -0.31788   -0.11383
        -0.31096   -1.74422   -0.58880
        -0.16079   -0.52379   -1.58310
    site 4:
         3.46361    0.09534   -0.10834
         0.07156    3.81702    0.14336
        -0.01345   -0.03438    3.53723
    site 5:
         3.46345   -0.09474    0.10870
        -0.07073    3.81732    0.14325
         0.01347   -0.03428    3.53708
    site 6:
         3.37886   -0.10781    0.32017
        -0.04542    3.66623    0.24293
         0.09508    0.01568    3.14055
    site 7:
         3.37863    0.10835   -0.32003
         0.04626    3.66596    0.24346
        -0.09535    0.01571    3.14108
    site 8:
        -1.32241    0.08190    0.15759
         0.07192   -1.57596    0.29616
         0.09782    0.27775   -1.50068
    site 9:
        -1.37082   -0.04850   -0.15824
        -0.08092   -1.59559    0.28724
        -0.09219    0.32221   -1.64958
    site 10:
        -2.00822   -0.19905    0.10454
        -0.14214   -1.69231    0.14159
         0.01367    0.14946   -1.33109
    site 11:
        -2.00774    0.19982   -0.10342
         0.14290   -1.69294    0.14160
        -0.01253    0.14923   -1.33094
    site 12:
        -2.00822   -0.19905    0.10454
        -0.14214   -1.69231    0.14159
         0.01367    0.14946   -1.33109
    site 13:
        -2.00774    0.19982   -0.10342
         0.14290   -1.69294    0.14160
        -0.01253    0.14923   -1.33094
    site 14:
        -1.32241    0.08190    0.15759
         0.07192   -1.57596    0.29616
         0.09782    0.27775   -1.50068
    site 15:
        -1.37082   -0.04850   -0.15824
        -0.08092   -1.59559    0.28724
        -0.09219    0.32221   -1.64958
    site 16:
        -1.77321    0.02608    0.01372
         0.06736   -1.63621    0.50401
        -0.00215    0.39129   -1.97613
    site 17:
        -1.77321    0.02608    0.01372
         0.06736   -1.63621    0.50401
        -0.00215    0.39129   -1.97613
    site 18:
        -1.51543    0.35210    0.09123
         0.34290   -1.66018   -0.56505
         0.09178   -0.48598   -1.33585
    site 19:
        -1.51694   -0.35298   -0.09204
        -0.34388   -1.65890   -0.56444
        -0.09244   -0.48536   -1.33562
    site 20:
        -1.37026    0.04849    0.15841
         0.08087   -1.59582    0.28685
         0.09242    0.32197   -1.64990
    site 21:
        -1.32301   -0.08201   -0.15727
        -0.07201   -1.57568    0.29654
        -0.09754    0.27804   -1.50036
    site 22:
        -2.13235   -0.25655    0.11270
        -0.22405   -1.65586    0.11677
         0.01062    0.10597   -1.24444
    site 23:
        -2.13162    0.25755   -0.11136
         0.22507   -1.65675    0.11670
        -0.00930    0.10566   -1.24429
    site 24:
        -2.13235   -0.25655    0.11270
        -0.22405   -1.65586    0.11677
         0.01062    0.10597   -1.24444
    site 25:
        -2.13162    0.25755   -0.11136
         0.22507   -1.65675    0.11670
        -0.00930    0.10566   -1.24429
    site 26:
        -1.51543    0.35210    0.09123
         0.34290   -1.66018   -0.56505
         0.09178   -0.48598   -1.33585
    site 27:
        -1.51694   -0.35298   -0.09204
        -0.34388   -1.65890   -0.56444
        -0.09244   -0.48536   -1.33562
    site 28:
        -1.37026    0.04849    0.15841
         0.08087   -1.59582    0.28685
         0.09242    0.32197   -1.64990
    site 29:
        -1.32301   -0.08201   -0.15727
        -0.07201   -1.57568    0.29654
        -0.09754    0.27804   -1.50036
    site 30:
        -1.77339   -0.02533   -0.01305
        -0.06647   -1.63605    0.50412
         0.00261    0.39132   -1.97612
    site 31:
        -1.77339   -0.02533   -0.01305
        -0.06647   -1.63605    0.50412
         0.00261    0.39132   -1.97612
    site 32:
         1.67950    0.08083    0.30125
         0.05109    2.08525   -0.06677
         0.27174   -0.02372    2.06863
    site 33:
         1.67853   -0.08011   -0.30088
        -0.05043    2.08549   -0.06616
        -0.27129   -0.02313    2.06936
    site 34:
         2.39657   -0.02184   -0.14104
        -0.00159    1.36980    0.22320
        -0.13838    0.26513    2.03411
    site 35:
         2.39657   -0.02184   -0.14104
        -0.00159    1.36980    0.22320
        -0.13838    0.26513    2.03411
    site 36:
         2.12791   -0.41921    0.05660
        -0.44311    2.21123   -0.28242
        -0.01644   -0.21047    1.48018
    site 37:
         2.03028    0.25682    0.02449
         0.27430    2.15322   -0.25934
         0.05521   -0.25835    1.69860
    site 38:
         2.12791   -0.41921    0.05660
        -0.44311    2.21123   -0.28242
        -0.01644   -0.21047    1.48018
    site 39:
         2.03028    0.25682    0.02449
         0.27430    2.15322   -0.25934
         0.05521   -0.25835    1.69860
    site 40:
         1.67950    0.08083    0.30125
         0.05109    2.08525   -0.06677
         0.27174   -0.02372    2.06863
    site 41:
         1.67853   -0.08011   -0.30088
        -0.05043    2.08549   -0.06616
        -0.27129   -0.02313    2.06936
    site 42:
         2.39696    0.02029    0.14099
        -0.00001    1.36976    0.22294
         0.13840    0.26485    2.03375
    site 43:
         2.39696    0.02029    0.14099
        -0.00001    1.36976    0.22294
         0.13840    0.26485    2.03375
    site 44:
         2.02920   -0.25692   -0.02539
        -0.27440    2.15419   -0.25895
        -0.05610   -0.25792    1.69871
    site 45:
         2.12944    0.41909   -0.05794
         0.44290    2.20966   -0.28288
         0.01523   -0.21103    1.48023
    site 46:
         2.02920   -0.25692   -0.02539
        -0.27440    2.15419   -0.25895
        -0.05610   -0.25792    1.69871
    site 47:
         2.12944    0.41909   -0.05794
         0.44290    2.20966   -0.28288
         0.01523   -0.21103    1.48023
  Z* charge neutrality: 7.193e-5 e pre-enforcement
```

The principal values of the electronic permittivity ε∞ are 4.355, 4.591 and 4.616, with a mean of 4.521. Their square roots, 2.087, 2.143 and 2.148, are the refractive indices well below the gap and above the vibrations.

The log of the vibrations tells of the spins and the U.

With spin, version 0.2.0 of this code has no perturbation theory for an electric field in r²SCAN, so that is in the hybrid HSE06, without a U, on the same structure and in the same spin order.

#### Born charges

A Born charge Z*(αβ) is the dipole along α that appears for each Å that the atom moves along β, which is also the force along β in a field along α. The charges have to sum to zero over the cell. Our DFT code's raw ones missed that by 7.2e-05 e, which it took off itself. The printed tensors come to the following in e, for one atom of each site:

| Site | Atoms | Mean | Principal values of the symmetric part |
| --- | --- | --- | --- |
| Cl1 | 4 | -1.620 | -2.36 -1.43 -1.07 |
| Sc1 | 2 | 3.606 | 3.41 3.57 3.84 |
| Fe1 | 2 | 3.395 | 2.99 3.50 3.70 |
| Br1 | 4 | -1.466 | -1.83 -1.44 -1.13 |
| Br2 | 4 | -1.539 | -1.93 -1.48 -1.21 |
| Br3 | 4 | -1.677 | -2.10 -1.65 -1.28 |
| Br9 | 4 | -1.795 | -2.29 -1.78 -1.32 |
| Br11 | 4 | -1.504 | -2.21 -1.39 -0.91 |
| Br15 | 4 | -1.678 | -2.24 -1.57 -1.22 |
| Tl1 | 4 | 1.944 | 1.52 2.10 2.22 |
| Tl3 | 4 | 1.933 | 1.29 2.06 2.45 |
| Tl5 | 4 | 1.940 | 1.38 1.80 2.64 |
| Tl6 | 4 | 1.961 | 1.53 1.94 2.41 |

The mean Born charges are -1.62 on Cl (nominally -1), +3.61 on Sc (nominally +3), +3.40 on Fe (nominally +3), -1.61 on Br (nominally -1) and +1.94 on Tl (nominally +1). A Born charge differs from the ion's own charge because electrons shift along the bonds as their lengths change. The nominal charges are only those assumed for the formula, and needn't be the ions' own.

#### The lattice's part

In a slow field the ions move too, along the modes that were calculated for the vibrations at Γ. A mode with the mass-weighted eigenvector e has the dipole p(α) = Σ Z*(αβ) e(β)/√m, summed over the atoms, and adds 4π(e²/4πε₀) p(α) p(β)/(V ω²) to the permittivity, where e²/4πε₀ = 14.400 eV Å.

For the mode that adds most, at 51 cm⁻¹ (Au), |p|² is 0.34334 e²/amu, ω² is 0.00973 eV/Å²/amu and V is 1508.16 Å³. So it adds 4π × 14.400 × 0.34334/(1508.16 × 0.00973) = 4.233 to the trace, or 1.411 to the mean. All the real modes that carry a dipole follow.

| cm⁻¹ | Symmetry | Dipole p (e/√amu) | Δε xx | yy | zz | yz | xz | xy | Mean |
| --- | --- | --- | --- | --- | --- | --- | --- | --- | --- |
| 19.9 | Bu | -0.0002 -0.1776 -0.0540 | 0.000 | 2.605 | 0.241 | 0.792 | 0.001 | 0.003 | 0.949 |
| 20.2 | Au | -0.0026 0.0000 0.0000 | 0.001 | 0.000 | 0.000 | 0.000 | 0.000 | 0.000 | 0.000 |
| 23.1 | Bu | -0.0001 -0.1339 -0.0132 | 0.000 | 1.095 | 0.011 | 0.108 | 0.000 | 0.001 | 0.369 |
| 23.5 | Au | 0.0020 0.0000 0.0000 | 0.000 | 0.000 | 0.000 | 0.000 | 0.000 | 0.000 | 0.000 |
| 25.2 | Bu | 0.0000 -0.0791 0.0533 | 0.000 | 0.321 | 0.146 | -0.216 | 0.000 | 0.000 | 0.155 |
| 25.8 | Au | -0.0159 0.0000 0.0000 | 0.012 | 0.000 | 0.000 | 0.000 | 0.000 | 0.000 | 0.004 |
| 26.0 | Au | -0.0088 0.0000 0.0000 | 0.004 | 0.000 | 0.000 | 0.000 | 0.000 | 0.000 | 0.001 |
| 27.3 | Bu | 0.0000 -0.0407 0.0260 | 0.000 | 0.072 | 0.030 | -0.046 | 0.000 | 0.000 | 0.034 |
| 28.0 | Au | 0.0091 0.0000 0.0000 | 0.003 | 0.000 | 0.000 | 0.000 | 0.000 | 0.000 | 0.001 |
| 28.4 | Bu | 0.0000 0.0213 -0.0373 | 0.000 | 0.018 | 0.057 | -0.032 | 0.000 | 0.000 | 0.025 |
| 32.4 | Au | -0.0260 0.0000 0.0000 | 0.021 | 0.000 | 0.000 | 0.000 | 0.000 | 0.000 | 0.007 |
| 34.0 | Bu | 0.0000 -0.1167 0.1063 | 0.000 | 0.384 | 0.319 | -0.350 | 0.000 | 0.000 | 0.234 |
| 35.0 | Au | 0.0745 -0.0001 0.0000 | 0.147 | 0.000 | 0.000 | 0.000 | 0.000 | 0.000 | 0.049 |
| 38.2 | Bu | 0.0000 0.0110 -0.0910 | 0.000 | 0.003 | 0.185 | -0.022 | 0.000 | 0.000 | 0.063 |
| 38.8 | Au | -0.0078 0.0000 0.0000 | 0.001 | 0.000 | 0.000 | 0.000 | 0.000 | 0.000 | 0.000 |
| 40.0 | Bu | -0.0001 0.0109 -0.1760 | 0.000 | 0.002 | 0.632 | -0.039 | 0.000 | 0.000 | 0.212 |
| 41.5 | Bu | 0.0002 0.2248 0.0100 | 0.000 | 0.959 | 0.002 | 0.042 | 0.000 | 0.001 | 0.320 |
| 42.7 | Bu | -0.0002 -0.2651 0.0712 | 0.000 | 1.256 | 0.091 | -0.337 | 0.000 | 0.001 | 0.449 |
| 44.6 | Bu | 0.0002 0.2601 -0.0912 | 0.000 | 1.108 | 0.136 | -0.388 | 0.000 | 0.001 | 0.415 |
| 44.9 | Au | 0.0281 0.0000 0.0000 | 0.013 | 0.000 | 0.000 | 0.000 | 0.000 | 0.000 | 0.004 |
| 46.6 | Au | 0.1146 -0.0001 -0.0001 | 0.197 | 0.000 | 0.000 | 0.000 | 0.000 | 0.000 | 0.066 |
| 47.2 | Au | -0.2616 0.0002 0.0002 | 1.004 | 0.000 | 0.000 | 0.000 | -0.001 | -0.001 | 0.335 |
| 51.4 | Au | 0.5860 -0.0005 -0.0004 | 4.233 | 0.000 | 0.000 | 0.000 | -0.003 | -0.004 | 1.411 |
| 51.5 | Bu | 0.0003 -0.0237 0.5597 | 0.000 | 0.007 | 3.862 | -0.163 | 0.002 | 0.000 | 1.290 |
| 52.5 | Au | -0.3950 0.0004 0.0003 | 1.843 | 0.000 | 0.000 | 0.000 | -0.001 | -0.002 | 0.614 |
| 54.6 | Bu | -0.0005 -0.5659 0.0745 | 0.000 | 3.505 | 0.061 | -0.462 | 0.000 | 0.003 | 1.189 |
| 55.3 | Au | -0.0812 0.0001 0.0001 | 0.070 | 0.000 | 0.000 | 0.000 | 0.000 | 0.000 | 0.023 |
| 55.9 | Bu | 0.0005 0.2636 0.3958 | 0.000 | 0.727 | 1.638 | 1.091 | 0.002 | 0.001 | 0.788 |
| 55.9 | Au | 0.1932 -0.0002 -0.0001 | 0.390 | 0.000 | 0.000 | 0.000 | 0.000 | 0.000 | 0.130 |
| 58.8 | Bu | 0.0000 0.0051 0.0405 | 0.000 | 0.000 | 0.015 | 0.002 | 0.000 | 0.000 | 0.005 |
| 60.0 | Au | 0.2208 -0.0002 -0.0001 | 0.441 | 0.000 | 0.000 | 0.000 | 0.000 | 0.000 | 0.147 |
| 63.0 | Bu | 0.0003 0.3369 -0.0876 | 0.000 | 0.933 | 0.063 | -0.243 | 0.000 | 0.001 | 0.332 |
| 64.6 | Au | 0.2229 -0.0002 -0.0001 | 0.389 | 0.000 | 0.000 | 0.000 | 0.000 | 0.000 | 0.130 |
| 66.1 | Bu | 0.0000 -0.0023 0.0566 | 0.000 | 0.000 | 0.024 | -0.001 | 0.000 | 0.000 | 0.008 |
| 68.7 | Au | -0.2873 0.0003 0.0002 | 0.570 | 0.000 | 0.000 | 0.000 | 0.000 | -0.001 | 0.190 |
| 75.3 | Bu | 0.0000 -0.0589 0.1165 | 0.000 | 0.020 | 0.078 | -0.039 | 0.000 | 0.000 | 0.033 |
| 77.0 | Au | -0.0766 0.0001 0.0000 | 0.032 | 0.000 | 0.000 | 0.000 | 0.000 | 0.000 | 0.011 |
| 77.3 | Bu | -0.0001 -0.0581 -0.0875 | 0.000 | 0.018 | 0.042 | 0.028 | 0.000 | 0.000 | 0.020 |
| 78.2 | Au | 0.3017 -0.0003 -0.0002 | 0.486 | 0.000 | 0.000 | 0.000 | 0.000 | 0.000 | 0.162 |
| 79.2 | Au | -0.1959 0.0002 0.0001 | 0.199 | 0.000 | 0.000 | 0.000 | 0.000 | 0.000 | 0.066 |
| 81.9 | Bu | -0.0003 -0.2569 -0.0470 | 0.000 | 0.321 | 0.011 | 0.059 | 0.000 | 0.000 | 0.111 |
| 82.1 | Au | -0.1030 0.0001 0.0001 | 0.051 | 0.000 | 0.000 | 0.000 | 0.000 | 0.000 | 0.017 |
| 84.8 | Bu | 0.0000 0.0777 -0.1359 | 0.000 | 0.027 | 0.084 | -0.048 | 0.000 | 0.000 | 0.037 |
| 88.9 | Au | -0.1006 0.0001 0.0001 | 0.042 | 0.000 | 0.000 | 0.000 | 0.000 | 0.000 | 0.014 |
| 90.0 | Bu | 0.0001 -0.1785 0.3496 | 0.000 | 0.128 | 0.493 | -0.252 | 0.000 | 0.000 | 0.207 |
| 92.1 | Au | -0.0210 0.0000 0.0000 | 0.002 | 0.000 | 0.000 | 0.000 | 0.000 | 0.000 | 0.001 |
| 93.8 | Bu | -0.0001 -0.0299 -0.0457 | 0.000 | 0.003 | 0.008 | 0.005 | 0.000 | 0.000 | 0.004 |
| 95.3 | Bu | 0.0002 0.2148 -0.0728 | 0.000 | 0.166 | 0.019 | -0.056 | 0.000 | 0.000 | 0.062 |
| 96.0 | Au | 0.0049 0.0000 0.0000 | 0.000 | 0.000 | 0.000 | 0.000 | 0.000 | 0.000 | 0.000 |
| 98.0 | Au | -0.0783 0.0001 0.0000 | 0.021 | 0.000 | 0.000 | 0.000 | 0.000 | 0.000 | 0.007 |
| 99.0 | Bu | 0.0001 0.1181 -0.0784 | 0.000 | 0.046 | 0.020 | -0.031 | 0.000 | 0.000 | 0.022 |
| 108.7 | Au | 0.0411 0.0000 0.0000 | 0.005 | 0.000 | 0.000 | 0.000 | 0.000 | 0.000 | 0.002 |
| 109.1 | Bu | 0.0000 -0.1156 0.1560 | 0.000 | 0.037 | 0.067 | -0.049 | 0.000 | 0.000 | 0.034 |
| 114.3 | Bu | -0.0002 -0.2416 -0.0060 | 0.000 | 0.146 | 0.000 | 0.004 | 0.000 | 0.000 | 0.049 |
| 119.2 | Au | -0.1323 0.0001 0.0001 | 0.040 | 0.000 | 0.000 | 0.000 | 0.000 | 0.000 | 0.013 |
| 121.6 | Au | 0.1101 -0.0001 -0.0001 | 0.027 | 0.000 | 0.000 | 0.000 | 0.000 | 0.000 | 0.009 |
| 122.3 | Au | -0.0203 0.0000 0.0000 | 0.001 | 0.000 | 0.000 | 0.000 | 0.000 | 0.000 | 0.000 |
| 122.8 | Bu | -0.0001 -0.0234 -0.1945 | 0.000 | 0.001 | 0.082 | 0.010 | 0.000 | 0.000 | 0.028 |
| 126.0 | Bu | 0.0000 0.0379 -0.0241 | 0.000 | 0.003 | 0.001 | -0.002 | 0.000 | 0.000 | 0.001 |
| 133.6 | Bu | 0.0000 0.1249 -0.1598 | 0.000 | 0.029 | 0.047 | -0.037 | 0.000 | 0.000 | 0.025 |
| 137.4 | Au | 0.0854 -0.0001 -0.0001 | 0.013 | 0.000 | 0.000 | 0.000 | 0.000 | 0.000 | 0.004 |
| 139.5 | Bu | -0.0001 -0.0302 -0.0902 | 0.000 | 0.002 | 0.014 | 0.005 | 0.000 | 0.000 | 0.005 |
| 140.4 | Au | -0.2676 0.0002 0.0002 | 0.119 | 0.000 | 0.000 | 0.000 | 0.000 | 0.000 | 0.040 |
| 180.2 | Bu | -0.0003 -0.4080 0.1247 | 0.000 | 0.167 | 0.016 | -0.051 | 0.000 | 0.000 | 0.061 |
| 182.1 | Au | 0.7694 -0.0007 -0.0005 | 0.582 | 0.000 | 0.000 | 0.000 | 0.000 | -0.001 | 0.194 |
| 202.1 | Au | 0.1343 -0.0001 -0.0001 | 0.014 | 0.000 | 0.000 | 0.000 | 0.000 | 0.000 | 0.005 |
| 202.1 | Bu | 0.0000 0.4732 -0.6730 | 0.000 | 0.179 | 0.362 | -0.254 | 0.000 | 0.000 | 0.180 |
| 219.8 | Bu | -0.0006 -0.2251 -0.6580 | 0.000 | 0.034 | 0.292 | 0.100 | 0.000 | 0.000 | 0.109 |
| 223.6 | Au | 0.2131 -0.0002 -0.0001 | 0.030 | 0.000 | 0.000 | 0.000 | 0.000 | 0.000 | 0.010 |
| 225.1 | Bu | -0.0007 -0.6715 -0.1811 | 0.000 | 0.290 | 0.021 | 0.078 | 0.000 | 0.000 | 0.104 |
| 226.2 | Au | 0.8157 -0.0007 -0.0005 | 0.424 | 0.000 | 0.000 | 0.000 | 0.000 | 0.000 | 0.141 |
| 232.0 | Au | -0.0832 0.0001 0.0001 | 0.004 | 0.000 | 0.000 | 0.000 | 0.000 | 0.000 | 0.001 |
| 236.0 | Bu | 0.0003 0.4760 -0.2499 | 0.000 | 0.133 | 0.037 | -0.070 | 0.000 | 0.000 | 0.056 |
| 308.9 | Bu | 0.0011 0.7436 0.6302 | 0.000 | 0.189 | 0.136 | 0.160 | 0.000 | 0.000 | 0.108 |
| 312.5 | Au | -0.2343 0.0002 0.0001 | 0.018 | 0.000 | 0.000 | 0.000 | 0.000 | 0.000 | 0.006 |

With ε∞, the static permittivity is:

```
16.067   0.003  -0.002
 0.003  19.510  -0.767
-0.002  -0.767  13.712
```

Its principal values are 13.61, 16.07 and 19.61, with a mean of 16.43, of which the lattice gives 72%. It is the value at fixed cell shape, harmonic and at 0 K.

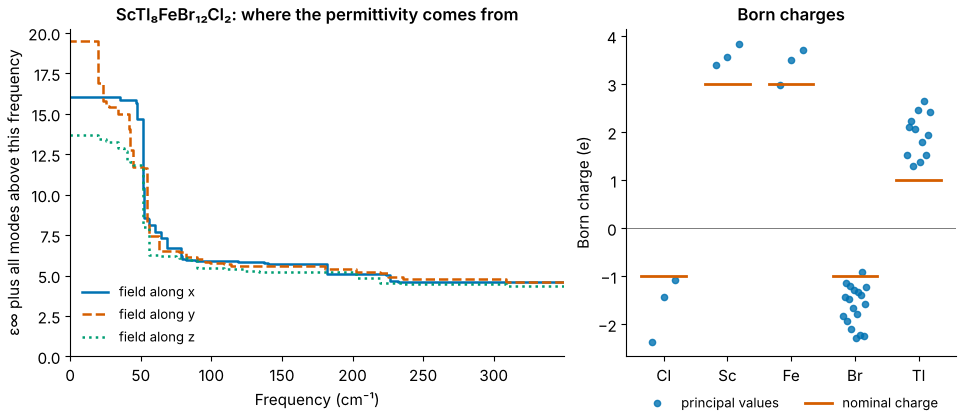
Left: the diagonal entries of the permittivity of ordering F2-1 (P2_1/c), as ε∞ plus what each real polar mode adds, summed from the highest mode down, so that they reach the static values at zero frequency. Right: the three principal values of the Born charge of each site, by element.

#### Longitudinal modes

A long longitudinal wave of polarisation carries its own field, which stiffens it. For a wave along the unit vector q, the dynamical matrix gains 4π(e²/4πε₀) (q·p)(q·p)′/(V q·ε∞·q) between any two polar modes. The table has the polar modes' frequencies in cm⁻¹, in order, without that field and for waves along each axis. A row needn't be one mode throughout, since the field mixes them.

| No field | q along x | q along y | q along z |
| --- | --- | --- | --- |
| 19.9 | 19.9 | 20.2 | 20.0 |
| 20.2 | 20.2 | 20.9 | 20.2 |
| 23.1 | 23.1 | 23.5 | 23.1 |
| 23.5 | 23.5 | 23.9 | 23.5 |
| 25.2 | 25.2 | 25.6 | 25.3 |
| 25.8 | 25.8 | 25.8 | 25.8 |
| 26.0 | 26.0 | 26.0 | 26.0 |
| 27.3 | 27.3 | 27.4 | 27.4 |
| 28.0 | 28.0 | 28.0 | 28.0 |
| 28.4 | 28.4 | 28.4 | 28.4 |
| 32.4 | 32.4 | 32.4 | 32.4 |
| 34.0 | 34.0 | 34.3 | 34.3 |
| 35.0 | 35.2 | 35.0 | 35.0 |
| 38.2 | 38.2 | 38.2 | 38.3 |
| 38.8 | 38.8 | 38.8 | 38.8 |
| 40.0 | 40.0 | 40.0 | 40.6 |
| 41.5 | 41.5 | 41.8 | 41.5 |
| 42.7 | 42.7 | 43.6 | 42.8 |
| 44.6 | 44.6 | 44.9 | 44.8 |
| 44.9 | 44.9 | 46.6 | 44.9 |
| 46.6 | 46.7 | 46.6 | 46.6 |
| 47.2 | 47.7 | 47.2 | 47.2 |
| 51.4 | 51.5 | 51.4 | 51.4 |
| 51.5 | 52.2 | 51.5 | 52.5 |
| 52.5 | 54.6 | 52.5 | 54.1 |
| 54.6 | 55.2 | 55.3 | 54.7 |
| 55.3 | 55.6 | 55.6 | 55.3 |
| 55.9 | 55.9 | 55.9 | 55.9 |
| 55.9 | 58.8 | 58.8 | 58.8 |
| 58.8 | 59.1 | 60.0 | 60.0 |
| 60.0 | 63.0 | 61.0 | 62.7 |
| 63.0 | 63.0 | 64.6 | 64.6 |
| 64.6 | 66.1 | 66.1 | 65.9 |
| 66.1 | 66.7 | 68.7 | 68.7 |
| 68.7 | 73.9 | 74.1 | 70.7 |
| 75.3 | 75.3 | 75.9 | 76.2 |
| 77.0 | 77.1 | 77.0 | 77.0 |
| 77.3 | 77.3 | 77.6 | 78.1 |
| 78.2 | 78.9 | 78.2 | 78.2 |
| 79.2 | 81.9 | 79.2 | 79.2 |
| 81.9 | 81.9 | 82.1 | 82.0 |
| 82.1 | 84.8 | 84.4 | 82.1 |
| 84.8 | 88.1 | 86.4 | 85.4 |
| 88.9 | 90.0 | 88.9 | 88.9 |
| 90.0 | 92.0 | 91.8 | 92.1 |
| 92.1 | 93.8 | 92.1 | 93.7 |
| 93.8 | 94.3 | 93.9 | 94.9 |
| 95.3 | 95.3 | 96.0 | 96.0 |
| 96.0 | 96.0 | 97.8 | 97.2 |
| 98.0 | 98.9 | 98.0 | 98.0 |
| 99.0 | 99.0 | 101.2 | 100.0 |
| 108.7 | 108.8 | 108.7 | 108.7 |
| 109.1 | 109.1 | 109.6 | 110.4 |
| 114.3 | 114.3 | 117.4 | 114.3 |
| 119.2 | 119.7 | 119.2 | 119.2 |
| 121.6 | 122.1 | 121.6 | 121.6 |
| 122.3 | 122.3 | 122.3 | 122.3 |
| 122.8 | 122.8 | 122.8 | 124.2 |
| 126.0 | 126.0 | 126.1 | 126.0 |
| 133.6 | 133.6 | 134.1 | 134.4 |
| 137.4 | 137.6 | 137.4 | 137.4 |
| 139.5 | 139.5 | 139.5 | 139.8 |
| 140.4 | 142.2 | 140.4 | 140.4 |
| 180.2 | 180.2 | 182.1 | 180.4 |
| 182.1 | 191.9 | 182.7 | 182.1 |
| 202.1 | 202.1 | 202.1 | 202.1 |
| 202.1 | 202.5 | 205.1 | 207.4 |
| 219.8 | 219.8 | 220.2 | 223.6 |
| 223.6 | 223.8 | 223.6 | 224.5 |
| 225.1 | 225.1 | 226.2 | 226.2 |
| 226.2 | 231.9 | 230.5 | 230.0 |
| 232.0 | 236.0 | 232.0 | 232.0 |
| 236.0 | 241.8 | 243.7 | 238.9 |
| 308.9 | 308.9 | 312.5 | 312.5 |
| 312.5 | 313.3 | 317.1 | 314.9 |

The Lyddane–Sachs–Teller relation checks the bookkeeping: the product of the squared frequencies with the field, over that without it, has to equal ε(0)/ε∞ along q. Along x the product is 3.481, and 16.067/4.616 = 3.481. Along y the product is 4.266, and 19.510/4.574 = 4.266. Along z the product is 3.136, and 13.712/4.372 = 3.136.

Over all directions the highest polar vibration reaches 322 cm⁻¹, against 312 without the field.

#### Error bars

The response was calculated again on the same structure on a mesh of 2×2×1, to see how much rests on the k-points. That run printed:

```
  ε∞ (high-frequency dielectric tensor):
        4.553833    -0.000049    -0.000255
       -0.000049     4.554599    -0.077996
       -0.000255    -0.077996     4.264609
  Born effective charges Z* (e; rows j = field, columns β = displacement):
    site 0:
        -1.52883    0.31334    0.11222
         0.30763   -1.74161   -0.58964
         0.15545   -0.52306   -1.57968
    site 1:
        -1.53031   -0.31439   -0.11336
        -0.30877   -1.74047   -0.58904
        -0.15648   -0.52238   -1.57934
    site 2:
        -1.52883    0.31334    0.11222
         0.30763   -1.74161   -0.58964
         0.15545   -0.52306   -1.57968
    site 3:
        -1.53031   -0.31439   -0.11336
        -0.30877   -1.74047   -0.58904
        -0.15648   -0.52238   -1.57934
    site 4:
         3.45902    0.09758   -0.11030
         0.07059    3.81251    0.14107
        -0.01047   -0.03266    3.53341
    site 5:
         3.45886   -0.09697    0.11066
        -0.06977    3.81282    0.14096
         0.01050   -0.03255    3.53325
    site 6:
         3.37695   -0.11590    0.31310
        -0.04235    3.67261    0.24721
         0.09006    0.02331    3.15817
    site 7:
         3.37674    0.11647   -0.31292
         0.04320    3.67232    0.24773
        -0.09030    0.02333    3.15869
    site 8:
        -1.32007    0.08098    0.15635
         0.07123   -1.57665    0.29587
         0.10046    0.27580   -1.50243
    site 9:
        -1.36860   -0.04768   -0.15721
        -0.08123   -1.59548    0.28902
        -0.09602    0.31992   -1.64420
    site 10:
        -2.00826   -0.19861    0.10335
        -0.14072   -1.69295    0.14536
         0.01397    0.14591   -1.32845
    site 11:
        -2.00778    0.19938   -0.10222
         0.14148   -1.69357    0.14537
        -0.01284    0.14568   -1.32830
    site 12:
        -2.00826   -0.19861    0.10335
        -0.14072   -1.69295    0.14536
         0.01397    0.14591   -1.32845
    site 13:
        -2.00778    0.19938   -0.10222
         0.14148   -1.69357    0.14537
        -0.01284    0.14568   -1.32830
    site 14:
        -1.32007    0.08098    0.15635
         0.07123   -1.57665    0.29587
         0.10046    0.27580   -1.50243
    site 15:
        -1.36860   -0.04768   -0.15721
        -0.08123   -1.59548    0.28902
        -0.09602    0.31992   -1.64420
    site 16:
        -1.77207    0.02543    0.01389
         0.06802   -1.63618    0.50455
        -0.00357    0.39692   -1.99590
    site 17:
        -1.77207    0.02543    0.01389
         0.06802   -1.63618    0.50455
        -0.00357    0.39692   -1.99590
    site 18:
        -1.51021    0.34728    0.08819
         0.34333   -1.66471   -0.56999
         0.08845   -0.49225   -1.34402
    site 19:
        -1.51170   -0.34818   -0.08902
        -0.34433   -1.66344   -0.56939
        -0.08914   -0.49165   -1.34379
    site 20:
        -1.36804    0.04767    0.15739
         0.08118   -1.59571    0.28863
         0.09626    0.31968   -1.64452
    site 21:
        -1.32068   -0.08110   -0.15604
        -0.07133   -1.57637    0.29625
        -0.10019    0.27608   -1.50210
    site 22:
        -2.13771   -0.26024    0.10978
        -0.22434   -1.65607    0.11874
         0.01051    0.10370   -1.24726
    site 23:
        -2.13697    0.26125   -0.10843
         0.22537   -1.65696    0.11866
        -0.00920    0.10339   -1.24711
    site 24:
        -2.13771   -0.26024    0.10978
        -0.22434   -1.65607    0.11874
         0.01051    0.10370   -1.24726
    site 25:
        -2.13697    0.26125   -0.10843
         0.22537   -1.65696    0.11866
        -0.00920    0.10339   -1.24711
    site 26:
        -1.51021    0.34728    0.08819
         0.34333   -1.66471   -0.56999
         0.08845   -0.49225   -1.34402
    site 27:
        -1.51170   -0.34818   -0.08902
        -0.34433   -1.66344   -0.56939
        -0.08914   -0.49165   -1.34379
    site 28:
        -1.36804    0.04767    0.15739
         0.08118   -1.59571    0.28863
         0.09626    0.31968   -1.64452
    site 29:
        -1.32068   -0.08110   -0.15604
        -0.07133   -1.57637    0.29625
        -0.10019    0.27608   -1.50210
    site 30:
        -1.77225   -0.02467   -0.01324
        -0.06713   -1.63601    0.50466
         0.00402    0.39694   -1.99589
    site 31:
        -1.77225   -0.02467   -0.01324
        -0.06713   -1.63601    0.50466
         0.00402    0.39694   -1.99589
    site 32:
         1.67765    0.08033    0.29921
         0.05191    2.08691   -0.06810
         0.27096   -0.01947    2.06941
    site 33:
         1.67669   -0.07960   -0.29883
        -0.05125    2.08715   -0.06749
        -0.27050   -0.01887    2.07013
    site 34:
         2.39590   -0.02173   -0.14103
        -0.00191    1.37071    0.22303
        -0.13837    0.26527    2.03063
    site 35:
         2.39590   -0.02173   -0.14103
        -0.00191    1.37071    0.22303
        -0.13837    0.26527    2.03063
    site 36:
         2.12672   -0.41567    0.05494
        -0.44354    2.21060   -0.28260
        -0.01590   -0.20985    1.49049
    site 37:
         2.02864    0.25702    0.02412
         0.27384    2.15252   -0.26124
         0.05515   -0.25874    1.70482
    site 38:
         2.12672   -0.41567    0.05494
        -0.44354    2.21060   -0.28260
        -0.01590   -0.20985    1.49049
    site 39:
         2.02864    0.25702    0.02412
         0.27384    2.15252   -0.26124
         0.05515   -0.25874    1.70482
    site 40:
         1.67765    0.08033    0.29921
         0.05191    2.08691   -0.06810
         0.27096   -0.01947    2.06941
    site 41:
         1.67669   -0.07960   -0.29883
        -0.05125    2.08715   -0.06749
        -0.27050   -0.01887    2.07013
    site 42:
         2.39630    0.02019    0.14098
         0.00031    1.37067    0.22277
         0.13839    0.26499    2.03028
    site 43:
         2.39630    0.02019    0.14098
         0.00031    1.37067    0.22277
         0.13839    0.26499    2.03028
    site 44:
         2.02757   -0.25711   -0.02501
        -0.27394    2.15349   -0.26084
        -0.05603   -0.25832    1.70492
    site 45:
         2.12824    0.41556   -0.05627
         0.44333    2.20902   -0.28306
         0.01470   -0.21040    1.49054
    site 46:
         2.02757   -0.25711   -0.02501
        -0.27394    2.15349   -0.26084
        -0.05603   -0.25832    1.70492
    site 47:
         2.12824    0.41556   -0.05627
         0.44333    2.20902   -0.28306
         0.01470   -0.21040    1.49054
  Z* charge neutrality: 6.481e-5 e pre-enforcement
```

Its mean ε∞ is 4.4577, and its Born charges differ from the first run's by at most 0.020 e. Our DFT code warns that this run's mesh is coarse for a field.

The mean of ε∞ is 4.52 ± 0.07. Worked out again, it changes by 0.063 with the field's response from the other k-mesh.

The mean static permittivity is 16.43 ± 0.07. Worked out again, it changes by 0.034 with every frequency raised by 0.12%, as the tests moved the first frozen mode, with its noise added in quadrature; by 0.060 with the field's response from the other k-mesh. In quadrature those give 0.069.

By our DFT code's own warning the response is unsettled on its k-mesh, so the true error from the mesh may be several times these bars.

The error bars are numerical, and rounded up. They leave out the functional's own error, which is usually the larger, and all effects of temperature.

Weighted over these orderings, which stand for 91% of the polymorph, the mean of ε∞ is 4.52 ± 0.07, with a spread among them of 0.00, and that of the static permittivity is 16.4 ± 0.1, with a spread among them of 0.0.


```
Our DFT code, HSE06 with spin, ε∞ and the Born charges: 48 atoms (P1 at rest), 2×2×1 k-points, 500 eV, 9.7 min on one NVIDIA H100 GPU
Our DFT code, HSE06 with spin, ε∞ and the Born charges on the finer mesh: 48 atoms (P1 at rest), 3×2×2 k-points, 500 eV, 25.1 min on one NVIDIA H100 GPU
Our DFT code, HSE06 with spin, ε∞ and the Born charges: 48 atoms (P2_1/c at rest), 2×2×1 k-points, 500 eV, 11.3 min on one NVIDIA H100 GPU
Our DFT code, HSE06 with spin, ε∞ and the Born charges on the finer mesh: 48 atoms (P2_1/c at rest), 3×2×2 k-points, 500 eV, 28.2 min on one NVIDIA H100 GPU
```

### Limits

The static value is harmonic, at 0 K and fixed cell shape, and leaves out any conduction by ions or electrons.

## Infrared spectrum and reflectivity: polymorph F2 of ScTl8FeBr12Cl2

Polymorph F2 of ScTl8FeBr12Cl2 has several orderings, and each that is calculated stands for those nearest to it. At 300 K, ordering F2-121 (P1) stands for 51% and ordering F2-1 (P2_1/c) stands for 39% of the polymorph. Orderings that stand for the other 9% weren't taken further.

### Ordering F2-121 (P1)

#### The lines

A vibration absorbs infrared light if it moves charge. Its dipole p is the sum over the atoms of the Born charge times the mass-weighted eigenvector over the root of the mass. The modes are from r²SCAN+rVV10 with a Hubbard U of 4.15 eV on Fe and the Born charges from HSE06, both in our DFT code. A line's strength, averaged over directions, is 974.88 |p|² in km/mol of cells, with p in e/√amu. For the strongest, at 298 cm⁻¹ (A), that is 974.88 × 0.71686 = 698.8 km/mol, or 349.4 for each of the cell's 2 formula units.

The log of the vibrations tells of the spins and the U.

| cm⁻¹ | µm | Symmetry | Strength (km/mol per formula unit) | Share of all (%) | Share along x, y, z (%) | Kinetic energy and motion |
| --- | --- | --- | --- | --- | --- | --- |
| 12.3 | 812.5 | A | 0.0600 | 0.0 | 1 57 42 | Tl 80%, Br 19% |
| 15.3 | 653.8 | A | 0.161 | 0.0 | 7 91 2 | Tl 81%, Br 18% |
| 18.0 | 554.2 | A | 0.0515 | 0.0 | 0 98 1 | Tl 86% |
| 19.3 | 518.8 | A | 0.134 | 0.0 | 14 84 2 | Tl 77%, Br 20% |
| 21.1 | 474.7 | A | 20.2 | 0.6 | 0 94 6 | Tl 82%, Br 16% |
| 22.6 | 441.6 | A | 0.0749 | 0.0 | 13 68 19 | Tl 63%, Br 31% |
| 23.6 | 424.0 | A | 0.0939 | 0.0 | 19 5 75 | Tl 87% |
| 24.4 | 409.8 | A | 0.314 | 0.0 | 25 41 33 | Tl 91% |
| 24.6 | 407.1 | A | 1.20 | 0.0 | 8 77 15 | Tl 86% |
| 25.0 | 399.5 | A | 0.536 | 0.0 | 11 77 12 | Tl 89% |
| 25.6 | 390.7 | A | 3.58 | 0.1 | 2 61 37 | Tl 90% |
| 26.3 | 380.6 | A | 0.0540 | 0.0 | 50 2 48 | Tl 79%, Br 18% |
| 26.5 | 376.8 | A | 0.301 | 0.0 | 9 49 41 | Tl 92% |
| 28.0 | 356.9 | A | 0.155 | 0.0 | 0 56 44 | Tl 90% |
| 28.7 | 348.6 | A | 0.602 | 0.0 | 16 63 20 | Tl 88% |
| 28.9 | 345.9 | A | 0.137 | 0.0 | 49 29 22 | Tl 81%, Br 16% |
| 29.7 | 336.3 | A | 0.0679 | 0.0 | 19 28 53 | Tl 86% |
| 30.0 | 333.5 | A | 0.736 | 0.0 | 86 12 2 | Tl 83%, Br 16% |
| 30.4 | 328.5 | A | 0.0570 | 0.0 | 29 35 36 | Tl 89% |
| 31.6 | 316.1 | A | 0.224 | 0.0 | 17 42 41 | Tl 93% |
| 32.2 | 311.0 | A | 2.80 | 0.1 | 29 54 17 | Tl 73%, Br 22% |
| 32.9 | 303.7 | A | 12.8 | 0.4 | 5 56 39 | Tl 76%, Br 19% |
| 34.0 | 293.8 | A | 0.514 | 0.0 | 35 65 0 | Tl 84%, Br 15% |
| 34.9 | 286.7 | A | 0.223 | 0.0 | 9 91 0 | Tl 87% |
| 35.4 | 282.7 | A | 0.0125 | 0.0 | 0 93 7 | Tl 89% |
| 35.9 | 278.6 | A | 1.34 | 0.0 | 92 1 7 | Tl 91% |
| 36.8 | 271.4 | A | 0.0689 | 0.0 | 35 10 55 | Tl 91% |
| 37.9 | 263.6 | A | 0.860 | 0.0 | 17 0 83 | Tl 87% |
| 38.2 | 261.9 | A | 0.673 | 0.0 | 30 70 0 | Tl 89% |
| 38.8 | 257.5 | A | 0.822 | 0.0 | 22 17 62 | Tl 93% |
| 39.3 | 254.2 | A | 2.23 | 0.1 | 24 36 40 | Tl 89% |
| 39.5 | 253.2 | A | 17.3 | 0.5 | 0 1 99 | Tl 72%, Br 24% |
| 40.4 | 247.6 | A | 3.40 | 0.1 | 52 12 36 | Tl 91% |
| 41.6 | 240.5 | A | 50.6 | 1.4 | 0 94 5 | Br 62%, Tl 37% |
| 41.9 | 238.9 | A | 14.1 | 0.4 | 9 78 13 | Tl 73%, Br 24% |
| 42.0 | 238.1 | A | 8.23 | 0.2 | 0 79 21 | Tl 54%, Br 45% |
| 42.6 | 234.9 | A | 9.46 | 0.3 | 0 92 8 | Tl 73%, Br 26% |
| 43.6 | 229.6 | A | 4.57 | 0.1 | 7 85 8 | Tl 84% |
| 43.8 | 228.3 | A | 0.492 | 0.0 | 15 20 65 | Tl 86% |
| 45.3 | 220.8 | A | 2.14 | 0.1 | 56 1 43 | Tl 73%, Br 25% |
| 46.0 | 217.6 | A | 0.853 | 0.0 | 86 6 8 | Tl 76%, Br 21% |
| 47.9 | 208.7 | A | 8.73 | 0.2 | 68 3 28 | Tl 58%, Br 39% |
| 48.5 | 206.1 | A | 3.46 | 0.1 | 34 3 63 | Br 50%, Tl 47% |
| 49.2 | 203.3 | A | 102 | 2.8 | 99 0 1 | Tl 62%, Br 34% |
| 50.5 | 198.1 | A | 45.4 | 1.3 | 76 2 22 | Tl 61%, Br 37% |
| 50.8 | 196.8 | A | 94.8 | 2.6 | 28 0 72 | Br 49%, Tl 46% |
| 50.9 | 196.5 | A | 41.2 | 1.1 | 15 0 85 | Tl 60%, Br 38% |
| 51.9 | 192.7 | A | 97.2 | 2.7 | 69 2 30 | Br 56%, Tl 40% |
| 52.8 | 189.3 | A | 15.9 | 0.4 | 88 4 8 | Tl 51%, Br 46% |
| 52.9 | 189.0 | A | 19.4 | 0.5 | 62 8 30 | Br 60%, Tl 38% |
| 54.2 | 184.4 | A | 50.0 | 1.4 | 0 1 99 | Tl 48%, Br 47% |
| 54.5 | 183.5 | A | 5.35 | 0.1 | 0 52 48 | Br 60%, Tl 30% |
| 54.9 | 182.0 | A | 110 | 3.0 | 1 92 7 | Tl 48%, Br 48% |
| 55.2 | 181.0 | A | 1.28 | 0.0 | 2 97 1 | Br 71%, Tl 26% |
| 55.8 | 179.1 | A | 111 | 3.1 | 0 95 5 | Tl 51%, Br 45% |
| 56.9 | 175.7 | A | 3.68 | 0.1 | 48 51 1 | Br 72%, Tl 25% |
| 58.0 | 172.5 | A | 21.5 | 0.6 | 1 99 1 | Br 71%, Tl 23% |
| 58.5 | 170.8 | A | 1.04 | 0.0 | 83 7 11 | Br 65%, Tl 29% |
| 59.1 | 169.1 | A | 7.67 | 0.2 | 4 61 35 | Br 68%, Tl 25% |
| 59.4 | 168.3 | A | 2.96 | 0.1 | 50 39 11 | Br 59%, Tl 37% |
| 60.4 | 165.6 | A | 24.2 | 0.7 | 59 0 41 | Br 60%, Tl 29% |
| 61.1 | 163.6 | A | 2.89 | 0.1 | 5 77 18 | Br 66%, Tl 27% |
| 61.6 | 162.3 | A | 13.9 | 0.4 | 0 100 0 | Br 57%, Tl 31% |
| 65.0 | 153.9 | A | 103 | 2.8 | 98 2 0 | Br 52%, Tl 40% |
| 65.4 | 153.0 | A | 4.80 | 0.1 | 97 3 0 | Br 64%, Tl 23% |
| 65.7 | 152.2 | A | 1.46 | 0.0 | 15 77 8 | Br 63%, Tl 32% |
| 67.0 | 149.2 | A | 1.71 | 0.0 | 12 80 8 | Br 67%, Tl 18% |
| 67.5 | 148.2 | A | 0.874 | 0.0 | 49 36 15 | Br 56%, Tl 39% |
| 68.2 | 146.5 | A | 2.35 | 0.1 | 71 28 1 | Br 75% |
| 70.3 | 142.2 | A | 2.76 | 0.1 | 1 86 13 | Br 83% |
| 71.6 | 139.6 | A | 0.101 | 0.0 | 1 0 99 | Br 81%, Tl 17% |
| 72.3 | 138.4 | A | 1.16 | 0.0 | 16 83 1 | Br 85% |
| 74.5 | 134.2 | A | 0.405 | 0.0 | 30 63 7 | Br 83% |
| 74.7 | 133.9 | A | 3.49 | 0.1 | 68 1 31 | Br 79% |
| 76.4 | 130.8 | A | 5.85 | 0.2 | 31 25 44 | Br 89% |
| 77.2 | 129.5 | A | 9.89 | 0.3 | 27 66 8 | Br 85% |
| 77.7 | 128.8 | A | 40.7 | 1.1 | 94 4 2 | Br 87% |
| 79.6 | 125.7 | A | 5.66 | 0.2 | 3 90 8 | Br 90% |
| 81.0 | 123.4 | A | 6.97 | 0.2 | 57 14 29 | Br 90% |
| 82.7 | 121.0 | A | 14.3 | 0.4 | 2 82 16 | Br 82% |
| 84.1 | 118.9 | A | 3.38 | 0.1 | 46 54 0 | Br 90% |
| 85.8 | 116.5 | A | 7.07 | 0.2 | 14 10 76 | Br 85% |
| 87.5 | 114.3 | A | 1.26 | 0.0 | 1 1 98 | Br 79% |
| 89.6 | 111.6 | A | 23.8 | 0.7 | 0 27 73 | Br 87% |
| 89.9 | 111.2 | A | 4.57 | 0.1 | 0 30 70 | Br 93% |
| 90.2 | 110.9 | A | 32.3 | 0.9 | 32 26 41 | Br 90% |
| 91.2 | 109.6 | A | 29.6 | 0.8 | 6 16 78 | Br 91% |
| 93.2 | 107.3 | A | 3.07 | 0.1 | 3 9 88 | Br 86% |
| 93.8 | 106.6 | A | 4.92 | 0.1 | 1 94 5 | Br 91% |
| 94.3 | 106.0 | A | 3.13 | 0.1 | 3 79 18 | Br 91% |
| 96.2 | 104.0 | A | 0.450 | 0.0 | 99 0 1 | Br 89% |
| 96.9 | 103.2 | A | 1.26 | 0.0 | 1 88 11 | Br 85% |
| 98.1 | 101.9 | A | 3.95 | 0.1 | 27 70 2 | Br 89% |
| 99.7 | 100.3 | A | 4.82 | 0.1 | 1 66 33 | Br 93% |
| 101.2 | 98.8 | A | 6.56 | 0.2 | 2 46 52 | Br 94% |
| 101.5 | 98.5 | A | 0.504 | 0.0 | 3 31 66 | Br 92% |
| 103.8 | 96.3 | A | 10.5 | 0.3 | 0 59 41 | Br 90% |
| 104.3 | 95.9 | A | 0.277 | 0.0 | 1 11 88 | Br 90% |
| 105.3 | 94.9 | A | 6.16 | 0.2 | 2 45 53 | Br 91% |
| 106.7 | 93.8 | A | 0.153 | 0.0 | 16 38 46 | Br 95% |
| 108.2 | 92.4 | A | 1.24 | 0.0 | 7 21 72 | Br 92% |
| 109.4 | 91.4 | A | 1.40 | 0.0 | 3 44 53 | Br 94% |
| 110.6 | 90.5 | A | 0.438 | 0.0 | 54 46 0 | Br 89% |
| 112.5 | 88.9 | A | 0.249 | 0.0 | 25 35 40 | Br 92% |
| 114.0 | 87.7 | A | 1.82 | 0.1 | 8 88 4 | Br 76%, Cl 16% |
| 114.5 | 87.3 | A | 7.80 | 0.2 | 0 25 74 | Br 78%, Cl 19% |
| 116.1 | 86.1 | A | 15.3 | 0.4 | 0 96 3 | Br 81% |
| 116.4 | 85.9 | A | 6.56 | 0.2 | 11 67 22 | Br 68%, Cl 28% |
| 119.0 | 84.0 | A | 0.779 | 0.0 | 17 34 49 | Br 86% |
| 120.1 | 83.2 | A | 0.463 | 0.0 | 46 11 42 | Br 88% |
| 121.9 | 82.0 | A | 5.47 | 0.2 | 52 23 25 | Br 79% |
| 122.4 | 81.7 | A | 12.4 | 0.3 | 61 0 39 | Br 92% |
| 123.3 | 81.1 | A | 1.04 | 0.0 | 94 0 6 | Br 92% |
| 125.2 | 79.9 | A | 1.99 | 0.1 | 31 9 61 | Br 54%, Cl 38% |
| 125.3 | 79.8 | A | 2.65 | 0.1 | 20 29 51 | Br 57%, Cl 40% |
| 127.1 | 78.7 | A | 4.16 | 0.1 | 87 7 6 | Br 86% |
| 129.3 | 77.3 | A | 11.2 | 0.3 | 34 7 59 | Br 71%, Cl 28% |
| 131.7 | 75.9 | A | 2.18 | 0.1 | 0 13 87 | Br 61%, Cl 32% |
| 134.5 | 74.4 | A | 18.6 | 0.5 | 24 59 17 | Cl 54%, Br 42% |
| 134.9 | 74.2 | A | 8.80 | 0.2 | 6 49 45 | Cl 62%, Br 35% |
| 139.5 | 71.7 | A | 6.07 | 0.2 | 23 13 64 | Cl 52%, Br 45% |
| 142.9 | 70.0 | A | 1.86 | 0.1 | 45 51 4 | Br 63%, Cl 33% |
| 144.3 | 69.3 | A | 8.75 | 0.2 | 1 92 7 | Cl 49%, Br 48% |
| 147.1 | 68.0 | A | 13.0 | 0.4 | 96 1 3 | Cl 70%, Br 28% |
| 163.4 | 61.2 | A | 15.8 | 0.4 | 89 1 10 | Cl 46%, Br 32%, Sc 21% |
| 165.8 | 60.3 | A | 0.392 | 0.0 | 64 23 12 | Br 96% |
| 182.1 | 54.9 | A | 212 | 5.9 | 78 13 8 | Fe 63%, Br 30% |
| 185.1 | 54.0 | A | 101 | 2.8 | 63 35 1 | Fe 70%, Br 25% |
| 187.5 | 53.3 | A | 45.6 | 1.3 | 23 63 15 | Fe 43%, Br 40% |
| 193.8 | 51.6 | A | 282 | 7.8 | 17 24 60 | Fe 75%, Br 22% |
| 196.2 | 51.0 | A | 8.47 | 0.2 | 0 87 13 | Br 44%, Cl 30%, Sc 20% |
| 201.9 | 49.5 | A | 12.0 | 0.3 | 12 62 26 | Fe 49%, Br 29% |
| 205.1 | 48.8 | A | 35.2 | 1.0 | 26 47 26 | Br 33%, Cl 26%, Fe 24% |
| 221.4 | 45.2 | A | 164 | 4.6 | 4 44 52 | Fe 67%, Br 23% |
| 225.7 | 44.3 | A | 272 | 7.6 | 18 56 26 | Sc 78%, Br 17% |
| 227.9 | 43.9 | A | 240 | 6.7 | 59 3 38 | Sc 82%, Br 16% |
| 240.6 | 41.6 | A | 26.7 | 0.7 | 3 81 16 | Sc 73%, Br 18% |
| 264.9 | 37.8 | A | 165 | 4.6 | 85 0 15 | Sc 53%, Cl 42%; stretches Sc–Cl |
| 272.1 | 36.8 | A | 223 | 6.2 | 11 61 28 | Cl 50%, Fe 40%; stretches Fe–Cl |
| 298.4 | 33.5 | A | 349 | 9.7 | 5 63 32 | Sc 54%, Cl 43%; stretches Sc–Cl |
| 303.3 | 33.0 | A | 19.6 | 0.5 | 1 70 28 | Sc 54%, Cl 44%; stretches Sc–Cl |

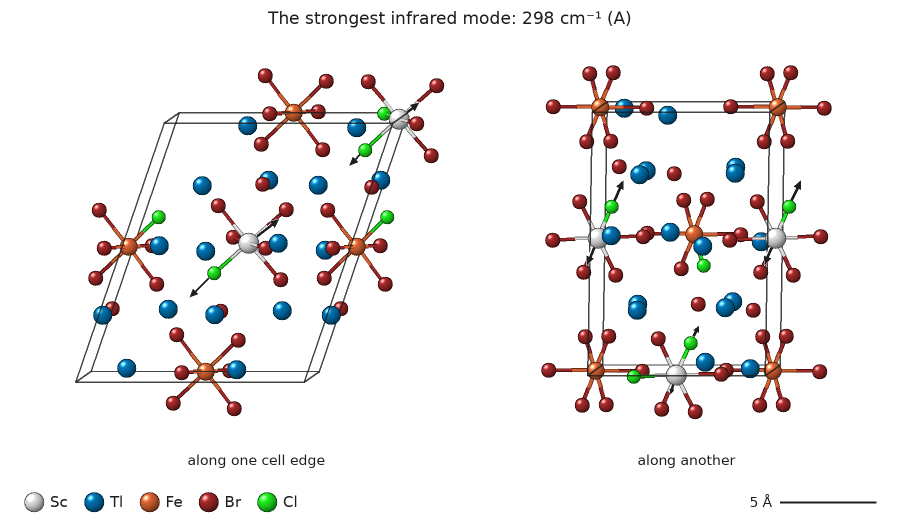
The strongest infrared mode of ordering F2-121 (P1), at 298 cm⁻¹ (A). Its kinetic energy and motion: Sc 54%, Cl 43%; stretches Sc–Cl. The arrows give the atoms' displacements, much enlarged and seen along two edges of the cell. Those under 15% of the largest are left out.

#### The spectrum

A line's oscillator tensor is S(αβ) = 4π(e²/4πε₀) p(α) p(β)/V, with e²/4πε₀ = 14.400 eV Å and V = 1510.39 Å³, times 521.47² to put it in cm⁻². With ε∞, from the permittivity's run, in the last row:

| cm⁻¹ | S xx | yy | zz | yz | xz | xy |
| --- | --- | --- | --- | --- | --- | --- |
| 12.3 | 0 | 2 | 2 | 2 | 0 | 0 |
| 15.3 | 1 | 10 | 0 | 1 | 0 | 3 |
| 18.0 | 0 | 3 | 0 | 0 | 0 | 0 |
| 19.3 | 1 | 8 | 0 | 1 | 0 | 3 |
| 21.1 | 0 | 1265 | 84 | 325 | 1 | 5 |
| 22.6 | 1 | 3 | 1 | -2 | -1 | 2 |
| 23.6 | 1 | 0 | 5 | 1 | 2 | 1 |
| 24.4 | 5 | 9 | 7 | -8 | -6 | 7 |
| 24.6 | 6 | 62 | 12 | -27 | -9 | 20 |
| 25.0 | 4 | 28 | 4 | -11 | -4 | 11 |
| 25.6 | 4 | 146 | 89 | -114 | 18 | -23 |
| 26.3 | 2 | 0 | 2 | 0 | -2 | 0 |
| 26.5 | 2 | 10 | 8 | -9 | 4 | -4 |
| 28.0 | 0 | 6 | 5 | -5 | 0 | 0 |
| 28.7 | 7 | 26 | 8 | -14 | -7 | 13 |
| 28.9 | 4 | 3 | 2 | -2 | 3 | -3 |
| 29.7 | 1 | 1 | 2 | -2 | -1 | 1 |
| 30.0 | 42 | 6 | 1 | -3 | -7 | 16 |
| 30.4 | 1 | 1 | 1 | 1 | -1 | -1 |
| 31.6 | 3 | 6 | 6 | -6 | -4 | 4 |
| 32.2 | 55 | 101 | 32 | -56 | 42 | -75 |
| 32.9 | 40 | 482 | 331 | -400 | 115 | -139 |
| 34.0 | 12 | 22 | 0 | 1 | 1 | 16 |
| 34.9 | 1 | 13 | 0 | 0 | 0 | -4 |
| 35.4 | 0 | 1 | 0 | 0 | 0 | 0 |
| 35.9 | 83 | 1 | 6 | 3 | -22 | -10 |
| 36.8 | 2 | 0 | 3 | -1 | 2 | -1 |
| 37.9 | 10 | 0 | 48 | -1 | -22 | 1 |
| 38.2 | 13 | 32 | 0 | 1 | -1 | -21 |
| 38.8 | 12 | 9 | 34 | 18 | 20 | 10 |
| 39.3 | 35 | 54 | 60 | 57 | -46 | -43 |
| 39.5 | 0 | 7 | 1151 | 89 | 1 | 0 |
| 40.4 | 118 | 27 | 82 | 47 | 98 | 56 |
| 41.6 | 7 | 3198 | 180 | -758 | -36 | 154 |
| 41.9 | 89 | 733 | 121 | -298 | -104 | 255 |
| 42.0 | 1 | 433 | 116 | -224 | 12 | -23 |
| 42.6 | 0 | 582 | 50 | -170 | 4 | -12 |
| 43.6 | 21 | 261 | 24 | -79 | 22 | -74 |
| 43.8 | 5 | 6 | 21 | 12 | 10 | 6 |
| 45.3 | 80 | 1 | 61 | 9 | 70 | 11 |
| 46.0 | 49 | 3 | 5 | -4 | -15 | 13 |
| 47.9 | 399 | 20 | 165 | 57 | -256 | -89 |
| 48.5 | 80 | 7 | 145 | -32 | -107 | 23 |
| 49.2 | 6783 | 0 | 38 | 4 | 510 | 53 |
| 50.5 | 2300 | 54 | 679 | -191 | 1249 | -351 |
| 50.8 | 1792 | 3 | 4541 | -119 | 2852 | -75 |
| 50.9 | 401 | 2 | 2353 | -75 | -972 | 31 |
| 51.9 | 4462 | 106 | 1926 | 452 | -2931 | -688 |
| 52.8 | 943 | 39 | 84 | -57 | 281 | -192 |
| 52.9 | 801 | 101 | 392 | -199 | -560 | 285 |
| 54.2 | 1 | 39 | 3305 | 357 | 56 | 6 |
| 54.5 | 0 | 186 | 172 | 179 | 7 | 8 |
| 54.9 | 47 | 6772 | 513 | 1863 | 155 | 563 |
| 55.2 | 2 | 83 | 1 | -7 | 1 | -13 |
| 55.8 | 0 | 7021 | 393 | -1662 | -4 | 16 |
| 56.9 | 119 | 125 | 2 | 16 | 15 | 122 |
| 58.0 | 9 | 1417 | 11 | -124 | -10 | 111 |
| 58.5 | 58 | 5 | 7 | 6 | 21 | 16 |
| 59.1 | 21 | 312 | 180 | 237 | 61 | 81 |
| 59.4 | 99 | 78 | 22 | 41 | 46 | 87 |
| 60.4 | 957 | 1 | 660 | -22 | -795 | 26 |
| 61.1 | 10 | 148 | 35 | 72 | 19 | 39 |
| 61.6 | 0 | 925 | 2 | -40 | -1 | 15 |
| 65.0 | 6692 | 143 | 24 | -58 | -400 | 980 |
| 65.4 | 310 | 9 | 1 | 4 | 21 | 54 |
| 65.7 | 14 | 75 | 8 | 25 | -11 | -33 |
| 67.0 | 14 | 92 | 9 | 28 | -11 | -36 |
| 67.5 | 29 | 21 | 9 | -14 | 16 | -25 |
| 68.2 | 112 | 44 | 1 | -8 | -13 | 70 |
| 70.3 | 1 | 159 | 25 | -62 | 5 | -12 |
| 71.6 | 0 | 0 | 7 | 0 | 0 | 0 |
| 72.3 | 13 | 64 | 0 | -6 | -3 | 29 |
| 74.5 | 8 | 17 | 2 | 6 | -4 | -12 |
| 74.7 | 158 | 3 | 72 | -15 | -106 | 23 |
| 76.4 | 120 | 97 | 174 | 130 | -144 | -108 |
| 77.2 | 177 | 433 | 50 | -147 | 94 | -277 |
| 77.7 | 2568 | 106 | 46 | -70 | 345 | -522 |
| 79.6 | 10 | 339 | 29 | -99 | -17 | 59 |
| 81.0 | 264 | 66 | 136 | 95 | -190 | -132 |
| 82.7 | 19 | 780 | 156 | 349 | 54 | 121 |
| 84.1 | 104 | 122 | 0 | -1 | -1 | 113 |
| 85.8 | 65 | 47 | 361 | 130 | -154 | -55 |
| 87.5 | 1 | 1 | 83 | -8 | -8 | 1 |
| 89.6 | 0 | 423 | 1167 | -703 | 23 | -14 |
| 89.9 | 0 | 92 | 213 | -140 | 10 | -7 |
| 90.2 | 701 | 571 | 888 | -712 | 789 | -633 |
| 91.2 | 110 | 323 | 1546 | -707 | -413 | 189 |
| 93.2 | 6 | 19 | 180 | -59 | 32 | -10 |
| 93.8 | 5 | 309 | 15 | 68 | -8 | -38 |
| 94.3 | 6 | 166 | 37 | -78 | 15 | -32 |
| 96.2 | 30 | 0 | 0 | 0 | 2 | 1 |
| 96.9 | 1 | 74 | 10 | -27 | 3 | -7 |
| 98.1 | 72 | 186 | 6 | -34 | -21 | 116 |
| 99.7 | 3 | 213 | 106 | -150 | -19 | 27 |
| 101.2 | 10 | 201 | 227 | -214 | 48 | -45 |
| 101.5 | 1 | 10 | 22 | -15 | 5 | -3 |
| 103.8 | 3 | 412 | 284 | -342 | 30 | -36 |
| 104.3 | 0 | 2 | 16 | -6 | -1 | 0 |
| 105.3 | 8 | 185 | 218 | -201 | 42 | -39 |
| 106.7 | 2 | 4 | 5 | -4 | 3 | -3 |
| 108.2 | 5 | 18 | 60 | -33 | 18 | -10 |
| 109.4 | 3 | 41 | 50 | -45 | 12 | -11 |
| 110.6 | 16 | 13 | 0 | 0 | 0 | -15 |
| 112.5 | 4 | 6 | 7 | -6 | 5 | -5 |
| 114.0 | 9 | 108 | 5 | 23 | -7 | -32 |
| 114.5 | 2 | 131 | 388 | -226 | -27 | 16 |
| 116.1 | 4 | 983 | 33 | 179 | 12 | 64 |
| 116.4 | 47 | 295 | 96 | -169 | -67 | 118 |
| 119.0 | 9 | 18 | 26 | 21 | 15 | 12 |
| 120.1 | 14 | 4 | 13 | -7 | -14 | 7 |
| 121.9 | 191 | 83 | 92 | 87 | 132 | 126 |
| 122.4 | 502 | 2 | 322 | -25 | -402 | 31 |
| 123.3 | 65 | 0 | 4 | -1 | -16 | 5 |
| 125.2 | 41 | 12 | 81 | 31 | 57 | 22 |
| 125.3 | 35 | 52 | 90 | 69 | 56 | 43 |
| 127.1 | 242 | 20 | 17 | -18 | -63 | 69 |
| 129.3 | 253 | 51 | 445 | -150 | 336 | -113 |
| 131.7 | 0 | 18 | 128 | -48 | -3 | 1 |
| 134.5 | 292 | 737 | 211 | -394 | 248 | -464 |
| 134.9 | 35 | 288 | 266 | -276 | 97 | -101 |
| 139.5 | 95 | 53 | 258 | 116 | 156 | 70 |
| 142.9 | 56 | 64 | 5 | 18 | -16 | -60 |
| 144.3 | 5 | 537 | 42 | 151 | -15 | -54 |
| 147.1 | 838 | 12 | 22 | -16 | -137 | 101 |
| 163.4 | 945 | 7 | 104 | 26 | -314 | -79 |
| 165.8 | 17 | 6 | 3 | -4 | -7 | 10 |
| 182.1 | 11095 | 1875 | 1167 | -1480 | 3599 | -4561 |
| 185.1 | 4241 | 2387 | 101 | -491 | 654 | -3182 |
| 187.5 | 687 | 1917 | 442 | 921 | -551 | -1148 |
| 193.8 | 3123 | 4503 | 11247 | -7116 | -5926 | 3750 |
| 196.2 | 0 | 490 | 75 | 192 | 6 | 15 |
| 201.9 | 98 | 498 | 206 | 320 | 142 | 221 |
| 205.1 | 616 | 1115 | 619 | 831 | 617 | 829 |
| 221.4 | 456 | 4789 | 5742 | 5244 | 1618 | 1478 |
| 225.7 | 3216 | 10184 | 4796 | -6989 | -3928 | 5723 |
| 227.9 | 9428 | 430 | 6161 | -1627 | 7622 | -2013 |
| 240.6 | 45 | 1445 | 291 | 649 | 115 | 255 |
| 264.9 | 9351 | 19 | 1630 | 176 | -3904 | -421 |
| 272.1 | 1600 | 9074 | 4230 | 6195 | 2602 | 3811 |
| 298.4 | 1213 | 14762 | 7379 | 10437 | -2992 | -4232 |
| 303.3 | 19 | 922 | 369 | 583 | -83 | -132 |
| ε∞ | 4.610 | 4.556 | 4.375 | -0.055 | 0.005 | -0.015 |

Each line is a damped oscillator, which adds S/(ω₀² − ω² − iγω) to ε∞. A harmonic calculation gives no γ, so for drawing and tabulating the curves it is set to 3 cm⁻¹ plus 2% of ω₀, which is a setting and not a result. The peaks' heights rest on that, and their areas don't. With the complex index N = √ε, the reflectivity at normal incidence is |(N − 1)/(N + 1)|² and the absorption coefficient is 4πω Im N, with ω in cm⁻¹. Where a line is strong enough for its longitudinal frequency to lie well above it compared with the damping, the real part of the permittivity along its polarisation is negative over much of the range between the two, so light of that polarisation is strongly reflected there (a reststrahlen band), with a peak reflectivity that depends on the assumed damping. The permittivity has off-diagonal entries, which mix the polarisations, so these curves from its diagonal are approximate.

| cm⁻¹ | ε xx (real, imaginary) | ε yy (real, imaginary) | ε zz (real, imaginary) | Reflectivity along x, y, z (%) | Mean absorption (cm⁻¹) |
| --- | --- | --- | --- | --- | --- |
| 4 | 16.20, 0.06 | 19.37, 0.18 | 13.93, 0.07 | 36.2 39.7 33.3 | 0.621 |
| 8 | 16.39, 0.13 | 20.00, 0.43 | 14.14, 0.14 | 36.5 40.3 33.6 | 2.79 |
| 12 | 16.73, 0.22 | 21.31, 0.96 | 14.51, 0.28 | 36.9 41.5 34.1 | 8.42 |
| 16 | 17.23, 0.33 | 23.96, 2.49 | 15.15, 0.45 | 37.4 43.8 35.0 | 23.6 |
| 20 | 17.98, 0.50 | 27.27, 14.11 | 16.14, 1.43 | 38.2 49.3 36.3 | 130 |
| 24 | 19.04, 0.89 | 13.70, 7.22 | 16.33, 1.85 | 39.4 36.7 36.6 | 128 |
| 28 | 20.43, 1.34 | 16.96, 3.85 | 16.95, 1.87 | 40.7 37.9 37.3 | 98.4 |
| 32 | 21.95, 2.41 | 21.22, 6.76 | 19.30, 4.15 | 42.2 42.8 40.2 | 194 |
| 36 | 24.33, 3.14 | 23.18, 5.95 | 20.86, 4.57 | 44.2 44.0 41.7 | 215 |
| 40 | 28.84, 5.22 | 32.07, 20.14 | 18.81, 12.25 | 47.5 53.3 44.2 | 592 |
| 44 | 37.67, 10.12 | 4.70, 17.25 | 20.89, 8.08 | 52.7 47.5 43.1 | 784 |
| 48 | 49.86, 43.53 | 17.43, 8.58 | 33.61, 19.74 | 63.0 40.8 53.7 | 1105 |
| 52 | -11.96, 56.32 | 33.16, 21.07 | -0.60, 47.53 | 72.0 54.0 66.7 | 2734 |
| 56 | -12.40, 15.11 | -7.13, 60.42 | -18.25, 20.70 | 68.9 71.3 73.7 | 3428 |
| 60 | 0.50, 12.71 | -19.58, 18.31 | -9.87, 8.44 | 45.5 75.9 69.7 | 2681 |
| 64 | 4.16, 24.47 | -12.10, 7.31 | -5.60, 3.23 | 54.5 76.5 70.1 | 2491 |
| 68 | -12.81, 10.93 | -6.32, 3.91 | -1.83, 1.81 | 72.5 70.0 49.1 | 2266 |
| 72 | -4.75, 4.72 | -2.69, 2.75 | 0.69, 1.46 | 59.2 52.2 9.8 | 1471 |
| 76 | -0.30, 7.74 | 0.21, 3.29 | 2.32, 1.93 | 38.8 23.7 10.3 | 1222 |
| 80 | -5.53, 5.68 | 0.44, 3.73 | 3.49, 1.95 | 60.6 24.3 12.7 | 1470 |
| 84 | -2.94, 2.55 | 0.14, 3.43 | 4.92, 2.70 | 56.0 24.8 18.1 | 1309 |
| 88 | -0.75, 2.15 | 2.00, 3.13 | 6.11, 5.86 | 30.4 16.5 27.4 | 1195 |
| 92 | -1.02, 2.02 | 0.57, 3.58 | -0.83, 7.03 | 34.8 23.0 39.1 | 1736 |
| 96 | 0.19, 0.98 | 0.99, 2.24 | -0.03, 2.23 | 12.9 13.6 21.3 | 1027 |
| 100 | 1.07, 0.67 | 1.71, 2.10 | 1.67, 1.74 | 2.3 11.0 8.8 | 681 |
| 104 | 1.87, 0.49 | 1.85, 2.00 | 1.96, 1.77 | 3.1 10.3 9.1 | 618 |
| 108 | 2.55, 0.43 | 2.30, 1.18 | 2.25, 1.10 | 5.6 6.8 6.4 | 393 |
| 112 | 3.14, 0.45 | 3.38, 1.35 | 3.04, 0.96 | 8.0 10.7 8.5 | 357 |
| 116 | 3.72, 0.59 | 2.83, 2.73 | 3.05, 1.19 | 10.4 14.6 9.2 | 596 |
| 120 | 4.28, 1.06 | 2.27, 1.19 | 3.52, 0.98 | 13.0 6.8 10.3 | 450 |
| 124 | 3.71, 1.42 | 3.00, 0.74 | 3.51, 1.15 | 11.9 7.9 10.6 | 456 |
| 128 | 3.77, 1.16 | 3.62, 0.69 | 3.75, 1.15 | 11.5 10.1 11.4 | 414 |
| 132 | 4.00, 0.85 | 4.18, 1.11 | 3.63, 1.12 | 11.7 12.7 10.9 | 427 |
| 136 | 4.17, 0.78 | 3.40, 1.40 | 3.49, 0.99 | 12.2 10.8 10.2 | 468 |
| 140 | 4.61, 0.65 | 3.76, 0.79 | 3.63, 0.70 | 13.6 10.8 10.2 | 314 |
| 144 | 5.08, 0.86 | 3.91, 1.01 | 3.90, 0.40 | 15.2 11.7 10.9 | 330 |
| 148 | 4.72, 1.20 | 3.89, 0.52 | 4.21, 0.29 | 14.5 10.9 11.9 | 294 |
| 152 | 5.01, 0.61 | 4.32, 0.32 | 4.51, 0.23 | 14.8 12.3 13.0 | 170 |
| 156 | 5.64, 0.56 | 4.69, 0.27 | 4.81, 0.23 | 16.8 13.6 14.0 | 153 |
| 160 | 6.30, 0.88 | 5.05, 0.28 | 5.11, 0.27 | 18.8 14.8 15.0 | 199 |
| 164 | 6.25, 1.45 | 5.41, 0.32 | 5.34, 0.36 | 19.1 15.9 15.7 | 298 |
| 168 | 6.75, 1.08 | 5.83, 0.40 | 5.66, 0.35 | 20.1 17.2 16.7 | 256 |
| 172 | 7.97, 1.41 | 6.36, 0.56 | 6.10, 0.44 | 23.2 18.8 18.0 | 325 |
| 176 | 9.73, 2.83 | 7.11, 0.98 | 6.67, 0.69 | 27.7 20.9 19.7 | 564 |
| 180 | 10.78, 8.07 | 7.92, 2.33 | 7.31, 1.41 | 35.0 23.9 21.7 | 1378 |
| 184 | 2.53, 10.58 | 6.90, 4.21 | 7.31, 2.04 | 39.3 24.8 22.3 | 2455 |
| 188 | 0.07, 5.42 | 5.09, 4.09 | 8.28, 3.01 | 31.9 21.9 25.3 | 2360 |
| 192 | 1.52, 3.80 | 5.19, 4.15 | 8.24, 7.15 | 20.6 22.2 31.6 | 2527 |
| 196 | 0.87, 2.75 | 2.99, 3.60 | 1.32, 6.40 | 17.3 18.4 31.1 | 2905 |
| 200 | 1.91, 1.44 | 3.60, 2.00 | 1.96, 2.57 | 7.3 13.1 13.5 | 1507 |
| 204 | 2.75, 1.26 | 4.15, 1.89 | 3.16, 1.76 | 8.4 14.2 11.3 | 1112 |
| 208 | 3.23, 0.97 | 4.45, 1.40 | 3.94, 1.32 | 9.2 14.0 12.3 | 805 |
| 212 | 4.04, 0.87 | 5.49, 1.30 | 5.05, 1.32 | 11.9 16.9 15.7 | 694 |
| 216 | 4.96, 1.13 | 6.75, 2.06 | 6.34, 2.13 | 15.2 21.1 20.2 | 960 |
| 220 | 6.00, 2.08 | 7.43, 4.68 | 6.87, 4.82 | 19.3 26.4 25.9 | 1947 |
| 224 | 6.46, 4.64 | 4.84, 7.33 | 4.45, 6.64 | 25.0 30.4 28.6 | 3377 |
| 228 | 2.22, 7.09 | 0.16, 5.52 | 0.57, 6.62 | 31.5 31.8 33.6 | 4768 |
| 232 | -0.06, 3.20 | 0.69, 2.28 | -0.48, 2.92 | 25.3 15.4 28.0 | 3411 |
| 236 | 1.02, 1.41 | 1.90, 1.40 | 0.69, 1.38 | 7.7 7.0 9.2 | 1712 |
| 240 | 1.91, 0.85 | 2.41, 1.44 | 1.51, 0.92 | 4.4 8.2 3.9 | 1109 |
| 244 | 2.57, 0.63 | 2.50, 0.94 | 2.04, 0.62 | 6.0 6.6 4.0 | 720 |
| 248 | 3.14, 0.58 | 3.03, 0.61 | 2.53, 0.47 | 8.2 7.8 5.6 | 501 |
| 252 | 3.70, 0.66 | 3.54, 0.51 | 2.96, 0.43 | 10.4 9.6 7.3 | 455 |
| 256 | 4.35, 1.00 | 4.03, 0.53 | 3.37, 0.48 | 13.1 11.4 8.9 | 536 |
| 260 | 5.04, 2.03 | 4.55, 0.68 | 3.79, 0.71 | 16.9 13.4 10.8 | 853 |
| 264 | 3.98, 4.37 | 5.18, 1.09 | 3.94, 1.29 | 21.7 15.8 12.3 | 1703 |
| 268 | 1.30, 3.16 | 5.75, 2.30 | 3.78, 1.60 | 18.0 19.1 12.5 | 2133 |
| 272 | 1.29, 1.86 | 4.06, 4.21 | 3.09, 2.20 | 10.1 21.2 12.7 | 2550 |
| 276 | 1.49, 0.98 | 2.30, 2.41 | 2.40, 1.26 | 4.2 12.7 7.4 | 1729 |
| 280 | 1.96, 0.54 | 2.93, 1.26 | 2.80, 0.69 | 3.5 9.0 7.1 | 886 |
| 284 | 2.33, 0.37 | 3.72, 1.01 | 3.25, 0.55 | 4.6 11.0 8.6 | 631 |
| 288 | 2.62, 0.30 | 4.51, 1.21 | 3.69, 0.64 | 5.7 13.9 10.3 | 654 |
| 292 | 2.86, 0.33 | 5.36, 2.09 | 4.16, 1.08 | 6.8 17.8 12.6 | 980 |
| 296 | 3.00, 0.49 | 5.26, 4.56 | 4.14, 2.30 | 7.5 23.4 15.3 | 1998 |
| 300 | 2.79, 0.52 | 1.36, 5.23 | 2.22, 2.62 | 6.7 27.0 13.7 | 2958 |
| 304 | 2.82, 0.28 | 0.35, 2.58 | 1.76, 1.28 | 6.5 19.5 6.2 | 2038 |
| 308 | 2.96, 0.17 | 0.90, 1.23 | 2.08, 0.62 | 7.0 6.8 4.2 | 1059 |
| 312 | 3.08, 0.12 | 1.49, 0.69 | 2.39, 0.36 | 7.5 2.7 4.9 | 551 |
| 316 | 3.18, 0.09 | 1.92, 0.44 | 2.62, 0.23 | 7.9 3.1 5.7 | 337 |
| 320 | 3.26, 0.08 | 2.22, 0.31 | 2.79, 0.17 | 8.3 4.1 6.4 | 233 |
| 324 | 3.33, 0.06 | 2.46, 0.23 | 2.93, 0.13 | 8.5 5.0 6.9 | 174 |
| 328 | 3.40, 0.06 | 2.64, 0.18 | 3.03, 0.10 | 8.8 5.7 7.3 | 137 |
| 332 | 3.45, 0.05 | 2.79, 0.15 | 3.12, 0.08 | 9.0 6.3 7.7 | 112 |
| 336 | 3.50, 0.04 | 2.91, 0.12 | 3.20, 0.07 | 9.2 6.8 8.0 | 94.7 |
| 340 | 3.55, 0.04 | 3.02, 0.10 | 3.26, 0.06 | 9.4 7.3 8.3 | 81.4 |
| 344 | 3.59, 0.04 | 3.11, 0.09 | 3.32, 0.05 | 9.6 7.6 8.5 | 71.3 |
| 348 | 3.63, 0.03 | 3.19, 0.08 | 3.37, 0.05 | 9.7 8.0 8.7 | 63.2 |
| 352 | 3.67, 0.03 | 3.26, 0.07 | 3.42, 0.04 | 9.9 8.2 8.9 | 56.7 |
| 356 | 3.70, 0.03 | 3.32, 0.06 | 3.46, 0.04 | 10.0 8.5 9.0 | 51.3 |
| 360 | 3.73, 0.03 | 3.38, 0.05 | 3.50, 0.03 | 10.1 8.7 9.2 | 46.8 |
| 364 | 3.76, 0.02 | 3.43, 0.05 | 3.53, 0.03 | 10.2 8.9 9.3 | 43.0 |
| 368 | 3.79, 0.02 | 3.48, 0.04 | 3.56, 0.03 | 10.3 9.1 9.5 | 39.7 |
| 372 | 3.81, 0.02 | 3.52, 0.04 | 3.59, 0.03 | 10.4 9.3 9.6 | 36.8 |

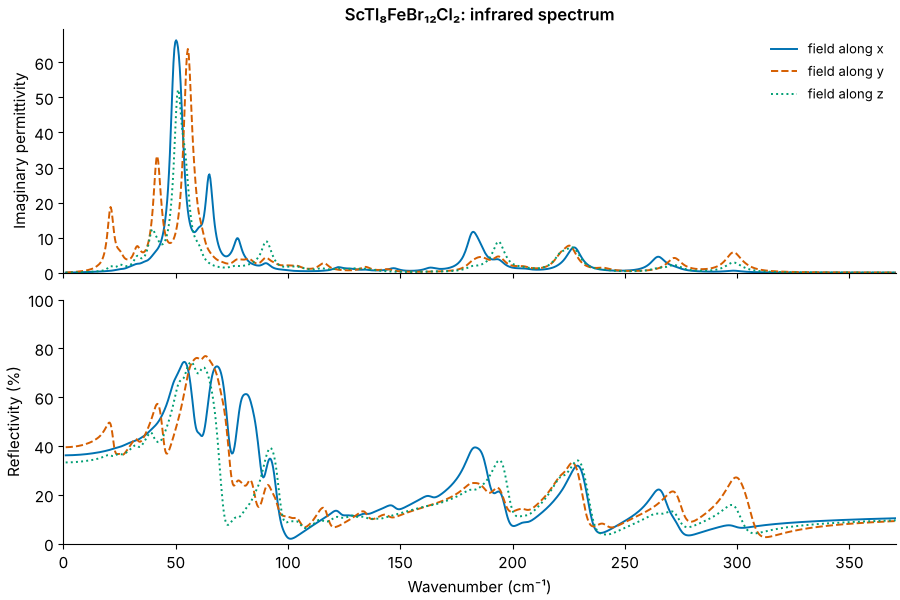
The imaginary permittivity (top) and the reflectivity at normal incidence (bottom) of ordering F2-121 (P1), for light polarised along each Cartesian axis. Each line has an assumed width of 3 cm⁻¹ plus 2% of its frequency.

Without damping, the widest bands of negative permittivity are 77–85 cm⁻¹ along x; 58–70 cm⁻¹ along y; 61–70 cm⁻¹ along z.

#### Error bars

The whole strength is 3604 ± 2 km/mol per formula unit. Worked out again, it changes by 1.7 with the field's response from the other k-mesh.

The error bars are numerical, and rounded up. They leave out the functional's own error, which is usually the larger, and all effects of temperature.

### Ordering F2-1 (P2_1/c)

#### The lines

A vibration absorbs infrared light if it moves charge. Its dipole p is the sum over the atoms of the Born charge times the mass-weighted eigenvector over the root of the mass. The modes are from r²SCAN+rVV10 with a Hubbard U of 4.15 eV on Fe and the Born charges from HSE06, both in our DFT code. A line's strength, averaged over directions, is 974.88 |p|² in km/mol of cells, with p in e/√amu. For the strongest, at 309 cm⁻¹ (Bu), that is 974.88 × 0.95008 = 926.2 km/mol, or 463.1 for each of the cell's 2 formula units.

The log of the vibrations tells of the spins and the U.

| cm⁻¹ | µm | Symmetry | Strength (km/mol per formula unit) | Share of all (%) | Share along x, y, z (%) | Kinetic energy and motion |
| --- | --- | --- | --- | --- | --- | --- |
| 19.9 | 503.2 | Bu (⊥ b) | 16.8 | 0.5 | 0 92 8 | Tl 71%, Br 26% |
| 20.2 | 494.1 | Au (∥ b) | 0.0033 | 0.0 | 100 0 0 | Tl 78%, Br 19% |
| 23.1 | 432.5 | Bu (⊥ b) | 8.83 | 0.2 | 0 99 1 | Tl 74%, Br 20% |
| 23.5 | 425.5 | Au (∥ b) | 0.0020 | 0.0 | 100 0 0 | Tl 91% |
| 25.2 | 396.4 | Bu (⊥ b) | 4.43 | 0.1 | 0 69 31 | Tl 88% |
| 25.8 | 388.1 | Au (∥ b) | 0.123 | 0.0 | 100 0 0 | Tl 87% |
| 26.0 | 385.3 | Au (∥ b) | 0.0381 | 0.0 | 100 0 0 | Tl 76%, Br 20% |
| 27.3 | 365.7 | Bu (⊥ b) | 1.14 | 0.0 | 0 71 29 | Tl 90% |
| 28.0 | 356.9 | Au (∥ b) | 0.0408 | 0.0 | 100 0 0 | Tl 93% |
| 28.4 | 352.7 | Bu (⊥ b) | 0.900 | 0.0 | 0 25 75 | Tl 77%, Br 18% |
| 32.4 | 308.3 | Au (∥ b) | 0.331 | 0.0 | 100 0 0 | Tl 69%, Br 25% |
| 34.0 | 294.1 | Bu (⊥ b) | 12.1 | 0.3 | 0 55 45 | Tl 76%, Br 19% |
| 35.0 | 285.3 | Au (∥ b) | 2.70 | 0.1 | 100 0 0 | Tl 87% |
| 38.2 | 261.8 | Bu (⊥ b) | 4.10 | 0.1 | 0 1 99 | Tl 86% |
| 38.8 | 257.9 | Au (∥ b) | 0.0300 | 0.0 | 100 0 0 | Tl 89% |
| 40.0 | 250.2 | Bu (⊥ b) | 15.2 | 0.4 | 0 0 100 | Tl 67%, Br 28% |
| 41.5 | 241.1 | Bu (⊥ b) | 24.7 | 0.7 | 0 100 0 | Tl 72%, Br 26% |
| 42.7 | 234.0 | Bu (⊥ b) | 36.7 | 1.0 | 0 93 7 | Tl 65%, Br 32% |
| 44.6 | 224.0 | Bu (⊥ b) | 37.0 | 1.0 | 0 89 11 | Tl 58%, Br 39% |
| 44.9 | 222.8 | Au (∥ b) | 0.386 | 0.0 | 100 0 0 | Tl 79%, Br 18% |
| 46.6 | 214.4 | Au (∥ b) | 6.41 | 0.2 | 100 0 0 | Tl 87% |
| 47.2 | 212.1 | Au (∥ b) | 33.4 | 0.9 | 100 0 0 | Tl 60%, Br 36% |
| 51.4 | 194.4 | Au (∥ b) | 167 | 4.6 | 100 0 0 | Tl 48%, Br 47% |
| 51.5 | 194.4 | Bu (⊥ b) | 153 | 4.2 | 0 0 100 | Tl 51%, Br 46% |
| 52.5 | 190.3 | Au (∥ b) | 76.1 | 2.1 | 100 0 0 | Br 55%, Tl 40% |
| 54.6 | 183.1 | Bu (⊥ b) | 159 | 4.4 | 0 98 2 | Br 51%, Tl 45% |
| 55.3 | 180.8 | Au (∥ b) | 3.21 | 0.1 | 100 0 0 | Br 66%, Tl 25% |
| 55.9 | 179.0 | Bu (⊥ b) | 110 | 3.1 | 0 31 69 | Br 49%, Tl 45% |
| 55.9 | 178.9 | Au (∥ b) | 18.2 | 0.5 | 100 0 0 | Br 67%, Tl 27% |
| 58.8 | 170.1 | Bu (⊥ b) | 0.813 | 0.0 | 0 2 98 | Br 76%, Tl 15% |
| 60.0 | 166.6 | Au (∥ b) | 23.8 | 0.7 | 100 0 0 | Br 61%, Tl 31% |
| 63.0 | 158.7 | Bu (⊥ b) | 59.1 | 1.6 | 0 94 6 | Br 58%, Tl 28% |
| 64.6 | 154.9 | Au (∥ b) | 24.2 | 0.7 | 100 0 0 | Br 65%, Tl 28% |
| 66.1 | 151.3 | Bu (⊥ b) | 1.56 | 0.0 | 0 0 100 | Br 65%, Tl 18% |
| 68.7 | 145.5 | Au (∥ b) | 40.2 | 1.1 | 100 0 0 | Br 69% |
| 75.3 | 132.8 | Bu (⊥ b) | 8.30 | 0.2 | 0 20 80 | Br 85% |
| 77.0 | 129.8 | Au (∥ b) | 2.86 | 0.1 | 100 0 0 | Br 89% |
| 77.3 | 129.3 | Bu (⊥ b) | 5.38 | 0.1 | 0 31 69 | Br 86% |
| 78.2 | 127.9 | Au (∥ b) | 44.4 | 1.2 | 100 0 0 | Br 87% |
| 79.2 | 126.2 | Au (∥ b) | 18.7 | 0.5 | 100 0 0 | Br 83% |
| 81.9 | 122.1 | Bu (⊥ b) | 33.2 | 0.9 | 0 97 3 | Br 80% |
| 82.1 | 121.8 | Au (∥ b) | 5.17 | 0.1 | 100 0 0 | Br 88% |
| 84.8 | 117.9 | Bu (⊥ b) | 11.9 | 0.3 | 0 25 75 | Br 93% |
| 88.9 | 112.5 | Au (∥ b) | 4.93 | 0.1 | 100 0 0 | Br 84% |
| 90.0 | 111.2 | Bu (⊥ b) | 75.1 | 2.1 | 0 21 79 | Br 88% |
| 92.1 | 108.6 | Au (∥ b) | 0.214 | 0.0 | 100 0 0 | Br 95% |
| 93.8 | 106.6 | Bu (⊥ b) | 1.45 | 0.0 | 0 30 70 | Br 92% |
| 95.3 | 104.9 | Bu (⊥ b) | 25.1 | 0.7 | 0 90 10 | Br 89% |
| 96.0 | 104.2 | Au (∥ b) | 0.0115 | 0.0 | 100 0 0 | Br 88% |
| 98.0 | 102.1 | Au (∥ b) | 2.99 | 0.1 | 100 0 0 | Br 86% |
| 99.0 | 101.0 | Bu (⊥ b) | 9.80 | 0.3 | 0 69 31 | Br 91% |
| 108.7 | 92.0 | Au (∥ b) | 0.822 | 0.0 | 100 0 0 | Br 88% |
| 109.1 | 91.7 | Bu (⊥ b) | 18.4 | 0.5 | 0 35 65 | Br 89% |
| 114.3 | 87.5 | Bu (⊥ b) | 28.5 | 0.8 | 0 100 0 | Br 86% |
| 119.2 | 83.9 | Au (∥ b) | 8.53 | 0.2 | 100 0 0 | Br 52%, Cl 40% |
| 121.6 | 82.2 | Au (∥ b) | 5.90 | 0.2 | 100 0 0 | Br 83% |
| 122.3 | 81.8 | Au (∥ b) | 0.201 | 0.0 | 100 0 0 | Br 80% |
| 122.8 | 81.4 | Bu (⊥ b) | 18.7 | 0.5 | 0 1 99 | Br 89% |
| 126.0 | 79.4 | Bu (⊥ b) | 0.983 | 0.0 | 0 71 29 | Cl 53%, Br 30% |
| 133.6 | 74.9 | Bu (⊥ b) | 20.1 | 0.6 | 0 38 62 | Cl 71%, Br 20% |
| 137.4 | 72.8 | Au (∥ b) | 3.55 | 0.1 | 100 0 0 | Cl 51%, Br 30%, Sc 18% |
| 139.5 | 71.7 | Bu (⊥ b) | 4.41 | 0.1 | 0 10 90 | Cl 62%, Br 29% |
| 140.4 | 71.2 | Au (∥ b) | 34.9 | 1.0 | 100 0 0 | Cl 70%, Br 26% |
| 180.2 | 55.5 | Bu (⊥ b) | 88.7 | 2.5 | 0 91 9 | Fe 79%, Br 20%; stretches Fe–Br |
| 182.1 | 54.9 | Au (∥ b) | 289 | 8.0 | 100 0 0 | Fe 77%, Br 22%; stretches Fe–Br |
| 202.1 | 49.5 | Au (∥ b) | 8.79 | 0.2 | 100 0 0 | Fe 75%, Br 23%; stretches Fe–Br |
| 202.1 | 49.5 | Bu (⊥ b) | 330 | 9.2 | 0 33 67 | Fe 71%, Br 23%; stretches Fe–Br |
| 219.8 | 45.5 | Bu (⊥ b) | 236 | 6.5 | 0 10 90 | Fe 50%, Sc 29%, Br 21%; stretches Fe–Br |
| 223.6 | 44.7 | Au (∥ b) | 22.1 | 0.6 | 100 0 0 | Fe 50%, Sc 28%, Br 21%; stretches Fe–Br |
| 225.1 | 44.4 | Bu (⊥ b) | 236 | 6.5 | 0 93 7 | Sc 64%, Fe 18%, Br 17% |
| 226.2 | 44.2 | Au (∥ b) | 324 | 9.0 | 100 0 0 | Sc 82%, Br 16% |
| 232.0 | 43.1 | Au (∥ b) | 3.37 | 0.1 | 100 0 0 | Sc 53%, Fe 26%, Br 20%; stretches Fe–Br |
| 236.0 | 42.4 | Bu (⊥ b) | 141 | 3.9 | 0 78 22 | Sc 69%, Br 18% |
| 308.9 | 32.4 | Bu (⊥ b) | 463 | 12.8 | 0 58 42 | Sc 61%, Cl 37%; stretches Sc–Cl |
| 312.5 | 32.0 | Au (∥ b) | 26.8 | 0.7 | 100 0 0 | Sc 63%, Cl 36%; stretches Sc–Cl |

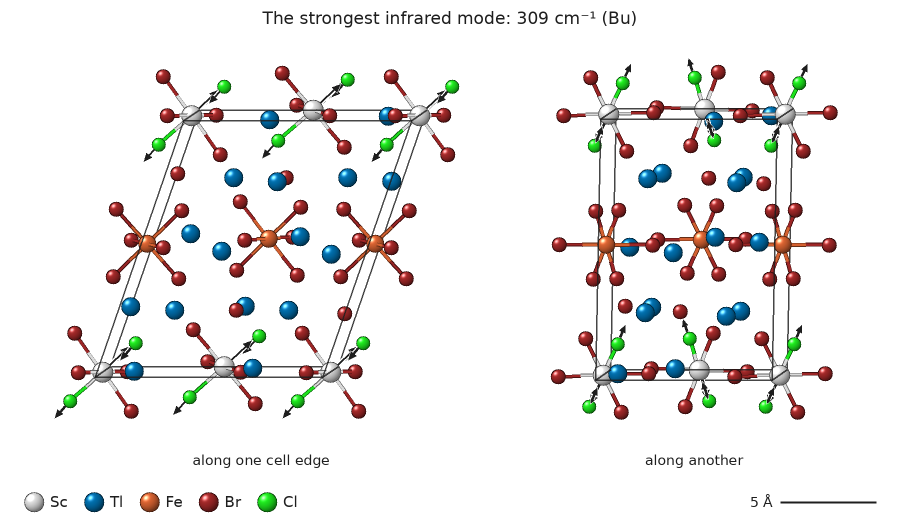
The strongest infrared mode of ordering F2-1 (P2_1/c), at 309 cm⁻¹ (Bu). Its kinetic energy and motion: Sc 61%, Cl 37%; stretches Sc–Cl. The arrows give the atoms' displacements, much enlarged and seen along two edges of the cell. Those under 15% of the largest are left out.

#### The spectrum

A line's oscillator tensor is S(αβ) = 4π(e²/4πε₀) p(α) p(β)/V, with e²/4πε₀ = 14.400 eV Å and V = 1508.16 Å³, times 521.47² to put it in cm⁻². With ε∞, from the permittivity's run, in the last row:

| cm⁻¹ | S xx | yy | zz | yz | xz | xy |
| --- | --- | --- | --- | --- | --- | --- |
| 19.9 | 0 | 1029 | 95 | 313 | 0 | 1 |
| 20.2 | 0 | 0 | 0 | 0 | 0 | 0 |
| 23.1 | 0 | 585 | 6 | 58 | 0 | 1 |
| 23.5 | 0 | 0 | 0 | 0 | 0 | 0 |
| 25.2 | 0 | 204 | 93 | -138 | 0 | 0 |
| 25.8 | 8 | 0 | 0 | 0 | 0 | 0 |
| 26.0 | 3 | 0 | 0 | 0 | 0 | 0 |
| 27.3 | 0 | 54 | 22 | -35 | 0 | 0 |
| 28.0 | 3 | 0 | 0 | 0 | 0 | 0 |
| 28.4 | 0 | 15 | 45 | -26 | 0 | 0 |
| 32.4 | 22 | 0 | 0 | 0 | 0 | 0 |
| 34.0 | 0 | 444 | 369 | -405 | 0 | 0 |
| 35.0 | 181 | 0 | 0 | 0 | 0 | 0 |
| 38.2 | 0 | 4 | 270 | -33 | 0 | 0 |
| 38.8 | 2 | 0 | 0 | 0 | 0 | 0 |
| 40.0 | 0 | 4 | 1010 | -63 | 1 | 0 |
| 41.5 | 0 | 1649 | 3 | 73 | 0 | 2 |
| 42.7 | 0 | 2293 | 165 | -616 | 0 | 2 |
| 44.6 | 0 | 2208 | 271 | -774 | -1 | 2 |
| 44.9 | 26 | 0 | 0 | 0 | 0 | 0 |
| 46.6 | 429 | 0 | 0 | 0 | 0 | 0 |
| 47.2 | 2232 | 0 | 0 | 0 | -1 | -2 |
| 51.4 | 11202 | 0 | 0 | 0 | -7 | -10 |
| 51.5 | 0 | 18 | 10222 | -432 | 6 | 0 |
| 52.5 | 5091 | 0 | 0 | 0 | -3 | -5 |
| 54.6 | 0 | 10450 | 181 | -1376 | -1 | 9 |
| 55.3 | 215 | 0 | 0 | 0 | 0 | 0 |
| 55.9 | 0 | 2268 | 5112 | 3405 | 6 | 4 |
| 55.9 | 1218 | 0 | 0 | 0 | -1 | -1 |
| 58.8 | 0 | 1 | 54 | 7 | 0 | 0 |
| 60.0 | 1590 | 0 | 0 | 0 | -1 | -1 |
| 63.0 | 0 | 3704 | 250 | -963 | -1 | 3 |
| 64.6 | 1621 | 0 | 0 | 0 | -1 | -1 |
| 66.1 | 0 | 0 | 105 | -4 | 0 | 0 |
| 68.7 | 2693 | 0 | 0 | 0 | -2 | -2 |
| 75.3 | 0 | 113 | 443 | -224 | 0 | 0 |
| 77.0 | 191 | 0 | 0 | 0 | 0 | 0 |
| 77.3 | 0 | 110 | 250 | 166 | 0 | 0 |
| 78.2 | 2970 | 0 | 0 | 0 | -2 | -3 |
| 79.2 | 1252 | 0 | 0 | 0 | -1 | -1 |
| 81.9 | 0 | 2153 | 72 | 394 | 0 | 2 |
| 82.1 | 346 | 0 | 0 | 0 | 0 | 0 |
| 84.8 | 0 | 197 | 603 | -345 | 0 | 0 |
| 88.9 | 330 | 0 | 0 | 0 | 0 | 0 |
| 90.0 | 0 | 1039 | 3988 | -2036 | 1 | 0 |
| 92.1 | 14 | 0 | 0 | 0 | 0 | 0 |
| 93.8 | 0 | 29 | 68 | 45 | 0 | 0 |
| 95.3 | 0 | 1505 | 173 | -510 | 0 | 1 |
| 96.0 | 1 | 0 | 0 | 0 | 0 | 0 |
| 98.0 | 200 | 0 | 0 | 0 | 0 | 0 |
| 99.0 | 0 | 455 | 201 | -302 | 0 | 0 |
| 108.7 | 55 | 0 | 0 | 0 | 0 | 0 |
| 109.1 | 0 | 436 | 794 | -588 | 0 | 0 |
| 114.3 | 0 | 1905 | 1 | 47 | 0 | 2 |
| 119.2 | 571 | 0 | 0 | 0 | 0 | -1 |
| 121.6 | 395 | 0 | 0 | 0 | 0 | 0 |
| 122.3 | 13 | 0 | 0 | 0 | 0 | 0 |
| 122.8 | 0 | 18 | 1234 | 149 | 1 | 0 |
| 126.0 | 0 | 47 | 19 | -30 | 0 | 0 |
| 133.6 | 0 | 509 | 833 | -651 | 0 | 0 |
| 137.4 | 238 | 0 | 0 | 0 | 0 | 0 |
| 139.5 | 0 | 30 | 265 | 89 | 0 | 0 |
| 140.4 | 2337 | 0 | 0 | 0 | -1 | -2 |
| 180.2 | 0 | 5432 | 507 | -1660 | -1 | 4 |
| 182.1 | 19313 | 0 | 0 | 0 | -12 | -18 |
| 202.1 | 589 | 0 | 0 | 0 | 0 | -1 |
| 202.1 | 0 | 7304 | 14778 | -10389 | 0 | 0 |
| 219.8 | 0 | 1653 | 14127 | 4832 | 13 | 5 |
| 223.6 | 1482 | 0 | 0 | 0 | -1 | -1 |
| 225.1 | 0 | 14712 | 1070 | 3967 | 4 | 16 |
| 226.2 | 21707 | 0 | 0 | 0 | -14 | -20 |
| 232.0 | 226 | 0 | 0 | 0 | 0 | 0 |
| 236.0 | 0 | 7393 | 2038 | -3882 | -2 | 4 |
| 308.9 | 0 | 18040 | 12958 | 15289 | 22 | 26 |
| 312.5 | 1791 | 0 | 0 | 0 | -1 | -2 |
| ε∞ | 4.616 | 4.574 | 4.372 | -0.061 | 0.000 | 0.000 |

Each line is a damped oscillator, which adds S/(ω₀² − ω² − iγω) to ε∞. A harmonic calculation gives no γ, so for drawing and tabulating the curves it is set to 3 cm⁻¹ plus 2% of ω₀, which is a setting and not a result. The peaks' heights rest on that, and their areas don't. With the complex index N = √ε, the reflectivity at normal incidence is |(N − 1)/(N + 1)|² and the absorption coefficient is 4πω Im N, with ω in cm⁻¹. Where a line is strong enough for its longitudinal frequency to lie well above it compared with the damping, the real part of the permittivity along its polarisation is negative over much of the range between the two, so light of that polarisation is strongly reflected there (a reststrahlen band), with a peak reflectivity that depends on the assumed damping. The permittivity has off-diagonal entries, which mix the polarisations, so these curves from its diagonal are approximate.

| cm⁻¹ | ε xx (real, imaginary) | ε yy (real, imaginary) | ε zz (real, imaginary) | Reflectivity along x, y, z (%) | Mean absorption (cm⁻¹) |
| --- | --- | --- | --- | --- | --- |
| 4 | 16.13, 0.06 | 19.72, 0.20 | 13.78, 0.06 | 36.1 40.0 33.1 | 0.649 |
| 8 | 16.30, 0.12 | 20.44, 0.48 | 13.98, 0.14 | 36.4 40.7 33.4 | 2.93 |
| 12 | 16.62, 0.20 | 22.00, 1.06 | 14.37, 0.25 | 36.7 42.1 33.9 | 8.62 |
| 16 | 17.10, 0.29 | 25.63, 3.33 | 15.09, 0.54 | 37.3 45.1 34.9 | 29.0 |
| 20 | 17.78, 0.43 | 20.62, 17.58 | 15.19, 1.92 | 38.0 48.4 35.2 | 176 |
| 24 | 18.77, 0.65 | 12.41, 10.24 | 15.97, 1.66 | 39.1 38.7 36.1 | 165 |
| 28 | 20.05, 0.97 | 14.72, 3.92 | 16.42, 1.97 | 40.3 35.4 36.7 | 101 |
| 32 | 22.15, 1.74 | 20.12, 4.08 | 18.96, 2.87 | 42.3 41.0 39.6 | 129 |
| 36 | 23.68, 3.01 | 22.18, 5.53 | 19.59, 4.70 | 43.7 43.1 40.7 | 214 |
| 40 | 28.68, 3.77 | 31.70, 15.08 | 18.72, 10.38 | 47.2 51.5 42.9 | 472 |
| 44 | 38.37, 9.93 | 11.34, 27.27 | 21.11, 7.72 | 53.0 54.3 43.1 | 855 |
| 48 | 40.82, 30.53 | 12.65, 10.82 | 32.57, 15.31 | 58.6 39.5 51.9 | 1000 |
| 52 | 1.88, 76.44 | 29.79, 22.89 | 2.85, 51.27 | 72.2 53.7 66.8 | 2832 |
| 56 | -18.69, 23.61 | -16.19, 43.29 | -13.23, 31.04 | 73.4 71.8 68.9 | 3606 |
| 60 | -8.23, 14.08 | -8.46, 13.08 | -12.33, 7.77 | 62.3 62.9 76.1 | 2674 |
| 64 | -3.02, 11.44 | -12.05, 14.36 | -5.71, 3.83 | 50.7 68.7 67.5 | 2455 |
| 68 | -2.41, 12.28 | -7.18, 3.95 | -2.06, 2.07 | 50.1 73.2 49.8 | 2017 |
| 72 | -3.84, 5.78 | -2.36, 2.27 | 0.90, 1.74 | 52.3 51.9 10.6 | 1425 |
| 76 | 2.33, 7.86 | 0.75, 2.51 | 1.96, 2.78 | 33.4 16.5 14.7 | 1123 |
| 80 | -6.53, 9.91 | 3.23, 4.67 | 3.08, 1.96 | 59.5 22.6 11.8 | 1566 |
| 84 | -4.70, 3.18 | -0.64, 4.63 | 5.03, 3.33 | 65.4 33.3 19.8 | 1624 |
| 88 | -1.93, 2.02 | 1.58, 3.19 | 6.05, 6.64 | 48.6 17.4 29.1 | 1380 |
| 92 | -0.80, 1.18 | 1.39, 3.39 | -1.99, 6.02 | 36.8 18.9 42.7 | 1605 |
| 96 | 0.57, 0.92 | 0.51, 4.25 | -0.24, 2.20 | 6.9 26.1 23.6 | 1203 |
| 100 | 1.15, 0.75 | 0.40, 2.10 | 1.04, 1.29 | 2.7 16.4 6.8 | 763 |
| 104 | 2.00, 0.50 | 1.84, 1.11 | 2.25, 0.89 | 3.6 5.4 5.6 | 375 |
| 108 | 2.71, 0.51 | 3.07, 1.59 | 2.98, 1.63 | 6.4 10.5 10.4 | 475 |
| 112 | 3.31, 0.49 | 3.47, 2.51 | 2.43, 1.02 | 8.7 14.6 6.6 | 512 |
| 116 | 4.03, 0.78 | 1.09, 2.56 | 3.30, 0.68 | 11.7 15.2 8.9 | 630 |
| 120 | 3.82, 1.55 | 1.86, 0.86 | 4.11, 1.22 | 12.5 4.3 12.7 | 499 |
| 124 | 3.56, 0.86 | 2.67, 0.55 | 2.94, 1.85 | 10.2 6.3 11.1 | 472 |
| 128 | 4.25, 0.54 | 3.22, 0.49 | 3.30, 0.83 | 12.2 8.4 9.2 | 263 |
| 132 | 4.98, 0.64 | 3.65, 0.78 | 3.85, 1.20 | 14.8 10.4 11.8 | 358 |
| 136 | 5.77, 1.36 | 3.39, 0.61 | 3.26, 0.97 | 17.8 9.2 9.3 | 406 |
| 140 | 4.85, 3.22 | 3.75, 0.34 | 3.47, 0.67 | 19.2 10.3 9.5 | 565 |
| 144 | 3.48, 1.39 | 4.10, 0.24 | 3.75, 0.33 | 11.1 11.5 10.3 | 309 |
| 148 | 4.29, 0.64 | 4.41, 0.22 | 4.09, 0.23 | 12.5 12.6 11.5 | 162 |
| 152 | 4.95, 0.47 | 4.71, 0.21 | 4.37, 0.20 | 14.6 13.6 12.5 | 129 |
| 156 | 5.53, 0.45 | 5.00, 0.23 | 4.63, 0.19 | 16.4 14.6 13.4 | 125 |
| 160 | 6.13, 0.52 | 5.32, 0.27 | 4.88, 0.19 | 18.1 15.7 14.2 | 138 |
| 164 | 6.84, 0.66 | 5.69, 0.34 | 5.13, 0.21 | 20.1 16.8 15.0 | 167 |
| 168 | 7.76, 0.98 | 6.16, 0.48 | 5.41, 0.24 | 22.5 18.2 15.9 | 227 |
| 172 | 9.12, 1.70 | 6.81, 0.82 | 5.72, 0.31 | 25.8 20.1 16.9 | 361 |
| 176 | 11.27, 3.80 | 7.69, 1.97 | 6.10, 0.46 | 30.9 23.0 18.0 | 741 |
| 180 | 11.93, 11.59 | 5.97, 4.81 | 6.30, 0.80 | 40.0 24.8 18.7 | 1972 |
| 184 | -1.97, 12.16 | 3.82, 2.28 | 6.56, 0.70 | 49.1 14.5 19.4 | 2597 |
| 188 | -1.67, 4.02 | 4.87, 1.16 | 7.29, 0.84 | 39.6 14.9 21.3 | 1694 |
| 192 | 0.58, 1.86 | 5.92, 1.08 | 8.32, 1.35 | 13.4 17.9 23.9 | 1030 |
| 196 | 2.09, 1.21 | 7.05, 1.71 | 9.87, 2.87 | 6.4 21.4 28.0 | 964 |
| 200 | 3.14, 1.15 | 7.56, 4.21 | 10.28, 8.01 | 9.3 25.8 34.5 | 1870 |
| 204 | 3.66, 1.09 | 3.65, 4.47 | 1.82, 8.57 | 11.0 21.9 35.9 | 2714 |
| 208 | 4.52, 0.96 | 4.12, 2.01 | 2.23, 3.59 | 13.6 14.5 18.5 | 1488 |
| 212 | 5.56, 1.19 | 5.55, 1.61 | 4.51, 2.88 | 17.0 17.5 17.7 | 1098 |
| 216 | 6.92, 1.91 | 7.04, 2.30 | 6.42, 5.04 | 21.3 22.0 25.8 | 1557 |
| 220 | 8.75, 4.08 | 8.07, 4.57 | 2.22, 9.36 | 27.4 27.1 37.2 | 3107 |
| 224 | 8.27, 10.57 | 6.26, 9.07 | -1.25, 4.75 | 37.3 34.3 37.2 | 4600 |
| 228 | -2.43, 10.88 | 0.45, 6.50 | -0.28, 2.28 | 48.9 33.6 24.3 | 5236 |
| 232 | -3.09, 4.13 | 1.73, 4.14 | 0.94, 1.58 | 50.3 21.8 9.3 | 3765 |
| 236 | -1.40, 1.85 | 0.87, 5.13 | 1.16, 1.75 | 42.0 28.1 9.7 | 3483 |
| 240 | -0.21, 1.02 | -0.39, 2.60 | 1.13, 0.98 | 22.5 26.3 4.2 | 2457 |
| 244 | 0.58, 0.65 | 0.58, 1.21 | 1.65, 0.54 | 4.6 8.8 2.5 | 1229 |
| 248 | 1.14, 0.45 | 1.38, 0.71 | 2.07, 0.36 | 1.2 2.6 3.6 | 652 |
| 252 | 1.55, 0.34 | 1.95, 0.49 | 2.40, 0.28 | 1.6 3.4 4.8 | 419 |
| 256 | 1.87, 0.26 | 2.37, 0.37 | 2.66, 0.23 | 2.6 4.8 5.8 | 305 |
| 260 | 2.12, 0.21 | 2.71, 0.30 | 2.88, 0.19 | 3.6 6.1 6.7 | 240 |
| 264 | 2.33, 0.18 | 3.00, 0.26 | 3.07, 0.17 | 4.4 7.3 7.5 | 202 |
| 268 | 2.51, 0.15 | 3.25, 0.24 | 3.25, 0.16 | 5.2 8.3 8.2 | 178 |
| 272 | 2.67, 0.13 | 3.48, 0.23 | 3.41, 0.16 | 5.8 9.2 8.9 | 165 |
| 276 | 2.80, 0.12 | 3.71, 0.23 | 3.58, 0.17 | 6.4 10.1 9.5 | 161 |
| 280 | 2.93, 0.10 | 3.94, 0.25 | 3.74, 0.18 | 6.9 10.9 10.2 | 166 |
| 284 | 3.04, 0.10 | 4.19, 0.29 | 3.93, 0.21 | 7.4 11.9 10.9 | 182 |
| 288 | 3.14, 0.09 | 4.48, 0.37 | 4.14, 0.27 | 7.8 12.9 11.7 | 216 |
| 292 | 3.24, 0.10 | 4.83, 0.50 | 4.40, 0.36 | 8.2 14.2 12.7 | 278 |
| 296 | 3.35, 0.10 | 5.31, 0.77 | 4.74, 0.56 | 8.6 15.9 13.9 | 402 |
| 300 | 3.45, 0.13 | 5.95, 1.39 | 5.21, 1.00 | 9.0 18.3 15.8 | 674 |
| 304 | 3.57, 0.19 | 6.59, 3.03 | 5.68, 2.18 | 9.5 22.1 18.7 | 1369 |
| 308 | 3.68, 0.37 | 4.67, 6.17 | 4.30, 4.44 | 10.0 27.4 22.1 | 2974 |
| 312 | 3.47, 0.66 | 0.57, 4.40 | 1.36, 3.17 | 9.6 26.4 17.8 | 3382 |
| 316 | 3.17, 0.43 | 0.67, 1.91 | 1.44, 1.37 | 8.1 13.2 6.6 | 1943 |
| 320 | 3.24, 0.20 | 1.36, 0.96 | 1.94, 0.69 | 8.2 4.0 3.9 | 928 |
| 324 | 3.34, 0.12 | 1.88, 0.57 | 2.31, 0.41 | 8.6 3.3 4.6 | 505 |
| 328 | 3.42, 0.08 | 2.24, 0.38 | 2.58, 0.27 | 8.9 4.3 5.5 | 319 |
| 332 | 3.49, 0.06 | 2.50, 0.27 | 2.77, 0.20 | 9.2 5.2 6.3 | 223 |
| 336 | 3.55, 0.05 | 2.70, 0.20 | 2.92, 0.15 | 9.4 6.0 6.9 | 166 |
| 340 | 3.59, 0.04 | 2.86, 0.16 | 3.03, 0.12 | 9.6 6.6 7.3 | 131 |
| 344 | 3.64, 0.04 | 2.99, 0.13 | 3.13, 0.10 | 9.7 7.2 7.7 | 106 |
| 348 | 3.67, 0.03 | 3.10, 0.11 | 3.21, 0.08 | 9.9 7.6 8.0 | 89.2 |
| 352 | 3.71, 0.03 | 3.19, 0.09 | 3.28, 0.07 | 10.0 8.0 8.3 | 76.4 |
| 356 | 3.74, 0.03 | 3.27, 0.08 | 3.34, 0.06 | 10.1 8.3 8.6 | 66.6 |
| 360 | 3.77, 0.02 | 3.34, 0.07 | 3.39, 0.05 | 10.2 8.6 8.8 | 58.8 |
| 364 | 3.80, 0.02 | 3.40, 0.06 | 3.44, 0.05 | 10.4 8.8 9.0 | 52.6 |
| 368 | 3.82, 0.02 | 3.46, 0.05 | 3.48, 0.04 | 10.5 9.0 9.1 | 47.5 |
| 372 | 3.85, 0.02 | 3.50, 0.05 | 3.52, 0.04 | 10.5 9.2 9.3 | 43.3 |

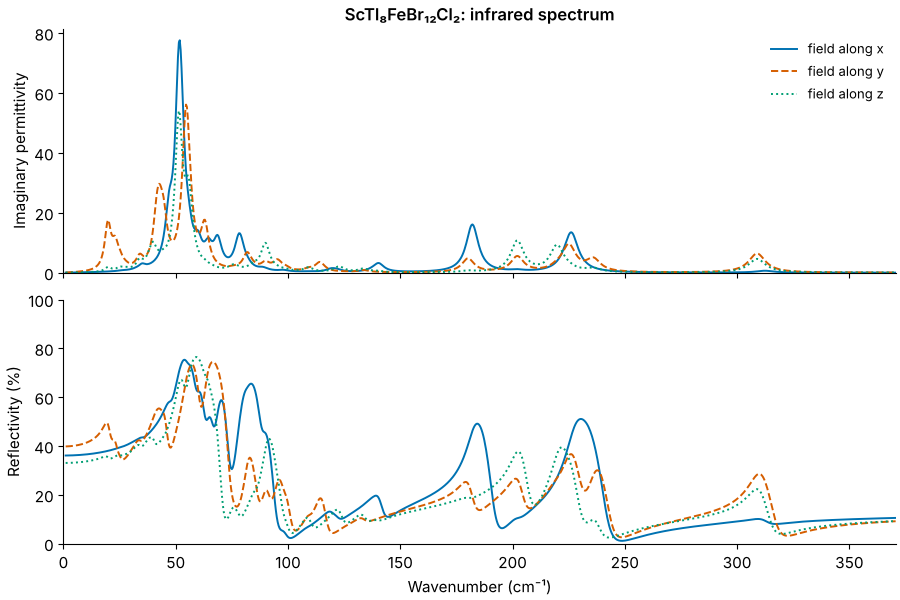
The imaginary permittivity (top) and the reflectivity at normal incidence (bottom) of ordering F2-1 (P2_1/c), for light polarised along each Cartesian axis. Each line has an assumed width of 3 cm⁻¹ plus 2% of its frequency.

Without damping, the widest bands of negative permittivity are 226–242 cm⁻¹ along x; 63–74 cm⁻¹ along y; 63–70 cm⁻¹ along z.

#### Error bars

The whole strength is 3604 ± 2 km/mol per formula unit. Worked out again, it changes by 1.1 with the field's response from the other k-mesh.

The error bars are numerical, and rounded up. They leave out the functional's own error, which is usually the larger, and all effects of temperature.

### The polymorph's average

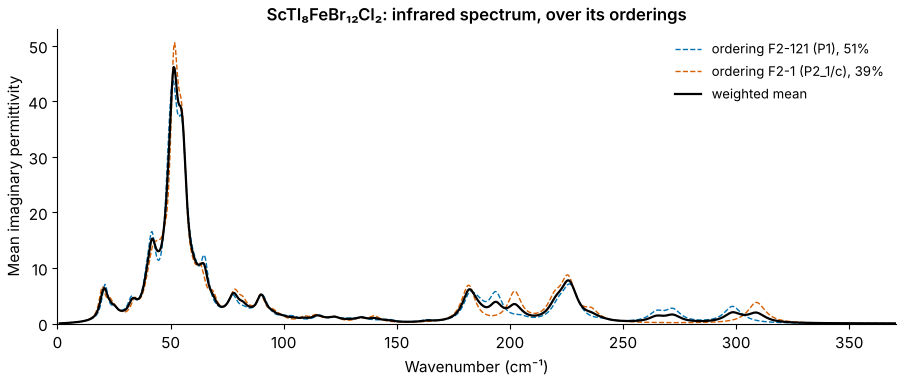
The infrared spectrum of each ordering that was calculated, with the share of the polymorph that it stands for at 300 K, and their mean, weighted by those shares alone. Real disorder would also widen the lines.

### Limits

Widths are assumed. Overtones, combinations, free carriers and the shifts that a powder's grains cause are left out.

## Phonon polaritons: polymorph F2 of ScTl8FeBr12Cl2

### Ordering F2-121 (P1)

It stands for 51% of the polymorph at 300 K. Its modes are its own, so what follows isn't averaged with other orderings.

The modes are from r²SCAN+rVV10 with a Hubbard U of 4.15 eV on Fe, and the response to a field from HSE06, in our DFT code. The log of the vibrations tells of the spins and the U.

Light and a polar vibration of the same frequency mix into a phonon polariton. Its wave vector is k = 2πν√ε(ν), where ε(ν) is ε∞ plus each mode's S/(ν₀² − ν²). The strengths S follow from the Born charges and the modes, and are printed in the log of the infrared spectrum.

With ε∞ of 4.610, 4.556 and 4.375 along x, y and z, and without damping, these give the following. A dash marks a negative permittivity, at which no wave travels. Only the diagonal is used, which is approximate in a crystal of this low symmetry.

| cm⁻¹ | ε xx | ε yy | ε zz | k/2π along x, y, z's fields (cm⁻¹) |
| --- | --- | --- | --- | --- |
| 5.4 | 16.25 | 19.54 | 13.99 | 22 24 20 |
| 10.4 | 16.58 | 20.76 | 14.37 | 42 47 39 |
| 15.4 | 16.92 | 20.77 | 15.00 | 63 70 60 |
| 20.4 | 18.09 | 64.77 | 18.80 | 87 164 88 |
| 25.4 | 19.47 | 25.62 | 24.78 | 112 129 126 |
| 30.4 | 20.56 | 21.74 | 19.98 | 138 142 136 |
| 35.4 | 26.13 | 20.76 | 20.32 | 181 161 160 |
| 40.4 | -115.72 | 28.70 | -94.57 | – 216 – |
| 45.4 | 42.69 | 4.35 | 20.83 | 297 95 207 |
| 50.4 | 372.66 | 38.34 | 281.56 | 973 312 846 |
| 55.4 | -23.48 | 9.34 | -45.65 | – 169 – |
| 60.4 | -287.55 | -20.71 | -211.00 | – – – |
| 65.4 | -177.93 | -12.89 | -4.95 | – – – |
| 70.4 | -9.29 | -25.01 | -3.49 | – – – |
| 75.4 | 2.68 | 1.39 | 2.69 | 124 89 124 |
| 80.4 | -5.70 | -0.52 | 4.86 | – – 177 |
| 85.4 | -1.81 | 0.31 | 11.04 | – 47 284 |
| 90.4 | -20.01 | -16.42 | -23.08 | – – – |
| 95.4 | 0.00 | -0.47 | -1.62 | – – – |
| 100.4 | 1.04 | 1.29 | 2.37 | 103 114 154 |
| 105.4 | 1.58 | -10.75 | -12.41 | 133 – – |
| 110.4 | 3.35 | 3.29 | 2.49 | 202 200 174 |
| 115.4 | 3.87 | 8.77 | 1.84 | 227 342 157 |
| 120.4 | 5.16 | 2.04 | 3.86 | 273 172 236 |
| 125.4 | 1.28 | 0.34 | -2.52 | 142 73 – |
| 130.4 | 2.99 | 4.13 | 2.65 | 226 265 212 |
| 135.4 | 2.87 | -0.98 | 0.98 | 229 – 134 |
| 140.4 | 4.40 | 3.72 | 2.68 | 294 271 230 |
| 145.4 | 6.37 | 2.15 | 3.87 | 367 213 286 |
| 150.4 | 4.42 | 4.08 | 4.37 | 316 304 314 |
| 155.4 | 5.57 | 4.63 | 4.77 | 367 334 339 |
| 160.4 | 6.90 | 5.10 | 5.20 | 421 362 366 |
| 165.4 | 5.45 | 5.62 | 5.36 | 386 392 383 |
| 170.4 | 7.59 | 6.20 | 5.95 | 470 424 416 |
| 175.4 | 10.45 | 7.25 | 6.73 | 567 472 455 |
| 180.4 | 25.86 | 11.05 | 9.05 | 917 600 543 |
| 185.4 | -41.67 | -14.34 | 7.09 | – – 494 |
| 190.4 | 0.77 | 5.54 | 12.93 | 167 448 685 |
| 195.4 | -3.51 | -1.44 | -12.76 | – – – |
| 200.4 | 1.93 | 4.07 | 1.57 | 278 404 251 |
| 205.4 | -1.75 | -4.30 | -1.38 | – – – |
| 210.4 | 3.65 | 5.00 | 4.60 | 402 470 451 |
| 215.4 | 5.03 | 7.25 | 6.88 | 483 580 565 |
| 220.4 | 8.01 | 18.45 | 19.37 | 624 947 970 |
| 225.4 | 35.39 | 78.12 | 41.48 | 1341 1992 1452 |
| 230.4 | -6.42 | -2.09 | -5.56 | – – – |
| 235.4 | 0.20 | 1.57 | -0.01 | 106 295 – |
| 240.4 | 2.35 | 18.85 | 4.75 | 368 1044 524 |
| 245.4 | 2.73 | 2.39 | 2.11 | 406 379 356 |
| 250.4 | 3.53 | 3.30 | 2.77 | 470 455 417 |
| 255.4 | 4.53 | 3.99 | 3.36 | 543 510 468 |
| 260.4 | 6.93 | 4.76 | 4.21 | 686 568 534 |
| 265.4 | -29.52 | 6.06 | -1.47 | – 653 – |
| 270.4 | 1.63 | 13.84 | 7.39 | 345 1006 735 |
| 275.4 | 0.65 | -0.77 | 0.91 | 222 – 263 |
| 280.4 | 1.85 | 2.68 | 2.68 | 382 459 459 |
| 285.4 | 2.40 | 4.07 | 3.44 | 442 576 529 |
| 290.4 | 2.80 | 5.71 | 4.31 | 486 694 603 |
| 295.4 | 3.44 | 11.18 | 7.09 | 548 988 786 |
| 300.4 | 1.92 | -8.95 | -2.97 | 416 – – |
| 305.4 | 2.76 | -1.17 | 1.08 | 508 – 318 |
| 310.4 | 3.01 | 0.95 | 2.12 | 538 302 452 |
| 315.4 | 3.15 | 1.74 | 2.54 | 560 416 502 |
| 320.4 | 3.26 | 2.19 | 2.78 | 579 475 534 |
| 325.4 | 3.35 | 2.49 | 2.95 | 596 514 559 |
| 330.4 | 3.43 | 2.71 | 3.08 | 612 544 580 |
| 335.4 | 3.49 | 2.88 | 3.18 | 627 569 598 |
| 340.4 | 3.55 | 3.02 | 3.26 | 641 591 615 |
| 345.4 | 3.60 | 3.13 | 3.34 | 656 611 631 |
| 350.4 | 3.65 | 3.23 | 3.40 | 670 629 646 |
| 355.4 | 3.69 | 3.31 | 3.45 | 683 646 660 |
| 360.4 | 3.73 | 3.38 | 3.50 | 696 663 674 |
| 365.4 | 3.77 | 3.45 | 3.54 | 709 678 688 |
| 370.4 | 3.80 | 3.50 | 3.58 | 722 693 701 |
| 375.4 | 3.83 | 3.55 | 3.62 | 735 708 714 |
| 380.4 | 3.86 | 3.60 | 3.65 | 748 722 727 |
| 385.4 | 3.89 | 3.64 | 3.68 | 760 736 739 |

Where some of the whole tensor's principal values are negative and others positive the crystal is hyperbolic, and guides light on cones. These are the ranges over which the number of negative values stays the same, leaving out those narrower than 3 cm⁻¹:

| From (cm⁻¹) | To (cm⁻¹) | Signs |
| --- | --- | --- |
| 62 | 65 | two negative |
| 188 | 194 | one principal value negative |
| 197 | 202 | one principal value negative |
| 221 | 225 | one principal value negative |
| 228 | 235 | two negative |
| 235 | 241 | one principal value negative |
| 265 | 271 | one principal value negative |
| 272 | 279 | one principal value negative |
| 298 | 303 | one principal value negative |
| 303 | 311 | one principal value negative |

A flat face binds a surface polariton near where ε rises through −1, and a small sphere resonates where it rises through −2. Taking each axis as if it were isotropic, and leaving out crossings that lie within 1 cm⁻¹ of a mode with strength along that axis:

| Axis | ε = −1 (cm⁻¹) | ε = −2 (cm⁻¹) |
| --- | --- | --- |
| x | 184, 189, 197, 234, 269, 273 | 184, 189, 196, 233, 268 |
| y | 118, 231, 275, 306 | 230, 275, 302, 305 |
| z | 96, 198, 223, 234, 274, 301 | 198, 223, 233, 274, 301 |

With a break of under 0.5 cm⁻¹ taken as none, the widest band in which ε is under −1 is 77.3–87.5 cm⁻¹ along x, 55.0–73.8 cm⁻¹ along y and 54.2–69.3 cm⁻¹ along z. Such a band can end within 1 cm⁻¹ of a mode, and so at a crossing that the table leaves out.

Along y the end at 73.8 cm⁻¹ is only a weak mode's break. With breaks of under 2 cm⁻¹ passed over, as a little damping would close them, the band goes on to 86.0 cm⁻¹.

Along z the end at 69.3 cm⁻¹ is only a weak mode's break. With breaks of under 2 cm⁻¹ passed over, as a little damping would close them, the band goes on to 71.7 cm⁻¹.

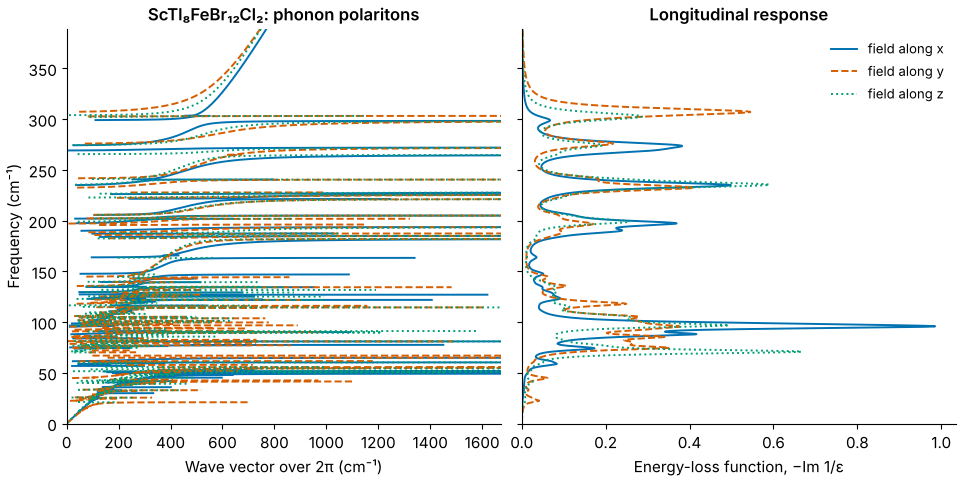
Left: the dispersion of light in ordering F2-121 (P1), without damping, for a field along each Cartesian axis. No wave travels where a curve is missing. Right: the energy-loss function with the assumed widths, which peaks at the longitudinal frequencies.

The widest ranges over which it is hyperbolic without a break, on a grid with steps of 0.06 cm⁻¹, are 185–203, 226–242 and 76–89 cm⁻¹.

### Ordering F2-1 (P2_1/c)

It stands for 39% of the polymorph at 300 K. Its modes are its own, so what follows isn't averaged with other orderings.

The modes are from r²SCAN+rVV10 with a Hubbard U of 4.15 eV on Fe, and the response to a field from HSE06, in our DFT code. The log of the vibrations tells of the spins and the U.

Light and a polar vibration of the same frequency mix into a phonon polariton. Its wave vector is k = 2πν√ε(ν), where ε(ν) is ε∞ plus each mode's S/(ν₀² − ν²). The strengths S follow from the Born charges and the modes, and are printed in the log of the infrared spectrum.

With ε∞ of 4.616, 4.574 and 4.372 along x, y and z, and without damping, these give the following. A dash marks a negative permittivity, at which no wave travels. Only the diagonal is used, which is approximate in a crystal of this low symmetry.

| cm⁻¹ | ε xx | ε yy | ε zz | k/2π along x, y, z's fields (cm⁻¹) |
| --- | --- | --- | --- | --- |
| 5.4 | 16.17 | 19.92 | 13.83 | 22 24 20 |
| 10.4 | 16.48 | 21.30 | 14.20 | 42 48 39 |
| 15.4 | 17.02 | 25.58 | 15.03 | 64 78 60 |
| 20.4 | 17.85 | -25.11 | 10.98 | 86 – 68 |
| 25.4 | 19.71 | -13.19 | 5.51 | 113 – 60 |
| 30.4 | 21.43 | 18.02 | 17.84 | 141 129 128 |
| 35.4 | 16.58 | 18.85 | 17.42 | 144 154 148 |
| 40.4 | 30.04 | 51.74 | -9.93 | 221 291 – |
| 45.4 | 54.48 | -26.18 | 21.36 | 335 – 210 |
| 50.4 | 133.83 | 26.86 | 109.27 | 583 261 527 |
| 55.4 | -30.33 | -69.40 | 79.63 | – – 494 |
| 60.4 | -43.89 | -5.26 | -13.55 | – – – |
| 65.4 | -15.25 | -17.47 | -3.95 | – – – |
| 70.4 | -13.51 | -4.41 | -0.25 | – – – |
| 75.4 | 5.05 | -8.21 | -32.28 | 170 – – |
| 80.4 | -16.00 | 9.32 | 3.50 | – 245 151 |
| 85.4 | -4.03 | -2.86 | 0.25 | – – 43 |
| 90.4 | -2.39 | -11.01 | -47.56 | – – – |
| 95.4 | 0.50 | -102.83 | -13.19 | 67 – – |
| 100.4 | 0.99 | -1.02 | 0.49 | 100 – 70 |
| 105.4 | 2.28 | 2.48 | 2.91 | 159 166 180 |
| 110.4 | 2.95 | 2.64 | 0.06 | 190 179 26 |
| 115.4 | 4.16 | -4.99 | 3.15 | 235 – 205 |
| 120.4 | 3.18 | 1.75 | 5.31 | 215 159 278 |
| 125.4 | 3.59 | 3.13 | 2.00 | 238 222 177 |
| 130.4 | 4.73 | 3.78 | 4.11 | 284 254 264 |
| 135.4 | 6.36 | 2.64 | 2.12 | 342 220 197 |
| 140.4 | -361.15 | 3.63 | 2.45 | – 268 220 |
| 145.4 | 3.34 | 4.20 | 3.83 | 266 298 284 |
| 150.4 | 4.65 | 4.59 | 4.25 | 324 322 310 |
| 155.4 | 5.45 | 4.97 | 4.59 | 363 346 333 |
| 160.4 | 6.24 | 5.38 | 4.91 | 401 372 355 |
| 165.4 | 7.24 | 5.89 | 5.24 | 445 401 378 |
| 170.4 | 8.83 | 6.68 | 5.62 | 506 440 404 |
| 175.4 | 12.42 | 8.58 | 6.16 | 618 514 435 |
| 180.4 | 35.63 | -68.80 | -0.59 | 1077 – – |
| 185.4 | -11.14 | 3.36 | 6.81 | – 340 484 |
| 190.4 | -1.09 | 5.49 | 8.11 | – 446 542 |
| 195.4 | 1.72 | 7.42 | 10.78 | 256 532 642 |
| 200.4 | 3.85 | 15.80 | 26.90 | 393 796 1039 |
| 205.4 | 3.72 | 0.52 | -4.70 | 396 148 – |
| 210.4 | 5.24 | 4.83 | 3.38 | 482 462 387 |
| 215.4 | 7.20 | 7.52 | 9.10 | 578 591 650 |
| 220.4 | 11.94 | 4.64 | -51.25 | 762 475 – |
| 225.4 | 59.87 | -105.35 | -10.67 | 1744 – – |
| 230.4 | -8.64 | -0.18 | 0.24 | – – 113 |
| 235.4 | -2.50 | 25.04 | 7.72 | – 1178 654 |
| 240.4 | -0.36 | -2.02 | 0.68 | – – 198 |
| 245.4 | 0.69 | 0.59 | 1.71 | 204 189 321 |
| 250.4 | 1.34 | 1.64 | 2.24 | 290 320 374 |
| 255.4 | 1.79 | 2.27 | 2.60 | 342 385 412 |
| 260.4 | 2.12 | 2.72 | 2.89 | 379 429 442 |
| 265.4 | 2.39 | 3.07 | 3.13 | 410 465 469 |
| 270.4 | 2.60 | 3.39 | 3.35 | 436 498 495 |
| 275.4 | 2.78 | 3.68 | 3.56 | 459 528 519 |
| 280.4 | 2.93 | 3.98 | 3.78 | 480 559 545 |
| 285.4 | 3.07 | 4.32 | 4.03 | 500 593 573 |
| 290.4 | 3.21 | 4.76 | 4.35 | 520 634 606 |
| 295.4 | 3.34 | 5.44 | 4.84 | 540 689 650 |
| 300.4 | 3.49 | 6.79 | 5.81 | 561 783 724 |
| 305.4 | 3.74 | 11.71 | 9.36 | 590 1045 934 |
| 310.4 | 4.79 | -16.32 | -10.77 | 680 – – |
| 315.4 | 2.49 | -0.95 | 0.27 | 497 – 165 |
| 320.4 | 3.15 | 1.07 | 1.73 | 569 331 421 |
| 325.4 | 3.34 | 1.89 | 2.32 | 595 447 496 |
| 330.4 | 3.45 | 2.34 | 2.65 | 614 506 538 |
| 335.4 | 3.53 | 2.64 | 2.87 | 630 545 568 |
| 340.4 | 3.59 | 2.85 | 3.03 | 645 575 592 |
| 345.4 | 3.65 | 3.02 | 3.15 | 660 600 613 |
| 350.4 | 3.69 | 3.14 | 3.25 | 673 621 631 |
| 355.4 | 3.73 | 3.25 | 3.32 | 687 641 648 |
| 360.4 | 3.77 | 3.34 | 3.39 | 700 659 664 |
| 365.4 | 3.81 | 3.42 | 3.45 | 713 675 679 |
| 370.4 | 3.84 | 3.48 | 3.50 | 726 691 693 |
| 375.4 | 3.87 | 3.54 | 3.55 | 738 706 707 |
| 380.4 | 3.89 | 3.59 | 3.59 | 751 721 720 |
| 385.4 | 3.92 | 3.64 | 3.62 | 763 735 734 |
| 390.4 | 3.94 | 3.68 | 3.66 | 775 749 746 |
| 395.4 | 3.97 | 3.72 | 3.69 | 787 763 759 |
| 400.4 | 3.99 | 3.76 | 3.71 | 800 776 772 |

Where some of the whole tensor's principal values are negative and others positive the crystal is hyperbolic, and guides light on cones. These are the ranges over which the number of negative values stays the same, leaving out those narrower than 3 cm⁻¹:

| From (cm⁻¹) | To (cm⁻¹) | Signs |
| --- | --- | --- |
| 71 | 74 | two negative |
| 99 | 102 | one principal value negative |
| 114 | 117 | one principal value negative |
| 183 | 192 | one principal value negative |
| 203 | 211 | one principal value negative |
| 220 | 224 | one principal value negative |
| 227 | 232 | two negative |
| 236 | 242 | two negative |
| 242 | 246 | one principal value negative |
| 309 | 312 | one principal value negative |
| 313 | 322 | one principal value negative |

A flat face binds a surface polariton near where ε rises through −1, and a small sphere resonates where it rises through −2. Taking each axis as if it were isotropic, and leaving out crossings that lie within 1 cm⁻¹ of a mode with strength along that axis:

| Axis | ε = −1 (cm⁻¹) | ε = −2 (cm⁻¹) |
| --- | --- | --- |
| x | 59, 63, 67, 74, 88, 142, 191, 238 | 59, 63, 67, 73, 87, 91, 142, 189, 236 |
| y | 47, 61, 73, 86, 91, 97, 100, 117, 182, 205, 230, 242, 315 | 46, 61, 72, 91, 97, 116, 182, 204, 229, 240, 314 |
| z | 70, 96, 124, 207, 228, 238, 314 | 68, 206, 227, 237, 313 |

With a break of under 0.5 cm⁻¹ taken as none, the widest band in which ε is under −1 is 226.2–238.4 cm⁻¹ along x, 63.0–73.3 cm⁻¹ along y and 55.9–69.5 cm⁻¹ along z. Such a band can end within 1 cm⁻¹ of a mode, and so at a crossing that the table leaves out.

Along y the end at 73.3 cm⁻¹ is only a weak mode's break. With breaks of under 2 cm⁻¹ passed over, as a little damping would close them, the band goes on to 77.6 cm⁻¹.

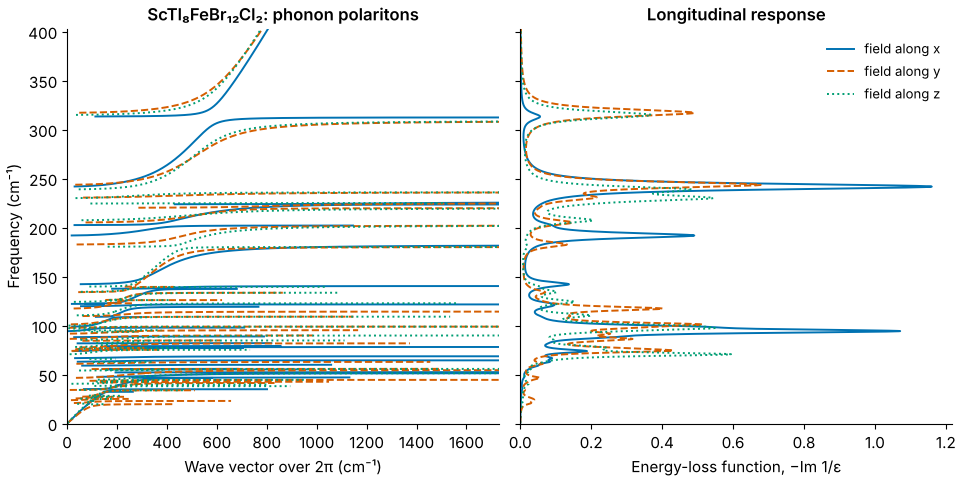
Left: the dispersion of light in ordering F2-1 (P2_1/c), without damping, for a field along each Cartesian axis. No wave travels where a curve is missing. Right: the energy-loss function with the assumed widths, which peaks at the longitudinal frequencies.

The widest ranges over which it is hyperbolic without a break, on a grid with steps of 0.07 cm⁻¹, are 227–246, 309–322 and 180–192 cm⁻¹.

## Raman spectrum: polymorph F2 of ScTl8FeBr12Cl2

Polymorph F2 of ScTl8FeBr12Cl2 has several orderings, and each that is calculated stands for those nearest to it. At 300 K, ordering F2-121 (P1) stands for 51% and ordering F2-1 (P2_1/c) stands for 39% of the polymorph. Orderings that stand for the other 9% weren't taken further.

### Ordering F2-121 (P1)

#### The Raman tensors

A vibration scatters light if it changes the polarisability. The modes are from r²SCAN+rVV10 with a Hubbard U of 4.15 eV on Fe. Each allowed mode was frozen in, by 0.03 Å for the atom that moves most and in both senses, and ε∞ was calculated for both in HSE06, in our DFT code, on a mesh of 2×2×1 k-points. The slope of the polarisability is V/4π times that of ε∞, and was averaged over the symmetry. This took the place of third-order perturbation theory, whose estimate of its own error was 31% of the largest entry, and so over the 25% that is accepted.

The log of the vibrations tells of the spins and the U.

Our DFT code returned these values of ε∞, as xx, yy, zz, yz, xz and xy, with the normal coordinate Q in Å √amu:

| cm⁻¹ | Symmetry | Q | At +Q | At −Q |
| --- | --- | --- | --- | --- |
| 12.3 | A | 1.4013 | 4.551784 4.539706 4.268554 -0.074421 0.006981 -0.012352 | 4.553812 4.540806 4.270336 -0.074949 -0.002169 -0.013971 |
| 15.3 | A | 1.2515 | 4.552629 4.540230 4.269682 -0.074331 0.002994 -0.012929 | 4.552983 4.539988 4.268985 -0.074726 0.001902 -0.013379 |
| 18.0 | A | 1.1072 | 4.552549 4.540285 4.269179 -0.074582 0.002463 -0.013050 | 4.552920 4.540315 4.269343 -0.074721 0.002357 -0.013264 |
| 19.3 | A | 1.4478 | 4.552440 4.540018 4.269766 -0.075013 0.002148 -0.013251 | 4.553196 4.540513 4.269037 -0.074232 0.002657 -0.013005 |
| 21.1 | A | 0.9194 | 4.552842 4.540294 4.268688 -0.074664 0.002904 -0.012787 | 4.552678 4.539844 4.269860 -0.074472 0.001962 -0.013553 |
| 22.6 | A | 1.5152 | 4.552759 4.540221 4.269838 -0.074009 0.002625 -0.013087 | 4.552906 4.540281 4.268792 -0.075012 0.002261 -0.013271 |
| 23.6 | A | 0.7193 | 4.552553 4.540468 4.269390 -0.074535 0.002401 -0.012937 | 4.553006 4.539812 4.269206 -0.074600 0.002460 -0.013370 |
| 24.4 | A | 0.7687 | 4.552546 4.540479 4.269502 -0.074577 0.002481 -0.013020 | 4.553003 4.539779 4.269066 -0.074578 0.002384 -0.013366 |
| 24.6 | A | 0.9481 | 4.552958 4.539971 4.269244 -0.074810 0.002206 -0.013664 | 4.552630 4.540436 4.269390 -0.074382 0.002612 -0.012640 |
| 25.0 | A | 0.7906 | 4.552693 4.540193 4.269376 -0.074894 0.002175 -0.013185 | 4.552835 4.540008 4.269169 -0.074267 0.002661 -0.013149 |
| 25.6 | A | 0.8105 | 4.553329 4.539904 4.269017 -0.074709 0.002441 -0.013270 | 4.552275 4.540492 4.269611 -0.074535 0.002395 -0.013051 |
| 26.3 | A | 1.2218 | 4.552563 4.539752 4.269737 -0.074351 0.002918 -0.013044 | 4.553105 4.540542 4.268930 -0.074885 0.001929 -0.013308 |
| 26.5 | A | 1.0250 | 4.552842 4.540420 4.269022 -0.074407 0.002594 -0.012900 | 4.552682 4.539895 4.269596 -0.074726 0.002172 -0.013360 |
| 28.0 | A | 0.9884 | 4.552243 4.540181 4.269473 -0.074461 0.002411 -0.012288 | 4.553318 4.540030 4.269121 -0.074740 0.002434 -0.014075 |
| 28.7 | A | 0.9525 | 4.552633 4.540994 4.269179 -0.074899 0.002741 -0.013871 | 4.552935 4.539246 4.269485 -0.074216 0.002163 -0.012477 |
| 28.9 | A | 1.2485 | 4.551641 4.540415 4.269672 -0.074913 0.002417 -0.013421 | 4.553785 4.540009 4.269003 -0.074293 0.002350 -0.012879 |
| 29.7 | A | 1.0603 | 4.552575 4.541838 4.268243 -0.076108 0.002604 -0.012817 | 4.552971 4.538552 4.270446 -0.073078 0.002261 -0.013498 |
| 30.0 | A | 1.2902 | 4.549598 4.546509 4.264556 -0.078095 0.002027 -0.012809 | 4.555932 4.534005 4.274106 -0.071007 0.002811 -0.013573 |
| 30.4 | A | 0.9024 | 4.551974 4.541577 4.268110 -0.074059 0.001993 -0.013184 | 4.553478 4.538796 4.270550 -0.075098 0.002845 -0.013154 |
| 31.6 | A | 1.0731 | 4.553154 4.540094 4.268417 -0.075268 0.002793 -0.013205 | 4.552467 4.540066 4.270154 -0.073928 0.002024 -0.013252 |
| 32.2 | A | 1.1616 | 4.552088 4.541077 4.268817 -0.074628 0.004262 -0.010676 | 4.553502 4.539159 4.269814 -0.074546 0.000592 -0.015652 |
| 32.9 | A | 1.3822 | 4.552052 4.540451 4.269342 -0.074994 0.002243 -0.014977 | 4.553278 4.539782 4.269189 -0.074117 0.002621 -0.011373 |
| 34.0 | A | 0.8835 | 4.551646 4.539504 4.271432 -0.074221 0.000586 -0.015551 | 4.553959 4.540840 4.267095 -0.074939 0.004250 -0.010770 |
| 34.9 | A | 1.1771 | 4.549551 4.541786 4.270689 -0.075358 0.001625 -0.014559 | 4.556110 4.538426 4.267897 -0.073843 0.003170 -0.011782 |
| 35.4 | A | 1.2917 | 4.547720 4.543154 4.272988 -0.078621 0.001483 -0.015885 | 4.557816 4.537346 4.265688 -0.070492 0.003341 -0.010570 |
| 35.9 | A | 0.9349 | 4.552870 4.539724 4.269839 -0.074935 0.002244 -0.013381 | 4.552710 4.540631 4.268770 -0.074284 0.002626 -0.012948 |
| 36.8 | A | 1.2440 | 4.556598 4.539533 4.268107 -0.072828 -0.002132 -0.017736 | 4.549014 4.540712 4.270437 -0.076396 0.007007 -0.008617 |
| 37.9 | A | 1.2069 | 4.553552 4.540685 4.269026 -0.075026 0.000855 -0.015942 | 4.551895 4.539476 4.269345 -0.074320 0.004006 -0.010431 |
| 38.2 | A | 1.0832 | 4.549301 4.540410 4.270096 -0.074303 0.004851 -0.009908 | 4.556290 4.539940 4.268382 -0.074905 -0.000026 -0.016515 |
| 38.8 | A | 0.9937 | 4.550856 4.538694 4.270110 -0.074308 0.006489 -0.008315 | 4.554663 4.541664 4.268411 -0.074916 -0.001638 -0.018122 |
| 39.3 | A | 0.8668 | 4.551087 4.539423 4.271371 -0.074380 0.000099 -0.016411 | 4.554483 4.540902 4.267154 -0.074886 0.004745 -0.009927 |
| 39.5 | A | 1.0081 | 4.550417 4.539818 4.270054 -0.074677 0.002892 -0.011238 | 4.555020 4.540565 4.268685 -0.074572 0.001982 -0.015145 |
| 40.4 | A | 0.9111 | 4.548121 4.538078 4.272675 -0.074024 0.002784 -0.012640 | 4.557377 4.542186 4.265861 -0.075170 0.002086 -0.013756 |
| 41.6 | A | 0.4970 | 4.552541 4.540103 4.268945 -0.074749 0.002627 -0.013370 | 4.553036 4.540149 4.269522 -0.074442 0.002233 -0.012968 |
| 41.9 | A | 0.9504 | 4.554436 4.540418 4.269175 -0.074305 0.003020 -0.013983 | 4.551171 4.539825 4.269284 -0.074846 0.001886 -0.012425 |
| 42.0 | A | 0.6301 | 4.552687 4.540450 4.269140 -0.074422 0.002380 -0.012817 | 4.552925 4.539821 4.269339 -0.074752 0.002452 -0.013519 |
| 42.6 | A | 0.9143 | 4.555164 4.539992 4.269196 -0.073966 0.002921 -0.016068 | 4.550509 4.540322 4.269363 -0.075195 0.001919 -0.010268 |
| 43.6 | A | 1.3698 | 4.554523 4.541331 4.266999 -0.074280 0.003483 -0.012600 | 4.550963 4.538981 4.271642 -0.074918 0.001337 -0.013857 |
| 43.8 | A | 0.9239 | 4.552741 4.540495 4.269374 -0.074301 0.002160 -0.013785 | 4.552953 4.539706 4.269198 -0.074873 0.002675 -0.012505 |
| 45.3 | A | 1.1059 | 4.554308 4.541990 4.266968 -0.073786 0.003532 -0.013187 | 4.551353 4.538503 4.271878 -0.075496 0.001291 -0.013126 |
| 46.0 | A | 1.0035 | 4.551818 4.539417 4.270509 -0.074842 0.002177 -0.013872 | 4.553825 4.540808 4.268166 -0.074319 0.002659 -0.012476 |
| 47.9 | A | 1.1830 | 4.553401 4.538821 4.269745 -0.075103 0.001069 -0.011096 | 4.552270 4.541549 4.268850 -0.074078 0.003777 -0.015251 |
| 48.5 | A | 0.9589 | 4.552912 4.540904 4.268729 -0.074753 0.003614 -0.014707 | 4.552669 4.539533 4.269955 -0.074488 0.001239 -0.011657 |
| 49.2 | A | 1.3045 | 4.551765 4.541423 4.269115 -0.073603 0.003655 -0.016932 | 4.554154 4.538785 4.269379 -0.075600 0.001111 -0.009451 |
| 50.5 | A | 1.0497 | 4.552666 4.541340 4.268838 -0.074642 0.003522 -0.015775 | 4.553024 4.538922 4.269775 -0.074632 0.001223 -0.010543 |
| 50.8 | A | 0.8531 | 4.552386 4.540188 4.269029 -0.074456 0.003256 -0.014309 | 4.553235 4.540038 4.269487 -0.074802 0.001628 -0.012095 |
| 50.9 | A | 1.2630 | 4.551975 4.540835 4.269987 -0.075161 0.002677 -0.013520 | 4.553631 4.539332 4.268922 -0.074263 0.002400 -0.013028 |
| 51.9 | A | 0.7728 | 4.551886 4.540653 4.269826 -0.075115 0.001629 -0.011761 | 4.553720 4.539526 4.268821 -0.074145 0.003134 -0.014607 |
| 52.8 | A | 0.9177 | 4.551122 4.542005 4.269491 -0.074477 0.004918 -0.018562 | 4.554544 4.538156 4.269197 -0.074825 -0.000068 -0.007746 |
| 52.9 | A | 0.8783 | 4.554031 4.538576 4.269405 -0.074274 0.001150 -0.011910 | 4.551772 4.541643 4.269365 -0.075034 0.003747 -0.014465 |
| 54.2 | A | 1.0069 | 4.551903 4.540084 4.270227 -0.075166 0.003346 -0.012996 | 4.553530 4.540240 4.268373 -0.074213 0.001551 -0.013399 |
| 54.5 | A | 0.9028 | 4.550340 4.540952 4.270152 -0.075363 0.001998 -0.013423 | 4.555234 4.539215 4.268465 -0.074001 0.002912 -0.013014 |
| 54.9 | A | 1.3174 | 4.555701 4.538811 4.268211 -0.074144 0.001857 -0.012698 | 4.549949 4.541056 4.270146 -0.075071 0.003136 -0.013605 |
| 55.2 | A | 0.7536 | 4.557535 4.538009 4.268326 -0.073245 0.003346 -0.014254 | 4.548186 4.542137 4.270466 -0.076007 0.001624 -0.012094 |
| 55.8 | A | 0.9150 | 4.553935 4.539846 4.268461 -0.074186 0.003062 -0.012412 | 4.551502 4.540182 4.270283 -0.075053 0.001749 -0.013945 |
| 56.9 | A | 0.8133 | 4.553449 4.540110 4.268993 -0.074223 0.001798 -0.009297 | 4.552146 4.540169 4.269828 -0.074916 0.002997 -0.017122 |
| 58.0 | A | 0.8187 | 4.553703 4.539775 4.269140 -0.073909 0.004888 -0.016603 | 4.551987 4.540482 4.269418 -0.075302 0.000024 -0.009780 |
| 58.5 | A | 0.6183 | 4.552691 4.539788 4.269246 -0.074723 0.001500 -0.010875 | 4.552905 4.540455 4.269428 -0.074472 0.003320 -0.015489 |
| 59.1 | A | 0.5490 | 4.553044 4.539713 4.269186 -0.074476 0.000960 -0.011962 | 4.552514 4.540538 4.269449 -0.074745 0.003866 -0.014396 |
| 59.4 | A | 0.9217 | 4.552837 4.540034 4.269368 -0.074518 -0.000965 -0.010230 | 4.552995 4.540322 4.269252 -0.074930 0.005902 -0.016158 |
| 60.4 | A | 0.7702 | 4.550955 4.541021 4.270345 -0.074577 0.003464 -0.015452 | 4.554487 4.539130 4.268270 -0.074622 0.001347 -0.010865 |
| 61.1 | A | 0.9716 | 4.554252 4.538907 4.269261 -0.074754 0.003204 -0.013089 | 4.551372 4.541678 4.269352 -0.074631 0.001677 -0.013303 |
| 61.6 | A | 0.8292 | 4.552828 4.539807 4.269314 -0.074486 0.002644 -0.013705 | 4.552832 4.540166 4.269324 -0.074757 0.002237 -0.012604 |
| 65.0 | A | 0.9332 | 4.553494 4.539129 4.268445 -0.073542 0.002422 -0.012740 | 4.552004 4.541161 4.270026 -0.075849 0.002483 -0.013664 |
| 65.4 | A | 1.0177 | 4.551910 4.541075 4.269689 -0.075827 0.002227 -0.014749 | 4.553764 4.539373 4.268996 -0.073568 0.002578 -0.011616 |
| 65.7 | A | 0.8456 | 4.553638 4.539390 4.269127 -0.074196 0.002669 -0.010252 | 4.552060 4.541422 4.269590 -0.075137 0.002197 -0.016117 |
| 67.0 | A | 0.6781 | 4.554567 4.538974 4.268708 -0.074170 0.002461 -0.014328 | 4.551047 4.541394 4.269863 -0.075122 0.002377 -0.011996 |
| 67.5 | A | 1.0330 | 4.553843 4.539889 4.269066 -0.074570 0.002829 -0.014630 | 4.551928 4.540670 4.269881 -0.074635 0.002061 -0.011756 |
| 68.2 | A | 0.8205 | 4.548136 4.543160 4.270714 -0.076214 0.003131 -0.013660 | 4.557589 4.537324 4.268086 -0.073210 0.001683 -0.012657 |
| 70.3 | A | 0.8128 | 4.554379 4.538487 4.268371 -0.073881 0.003581 -0.014576 | 4.551360 4.541951 4.270256 -0.075326 0.001233 -0.011805 |
| 71.6 | A | 0.6383 | 4.553069 4.540537 4.269495 -0.074982 0.002145 -0.013438 | 4.552446 4.539805 4.269048 -0.074229 0.002834 -0.012929 |
| 72.3 | A | 0.7824 | 4.553621 4.542574 4.270442 -0.075721 0.000806 -0.013846 | 4.552133 4.538016 4.268249 -0.073414 0.004015 -0.012556 |
| 74.5 | A | 0.6555 | 4.552989 4.537612 4.269057 -0.073784 0.001813 -0.012109 | 4.552791 4.542893 4.269614 -0.075387 0.002863 -0.014284 |
| 74.7 | A | 0.6673 | 4.551665 4.540274 4.269869 -0.074522 0.002777 -0.013023 | 4.553904 4.540066 4.268745 -0.074706 0.002148 -0.013322 |
| 76.4 | A | 0.8228 | 4.551747 4.540777 4.269383 -0.073973 0.002360 -0.012589 | 4.553945 4.539603 4.269381 -0.075316 0.002340 -0.013733 |
| 77.2 | A | 0.7766 | 4.551897 4.539876 4.269459 -0.074386 0.002731 -0.012542 | 4.553756 4.540515 4.269363 -0.074844 0.002165 -0.013839 |
| 77.7 | A | 0.9513 | 4.552112 4.540392 4.269033 -0.074207 0.001888 -0.012431 | 4.553690 4.540188 4.269850 -0.075071 0.002807 -0.013980 |
| 79.6 | A | 0.7237 | 4.551015 4.540194 4.270284 -0.074234 0.002876 -0.012930 | 4.554673 4.540165 4.268560 -0.075004 0.001931 -0.013417 |
| 81.0 | A | 0.8128 | 4.552560 4.540114 4.270194 -0.074282 0.001895 -0.013181 | 4.553200 4.540352 4.268712 -0.074904 0.002978 -0.013215 |
| 82.7 | A | 0.6263 | 4.554502 4.540083 4.268492 -0.074459 0.004170 -0.013337 | 4.551131 4.540315 4.270260 -0.074835 0.000650 -0.013080 |
| 84.1 | A | 0.7097 | 4.552540 4.540126 4.270107 -0.074545 0.003130 -0.012983 | 4.553207 4.540334 4.268611 -0.074664 0.001734 -0.013386 |
| 85.8 | A | 0.6015 | 4.549909 4.541776 4.270355 -0.074618 0.001816 -0.012284 | 4.555691 4.538590 4.268290 -0.074578 0.003081 -0.014104 |
| 87.5 | A | 0.5796 | 4.560376 4.535866 4.265795 -0.075136 0.002366 -0.012195 | 4.545239 4.544483 4.272763 -0.074031 0.002433 -0.014103 |
| 89.6 | A | 0.4478 | 4.551918 4.540635 4.269449 -0.074734 0.002392 -0.013922 | 4.553642 4.539622 4.269067 -0.074418 0.002424 -0.012422 |
| 89.9 | A | 0.6244 | 4.553300 4.539385 4.269451 -0.075185 0.001222 -0.010161 | 4.552273 4.540954 4.269028 -0.073891 0.003588 -0.016199 |
| 90.2 | A | 0.4974 | 4.555554 4.538646 4.267816 -0.074810 0.002268 -0.011765 | 4.550058 4.541616 4.270700 -0.074299 0.002469 -0.014526 |
| 91.2 | A | 0.4634 | 4.554623 4.539296 4.267963 -0.074393 0.003152 -0.014994 | 4.550922 4.540982 4.270518 -0.074746 0.001771 -0.011390 |
| 93.2 | A | 0.6492 | 4.551620 4.539307 4.270995 -0.074869 0.001445 -0.013462 | 4.554118 4.541003 4.267733 -0.074228 0.003359 -0.012883 |
| 93.8 | A | 0.6300 | 4.552780 4.540014 4.270165 -0.075195 0.003824 -0.013029 | 4.552871 4.540463 4.268480 -0.073938 0.001008 -0.013368 |
| 94.3 | A | 0.6497 | 4.553418 4.539444 4.269595 -0.074000 0.003727 -0.012972 | 4.552367 4.541028 4.269123 -0.075171 0.001087 -0.013390 |
| 96.2 | A | 0.7885 | 4.550517 4.542112 4.270444 -0.076759 0.002594 -0.013752 | 4.555291 4.538441 4.268291 -0.072388 0.002211 -0.012537 |
| 96.9 | A | 0.5840 | 4.553920 4.539314 4.269344 -0.073429 0.002241 -0.012517 | 4.551718 4.541057 4.269210 -0.075721 0.002623 -0.013851 |
| 98.1 | A | 0.8519 | 4.553197 4.542035 4.268338 -0.076639 0.002569 -0.012636 | 4.552788 4.538714 4.270597 -0.072514 0.002227 -0.013685 |
| 99.7 | A | 0.8348 | 4.554964 4.542271 4.265808 -0.072533 0.003701 -0.010423 | 4.551174 4.538601 4.273304 -0.076682 0.001064 -0.015882 |
| 101.2 | A | 0.7265 | 4.544981 4.542406 4.270349 -0.080249 0.001760 -0.014224 | 4.561132 4.538287 4.268468 -0.068987 0.003097 -0.012131 |
| 101.5 | A | 0.8144 | 4.554647 4.537481 4.271752 -0.076037 0.006692 -0.013967 | 4.551350 4.543319 4.267375 -0.073134 -0.001688 -0.012359 |
| 103.8 | A | 0.8115 | 4.554948 4.541069 4.268628 -0.073057 0.004058 -0.012102 | 4.551429 4.539764 4.270295 -0.076208 0.000784 -0.014336 |
| 104.3 | A | 0.6718 | 4.557348 4.539938 4.268002 -0.072616 -0.004871 -0.013179 | 4.548868 4.540758 4.271088 -0.076756 0.009766 -0.013294 |
| 105.3 | A | 0.6104 | 4.560350 4.533779 4.271045 -0.070563 -0.003114 -0.015081 | 4.545752 4.547003 4.267808 -0.078607 0.007878 -0.011395 |
| 106.7 | A | 0.7753 | 4.553299 4.540263 4.270696 -0.073457 0.000847 -0.015107 | 4.552775 4.540712 4.268289 -0.075965 0.003941 -0.010912 |
| 108.2 | A | 0.5698 | 4.555169 4.537265 4.271044 -0.073602 -0.000591 -0.017786 | 4.550953 4.543451 4.267802 -0.075607 0.005372 -0.008629 |
| 109.4 | A | 0.6718 | 4.556854 4.538413 4.270766 -0.072442 -0.000529 -0.020966 | 4.549599 4.542321 4.268164 -0.076938 0.005177 -0.005440 |
| 110.6 | A | 0.6112 | 4.547375 4.543610 4.267515 -0.074938 0.003965 -0.012190 | 4.558901 4.537184 4.271300 -0.074240 0.000824 -0.014377 |
| 112.5 | A | 0.7153 | 4.554063 4.540321 4.269257 -0.073382 0.002501 -0.014331 | 4.552475 4.540586 4.269923 -0.075976 0.002222 -0.012208 |
| 114.0 | A | 0.5569 | 4.552404 4.541164 4.269174 -0.073573 0.002401 -0.012553 | 4.553529 4.539563 4.269659 -0.075613 0.002422 -0.013801 |
| 114.5 | A | 0.5004 | 4.550022 4.537710 4.272015 -0.073738 0.001737 -0.010535 | 4.555960 4.542803 4.266796 -0.075488 0.003027 -0.015825 |
| 116.1 | A | 0.6106 | 4.551254 4.540316 4.270201 -0.072227 0.002295 -0.014119 | 4.554884 4.540445 4.268739 -0.076993 0.002547 -0.012256 |
| 116.4 | A | 0.3519 | 4.556131 4.538671 4.268573 -0.072300 0.003880 -0.012924 | 4.549620 4.541744 4.270158 -0.076936 0.000934 -0.013398 |
| 119.0 | A | 0.5511 | 4.555015 4.540922 4.268257 -0.076848 0.001767 -0.014132 | 4.551041 4.539889 4.270693 -0.072388 0.003104 -0.012243 |
| 120.1 | A | 0.7329 | 4.554767 4.541022 4.269409 -0.074311 0.002926 -0.013245 | 4.552239 4.540200 4.269766 -0.074866 0.001783 -0.013176 |
| 121.9 | A | 0.7325 | 4.555778 4.542899 4.267613 -0.078628 0.001313 -0.014406 | 4.550767 4.538418 4.271505 -0.070661 0.003537 -0.012115 |
| 122.4 | A | 0.6700 | 4.545042 4.538666 4.276159 -0.073716 0.001595 -0.011870 | 4.561815 4.542329 4.263041 -0.075432 0.003192 -0.014556 |
| 123.3 | A | 0.6172 | 4.554218 4.537069 4.266765 -0.069245 0.006164 -0.008704 | 4.552005 4.544093 4.272413 -0.080050 -0.001322 -0.017533 |
| 125.2 | A | 0.3952 | 4.549748 4.540378 4.267106 -0.074334 0.002235 -0.013331 | 4.556102 4.540167 4.271654 -0.074925 0.002596 -0.013006 |
| 125.3 | A | 0.3377 | 4.550646 4.538614 4.271482 -0.073263 0.002974 -0.011690 | 4.555072 4.541863 4.267211 -0.075962 0.001861 -0.014658 |
| 127.1 | A | 0.5979 | 4.554968 4.541358 4.268828 -0.076008 0.002243 -0.013779 | 4.550863 4.539182 4.269899 -0.073309 0.002669 -0.012594 |
| 129.3 | A | 0.4825 | 4.550762 4.538528 4.269809 -0.073872 0.005152 -0.010854 | 4.554983 4.541863 4.268865 -0.075397 -0.000225 -0.015509 |
| 131.7 | A | 0.3792 | 4.549293 4.539027 4.269250 -0.072408 0.003918 -0.011406 | 4.556607 4.541562 4.269479 -0.076851 0.000899 -0.014975 |
| 134.5 | A | 0.3294 | 4.553593 4.542336 4.270544 -0.074957 0.002682 -0.013156 | 4.552136 4.538099 4.268163 -0.074285 0.002194 -0.013208 |
| 134.9 | A | 0.3514 | 4.551255 4.539625 4.269184 -0.074574 0.001885 -0.013065 | 4.554483 4.540806 4.269534 -0.074633 0.002991 -0.013280 |
| 139.5 | A | 0.3108 | 4.551777 4.537648 4.270606 -0.073271 0.004020 -0.011158 | 4.553969 4.542891 4.268087 -0.075980 0.000873 -0.015233 |
| 142.9 | A | 0.4516 | 4.551327 4.537982 4.268973 -0.074940 0.002360 -0.013203 | 4.554532 4.542613 4.269676 -0.074327 0.002502 -0.013122 |
| 144.3 | A | 0.3327 | 4.550749 4.537626 4.268862 -0.073846 0.001637 -0.014045 | 4.554972 4.542891 4.269771 -0.075410 0.003216 -0.012320 |
| 147.1 | A | 0.2290 | 4.550704 4.539006 4.271527 -0.074338 0.001415 -0.013974 | 4.555011 4.541347 4.267155 -0.074855 0.003387 -0.012362 |
| 163.4 | A | 0.3289 | 4.552347 4.540434 4.267504 -0.074943 0.003358 -0.012268 | 4.553415 4.539953 4.271099 -0.074253 0.001508 -0.014008 |
| 165.8 | A | 0.5518 | 4.538895 4.528960 4.260787 -0.076149 0.001657 -0.014392 | 4.568613 4.553013 4.278751 -0.072694 0.003293 -0.011894 |
| 182.1 | A | 0.2994 | 4.549029 4.537369 4.266723 -0.074911 0.002185 -0.013674 | 4.556475 4.543138 4.271998 -0.074236 0.002637 -0.012580 |
| 185.1 | A | 0.2769 | 4.555397 4.542155 4.270880 -0.074228 0.002522 -0.013070 | 4.550104 4.538249 4.267783 -0.074951 0.002318 -0.013199 |
| 187.5 | A | 0.3542 | 4.546403 4.535495 4.265601 -0.075391 0.002110 -0.013849 | 4.559643 4.545273 4.273312 -0.073679 0.002873 -0.012320 |
| 193.8 | A | 0.3560 | 4.553877 4.540939 4.270058 -0.074517 0.002658 -0.013192 | 4.551880 4.539611 4.268704 -0.074818 0.002245 -0.013118 |
| 196.2 | A | 0.3321 | 4.549300 4.538174 4.266504 -0.074817 0.002551 -0.012494 | 4.556383 4.542344 4.272202 -0.074338 0.002265 -0.013880 |
| 201.9 | A | 0.4214 | 4.548782 4.537557 4.266020 -0.075051 0.002485 -0.012184 | 4.557209 4.543193 4.273021 -0.074289 0.002260 -0.014095 |
| 205.1 | A | 0.4170 | 4.557882 4.544172 4.272968 -0.074243 0.002665 -0.013926 | 4.548141 4.536649 4.266010 -0.075004 0.002097 -0.012364 |
| 221.4 | A | 0.2735 | 4.553690 4.540695 4.269920 -0.074641 0.002345 -0.013406 | 4.552010 4.539695 4.268766 -0.074544 0.002541 -0.012921 |
| 225.7 | A | 0.2754 | 4.553147 4.540479 4.269769 -0.074434 0.002473 -0.013178 | 4.552487 4.539769 4.268726 -0.074740 0.002464 -0.013218 |
| 227.9 | A | 0.2677 | 4.553322 4.540704 4.269697 -0.074453 0.002519 -0.013046 | 4.552247 4.539633 4.268846 -0.074796 0.002289 -0.013260 |
| 240.6 | A | 0.3060 | 4.552374 4.539559 4.268895 -0.074852 0.002210 -0.013487 | 4.553350 4.540926 4.269807 -0.074374 0.002640 -0.012882 |
| 264.9 | A | 0.2767 | 4.551571 4.539262 4.268444 -0.074735 0.002030 -0.013562 | 4.554033 4.541000 4.270030 -0.074434 0.002899 -0.012660 |
| 272.1 | A | 0.2624 | 4.551198 4.538501 4.267908 -0.075368 0.001892 -0.013877 | 4.554507 4.541964 4.270798 -0.073795 0.002984 -0.012421 |
| 298.4 | A | 0.3126 | 4.554021 4.541160 4.270649 -0.074042 0.001887 -0.013830 | 4.551581 4.539099 4.267963 -0.075142 0.002906 -0.012578 |
| 303.3 | A | 0.3188 | 4.552342 4.539662 4.268765 -0.074831 0.002487 -0.013017 | 4.553321 4.540612 4.269911 -0.074440 0.002325 -0.013371 |

The mean of a mode's two senses misses the relaxed cell's ε∞ by up to 0.106. Some may also be the change of ε∞ in second order. What the two senses share cancels in their difference.

So the Raman tensors, in Å²/√amu, are as follows, with one for each partner of a degenerate mode.

| cm⁻¹ | Symmetry | xx | yy | zz | yz | xz | xy |
| --- | --- | --- | --- | --- | --- | --- | --- |
| 12.3 | A | -0.087 | -0.047 | -0.076 | 0.023 | 0.392 | 0.069 |
| 15.3 | A | -0.017 | 0.012 | 0.033 | 0.019 | 0.052 | 0.022 |
| 18.0 | A | -0.020 | -0.002 | -0.009 | 0.008 | 0.006 | 0.012 |
| 19.3 | A | -0.031 | -0.021 | 0.030 | -0.032 | -0.021 | -0.010 |
| 21.1 | A | 0.011 | 0.029 | -0.077 | -0.013 | 0.062 | 0.050 |
| 22.6 | A | -0.006 | -0.002 | 0.041 | 0.040 | 0.014 | 0.007 |
| 23.6 | A | -0.038 | 0.055 | 0.015 | 0.005 | -0.005 | 0.036 |
| 24.4 | A | -0.036 | 0.055 | 0.034 | 0.000 | 0.008 | 0.027 |
| 24.6 | A | 0.021 | -0.029 | -0.009 | -0.027 | -0.026 | -0.065 |
| 25.0 | A | -0.011 | 0.014 | 0.016 | -0.048 | -0.037 | -0.003 |
| 25.6 | A | 0.078 | -0.044 | -0.044 | -0.013 | 0.003 | -0.016 |
| 26.3 | A | -0.027 | -0.039 | 0.040 | 0.026 | 0.049 | 0.013 |
| 26.5 | A | 0.009 | 0.031 | -0.034 | 0.019 | 0.025 | 0.027 |
| 28.0 | A | -0.065 | 0.009 | 0.021 | 0.017 | -0.001 | 0.109 |
| 28.7 | A | -0.019 | 0.110 | -0.019 | -0.043 | 0.036 | -0.088 |
| 28.9 | A | -0.103 | 0.020 | 0.032 | -0.030 | 0.003 | -0.026 |
| 29.7 | A | -0.022 | 0.186 | -0.125 | -0.172 | 0.019 | 0.039 |
| 30.0 | A | -0.295 | 0.582 | -0.445 | -0.330 | -0.037 | 0.036 |
| 30.4 | A | -0.100 | 0.185 | -0.162 | 0.069 | -0.057 | -0.002 |
| 31.6 | A | 0.038 | 0.002 | -0.097 | -0.075 | 0.043 | 0.003 |
| 32.2 | A | -0.073 | 0.099 | -0.052 | -0.004 | 0.190 | 0.257 |
| 32.9 | A | -0.053 | 0.029 | 0.007 | -0.038 | -0.016 | -0.157 |
| 34.0 | A | -0.157 | -0.091 | 0.295 | 0.049 | -0.249 | -0.325 |
| 34.9 | A | -0.335 | 0.172 | 0.143 | -0.077 | -0.079 | -0.142 |
| 35.4 | A | -0.470 | 0.270 | 0.340 | -0.378 | -0.086 | -0.247 |
| 35.9 | A | 0.010 | -0.058 | 0.069 | -0.042 | -0.025 | -0.028 |
| 36.8 | A | 0.366 | -0.057 | -0.113 | 0.172 | -0.441 | -0.441 |
| 37.9 | A | 0.082 | 0.060 | -0.016 | -0.035 | -0.157 | -0.274 |
| 38.2 | A | -0.388 | 0.026 | 0.095 | 0.033 | 0.271 | 0.367 |
| 38.8 | A | -0.230 | -0.180 | 0.103 | 0.037 | 0.491 | 0.593 |
| 39.3 | A | -0.235 | -0.103 | 0.292 | 0.035 | -0.322 | -0.450 |
| 39.5 | A | -0.274 | -0.044 | 0.082 | -0.006 | 0.054 | 0.233 |
| 40.4 | A | -0.611 | -0.271 | 0.449 | 0.076 | 0.046 | 0.074 |
| 41.6 | A | -0.060 | -0.006 | -0.070 | -0.037 | 0.048 | -0.049 |
| 41.9 | A | 0.206 | 0.037 | -0.007 | 0.034 | 0.072 | -0.099 |
| 42.0 | A | -0.023 | 0.060 | -0.019 | 0.031 | -0.007 | 0.067 |
| 42.6 | A | 0.306 | -0.022 | -0.011 | 0.081 | 0.066 | -0.381 |
| 43.6 | A | 0.156 | 0.103 | -0.204 | 0.028 | 0.094 | 0.055 |
| 43.8 | A | -0.014 | 0.051 | 0.011 | 0.037 | -0.034 | -0.083 |
| 45.3 | A | 0.161 | 0.189 | -0.267 | 0.093 | 0.122 | -0.003 |
| 46.0 | A | -0.120 | -0.083 | 0.140 | -0.031 | -0.029 | -0.084 |
| 47.9 | A | 0.057 | -0.139 | 0.045 | -0.052 | -0.138 | 0.211 |
| 48.5 | A | 0.015 | 0.086 | -0.077 | -0.017 | 0.149 | -0.191 |
| 49.2 | A | -0.110 | 0.122 | -0.012 | 0.092 | 0.117 | -0.345 |
| 50.5 | A | -0.020 | 0.138 | -0.054 | -0.001 | 0.132 | -0.300 |
| 50.8 | A | -0.060 | 0.011 | -0.032 | 0.024 | 0.115 | -0.156 |
| 50.9 | A | -0.079 | 0.072 | 0.051 | -0.043 | 0.013 | -0.023 |
| 51.9 | A | -0.143 | 0.088 | 0.078 | -0.075 | -0.117 | 0.221 |
| 52.8 | A | -0.224 | 0.252 | 0.019 | 0.023 | 0.327 | -0.708 |
| 52.9 | A | 0.155 | -0.210 | 0.003 | 0.052 | -0.178 | 0.175 |
| 54.2 | A | -0.097 | -0.009 | 0.111 | -0.057 | 0.107 | 0.024 |
| 54.5 | A | -0.326 | 0.116 | 0.112 | -0.091 | -0.061 | -0.027 |
| 54.9 | A | 0.262 | -0.102 | -0.088 | 0.042 | -0.058 | 0.041 |
| 55.2 | A | 0.746 | -0.329 | -0.171 | 0.220 | 0.137 | -0.172 |
| 55.8 | A | 0.160 | -0.022 | -0.120 | 0.057 | 0.086 | 0.101 |
| 56.9 | A | 0.096 | -0.004 | -0.062 | 0.051 | -0.089 | 0.578 |
| 58.0 | A | 0.126 | -0.052 | -0.020 | 0.102 | 0.357 | -0.501 |
| 58.5 | A | -0.021 | -0.065 | -0.018 | -0.024 | -0.177 | 0.448 |
| 59.1 | A | 0.058 | -0.090 | -0.029 | 0.030 | -0.318 | 0.266 |
| 59.4 | A | -0.010 | -0.019 | 0.008 | 0.027 | -0.448 | 0.387 |
| 60.4 | A | -0.276 | 0.148 | 0.162 | 0.004 | 0.165 | -0.358 |
| 61.1 | A | 0.178 | -0.171 | -0.006 | -0.008 | 0.094 | 0.013 |
| 61.6 | A | 0.000 | -0.026 | -0.001 | 0.020 | 0.029 | -0.080 |
| 65.0 | A | 0.096 | -0.131 | -0.102 | 0.149 | -0.004 | 0.059 |
| 65.4 | A | -0.109 | 0.100 | 0.041 | -0.133 | -0.021 | -0.185 |
| 65.7 | A | 0.112 | -0.144 | -0.033 | 0.067 | 0.034 | 0.417 |
| 67.0 | A | 0.312 | -0.214 | -0.102 | 0.084 | 0.007 | -0.207 |
| 67.5 | A | 0.111 | -0.045 | -0.047 | 0.004 | 0.045 | -0.167 |
| 68.2 | A | -0.692 | 0.427 | 0.193 | -0.220 | 0.106 | -0.073 |
| 70.3 | A | 0.223 | -0.256 | -0.139 | 0.107 | 0.174 | -0.205 |
| 71.6 | A | 0.059 | 0.069 | 0.042 | -0.071 | -0.065 | -0.048 |
| 72.3 | A | 0.114 | 0.350 | 0.168 | -0.177 | -0.246 | -0.099 |
| 74.5 | A | 0.018 | -0.484 | -0.051 | 0.147 | -0.096 | 0.199 |
| 74.7 | A | -0.202 | 0.019 | 0.101 | 0.017 | 0.057 | 0.027 |
| 76.4 | A | -0.161 | 0.086 | 0.000 | 0.098 | 0.001 | 0.084 |
| 77.2 | A | -0.144 | -0.049 | 0.007 | 0.035 | 0.044 | 0.100 |
| 77.7 | A | -0.100 | 0.013 | -0.052 | 0.055 | -0.058 | 0.098 |
| 79.6 | A | -0.304 | 0.002 | 0.143 | 0.064 | 0.078 | 0.040 |
| 81.0 | A | -0.047 | -0.018 | 0.110 | 0.046 | -0.080 | 0.003 |
| 82.7 | A | 0.323 | -0.022 | -0.170 | 0.036 | 0.338 | -0.025 |
| 84.1 | A | -0.057 | -0.018 | 0.127 | 0.010 | 0.118 | 0.034 |
| 85.8 | A | -0.578 | 0.318 | 0.206 | -0.004 | -0.126 | 0.182 |
| 87.5 | A | 1.570 | -0.894 | -0.723 | -0.114 | -0.007 | 0.198 |
| 89.6 | A | -0.231 | 0.136 | 0.051 | -0.042 | -0.004 | -0.201 |
| 89.9 | A | 0.099 | -0.151 | 0.041 | -0.125 | -0.228 | 0.581 |
| 90.2 | A | 0.664 | -0.359 | -0.348 | -0.062 | -0.024 | 0.334 |
| 91.2 | A | 0.480 | -0.219 | -0.331 | 0.046 | 0.179 | -0.467 |
| 93.2 | A | -0.231 | -0.157 | 0.302 | -0.059 | -0.177 | -0.054 |
| 93.8 | A | -0.009 | -0.043 | 0.161 | -0.120 | 0.269 | 0.032 |
| 94.3 | A | 0.097 | -0.147 | 0.044 | 0.108 | 0.244 | 0.039 |
| 96.2 | A | -0.364 | 0.280 | 0.164 | -0.333 | 0.029 | -0.093 |
| 96.9 | A | 0.227 | -0.179 | 0.014 | 0.236 | -0.039 | 0.137 |
| 98.1 | A | 0.029 | 0.234 | -0.159 | -0.291 | 0.024 | 0.074 |
| 99.7 | A | 0.273 | 0.264 | -0.540 | 0.299 | 0.190 | 0.393 |
| 101.2 | A | -1.336 | 0.341 | 0.156 | -0.932 | -0.111 | -0.173 |
| 101.5 | A | 0.243 | -0.431 | 0.323 | -0.214 | 0.618 | -0.119 |
| 103.8 | A | 0.261 | 0.097 | -0.123 | 0.233 | 0.242 | 0.165 |
| 104.3 | A | 0.759 | -0.073 | -0.276 | 0.370 | -1.309 | 0.010 |
| 105.3 | A | 1.437 | -1.302 | 0.319 | 0.792 | -1.082 | -0.363 |
| 106.7 | A | 0.041 | -0.035 | 0.187 | 0.194 | -0.240 | -0.325 |
| 108.2 | A | 0.445 | -0.652 | 0.342 | 0.212 | -0.629 | -0.966 |
| 109.4 | A | 0.649 | -0.350 | 0.233 | 0.402 | -0.510 | -1.389 |
| 110.6 | A | -1.133 | 0.632 | -0.372 | -0.069 | 0.309 | 0.215 |
| 112.5 | A | 0.133 | -0.022 | -0.056 | 0.218 | 0.023 | -0.178 |
| 114.0 | A | -0.121 | 0.173 | -0.052 | 0.220 | -0.002 | 0.135 |
| 114.5 | A | -0.713 | -0.612 | 0.627 | 0.210 | -0.155 | 0.635 |
| 116.1 | A | -0.357 | -0.013 | 0.144 | 0.469 | -0.025 | -0.183 |
| 116.4 | A | 1.112 | -0.525 | -0.271 | 0.792 | 0.503 | 0.081 |
| 119.0 | A | 0.433 | 0.113 | -0.266 | -0.486 | -0.146 | -0.206 |
| 120.1 | A | 0.207 | 0.067 | -0.029 | 0.046 | 0.094 | -0.006 |
| 121.9 | A | 0.411 | 0.368 | -0.319 | -0.654 | -0.183 | -0.188 |
| 122.4 | A | -1.504 | -0.329 | 1.177 | 0.154 | -0.143 | 0.241 |
| 123.3 | A | 0.215 | -0.684 | -0.550 | 1.052 | 0.729 | 0.860 |
| 125.2 | A | -0.966 | 0.032 | -0.692 | 0.090 | -0.055 | -0.049 |
| 125.3 | A | -0.788 | -0.578 | 0.760 | 0.480 | 0.198 | 0.528 |
| 127.1 | A | 0.413 | 0.219 | -0.108 | -0.271 | -0.043 | -0.119 |
| 129.3 | A | -0.526 | -0.415 | 0.118 | 0.190 | 0.670 | 0.580 |
| 131.7 | A | -1.159 | -0.402 | -0.036 | 0.704 | 0.479 | 0.566 |
| 134.5 | A | 0.266 | 0.773 | 0.434 | -0.123 | 0.089 | 0.010 |
| 134.9 | A | -0.552 | -0.202 | -0.060 | 0.010 | -0.189 | 0.037 |
| 139.5 | A | -0.424 | -1.014 | 0.487 | 0.524 | 0.609 | 0.788 |
| 142.9 | A | -0.427 | -0.616 | -0.094 | -0.082 | -0.019 | -0.011 |
| 144.3 | A | -0.763 | -0.951 | -0.164 | 0.283 | -0.285 | -0.312 |
| 147.1 | A | -1.130 | -0.614 | 1.148 | 0.136 | -0.518 | -0.423 |
| 163.4 | A | -0.195 | 0.088 | -0.657 | -0.126 | 0.338 | 0.318 |
| 165.8 | A | -3.237 | -2.620 | -1.956 | -0.376 | -0.178 | -0.272 |
| 182.1 | A | -1.495 | -1.158 | -1.059 | -0.135 | -0.091 | -0.220 |
| 185.1 | A | 1.149 | 0.848 | 0.672 | 0.157 | 0.044 | 0.028 |
| 187.5 | A | -2.247 | -1.659 | -1.309 | -0.291 | -0.129 | -0.259 |
| 193.8 | A | 0.337 | 0.224 | 0.229 | 0.051 | 0.070 | -0.013 |
| 196.2 | A | -1.282 | -0.755 | -1.031 | -0.087 | 0.052 | 0.251 |
| 201.9 | A | -1.202 | -0.804 | -0.998 | -0.109 | 0.032 | 0.273 |
| 205.1 | A | 1.404 | 1.084 | 1.003 | 0.110 | 0.082 | -0.225 |
| 221.4 | A | 0.369 | 0.220 | 0.254 | -0.021 | -0.043 | -0.107 |
| 225.7 | A | 0.144 | 0.155 | 0.228 | 0.067 | 0.002 | 0.009 |
| 227.9 | A | 0.241 | 0.240 | 0.191 | 0.077 | 0.052 | 0.048 |
| 240.6 | A | -0.192 | -0.269 | -0.179 | -0.094 | -0.084 | -0.119 |
| 264.9 | A | -0.535 | -0.377 | -0.344 | -0.066 | -0.189 | -0.196 |
| 272.1 | A | -0.758 | -0.793 | -0.662 | -0.360 | -0.250 | -0.334 |
| 298.4 | A | 0.469 | 0.396 | 0.516 | 0.211 | -0.196 | -0.241 |
| 303.3 | A | -0.185 | -0.179 | -0.216 | -0.074 | 0.031 | 0.067 |

#### The lines of a powder

A powder sees only a tensor's mean a and its anisotropy γ, summed in squares over any partners. The activity, here for each primitive cell, is 45a² + 7γ², and the depolarisation ratio is 3γ²/(45a² + 4γ²), which is 0.75 unless the mode keeps the whole symmetry. For the strongest line, at 12 cm⁻¹ (A), a² = 0.0049 and γ² = 0.4792 Å⁴/amu, so 45a² + 7γ² = 3.58. A line's area is the activity times (ν₀ − ν)⁴ (n + 1)/ν, where ν₀ is the laser's 18,797 cm⁻¹ and n is the mode's occupation, here 16.445 at 300 K. These modes include polar ones. Light that is sent straight back makes a wave along its own path, whose field mixes those modes and moves some of their scattering to other frequencies. So the waves were found for 300 directions, and each one's scattering was shared among the modes that it is made of, with a weight of 1/(1 + (Δ/15 cm⁻¹)⁴) for its distance Δ from each. That usually lowers a polar line's activity, and mixing can raise it. The depolarisation ratios are those of the plain tensors. For this line the activity that is seen becomes 3.58. As the share of the light that is sent straight back, this line's is 244 × 10⁻⁹ per cm and steradian.

| cm⁻¹ | Symmetry | a² | γ² | Activity (Å⁴/amu) | Activity seen | Depolarisation | Area (strongest = 100) | Kinetic energy and motion |
| --- | --- | --- | --- | --- | --- | --- | --- | --- |
| 12.3 | A | 0.0049 | 0.479 | 3.58 | 3.58 | 0.67 | 100.0 | Tl 80%, Br 19% |
| 15.3 | A | 0.0001 | 0.0127 | 0.0925 | 0.0905 | 0.70 | 1.6 | Tl 81%, Br 18% |
| 18.0 | A | 0.0001 | 0.0009 | 0.0113 | 0.0109 | 0.33 | 0.1 | Tl 86% |
| 19.3 | A | 0.0001 | 0.0081 | 0.0588 | 0.0564 | 0.70 | 0.7 | Tl 77%, Br 20% |
| 21.1 | A | 0.0001 | 0.0290 | 0.210 | 0.196 | 0.71 | 1.9 | Tl 82%, Br 16% |
| 22.6 | A | 0.0001 | 0.0076 | 0.0589 | 0.0595 | 0.63 | 0.5 | Tl 63%, Br 31% |
| 23.6 | A | 0.0001 | 0.0106 | 0.0793 | 0.0806 | 0.67 | 0.6 | Tl 87% |
| 24.4 | A | 0.0003 | 0.0091 | 0.0778 | 0.0728 | 0.54 | 0.5 | Tl 91% |
| 24.6 | A | 0 | 0.0187 | 0.133 | 0.155 | 0.73 | 1.1 | Tl 86% |
| 25.0 | A | 0 | 0.0116 | 0.0830 | 0.0923 | 0.72 | 0.6 | Tl 89% |
| 25.6 | A | 0 | 0.0162 | 0.114 | 0.109 | 0.74 | 0.7 | Tl 90% |
| 26.3 | A | 0.0001 | 0.0150 | 0.109 | 0.108 | 0.71 | 0.7 | Tl 79%, Br 18% |
| 26.5 | A | 0 | 0.0083 | 0.0584 | 0.0524 | 0.75 | 0.3 | Tl 92% |
| 28.0 | A | 0.0001 | 0.0429 | 0.306 | 0.311 | 0.72 | 1.7 | Tl 90% |
| 28.7 | A | 0.0006 | 0.0496 | 0.373 | 0.372 | 0.66 | 2.0 | Tl 88% |
| 28.9 | A | 0.0003 | 0.0215 | 0.164 | 0.171 | 0.65 | 0.9 | Tl 81%, Br 16% |
| 29.7 | A | 0.0002 | 0.169 | 1.19 | 1.14 | 0.74 | 5.7 | Tl 86% |
| 30.0 | A | 0.0028 | 1.26 | 8.93 | 9.07 | 0.73 | 44.3 | Tl 83%, Br 16% |
| 30.4 | A | 0.0007 | 0.127 | 0.920 | 0.948 | 0.71 | 4.5 | Tl 89% |
| 31.6 | A | 0.0004 | 0.0372 | 0.277 | 0.278 | 0.68 | 1.2 | Tl 93% |
| 32.2 | A | 0.0001 | 0.333 | 2.34 | 2.10 | 0.75 | 9.0 | Tl 73%, Br 22% |
| 32.9 | A | 0 | 0.0843 | 0.591 | 0.839 | 0.75 | 3.4 | Tl 76%, Br 19% |
| 34.0 | A | 0.0002 | 0.690 | 4.84 | 4.70 | 0.75 | 18.0 | Tl 84%, Br 15% |
| 34.9 | A | 0 | 0.340 | 2.38 | 2.40 | 0.75 | 8.8 | Tl 87% |
| 35.4 | A | 0.0022 | 1.24 | 8.77 | 8.76 | 0.74 | 31.2 | Tl 89% |
| 35.9 | A | 0 | 0.0215 | 0.153 | 0.155 | 0.73 | 0.5 | Tl 91% |
| 36.8 | A | 0.0043 | 1.46 | 10.4 | 10.4 | 0.73 | 34.2 | Tl 91% |
| 37.9 | A | 0.0018 | 0.311 | 2.26 | 2.26 | 0.70 | 7.0 | Tl 87% |
| 38.2 | A | 0.0079 | 0.831 | 6.17 | 6.18 | 0.68 | 19.0 | Tl 89% |
| 38.8 | A | 0.0105 | 1.88 | 13.6 | 13.6 | 0.71 | 40.5 | Tl 93% |
| 39.3 | A | 0.0002 | 1.15 | 8.04 | 8.00 | 0.75 | 23.2 | Tl 89% |
| 39.5 | A | 0.0063 | 0.269 | 2.17 | 2.63 | 0.59 | 7.6 | Tl 72%, Br 24% |
| 40.4 | A | 0.0207 | 0.919 | 7.36 | 6.68 | 0.60 | 18.4 | Tl 91% |
| 41.6 | A | 0.0020 | 0.0216 | 0.243 | 0.891 | 0.36 | 2.3 | Br 62%, Tl 37% |
| 41.9 | A | 0.0062 | 0.0861 | 0.884 | 0.810 | 0.41 | 2.1 | Tl 73%, Br 24% |
| 42.0 | A | 0 | 0.0231 | 0.163 | 0.576 | 0.74 | 1.5 | Tl 54%, Br 45% |
| 42.6 | A | 0.0083 | 0.573 | 4.38 | 3.56 | 0.64 | 8.9 | Tl 73%, Br 26% |
| 43.6 | A | 0.0003 | 0.151 | 1.07 | 0.925 | 0.73 | 2.2 | Tl 84% |
| 43.8 | A | 0.0003 | 0.0316 | 0.233 | 0.290 | 0.68 | 0.7 | Tl 86% |
| 45.3 | A | 0.0008 | 0.266 | 1.90 | 1.93 | 0.73 | 4.3 | Tl 73%, Br 25% |
| 46.0 | A | 0.0004 | 0.0860 | 0.622 | 0.594 | 0.71 | 1.3 | Tl 76%, Br 21% |
| 47.9 | A | 0.0001 | 0.235 | 1.65 | 1.60 | 0.74 | 3.2 | Tl 58%, Br 39% |
| 48.5 | A | 0.0001 | 0.197 | 1.38 | 1.38 | 0.75 | 2.7 | Br 50%, Tl 47% |
| 49.2 | A | 0 | 0.463 | 3.24 | 3.89 | 0.75 | 7.4 | Tl 62%, Br 34% |
| 50.5 | A | 0.0005 | 0.353 | 2.49 | 1.81 | 0.74 | 3.3 | Tl 61%, Br 37% |
| 50.8 | A | 0.0007 | 0.118 | 0.859 | 1.50 | 0.70 | 2.7 | Br 49%, Tl 46% |
| 50.9 | A | 0.0002 | 0.0275 | 0.202 | 0.815 | 0.69 | 1.4 | Tl 60%, Br 38% |
| 51.9 | A | 0.0001 | 0.256 | 1.79 | 1.97 | 0.75 | 3.4 | Br 56%, Tl 40% |
| 52.8 | A | 0.0002 | 2.00 | 14.0 | 10.0 | 0.75 | 16.6 | Tl 51%, Br 46% |
| 52.9 | A | 0.0003 | 0.295 | 2.08 | 4.19 | 0.74 | 6.9 | Br 60%, Tl 38% |
| 54.2 | A | 0 | 0.0785 | 0.550 | 1.36 | 0.75 | 2.1 | Tl 48%, Br 47% |
| 54.5 | A | 0.0011 | 0.231 | 1.67 | 1.65 | 0.71 | 2.6 | Br 60%, Tl 30% |
| 54.9 | A | 0.0006 | 0.149 | 1.07 | 1.91 | 0.72 | 2.9 | Tl 48%, Br 48% |
| 55.2 | A | 0.0067 | 1.30 | 9.41 | 8.19 | 0.71 | 12.4 | Br 71%, Tl 26% |
| 55.8 | A | 0 | 0.123 | 0.861 | 1.92 | 0.75 | 2.9 | Tl 51%, Br 45% |
| 56.9 | A | 0.0001 | 1.05 | 7.38 | 7.17 | 0.75 | 10.3 | Br 72%, Tl 25% |
| 58.0 | A | 0.0003 | 1.19 | 8.37 | 6.76 | 0.75 | 9.4 | Br 71%, Tl 23% |
| 58.5 | A | 0.0012 | 0.701 | 4.96 | 5.62 | 0.74 | 7.7 | Br 65%, Tl 29% |
| 59.1 | A | 0.0004 | 0.536 | 3.77 | 5.61 | 0.74 | 7.5 | Br 68%, Tl 25% |
| 59.4 | A | 0.0001 | 1.05 | 7.37 | 5.98 | 0.75 | 7.9 | Br 59%, Tl 37% |
| 60.4 | A | 0.0001 | 0.651 | 4.57 | 3.84 | 0.75 | 4.9 | Br 60%, Tl 29% |
| 61.1 | A | 0 | 0.119 | 0.834 | 0.914 | 0.75 | 1.1 | Br 66%, Tl 27% |
| 61.6 | A | 0.0001 | 0.0235 | 0.168 | 0.475 | 0.72 | 0.6 | Br 57%, Tl 31% |
| 65.0 | A | 0.0021 | 0.123 | 0.951 | 1.16 | 0.63 | 1.3 | Br 52%, Tl 40% |
| 65.4 | A | 0.0001 | 0.192 | 1.35 | 1.06 | 0.75 | 1.2 | Br 64%, Tl 23% |
| 65.7 | A | 0.0005 | 0.588 | 4.13 | 4.11 | 0.74 | 4.5 | Br 63%, Tl 32% |
| 67.0 | A | 0 | 0.380 | 2.66 | 2.72 | 0.75 | 2.9 | Br 67%, Tl 18% |
| 67.5 | A | 0 | 0.115 | 0.806 | 0.825 | 0.75 | 0.9 | Br 56%, Tl 39% |
| 68.2 | A | 0.0006 | 1.24 | 8.72 | 8.73 | 0.75 | 8.9 | Br 75% |
| 70.3 | A | 0.0033 | 0.438 | 3.21 | 2.85 | 0.69 | 2.8 | Br 83% |
| 71.6 | A | 0.0032 | 0.0351 | 0.390 | 0.466 | 0.37 | 0.4 | Br 81%, Tl 17% |
| 72.3 | A | 0.0445 | 0.352 | 4.46 | 3.87 | 0.31 | 3.6 | Br 85% |
| 74.5 | A | 0.0297 | 0.434 | 4.38 | 4.08 | 0.42 | 3.5 | Br 83% |
| 74.7 | A | 0.0007 | 0.0862 | 0.637 | 1.08 | 0.68 | 0.9 | Br 79% |
| 76.4 | A | 0.0006 | 0.0968 | 0.705 | 0.776 | 0.70 | 0.6 | Br 89% |
| 77.2 | A | 0.0038 | 0.0573 | 0.574 | 0.715 | 0.43 | 0.6 | Br 85% |
| 77.7 | A | 0.0021 | 0.0574 | 0.497 | 0.937 | 0.53 | 0.8 | Br 87% |
| 79.6 | A | 0.0028 | 0.192 | 1.47 | 1.50 | 0.65 | 1.2 | Br 90% |
| 81.0 | A | 0.0002 | 0.0465 | 0.335 | 0.937 | 0.71 | 0.7 | Br 90% |
| 82.7 | A | 0.0019 | 0.540 | 3.87 | 2.77 | 0.72 | 2.0 | Br 82% |
| 84.1 | A | 0.0003 | 0.0737 | 0.529 | 0.946 | 0.72 | 0.7 | Br 90% |
| 85.8 | A | 0.0003 | 0.862 | 6.05 | 7.75 | 0.75 | 5.2 | Br 85% |
| 87.5 | A | 0.0002 | 5.83 | 40.8 | 37.2 | 0.75 | 24.0 | Br 79% |
| 89.6 | A | 0.0002 | 0.238 | 1.68 | 4.42 | 0.74 | 2.7 | Br 87% |
| 89.9 | A | 0 | 1.27 | 8.87 | 10.9 | 0.75 | 6.7 | Br 93% |
| 90.2 | A | 0.0002 | 1.38 | 9.69 | 8.24 | 0.75 | 5.0 | Br 90% |
| 91.2 | A | 0.0005 | 1.34 | 9.39 | 7.37 | 0.75 | 4.4 | Br 91% |
| 93.2 | A | 0.0008 | 0.364 | 2.58 | 2.80 | 0.73 | 1.6 | Br 86% |
| 93.8 | A | 0.0013 | 0.298 | 2.15 | 2.41 | 0.71 | 1.4 | Br 91% |
| 94.3 | A | 0 | 0.268 | 1.88 | 1.66 | 0.75 | 0.9 | Br 91% |
| 96.2 | A | 0.0007 | 0.714 | 5.03 | 4.51 | 0.74 | 2.5 | Br 89% |
| 96.9 | A | 0.0004 | 0.352 | 2.48 | 2.50 | 0.74 | 1.3 | Br 85% |
| 98.1 | A | 0.0012 | 0.389 | 2.77 | 3.32 | 0.72 | 1.7 | Br 89% |
| 99.7 | A | 0 | 1.49 | 10.4 | 14.8 | 0.75 | 7.6 | Br 93% |
| 101.2 | A | 0.0783 | 5.27 | 40.4 | 33.6 | 0.64 | 16.7 | Br 94% |
| 101.5 | A | 0.0020 | 1.84 | 13.0 | 16.7 | 0.74 | 8.3 | Br 92% |
| 103.8 | A | 0.0061 | 0.533 | 4.01 | 17.0 | 0.66 | 8.1 | Br 90% |
| 104.3 | A | 0.0186 | 6.46 | 46.0 | 43.1 | 0.73 | 20.3 | Br 90% |
| 105.3 | A | 0.0229 | 11.5 | 81.4 | 63.3 | 0.73 | 29.3 | Br 91% |
| 106.7 | A | 0.0041 | 0.641 | 4.67 | 10.1 | 0.70 | 4.6 | Br 95% |
| 108.2 | A | 0.0020 | 5.22 | 36.6 | 35.9 | 0.75 | 15.9 | Br 92% |
| 109.4 | A | 0.0315 | 7.81 | 56.1 | 53.8 | 0.72 | 23.3 | Br 94% |
| 110.6 | A | 0.0848 | 2.79 | 23.3 | 22.3 | 0.56 | 9.5 | Br 89% |
| 112.5 | A | 0.0003 | 0.270 | 1.91 | 1.95 | 0.74 | 0.8 | Br 92% |
| 114.0 | A | 0 | 0.271 | 1.90 | 2.52 | 0.75 | 1.0 | Br 76%, Cl 16% |
| 114.5 | A | 0.0541 | 3.08 | 24.0 | 23.9 | 0.63 | 9.5 | Br 78%, Cl 19% |
| 116.1 | A | 0.0057 | 0.960 | 6.98 | 15.1 | 0.70 | 5.9 | Br 81% |
| 116.4 | A | 0.0111 | 4.99 | 35.4 | 30.2 | 0.73 | 11.7 | Br 68%, Cl 28% |
| 119.0 | A | 0.0087 | 1.27 | 9.27 | 8.71 | 0.70 | 3.2 | Br 86% |
| 120.1 | A | 0.0067 | 0.0751 | 0.827 | 1.42 | 0.37 | 0.5 | Br 88% |
| 121.9 | A | 0.0234 | 1.99 | 15.0 | 16.6 | 0.66 | 5.9 | Br 79% |
| 122.4 | A | 0.0479 | 5.72 | 42.2 | 41.0 | 0.69 | 14.5 | Br 92% |
| 123.3 | A | 0.115 | 7.84 | 60.1 | 53.7 | 0.64 | 18.8 | Br 92% |
| 125.2 | A | 0.294 | 0.839 | 19.1 | 22.7 | 0.15 | 7.7 | Br 54%, Cl 38% |
| 125.3 | A | 0.0408 | 3.76 | 28.2 | 26.6 | 0.67 | 9.1 | Br 57%, Cl 40% |
| 127.1 | A | 0.0305 | 0.476 | 4.71 | 6.26 | 0.44 | 2.1 | Br 86% |
| 129.3 | A | 0.0753 | 2.82 | 23.1 | 19.6 | 0.58 | 6.3 | Br 71%, Cl 28% |
| 131.7 | A | 0.283 | 4.12 | 41.6 | 43.7 | 0.42 | 13.6 | Br 61%, Cl 32% |
| 134.5 | A | 0.241 | 0.269 | 12.7 | 10.8 | 0.07 | 3.2 | Cl 54%, Br 42% |
| 134.9 | A | 0.0736 | 0.304 | 5.44 | 7.68 | 0.20 | 2.3 | Cl 62%, Br 35% |
| 139.5 | A | 0.100 | 5.51 | 43.1 | 43.0 | 0.62 | 12.1 | Cl 52%, Br 45% |
| 142.9 | A | 0.143 | 0.231 | 8.08 | 9.69 | 0.09 | 2.6 | Br 63%, Cl 33% |
| 144.3 | A | 0.392 | 1.28 | 26.6 | 23.7 | 0.17 | 6.3 | Cl 49%, Br 48% |
| 147.1 | A | 0.0396 | 5.68 | 41.5 | 40.4 | 0.70 | 10.4 | Cl 70%, Br 28% |
| 163.4 | A | 0.0649 | 1.12 | 10.7 | 11.3 | 0.45 | 2.4 | Cl 46%, Br 32%, Sc 21% |
| 165.8 | A | 6.78 | 1.97 | 319 | 319 | 0.02 | 66.9 | Br 96% |
| 182.1 | A | 1.53 | 0.381 | 71.6 | 84.2 | 0.02 | 15.1 | Fe 63%, Br 30% |
| 185.1 | A | 0.791 | 0.256 | 37.4 | 45.8 | 0.02 | 8.0 | Fe 70%, Br 25% |
| 187.5 | A | 3.02 | 1.18 | 144 | 124 | 0.03 | 21.1 | Fe 43%, Br 40% |
| 193.8 | A | 0.0693 | 0.0351 | 3.36 | 19.7 | 0.03 | 3.2 | Fe 75%, Br 22% |
| 196.2 | A | 1.05 | 0.428 | 50.0 | 42.1 | 0.03 | 6.7 | Br 44%, Cl 30%, Sc 20% |
| 201.9 | A | 1.00 | 0.380 | 47.8 | 34.0 | 0.02 | 5.1 | Fe 49%, Br 29% |
| 205.1 | A | 1.35 | 0.343 | 63.3 | 63.8 | 0.02 | 9.4 | Br 33%, Cl 26%, Fe 24% |
| 221.4 | A | 0.0788 | 0.0595 | 3.96 | 3.65 | 0.05 | 0.5 | Fe 67%, Br 23% |
| 225.7 | A | 0.0308 | 0.0198 | 1.53 | 2.15 | 0.04 | 0.3 | Sc 78%, Br 17% |
| 227.9 | A | 0.0503 | 0.0352 | 2.51 | 2.55 | 0.04 | 0.3 | Sc 82%, Br 16% |
| 240.6 | A | 0.0454 | 0.0972 | 2.72 | 2.25 | 0.12 | 0.3 | Sc 73%, Br 18% |
| 264.9 | A | 0.175 | 0.266 | 9.75 | 10.3 | 0.09 | 1.0 | Sc 53%, Cl 42%; stretches Sc–Cl |
| 272.1 | A | 0.544 | 0.925 | 31.0 | 31.2 | 0.10 | 2.9 | Cl 50%, Fe 40%; stretches Fe–Cl |
| 298.4 | A | 0.212 | 0.434 | 12.6 | 8.47 | 0.12 | 0.7 | Sc 54%, Cl 43%; stretches Sc–Cl |
| 303.3 | A | 0.0373 | 0.0337 | 1.92 | 2.89 | 0.06 | 0.2 | Sc 54%, Cl 44%; stretches Sc–Cl |

The Raman tensors are static ones, which hold for a laser well below the crystal's electronic transitions. On its k-mesh, r²SCAN+rVV10+U gives a gap of 1.28 eV and a smallest direct gap of 1.32 eV. The HSE06 run for the field gives a gap of 2.00 eV on its own mesh. The laser's 2.33 eV is above every gap calculated here, so the crystal is likely to absorb the light and scatter it resonantly.

These gaps are only a guide to where absorption starts, since semilocal functionals tend to make gaps too small, a k-mesh can miss the band edges, and excitons are left out. The modes' frequencies and symmetries don't depend on the laser, but the strengths are those of scattering far from resonance, and a spectrum measured with this laser may have different ones.

A band gap doesn't give the energies of any transitions within the d shell of Fe, which can lie below it. One near the laser's energy could change the lines' strengths.

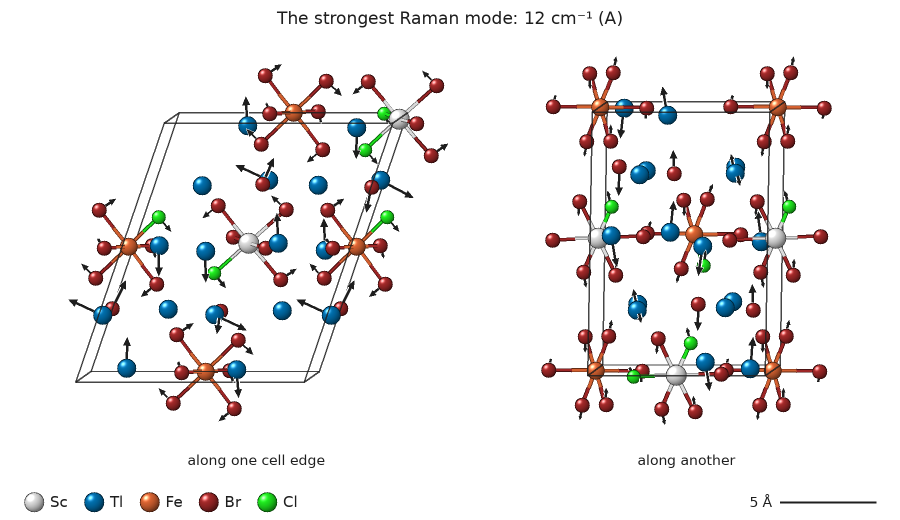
The strongest Raman mode of ordering F2-121 (P1), at 12 cm⁻¹ (A). Its kinetic energy and motion: Tl 80%, Br 19%. The arrows give the atoms' displacements, much enlarged and seen along two edges of the cell. Those under 15% of the largest are left out.

With each line a Lorentzian of 6 cm⁻¹, an assumed width, the spectrum's peaks are as follows, in % of the tallest.

| cm⁻¹ | Height |
| --- | --- |
| 12 | 59.1 |
| 38 | 100.0 |
| 55 | 43.2 |
| 66 | 19.2 |
| 88 | 27.6 |
| 105 | 52.8 |
| 115 | 29.7 |
| 123 | 35.7 |
| 140 | 14.2 |
| 144 | 13.0 |
| 166 | 39.3 |
| 187 | 18.8 |
| 195 | 8.7 |
| 204 | 8.3 |
| 221 | 1.2 |
| 240 | 0.6 |
| 266 | 1.0 |
| 272 | 1.9 |
| 298 | 0.6 |

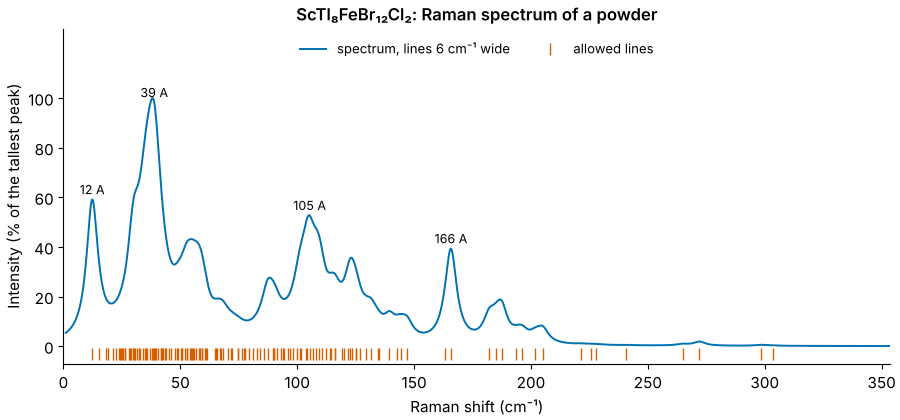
The Stokes Raman spectrum of a powder of ordering F2-121 (P1), for a laser at 532 nm and 300 K, with resonance left out, with an assumed width of 6 cm⁻¹. The ticks mark every real line that symmetry allows.

#### Error bars

Strong modes were repeated from a mesh of 3×2×2, which returned:

| cm⁻¹ | Symmetry | Q | At +Q | At −Q |
| --- | --- | --- | --- | --- |
| 165.8 | A | 0.5518 | 4.598032 4.548128 4.368719 -0.057507 0.003575 -0.015822 | 4.631574 4.573352 4.388932 -0.052331 0.005664 -0.013589 |
| 105.3 | A | 0.6104 | 4.622033 4.553326 4.379697 -0.051235 -0.001308 -0.016771 | 4.605861 4.566824 4.377042 -0.059123 0.010319 -0.012811 |

For the mode at 166 cm⁻¹ (A), the tensor above, which is averaged over the symmetry, has a summed square of 21.66 Å⁴/amu. Times (8πQ/V)², with V = 1510.39 Å³, that is 0.001826 for the change in ε∞. The repeat gives 0.002242, which differs by 23%, rounded up. For the mode at 105 cm⁻¹ (A), the tensor above, which is averaged over the symmetry, has a summed square of 7.723 Å⁴/amu. Times (8πQ/V)², with V = 1510.39 Å³, that is 0.0007967 for the change in ε∞. The repeat gives 0.0008769, which differs by 11%, rounded up. So the strengths aren't converged with the k-points, and may be off by more than this. The order of the strongest lines isn't certain.

The error bars are numerical, and rounded up. They leave out the functional's own error, which is usually the larger, and all effects of temperature.

### Ordering F2-1 (P2_1/c)

#### The Raman tensors

A vibration scatters light if it changes the polarisability. The modes are from r²SCAN+rVV10 with a Hubbard U of 4.15 eV on Fe. Each allowed mode was frozen in, by 0.03 Å for the atom that moves most and in both senses, and ε∞ was calculated for both in HSE06, in our DFT code, on a mesh of 2×2×1 k-points. The slope of the polarisability is V/4π times that of ε∞, and was averaged over the symmetry. This took the place of third-order perturbation theory, whose estimate of its own error was 27% of the largest entry, and so over the 25% that is accepted.

The log of the vibrations tells of the spins and the U.

Our DFT code returned these values of ε∞, as xx, yy, zz, yz, xz and xy, with the normal coordinate Q in Å √amu:

| cm⁻¹ | Symmetry | Q | At +Q | At −Q |
| --- | --- | --- | --- | --- |
| 13.0 | Bg | 1.4820 | 4.557678 4.558931 4.268926 -0.079011 -0.004905 -0.001254 | 4.557694 4.558926 4.268914 -0.079021 0.004394 0.001155 |
| 15.5 | Ag | 1.4670 | 4.557748 4.556661 4.268793 -0.078892 -0.000256 -0.000051 | 4.557631 4.560867 4.268782 -0.078754 -0.000255 -0.000047 |
| 18.0 | Ag | 1.1737 | 4.557525 4.558534 4.269419 -0.078933 -0.000255 -0.000049 | 4.557687 4.559414 4.268002 -0.079035 -0.000256 -0.000049 |
| 24.3 | Ag | 1.0898 | 4.558061 4.555931 4.267250 -0.079471 -0.000257 -0.000052 | 4.557429 4.561531 4.270365 -0.078193 -0.000254 -0.000046 |
| 24.5 | Bg | 1.1007 | 4.557602 4.558869 4.268711 -0.078933 -0.000385 -0.000716 | 4.557605 4.558867 4.268711 -0.078934 -0.000126 0.000618 |
| 26.3 | Bg | 1.0660 | 4.557752 4.558724 4.268740 -0.078823 -0.001262 -0.002003 | 4.557761 4.558717 4.268737 -0.078828 0.000751 0.001904 |
| 28.3 | Ag | 1.2170 | 4.555379 4.557257 4.268022 -0.081297 -0.000257 -0.000050 | 4.559638 4.560757 4.269582 -0.076333 -0.000254 -0.000048 |
| 30.1 | Ag | 1.3654 | 4.553804 4.568579 4.263199 -0.082059 -0.000259 -0.000039 | 4.561589 4.549326 4.274346 -0.075759 -0.000252 -0.000059 |
| 30.4 | Bg | 1.2853 | 4.557719 4.558844 4.268877 -0.079003 -0.001501 0.000632 | 4.557720 4.558846 4.268874 -0.079005 0.000990 -0.000730 |
| 32.0 | Bg | 1.4814 | 4.557679 4.558786 4.268755 -0.078944 -0.000905 -0.001354 | 4.557685 4.558780 4.268754 -0.078946 0.000395 0.001255 |
| 34.5 | Ag | 1.2498 | 4.553487 4.561301 4.270383 -0.081313 -0.000254 -0.000045 | 4.561849 4.556469 4.267201 -0.076430 -0.000257 -0.000054 |
| 35.3 | Ag | 1.3336 | 4.550608 4.558965 4.274504 -0.081499 -0.000250 -0.000044 | 4.564619 4.558722 4.262919 -0.076217 -0.000261 -0.000054 |
| 36.1 | Bg | 1.1917 | 4.557689 4.558770 4.268799 -0.078970 -0.000680 -0.000330 | 4.557691 4.558769 4.268798 -0.078971 0.000169 0.000232 |
| 38.2 | Ag | 1.5756 | 4.560485 4.554960 4.265796 -0.077464 -0.000258 -0.000054 | 4.554577 4.562419 4.271282 -0.080645 -0.000253 -0.000044 |
| 38.6 | Bg | 1.3747 | 4.557753 4.558844 4.268658 -0.078984 0.009310 0.013822 | 4.557678 4.558895 4.268682 -0.078949 -0.009821 -0.013920 |
| 39.2 | Ag | 1.0696 | 4.554026 4.556022 4.271650 -0.078189 -0.000251 -0.000048 | 4.561325 4.561677 4.265767 -0.079626 -0.000260 -0.000050 |
| 40.3 | Ag | 0.9723 | 4.552065 4.558530 4.272093 -0.078082 -0.000249 -0.000044 | 4.563208 4.559065 4.265347 -0.079737 -0.000262 -0.000054 |
| 42.7 | Bg | 1.3546 | 4.557826 4.558880 4.268909 -0.078899 0.001641 -0.003517 | 4.557835 4.558868 4.268914 -0.078900 -0.002152 0.003419 |
| 43.1 | Ag | 0.7223 | 4.558793 4.559472 4.268903 -0.078993 -0.000256 -0.000050 | 4.556647 4.558155 4.268414 -0.078846 -0.000255 -0.000049 |
| 45.5 | Ag | 1.4938 | 4.556709 4.554725 4.271896 -0.079603 -0.000254 -0.000052 | 4.558733 4.563333 4.266117 -0.078434 -0.000257 -0.000046 |
| 48.1 | Bg | 1.5800 | 4.557860 4.559062 4.268938 -0.078951 -0.005081 0.007201 | 4.557845 4.559088 4.268926 -0.078951 0.004571 -0.007299 |
| 49.5 | Bg | 1.5062 | 4.557961 4.558909 4.268835 -0.078987 -0.000963 0.004619 | 4.557946 4.558926 4.268834 -0.078983 0.000452 -0.004718 |
| 51.5 | Ag | 1.5575 | 4.551969 4.559755 4.269905 -0.079697 -0.000252 -0.000044 | 4.563297 4.558055 4.268033 -0.078485 -0.000259 -0.000055 |
| 53.2 | Ag | 1.0495 | 4.558741 4.562327 4.269160 -0.081177 -0.000258 -0.000048 | 4.556896 4.555207 4.268791 -0.076818 -0.000253 -0.000051 |
| 53.6 | Bg | 0.9851 | 4.557675 4.558837 4.268772 -0.079006 0.001935 -0.006296 | 4.557692 4.558814 4.268777 -0.079009 -0.002446 0.006198 |
| 54.5 | Bg | 1.3808 | 4.557811 4.558841 4.268907 -0.079085 0.002041 -0.003556 | 4.557818 4.558829 4.268913 -0.079085 -0.002552 0.003458 |
| 56.7 | Bg | 0.8758 | 4.557649 4.558767 4.268964 -0.078911 -0.000807 0.003679 | 4.557636 4.558781 4.268963 -0.078908 0.000296 -0.003778 |
| 57.0 | Ag | 0.9830 | 4.550956 4.561055 4.271117 -0.080619 -0.000251 -0.000042 | 4.564990 4.556299 4.266951 -0.077217 -0.000260 -0.000057 |
| 60.1 | Bg | 1.0222 | 4.557949 4.558791 4.268880 -0.078984 -0.005586 0.006360 | 4.557940 4.558814 4.268866 -0.078986 0.005075 -0.006460 |
| 60.4 | Ag | 1.1197 | 4.559772 4.553343 4.268903 -0.078116 -0.000256 -0.000056 | 4.555539 4.564719 4.268749 -0.080063 -0.000255 -0.000043 |
| 61.0 | Bg | 1.0875 | 4.557887 4.558846 4.268941 -0.078878 0.002353 -0.001719 | 4.557886 4.558839 4.268948 -0.078876 -0.002864 0.001620 |
| 66.0 | Bg | 1.1118 | 4.557763 4.559337 4.268915 -0.078981 -0.000157 0.003235 | 4.557750 4.559349 4.268916 -0.078977 -0.000354 -0.003333 |
| 66.6 | Bg | 1.1064 | 4.557747 4.558982 4.268886 -0.078930 0.000471 0.002702 | 4.557735 4.558992 4.268887 -0.078925 -0.000982 -0.002800 |
| 67.6 | Ag | 0.7546 | 4.562261 4.556314 4.267044 -0.078595 -0.000259 -0.000055 | 4.553139 4.561494 4.270665 -0.079311 -0.000252 -0.000043 |
| 70.9 | Bg | 0.9540 | 4.558051 4.559132 4.268881 -0.078844 -0.001098 0.003499 | 4.558040 4.559146 4.268879 -0.078841 0.000587 -0.003598 |
| 73.3 | Ag | 0.8534 | 4.559899 4.561567 4.270632 -0.079326 -0.000256 -0.000049 | 4.555967 4.556746 4.267129 -0.078408 -0.000255 -0.000049 |
| 74.8 | Ag | 0.8538 | 4.556678 4.560763 4.269222 -0.080993 -0.000257 -0.000048 | 4.558586 4.556890 4.268405 -0.077130 -0.000255 -0.000051 |
| 75.7 | Bg | 0.8737 | 4.557594 4.558854 4.268753 -0.079013 0.003374 -0.000004 | 4.557584 4.558854 4.268763 -0.079007 -0.003885 -0.000094 |
| 82.9 | Bg | 0.7124 | 4.557696 4.558838 4.268711 -0.078911 0.000104 0.000815 | 4.557692 4.558840 4.268712 -0.078910 -0.000615 -0.000914 |
| 86.0 | Ag | 0.6430 | 4.546752 4.564846 4.273452 -0.078226 -0.000245 -0.000033 | 4.568589 4.552853 4.263960 -0.079539 -0.000266 -0.000065 |
| 89.6 | Bg | 0.6583 | 4.557596 4.558790 4.268622 -0.078848 -0.002125 0.004875 | 4.557583 4.558808 4.268617 -0.078845 0.001614 -0.004973 |
| 92.8 | Ag | 0.6783 | 4.558003 4.556180 4.271014 -0.078148 -0.000254 -0.000051 | 4.557430 4.561455 4.266430 -0.079536 -0.000257 -0.000047 |
| 93.7 | Ag | 0.7570 | 4.558147 4.558320 4.267138 -0.076445 -0.000254 -0.000049 | 4.557308 4.559306 4.270509 -0.081326 -0.000256 -0.000050 |
| 100.1 | Ag | 0.8839 | 4.550960 4.567269 4.264790 -0.076209 -0.000251 -0.000034 | 4.564888 4.550913 4.273359 -0.081566 -0.000260 -0.000065 |
| 101.8 | Bg | 0.8776 | 4.557999 4.559310 4.269031 -0.078968 0.001768 -0.003215 | 4.558005 4.559298 4.269037 -0.078968 -0.002278 0.003117 |
| 103.3 | Bg | 0.8007 | 4.557983 4.559118 4.269035 -0.079010 0.008040 0.002749 | 4.557951 4.559129 4.269056 -0.078991 -0.008551 -0.002848 |
| 103.3 | Ag | 0.7709 | 4.574071 4.550881 4.267571 -0.069728 -0.000258 -0.000066 | 4.542441 4.567286 4.270435 -0.088226 -0.000253 -0.000033 |
| 107.9 | Ag | 0.7721 | 4.552030 4.562370 4.265884 -0.081503 -0.000256 -0.000042 | 4.564800 4.555714 4.271973 -0.076426 -0.000256 -0.000057 |
| 108.3 | Bg | 0.7582 | 4.557918 4.559252 4.269011 -0.078968 -0.007457 0.002683 | 4.557926 4.559262 4.268993 -0.078978 0.006946 -0.002781 |
| 111.2 | Bg | 0.9691 | 4.558327 4.559538 4.269267 -0.078946 -0.012169 -0.015177 | 4.558412 4.559482 4.269237 -0.078987 0.011658 0.015078 |
| 115.8 | Bg | 0.7564 | 4.558709 4.559432 4.268853 -0.078755 -0.002743 -0.008330 | 4.558746 4.559402 4.268847 -0.078770 0.002231 0.008231 |
| 116.0 | Ag | 0.8481 | 4.559362 4.562575 4.270323 -0.085906 -0.000262 -0.000052 | 4.556408 4.556517 4.268136 -0.072246 -0.000249 -0.000046 |
| 119.0 | Ag | 0.9090 | 4.543021 4.551662 4.280965 -0.077254 -0.000237 -0.000041 | 4.574772 4.567186 4.257799 -0.080548 -0.000275 -0.000058 |
| 120.3 | Bg | 0.9433 | 4.558923 4.560482 4.269127 -0.079247 -0.002627 -0.006827 | 4.558953 4.560458 4.269121 -0.079260 0.002114 0.006729 |
| 121.7 | Ag | 0.7016 | 4.557845 4.556083 4.272003 -0.079362 -0.000254 -0.000052 | 4.558060 4.561413 4.265502 -0.078697 -0.000258 -0.000047 |
| 125.0 | Ag | 0.5110 | 4.556883 4.554292 4.272760 -0.073268 -0.000247 -0.000049 | 4.558737 4.563599 4.265010 -0.084705 -0.000264 -0.000049 |
| 125.2 | Bg | 0.9146 | 4.558025 4.558976 4.268854 -0.079031 -0.000230 0.000298 | 4.558024 4.558977 4.268854 -0.079030 -0.000281 -0.000397 |
| 134.7 | Bg | 0.4448 | 4.557748 4.559050 4.268897 -0.078992 -0.002012 -0.001170 | 4.557757 4.559046 4.268892 -0.078996 0.001501 0.001072 |
| 138.5 | Bg | 0.4448 | 4.557856 4.558888 4.268858 -0.078973 0.002393 0.002029 | 4.557841 4.558895 4.268864 -0.078965 -0.002904 -0.002128 |
| 139.8 | Ag | 0.6094 | 4.556484 4.556188 4.262512 -0.078126 -0.000258 -0.000050 | 4.559196 4.561507 4.275376 -0.079815 -0.000253 -0.000049 |
| 145.5 | Bg | 0.7247 | 4.558062 4.558924 4.268765 -0.079053 0.002674 0.001487 | 4.558049 4.558929 4.268773 -0.079045 -0.003186 -0.001586 |
| 147.4 | Ag | 0.5772 | 4.548420 4.551968 4.271004 -0.076761 -0.000246 -0.000046 | 4.567470 4.565911 4.266699 -0.081201 -0.000265 -0.000053 |
| 165.1 | Bg | 0.7695 | 4.559625 4.560509 4.269656 -0.078687 -0.000769 0.000534 | 4.559624 4.560511 4.269654 -0.078687 0.000257 -0.000633 |
| 166.2 | Ag | 0.7780 | 4.589015 4.584237 4.286225 -0.075962 -0.000262 -0.000053 | 4.530042 4.536731 4.252961 -0.081476 -0.000250 -0.000046 |
| 247.4 | Ag | 0.3685 | 4.563822 4.562086 4.274376 -0.078074 -0.000255 -0.000051 | 4.551619 4.555796 4.263329 -0.079641 -0.000256 -0.000047 |
| 248.2 | Bg | 0.3666 | 4.557734 4.558964 4.268851 -0.078845 0.000744 0.001957 | 4.557724 4.558970 4.268853 -0.078840 -0.001254 -0.002055 |

The mean of a mode's two senses misses the relaxed cell's ε∞ by up to 0.104. Some may also be the change of ε∞ in second order. What the two senses share cancels in their difference.

So the Raman tensors, in Å²/√amu, are as follows, with one for each partner of a degenerate mode.

| cm⁻¹ | Symmetry | xx | yy | zz | yz | xz | xy |
| --- | --- | --- | --- | --- | --- | --- | --- |
| 13.0 | Bg | -0.001 | 0.000 | 0.000 | 0.000 | -0.376 | -0.098 |
| 15.5 | Ag | 0.005 | -0.172 | 0.000 | -0.006 | 0.000 | 0.000 |
| 18.0 | Ag | -0.008 | -0.045 | 0.072 | 0.005 | 0.000 | 0.000 |
| 24.3 | Ag | 0.035 | -0.308 | -0.172 | -0.070 | 0.000 | 0.000 |
| 24.5 | Bg | 0.000 | 0.000 | 0.000 | 0.000 | -0.014 | -0.073 |
| 26.3 | Bg | -0.001 | 0.000 | 0.000 | 0.000 | -0.113 | -0.220 |
| 28.3 | Ag | -0.210 | -0.173 | -0.077 | -0.245 | 0.000 | 0.000 |
| 30.1 | Ag | -0.342 | 0.846 | -0.490 | -0.277 | 0.000 | 0.001 |
| 30.4 | Bg | 0.000 | 0.000 | 0.000 | 0.000 | -0.116 | 0.064 |
| 32.0 | Bg | 0.000 | 0.000 | 0.000 | 0.000 | -0.053 | -0.106 |
| 34.5 | Ag | -0.402 | 0.232 | 0.153 | -0.234 | 0.000 | 0.000 |
| 35.3 | Ag | -0.630 | 0.011 | 0.521 | -0.238 | 0.001 | 0.000 |
| 36.1 | Bg | 0.000 | 0.000 | 0.000 | 0.000 | -0.043 | -0.028 |
| 38.2 | Ag | 0.225 | -0.284 | -0.209 | 0.121 | 0.000 | 0.000 |
| 38.6 | Bg | 0.003 | -0.002 | -0.001 | -0.002 | 0.835 | 1.211 |
| 39.2 | Ag | -0.409 | -0.317 | 0.330 | 0.081 | 0.001 | 0.000 |
| 40.3 | Ag | -0.688 | -0.033 | 0.416 | 0.102 | 0.001 | 0.001 |
| 42.7 | Bg | 0.000 | 0.001 | 0.000 | 0.000 | 0.168 | -0.307 |
| 43.1 | Ag | 0.178 | 0.109 | 0.041 | -0.012 | 0.000 | 0.000 |
| 45.5 | Ag | -0.081 | -0.346 | 0.232 | -0.047 | 0.000 | 0.000 |
| 48.1 | Bg | 0.001 | -0.001 | 0.000 | 0.000 | -0.367 | 0.551 |
| 49.5 | Bg | 0.001 | -0.001 | 0.000 | 0.000 | -0.056 | 0.372 |
| 51.5 | Ag | -0.436 | 0.066 | 0.072 | -0.047 | 0.000 | 0.000 |
| 53.2 | Ag | 0.105 | 0.407 | 0.021 | -0.249 | 0.000 | 0.000 |
| 53.6 | Bg | -0.001 | 0.001 | 0.000 | 0.000 | 0.267 | -0.761 |
| 54.5 | Bg | 0.000 | 0.001 | 0.000 | 0.000 | 0.200 | -0.305 |
| 56.7 | Bg | 0.001 | -0.001 | 0.000 | 0.000 | -0.076 | 0.511 |
| 57.0 | Ag | -0.857 | 0.290 | 0.254 | -0.208 | 0.001 | 0.001 |
| 60.1 | Bg | 0.001 | -0.001 | 0.001 | 0.000 | -0.626 | 0.753 |
| 60.4 | Ag | 0.227 | -0.610 | 0.008 | 0.104 | 0.000 | -0.001 |
| 61.0 | Bg | 0.000 | 0.000 | 0.000 | 0.000 | 0.288 | -0.184 |
| 66.0 | Bg | 0.001 | -0.001 | 0.000 | 0.000 | 0.011 | 0.355 |
| 66.6 | Bg | 0.001 | -0.001 | 0.000 | 0.000 | 0.079 | 0.298 |
| 67.6 | Ag | 0.725 | -0.412 | -0.288 | 0.057 | -0.001 | -0.001 |
| 70.9 | Bg | 0.001 | -0.001 | 0.000 | 0.000 | -0.106 | 0.446 |
| 73.3 | Ag | 0.277 | 0.339 | 0.246 | -0.065 | 0.000 | 0.000 |
| 74.8 | Ag | -0.134 | 0.272 | 0.057 | -0.272 | 0.000 | 0.000 |
| 75.7 | Bg | 0.001 | 0.000 | -0.001 | 0.000 | 0.499 | 0.006 |
| 82.9 | Bg | 0.000 | 0.000 | 0.000 | 0.000 | 0.061 | 0.146 |
| 86.0 | Ag | -2.038 | 1.119 | 0.886 | 0.123 | 0.002 | 0.003 |
| 89.6 | Bg | 0.001 | -0.002 | 0.000 | 0.000 | -0.341 | 0.898 |
| 92.8 | Ag | 0.051 | -0.467 | 0.405 | 0.123 | 0.000 | 0.000 |
| 93.7 | Ag | 0.067 | -0.078 | -0.267 | 0.387 | 0.000 | 0.000 |
| 100.1 | Ag | -0.946 | 1.110 | -0.582 | 0.364 | 0.001 | 0.002 |
| 101.8 | Bg | 0.000 | 0.001 | 0.000 | 0.000 | 0.277 | -0.433 |
| 103.3 | Bg | 0.002 | -0.001 | -0.002 | -0.001 | 1.244 | 0.420 |
| 103.3 | Ag | 2.462 | -1.277 | -0.223 | 1.440 | 0.000 | -0.003 |
| 107.9 | Ag | -0.992 | 0.517 | -0.473 | -0.395 | 0.000 | 0.001 |
| 108.3 | Bg | -0.001 | -0.001 | 0.001 | 0.001 | -1.140 | 0.432 |
| 111.2 | Bg | -0.005 | 0.003 | 0.002 | 0.003 | -1.475 | -1.873 |
| 115.8 | Bg | -0.003 | 0.002 | 0.001 | 0.001 | -0.395 | -1.314 |
| 116.0 | Ag | 0.209 | 0.429 | 0.155 | -0.967 | -0.001 | 0.000 |
| 119.0 | Ag | -2.096 | -1.025 | 1.529 | 0.217 | 0.002 | 0.001 |
| 120.3 | Bg | -0.002 | 0.002 | 0.000 | 0.001 | -0.302 | -0.862 |
| 121.7 | Ag | -0.018 | -0.456 | 0.556 | -0.057 | 0.000 | 0.000 |
| 125.0 | Ag | -0.218 | -1.093 | 0.910 | 1.343 | 0.002 | 0.000 |
| 125.2 | Bg | 0.000 | 0.000 | 0.000 | 0.000 | 0.003 | 0.046 |
| 134.7 | Bg | -0.001 | 0.001 | 0.001 | 0.001 | -0.474 | -0.302 |
| 138.5 | Bg | 0.002 | -0.001 | -0.001 | -0.001 | 0.715 | 0.561 |
| 139.8 | Ag | -0.267 | -0.524 | -1.267 | 0.166 | 0.000 | 0.000 |
| 145.5 | Bg | 0.001 | 0.000 | -0.001 | -0.001 | 0.485 | 0.255 |
| 147.4 | Ag | -1.981 | -1.450 | 0.448 | 0.462 | 0.002 | 0.001 |
| 165.1 | Bg | 0.000 | 0.000 | 0.000 | 0.000 | -0.080 | 0.091 |
| 166.2 | Ag | 4.549 | 3.664 | 2.566 | 0.425 | -0.001 | -0.001 |
| 247.4 | Ag | 1.987 | 1.025 | 1.799 | 0.255 | 0.000 | -0.001 |
| 248.2 | Bg | 0.002 | -0.001 | 0.000 | -0.001 | 0.327 | 0.657 |

#### The lines of a powder

A powder sees only a tensor's mean a and its anisotropy γ, summed in squares over any partners. The activity, here for each primitive cell, is 45a² + 7γ², and the depolarisation ratio is 3γ²/(45a² + 4γ²), which is 0.75 unless the mode keeps the whole symmetry. For the strongest line, at 39 cm⁻¹ (Bg), a² = 0.0000 and γ² = 6.4913 Å⁴/amu, so 45a² + 7γ² = 45.44. A line's area is the activity times (ν₀ − ν)⁴ (n + 1)/ν, where ν₀ is the laser's 18,797 cm⁻¹ and n is the mode's occupation, here 4.920 at 300 K. As the share of the light that is sent straight back, this line's is 334 × 10⁻⁹ per cm and steradian.

| cm⁻¹ | Symmetry | a² | γ² | Activity (Å⁴/amu) | Depolarisation | Area (strongest = 100) | Kinetic energy and motion |
| --- | --- | --- | --- | --- | --- | --- | --- |
| 13.0 | Bg | 0 | 0.454 | 3.18 | 0.75 | 58.4 | Tl 81%, Br 18% |
| 15.5 | Ag | 0.0031 | 0.0306 | 0.353 | 0.35 | 4.6 | Tl 84%, Br 16% |
| 18.0 | Ag | 0 | 0.0109 | 0.0782 | 0.72 | 0.8 | Tl 84%, Br 16% |
| 24.3 | Ag | 0.0220 | 0.104 | 1.72 | 0.22 | 9.3 | Tl 93% |
| 24.5 | Bg | 0 | 0.0165 | 0.115 | 0.75 | 0.6 | Tl 87% |
| 26.3 | Bg | 0 | 0.184 | 1.29 | 0.75 | 5.9 | Tl 94% |
| 28.3 | Ag | 0.0235 | 0.194 | 2.41 | 0.32 | 9.7 | Tl 86% |
| 30.1 | Ag | 0 | 1.84 | 12.9 | 0.75 | 45.8 | Tl 83%, Br 17% |
| 30.4 | Bg | 0 | 0.0527 | 0.369 | 0.75 | 1.3 | Tl 89% |
| 32.0 | Bg | 0 | 0.0418 | 0.293 | 0.75 | 0.9 | Tl 93% |
| 34.5 | Ag | 0 | 0.522 | 3.66 | 0.75 | 10.0 | Tl 86% |
| 35.3 | Ag | 0.0011 | 1.17 | 8.23 | 0.74 | 21.5 | Tl 83%, Br 17% |
| 36.1 | Bg | 0 | 0.0079 | 0.0551 | 0.75 | 0.1 | Tl 89% |
| 38.2 | Ag | 0.0080 | 0.271 | 2.25 | 0.56 | 5.1 | Tl 90% |
| 38.6 | Bg | 0 | 6.49 | 45.4 | 0.75 | 100.0 | Tl 88% |
| 39.2 | Ag | 0.0175 | 0.507 | 4.33 | 0.54 | 9.3 | Tl 93% |
| 40.3 | Ag | 0.0103 | 0.956 | 7.15 | 0.67 | 14.5 | Tl 97% |
| 42.7 | Bg | 0 | 0.368 | 2.58 | 0.75 | 4.7 | Tl 82%, Br 18% |
| 43.1 | Ag | 0.0120 | 0.0147 | 0.642 | 0.07 | 1.1 | Br 65%, Tl 35% |
| 45.5 | Ag | 0.0042 | 0.258 | 1.99 | 0.63 | 3.2 | Tl 79%, Br 20% |
| 48.1 | Bg | 0 | 1.31 | 9.19 | 0.75 | 13.3 | Tl 61%, Br 37% |
| 49.5 | Bg | 0 | 0.425 | 2.97 | 0.75 | 4.1 | Tl 70%, Br 28% |
| 51.5 | Ag | 0.0099 | 0.262 | 2.28 | 0.53 | 2.9 | Tl 61%, Br 38% |
| 53.2 | Ag | 0.0317 | 0.310 | 3.59 | 0.35 | 4.3 | Br 78%, Tl 19% |
| 53.6 | Bg | 0 | 1.95 | 13.7 | 0.75 | 16.1 | Br 54%, Tl 45% |
| 54.5 | Bg | 0 | 0.398 | 2.79 | 0.75 | 3.2 | Tl 83%, Br 17% |
| 56.7 | Bg | 0 | 0.800 | 5.60 | 0.75 | 5.9 | Br 71%, Tl 28% |
| 57.0 | Ag | 0.0108 | 1.40 | 10.3 | 0.69 | 10.8 | Br 88% |
| 60.1 | Bg | 0 | 2.87 | 20.1 | 0.75 | 19.1 | Br 66%, Tl 30% |
| 60.4 | Ag | 0.0156 | 0.597 | 4.88 | 0.58 | 4.6 | Br 57%, Tl 41% |
| 61.0 | Bg | 0 | 0.351 | 2.45 | 0.75 | 2.3 | Br 56%, Tl 40% |
| 66.0 | Bg | 0 | 0.377 | 2.64 | 0.75 | 2.1 | Br 58%, Tl 42% |
| 66.6 | Bg | 0 | 0.286 | 2.00 | 0.75 | 1.6 | Br 50%, Tl 48% |
| 67.6 | Ag | 0.0001 | 1.18 | 8.25 | 0.75 | 6.3 | Br 82% |
| 70.9 | Bg | 0 | 0.631 | 4.42 | 0.75 | 3.1 | Br 90% |
| 73.3 | Ag | 0.0825 | 0.0192 | 3.85 | 0.02 | 2.5 | Br 89% |
| 74.8 | Ag | 0.0042 | 0.345 | 2.61 | 0.66 | 1.6 | Br 72% |
| 75.7 | Bg | 0 | 0.746 | 5.22 | 0.75 | 3.2 | Br 70%, Cl 17% |
| 82.9 | Bg | 0 | 0.0746 | 0.522 | 0.75 | 0.3 | Br 91% |
| 86.0 | Ag | 0.0001 | 9.33 | 65.3 | 0.75 | 31.9 | Br 90% |
| 89.6 | Bg | 0 | 2.77 | 19.4 | 0.75 | 8.8 | Br 93% |
| 92.8 | Ag | 0 | 0.622 | 4.36 | 0.75 | 1.9 | Br 88% |
| 93.7 | Ag | 0.0086 | 0.533 | 4.12 | 0.63 | 1.7 | Br 88% |
| 100.1 | Ag | 0.0193 | 4.01 | 28.9 | 0.71 | 10.7 | Br 96% |
| 101.8 | Bg | 0 | 0.792 | 5.54 | 0.75 | 2.0 | Br 97% |
| 103.3 | Bg | 0 | 5.17 | 36.2 | 0.75 | 12.7 | Br 92% |
| 103.3 | Ag | 0.103 | 17.4 | 126 | 0.70 | 44.2 | Br 96% |
| 107.9 | Ag | 0.0999 | 2.23 | 20.1 | 0.50 | 6.5 | Br 97% |
| 108.3 | Bg | 0 | 4.46 | 31.2 | 0.75 | 10.1 | Br 98% |
| 111.2 | Bg | 0 | 17.1 | 119 | 0.75 | 36.7 | Br 96% |
| 115.8 | Bg | 0 | 5.65 | 39.5 | 0.75 | 11.3 | Br 94% |
| 116.0 | Ag | 0.0698 | 2.87 | 23.2 | 0.59 | 6.6 | Br 86% |
| 119.0 | Ag | 0.281 | 10.5 | 86.5 | 0.58 | 23.6 | Br 95% |
| 120.3 | Bg | 0 | 2.50 | 17.5 | 0.75 | 4.7 | Br 96% |
| 121.7 | Ag | 0.0007 | 0.782 | 5.51 | 0.74 | 1.4 | Br 73%, Cl 26% |
| 125.0 | Ag | 0.0178 | 8.43 | 59.8 | 0.73 | 14.9 | Br 51%, Cl 49% |
| 125.2 | Bg | 0 | 0.0063 | 0.0438 | 0.75 | 0.0 | Br 87% |
| 134.7 | Bg | 0 | 0.948 | 6.64 | 0.75 | 1.5 | Cl 65%, Br 34% |
| 138.5 | Bg | 0 | 2.48 | 17.3 | 0.75 | 3.6 | Cl 65%, Br 35% |
| 139.8 | Ag | 0.470 | 0.892 | 27.4 | 0.11 | 5.6 | Br 65%, Cl 34% |
| 145.5 | Bg | 0 | 0.901 | 6.30 | 0.75 | 1.2 | Br 92% |
| 147.4 | Ag | 0.989 | 5.53 | 83.2 | 0.25 | 15.6 | Br 61%, Cl 38% |
| 165.1 | Bg | 0 | 0.0441 | 0.308 | 0.75 | 0.0 | Br 100% |
| 166.2 | Ag | 12.9 | 3.50 | 605 | 0.02 | 92.5 | Br 100% |
| 247.4 | Ag | 2.57 | 0.977 | 123 | 0.02 | 9.8 | Cl 94%; stretches Sc–Cl |
| 248.2 | Bg | 0 | 1.61 | 11.3 | 0.75 | 0.9 | Cl 95%; stretches Sc–Cl |

The Raman tensors are static ones, which hold for a laser well below the crystal's electronic transitions. On its k-mesh, r²SCAN+rVV10+U gives a gap of 1.40 eV and a smallest direct gap of 1.43 eV. The HSE06 run for the field gives a gap of 2.05 eV on its own mesh. The laser's 2.33 eV is above every gap calculated here, so the crystal is likely to absorb the light and scatter it resonantly.

These gaps are only a guide to where absorption starts, since semilocal functionals tend to make gaps too small, a k-mesh can miss the band edges, and excitons are left out. The modes' frequencies and symmetries don't depend on the laser, but the strengths are those of scattering far from resonance, and a spectrum measured with this laser may have different ones.

A band gap doesn't give the energies of any transitions within the d shell of Fe, which can lie below it. One near the laser's energy could change the lines' strengths.

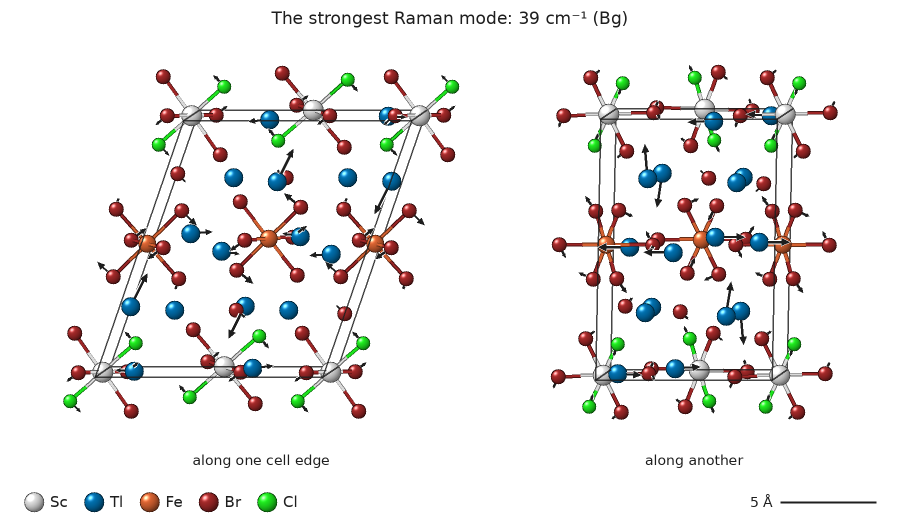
The strongest Raman mode of ordering F2-1 (P2_1/c), at 39 cm⁻¹ (Bg). Its kinetic energy and motion: Tl 88%. The arrows give the atoms' displacements, much enlarged and seen along two edges of the cell. Those under 15% of the largest are left out.

With each line a Lorentzian of 6 cm⁻¹, an assumed width, the spectrum's peaks are as follows, in % of the tallest.

| cm⁻¹ | Height |
| --- | --- |
| 13 | 44.1 |
| 30 | 56.5 |
| 38 | 100.0 |
| 54 | 33.8 |
| 86 | 28.0 |
| 103 | 51.1 |
| 111 | 42.5 |
| 116 | 33.3 |
| 118 | 33.4 |
| 140 | 10.3 |
| 147 | 14.3 |
| 166 | 61.6 |
| 248 | 7.2 |

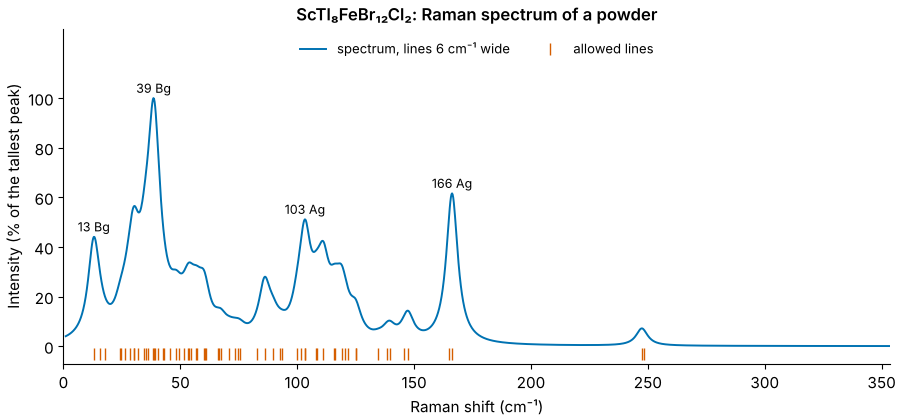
The Stokes Raman spectrum of a powder of ordering F2-1 (P2_1/c), for a laser at 532 nm and 300 K, with resonance left out, with an assumed width of 6 cm⁻¹. The ticks mark every real line that symmetry allows.

#### Error bars

Strong modes were repeated from a mesh of 3×2×2, which returned:

| cm⁻¹ | Symmetry | Q | At +Q | At −Q |
| --- | --- | --- | --- | --- |
| 166.2 | Ag | 0.7780 | 4.655131 4.603658 4.394475 -0.057113 -0.000218 -0.000084 | 4.588312 4.554355 4.358376 -0.064946 -0.000205 -0.000073 |
| 103.3 | Ag | 0.7709 | 4.637955 4.569261 4.373782 -0.051945 -0.000215 -0.000096 | 4.602403 4.585727 4.377626 -0.070895 -0.000207 -0.000060 |

For the mode at 166 cm⁻¹ (Ag), the tensor above, which is averaged over the symmetry, has a summed square of 41.06 Å⁴/amu. Times (8πQ/V)², with V = 1508.16 Å³, that is 0.006902 for the change in ε∞. The repeat gives 0.008321, which differs by 21%, rounded up. For the mode at 103 cm⁻¹ (Ag), the tensor above, which is averaged over the symmetry, has a summed square of 11.89 Å⁴/amu. Times (8πQ/V)², with V = 1508.16 Å³, that is 0.001962 for the change in ε∞. The repeat gives 0.002268, which differs by 16%, rounded up. So the strengths aren't converged with the k-points, and may be off by more than this. The order of the strongest lines isn't certain.

The error bars are numerical, and rounded up. They leave out the functional's own error, which is usually the larger, and all effects of temperature.

### The polymorph's average

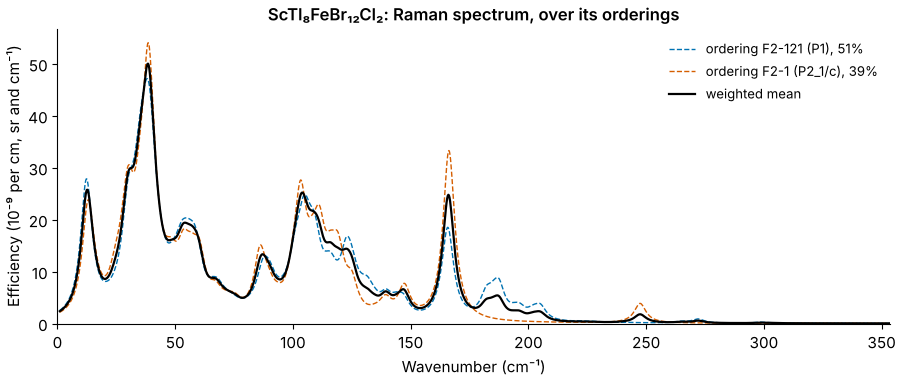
The Raman spectrum of each ordering that was calculated, with the share of the polymorph that it stands for at 300 K, and their mean, weighted by those shares alone. Real disorder would also widen the lines.


```
Our DFT code, HSE06 with spin, the Raman tensors by third-order perturbation theory: 48 atoms (P1 at rest), 2×2×1 k-points as a start, which the program refines itself where it can, 429 eV, 3.5 min on one NVIDIA H100 GPU
Our DFT code, HSE06 with spin, ε∞ of a frozen mode: 48 atoms (P1 at rest), 2×2×1 k-points, 429 eV, 17 s (median of 282 runs) on one NVIDIA H100 GPU
Our DFT code, HSE06 with spin, ε∞ of a frozen mode, from a finer mesh: 48 atoms (P1 at rest), 3×2×2 k-points, 429 eV, 36 s (median of 4 runs) on one NVIDIA H100 GPU
Our DFT code, HSE06 with spin, the Raman tensors by third-order perturbation theory: 48 atoms (P2_1/c at rest), 2×2×1 k-points as a start, which the program refines itself where it can, 429 eV, 175 s on one NVIDIA H100 GPU
Our DFT code, HSE06 with spin, ε∞ of a frozen mode: 48 atoms (P2_1/c at rest), 2×2×1 k-points, 429 eV, 18 s (median of 132 runs) on one NVIDIA H100 GPU
Our DFT code, HSE06 with spin, ε∞ of a frozen mode, from a finer mesh: 48 atoms (P2_1/c at rest), 3×2×2 k-points, 429 eV, 36 s (median of 4 runs) on one NVIDIA H100 GPU
```

### Limits

The polarisability is the static one. Widths are assumed, and overtones and longitudinal lines are left out.

Further known sources of error: the mesh of k-points or wave vectors.

## Raman spectra of a single crystal: polymorph F2 of ScTl8FeBr12Cl2

### Ordering F2-121 (P1)

It stands for 51% of the polymorph at 300 K. Its modes are its own, so what follows isn't averaged with other orderings.

The modes are from r²SCAN+rVV10 with a Hubbard U of 4.15 eV on Fe, and the response to a field from HSE06, in our DFT code. The log of the vibrations tells of the spins and the U.

A single crystal shows a mode's Raman tensor entry by entry. With the laser polarised along i and the analyser along j, a line's area goes as the square of the entry ij, summed over a degenerate mode's partners, times (ν₀ − ν)⁴ (n + 1)/ν, as in a powder. The tensors are those calculated for the Raman spectrum, in the Cartesian axes of the relaxed cell, and are printed in its log.

The largest area is that of the mode at 12 cm⁻¹ (A) in the geometry xz, where the squared entry is 0.1540 Å⁴/amu. With that as 100, at 532 nm and 300 K, the areas are:

| cm⁻¹ | Symmetry | xx | yy | zz | yz | xz | xy |
| --- | --- | --- | --- | --- | --- | --- | --- |
| 12.3 | A | 4.9 | 1.4 | 3.8 | 0.3 | 100.0 | 3.1 |
| 15.3 | A | 0.1 | 0.1 | 0.5 | 0.2 | 1.2 | 0.2 |
| 18.0 | A | 0.1 | 0.0 | 0.0 | 0.0 | 0.0 | 0.0 |
| 19.3 | A | 0.3 | 0.1 | 0.2 | 0.3 | 0.1 | 0.0 |
| 21.1 | A | 0.0 | 0.2 | 1.3 | 0.0 | 0.9 | 0.6 |
| 22.6 | A | 0.0 | 0.0 | 0.3 | 0.3 | 0.0 | 0.0 |
| 23.6 | A | 0.3 | 0.5 | 0.0 | 0.0 | 0.0 | 0.2 |
| 24.4 | A | 0.2 | 0.5 | 0.2 | 0.0 | 0.0 | 0.1 |
| 24.6 | A | 0.1 | 0.1 | 0.0 | 0.1 | 0.1 | 0.7 |
| 25.0 | A | 0.0 | 0.0 | 0.0 | 0.4 | 0.2 | 0.0 |
| 25.6 | A | 0.9 | 0.3 | 0.3 | 0.0 | 0.0 | 0.0 |
| 26.3 | A | 0.1 | 0.2 | 0.2 | 0.1 | 0.3 | 0.0 |
| 26.5 | A | 0.0 | 0.1 | 0.2 | 0.1 | 0.1 | 0.1 |
| 28.0 | A | 0.6 | 0.0 | 0.1 | 0.0 | 0.0 | 1.5 |
| 28.7 | A | 0.0 | 1.5 | 0.0 | 0.2 | 0.2 | 1.0 |
| 28.9 | A | 1.3 | 0.0 | 0.1 | 0.1 | 0.0 | 0.1 |
| 29.7 | A | 0.1 | 4.0 | 1.8 | 3.4 | 0.0 | 0.2 |
| 30.0 | A | 9.9 | 38.5 | 22.5 | 12.4 | 0.2 | 0.1 |
| 30.4 | A | 1.1 | 3.8 | 2.9 | 0.5 | 0.4 | 0.0 |
| 31.6 | A | 0.2 | 0.0 | 1.0 | 0.6 | 0.2 | 0.0 |
| 32.2 | A | 0.5 | 1.0 | 0.3 | 0.0 | 3.6 | 6.6 |
| 32.9 | A | 0.3 | 0.1 | 0.0 | 0.1 | 0.0 | 2.3 |
| 34.0 | A | 2.2 | 0.7 | 7.7 | 0.2 | 5.5 | 9.4 |
| 34.9 | A | 9.5 | 2.5 | 1.7 | 0.5 | 0.5 | 1.7 |
| 35.4 | A | 18.2 | 6.0 | 9.5 | 11.8 | 0.6 | 5.1 |
| 35.9 | A | 0.0 | 0.3 | 0.4 | 0.1 | 0.0 | 0.1 |
| 36.8 | A | 10.3 | 0.2 | 1.0 | 2.3 | 14.9 | 14.8 |
| 37.9 | A | 0.5 | 0.3 | 0.0 | 0.1 | 1.8 | 5.4 |
| 38.2 | A | 10.7 | 0.0 | 0.6 | 0.1 | 5.2 | 9.6 |
| 38.8 | A | 3.7 | 2.2 | 0.7 | 0.1 | 16.7 | 24.3 |
| 39.3 | A | 3.7 | 0.7 | 5.8 | 0.1 | 7.0 | 13.6 |
| 39.5 | A | 5.0 | 0.1 | 0.4 | 0.0 | 0.2 | 3.6 |
| 40.4 | A | 23.9 | 4.7 | 12.9 | 0.4 | 0.1 | 0.3 |
| 41.6 | A | 0.2 | 0.0 | 0.3 | 0.1 | 0.1 | 0.1 |
| 41.9 | A | 2.6 | 0.1 | 0.0 | 0.1 | 0.3 | 0.6 |
| 42.0 | A | 0.0 | 0.2 | 0.0 | 0.1 | 0.0 | 0.3 |
| 42.6 | A | 5.4 | 0.0 | 0.0 | 0.4 | 0.3 | 8.4 |
| 43.6 | A | 1.4 | 0.6 | 2.3 | 0.0 | 0.5 | 0.2 |
| 43.8 | A | 0.0 | 0.1 | 0.0 | 0.1 | 0.1 | 0.4 |
| 45.3 | A | 1.3 | 1.8 | 3.7 | 0.4 | 0.8 | 0.0 |
| 46.0 | A | 0.7 | 0.3 | 1.0 | 0.0 | 0.0 | 0.3 |
| 47.9 | A | 0.2 | 0.9 | 0.1 | 0.1 | 0.9 | 2.1 |
| 48.5 | A | 0.0 | 0.3 | 0.3 | 0.0 | 1.0 | 1.6 |
| 49.2 | A | 0.5 | 0.6 | 0.0 | 0.4 | 0.6 | 5.2 |
| 50.5 | A | 0.0 | 0.8 | 0.1 | 0.0 | 0.7 | 3.8 |
| 50.8 | A | 0.1 | 0.0 | 0.0 | 0.0 | 0.5 | 1.0 |
| 50.9 | A | 0.3 | 0.2 | 0.1 | 0.1 | 0.0 | 0.0 |
| 51.9 | A | 0.8 | 0.3 | 0.2 | 0.2 | 0.5 | 1.9 |
| 52.8 | A | 1.9 | 2.4 | 0.0 | 0.0 | 4.1 | 19.3 |
| 52.9 | A | 0.9 | 1.7 | 0.0 | 0.1 | 1.2 | 1.2 |
| 54.2 | A | 0.3 | 0.0 | 0.4 | 0.1 | 0.4 | 0.0 |
| 54.5 | A | 3.8 | 0.5 | 0.5 | 0.3 | 0.1 | 0.0 |
| 54.9 | A | 2.5 | 0.4 | 0.3 | 0.1 | 0.1 | 0.1 |
| 55.2 | A | 19.6 | 3.8 | 1.0 | 1.7 | 0.7 | 1.0 |
| 55.8 | A | 0.9 | 0.0 | 0.5 | 0.1 | 0.3 | 0.4 |
| 56.9 | A | 0.3 | 0.0 | 0.1 | 0.1 | 0.3 | 11.2 |
| 58.0 | A | 0.5 | 0.1 | 0.0 | 0.3 | 4.1 | 8.1 |
| 58.5 | A | 0.0 | 0.1 | 0.0 | 0.0 | 1.0 | 6.4 |
| 59.1 | A | 0.1 | 0.3 | 0.0 | 0.0 | 3.1 | 2.2 |
| 59.4 | A | 0.0 | 0.0 | 0.0 | 0.0 | 6.2 | 4.6 |
| 60.4 | A | 2.3 | 0.7 | 0.8 | 0.0 | 0.8 | 3.8 |
| 61.1 | A | 0.9 | 0.9 | 0.0 | 0.0 | 0.3 | 0.0 |
| 61.6 | A | 0.0 | 0.0 | 0.0 | 0.0 | 0.0 | 0.2 |
| 65.0 | A | 0.2 | 0.4 | 0.3 | 0.6 | 0.0 | 0.1 |
| 65.4 | A | 0.3 | 0.3 | 0.0 | 0.5 | 0.0 | 0.9 |
| 65.7 | A | 0.3 | 0.5 | 0.0 | 0.1 | 0.0 | 4.4 |
| 67.0 | A | 2.4 | 1.1 | 0.3 | 0.2 | 0.0 | 1.0 |
| 67.5 | A | 0.3 | 0.1 | 0.1 | 0.0 | 0.0 | 0.7 |
| 68.2 | A | 11.4 | 4.3 | 0.9 | 1.2 | 0.3 | 0.1 |
| 70.3 | A | 1.1 | 1.5 | 0.4 | 0.3 | 0.7 | 0.9 |
| 71.6 | A | 0.1 | 0.1 | 0.0 | 0.1 | 0.1 | 0.0 |
| 72.3 | A | 0.3 | 2.6 | 0.6 | 0.7 | 1.3 | 0.2 |
| 74.5 | A | 0.0 | 4.7 | 0.1 | 0.4 | 0.2 | 0.8 |
| 74.7 | A | 0.8 | 0.0 | 0.2 | 0.0 | 0.1 | 0.0 |
| 76.4 | A | 0.5 | 0.1 | 0.0 | 0.2 | 0.0 | 0.1 |
| 77.2 | A | 0.4 | 0.0 | 0.0 | 0.0 | 0.0 | 0.2 |
| 77.7 | A | 0.2 | 0.0 | 0.0 | 0.1 | 0.1 | 0.2 |
| 79.6 | A | 1.7 | 0.0 | 0.4 | 0.1 | 0.1 | 0.0 |
| 81.0 | A | 0.0 | 0.0 | 0.2 | 0.0 | 0.1 | 0.0 |
| 82.7 | A | 1.7 | 0.0 | 0.5 | 0.0 | 1.9 | 0.0 |
| 84.1 | A | 0.1 | 0.0 | 0.3 | 0.0 | 0.2 | 0.0 |
| 85.8 | A | 5.2 | 1.6 | 0.7 | 0.0 | 0.2 | 0.5 |
| 87.5 | A | 37.0 | 12.0 | 7.9 | 0.2 | 0.0 | 0.6 |
| 89.6 | A | 0.8 | 0.3 | 0.0 | 0.0 | 0.0 | 0.6 |
| 89.9 | A | 0.1 | 0.3 | 0.0 | 0.2 | 0.7 | 4.8 |
| 90.2 | A | 6.3 | 1.8 | 1.7 | 0.1 | 0.0 | 1.6 |
| 91.2 | A | 3.2 | 0.7 | 1.5 | 0.0 | 0.4 | 3.0 |
| 93.2 | A | 0.7 | 0.3 | 1.2 | 0.0 | 0.4 | 0.0 |
| 93.8 | A | 0.0 | 0.0 | 0.3 | 0.2 | 1.0 | 0.0 |
| 94.3 | A | 0.1 | 0.3 | 0.0 | 0.2 | 0.8 | 0.0 |
| 96.2 | A | 1.7 | 1.0 | 0.3 | 1.4 | 0.0 | 0.1 |
| 96.9 | A | 0.6 | 0.4 | 0.0 | 0.7 | 0.0 | 0.2 |
| 98.1 | A | 0.0 | 0.7 | 0.3 | 1.0 | 0.0 | 0.1 |
| 99.7 | A | 0.9 | 0.8 | 3.5 | 1.1 | 0.4 | 1.8 |
| 101.2 | A | 20.6 | 1.3 | 0.3 | 10.0 | 0.1 | 0.3 |
| 101.5 | A | 0.7 | 2.1 | 1.2 | 0.5 | 4.4 | 0.2 |
| 103.8 | A | 0.7 | 0.1 | 0.2 | 0.6 | 0.6 | 0.3 |
| 104.3 | A | 6.3 | 0.1 | 0.8 | 1.5 | 18.8 | 0.0 |
| 105.3 | A | 22.2 | 18.2 | 1.1 | 6.7 | 12.6 | 1.4 |
| 106.7 | A | 0.0 | 0.0 | 0.4 | 0.4 | 0.6 | 1.1 |
| 108.2 | A | 2.0 | 4.4 | 1.2 | 0.5 | 4.1 | 9.6 |
| 109.4 | A | 4.2 | 1.2 | 0.5 | 1.6 | 2.6 | 19.4 |
| 110.6 | A | 12.7 | 3.9 | 1.4 | 0.0 | 0.9 | 0.5 |
| 112.5 | A | 0.2 | 0.0 | 0.0 | 0.5 | 0.0 | 0.3 |
| 114.0 | A | 0.1 | 0.3 | 0.0 | 0.5 | 0.0 | 0.2 |
| 114.5 | A | 4.7 | 3.5 | 3.6 | 0.4 | 0.2 | 3.7 |
| 116.1 | A | 1.2 | 0.0 | 0.2 | 2.0 | 0.0 | 0.3 |
| 116.4 | A | 11.1 | 2.5 | 0.7 | 5.6 | 2.3 | 0.1 |
| 119.0 | A | 1.6 | 0.1 | 0.6 | 2.0 | 0.2 | 0.4 |
| 120.1 | A | 0.4 | 0.0 | 0.0 | 0.0 | 0.1 | 0.0 |
| 121.9 | A | 1.4 | 1.1 | 0.8 | 3.5 | 0.3 | 0.3 |
| 122.4 | A | 18.6 | 0.9 | 11.4 | 0.2 | 0.2 | 0.5 |
| 123.3 | A | 0.4 | 3.8 | 2.5 | 9.0 | 4.3 | 6.0 |
| 125.2 | A | 7.4 | 0.0 | 3.8 | 0.1 | 0.0 | 0.0 |
| 125.3 | A | 4.9 | 2.6 | 4.6 | 1.8 | 0.3 | 2.2 |
| 127.1 | A | 1.3 | 0.4 | 0.1 | 0.6 | 0.0 | 0.1 |
| 129.3 | A | 2.1 | 1.3 | 0.1 | 0.3 | 3.4 | 2.5 |
| 131.7 | A | 9.7 | 1.2 | 0.0 | 3.6 | 1.7 | 2.3 |
| 134.5 | A | 0.5 | 4.2 | 1.3 | 0.1 | 0.1 | 0.0 |
| 134.9 | A | 2.1 | 0.3 | 0.0 | 0.0 | 0.2 | 0.0 |
| 139.5 | A | 1.2 | 6.7 | 1.6 | 1.8 | 2.4 | 4.1 |
| 142.9 | A | 1.1 | 2.4 | 0.1 | 0.0 | 0.0 | 0.0 |
| 144.3 | A | 3.6 | 5.6 | 0.2 | 0.5 | 0.5 | 0.6 |
| 147.1 | A | 7.6 | 2.3 | 7.9 | 0.1 | 1.6 | 1.1 |
| 163.4 | A | 0.2 | 0.0 | 2.2 | 0.1 | 0.6 | 0.5 |
| 165.8 | A | 51.1 | 33.5 | 18.7 | 0.7 | 0.2 | 0.4 |
| 182.1 | A | 9.3 | 5.6 | 4.7 | 0.1 | 0.0 | 0.2 |
| 185.1 | A | 5.3 | 2.9 | 1.8 | 0.1 | 0.0 | 0.0 |
| 187.5 | A | 20.0 | 10.9 | 6.8 | 0.3 | 0.1 | 0.3 |
| 193.8 | A | 0.4 | 0.2 | 0.2 | 0.0 | 0.0 | 0.0 |
| 196.2 | A | 6.0 | 2.1 | 3.9 | 0.0 | 0.0 | 0.2 |
| 201.9 | A | 5.1 | 2.3 | 3.5 | 0.0 | 0.0 | 0.3 |
| 205.1 | A | 6.7 | 4.0 | 3.4 | 0.0 | 0.0 | 0.2 |
| 221.4 | A | 0.4 | 0.1 | 0.2 | 0.0 | 0.0 | 0.0 |
| 225.7 | A | 0.1 | 0.1 | 0.2 | 0.0 | 0.0 | 0.0 |
| 227.9 | A | 0.2 | 0.2 | 0.1 | 0.0 | 0.0 | 0.0 |
| 240.6 | A | 0.1 | 0.2 | 0.1 | 0.0 | 0.0 | 0.0 |
| 264.9 | A | 0.7 | 0.3 | 0.3 | 0.0 | 0.1 | 0.1 |
| 272.1 | A | 1.3 | 1.4 | 1.0 | 0.3 | 0.1 | 0.2 |
| 298.4 | A | 0.4 | 0.3 | 0.5 | 0.1 | 0.1 | 0.1 |
| 303.3 | A | 0.1 | 0.1 | 0.1 | 0.0 | 0.0 | 0.0 |

The polar modes' values are for transverse waves, and a geometry that makes a longitudinal or an oblique wave would shift them.

The Raman tensors are static ones, which hold for a laser well below the crystal's electronic transitions. On its k-mesh, r²SCAN+rVV10+U gives a gap of 1.28 eV and a smallest direct gap of 1.32 eV. The HSE06 run for the field gives a gap of 2.00 eV on its own mesh. The laser's 2.33 eV is above every gap calculated here, so the crystal is likely to absorb the light and scatter it resonantly.

These gaps are only a guide to where absorption starts, since semilocal functionals tend to make gaps too small, a k-mesh can miss the band edges, and excitons are left out. The modes' frequencies and symmetries don't depend on the laser, but the strengths are those of scattering far from resonance, and a spectrum measured with this laser may have different ones.

A band gap doesn't give the energies of any transitions within the d shell of Fe, which can lie below it. One near the laser's energy could change the lines' strengths.

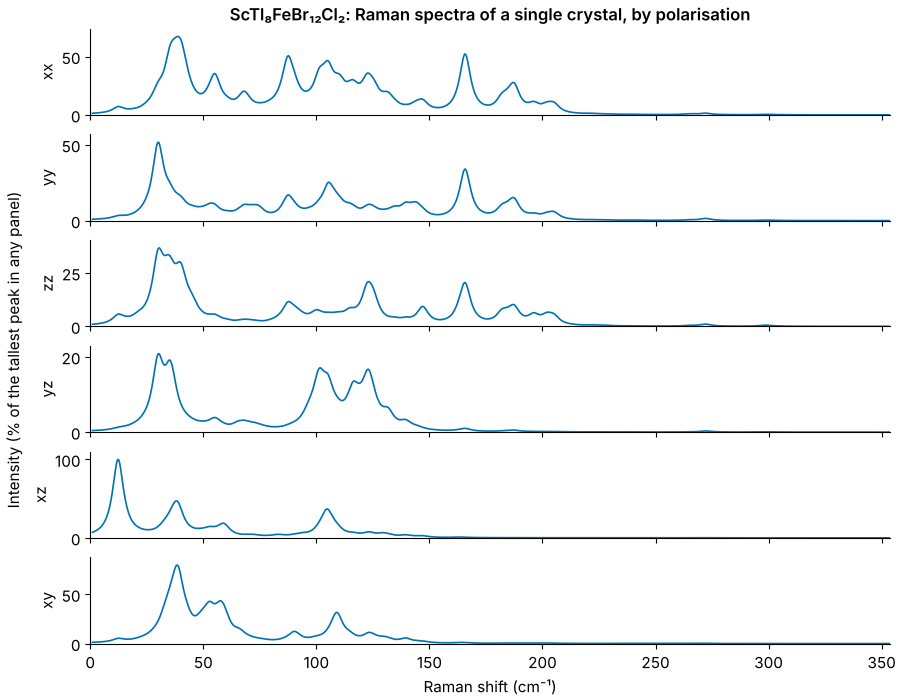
The Raman spectra of a single crystal of ordering F2-121 (P1) at 532 nm and 300 K, with resonance left out. Each panel's two letters are the Cartesian axes along which the incoming and the scattered light are polarised, and each has its own scale. Lines are drawn 6 cm⁻¹ wide.

### Ordering F2-1 (P2_1/c)

It stands for 39% of the polymorph at 300 K. Its modes are its own, so what follows isn't averaged with other orderings.

The modes are from r²SCAN+rVV10 with a Hubbard U of 4.15 eV on Fe, and the response to a field from HSE06, in our DFT code. The log of the vibrations tells of the spins and the U.

A single crystal shows a mode's Raman tensor entry by entry. With the laser polarised along i and the analyser along j, a line's area goes as the square of the entry ij, summed over a degenerate mode's partners, times (ν₀ − ν)⁴ (n + 1)/ν, as in a powder. So turning the crystal sorts the lines by symmetry. The tensors are those calculated for the Raman spectrum, in the Cartesian axes of the relaxed cell, and are printed in its log.

The largest area is that of the mode at 39 cm⁻¹ (Bg) in the geometry xy, where the squared entry is 1.4664 Å⁴/amu. With that as 100, at 532 nm and 300 K, the areas are:

| cm⁻¹ | Symmetry | xx | yy | zz | yz | xz | xy |
| --- | --- | --- | --- | --- | --- | --- | --- |
| 13.0 | Bg | 0.0 | 0.0 | 0.0 | 0.0 | 80.7 | 5.4 |
| 15.5 | Ag | 0.0 | 11.9 | 0.0 | 0.0 | 0.0 | 0.0 |
| 18.0 | Ag | 0.0 | 0.6 | 1.6 | 0.0 | 0.0 | 0.0 |
| 24.3 | Ag | 0.2 | 15.9 | 4.9 | 0.8 | 0.0 | 0.0 |
| 24.5 | Bg | 0.0 | 0.0 | 0.0 | 0.0 | 0.0 | 0.9 |
| 26.3 | Bg | 0.0 | 0.0 | 0.0 | 0.0 | 1.8 | 6.9 |
| 28.3 | Ag | 5.5 | 3.7 | 0.7 | 7.4 | 0.0 | 0.0 |
| 30.1 | Ag | 12.9 | 78.8 | 26.4 | 8.4 | 0.0 | 0.0 |
| 30.4 | Bg | 0.0 | 0.0 | 0.0 | 0.0 | 1.5 | 0.4 |
| 32.0 | Bg | 0.0 | 0.0 | 0.0 | 0.0 | 0.3 | 1.1 |
| 34.5 | Ag | 13.6 | 4.6 | 2.0 | 4.7 | 0.0 | 0.0 |
| 35.3 | Ag | 32.2 | 0.0 | 22.0 | 4.6 | 0.0 | 0.0 |
| 36.1 | Bg | 0.0 | 0.0 | 0.0 | 0.0 | 0.1 | 0.1 |
| 38.2 | Ag | 3.5 | 5.6 | 3.0 | 1.0 | 0.0 | 0.0 |
| 38.6 | Bg | 0.0 | 0.0 | 0.0 | 0.0 | 47.6 | 100.0 |
| 39.2 | Ag | 11.1 | 6.7 | 7.2 | 0.4 | 0.0 | 0.0 |
| 40.3 | Ag | 29.7 | 0.1 | 10.9 | 0.7 | 0.0 | 0.0 |
| 42.7 | Bg | 0.0 | 0.0 | 0.0 | 0.0 | 1.6 | 5.3 |
| 43.1 | Ag | 1.8 | 0.7 | 0.1 | 0.0 | 0.0 | 0.0 |
| 45.5 | Ag | 0.3 | 6.0 | 2.7 | 0.1 | 0.0 | 0.0 |
| 48.1 | Bg | 0.0 | 0.0 | 0.0 | 0.0 | 6.0 | 13.6 |
| 49.5 | Bg | 0.0 | 0.0 | 0.0 | 0.0 | 0.1 | 5.9 |
| 51.5 | Ag | 7.5 | 0.2 | 0.2 | 0.1 | 0.0 | 0.0 |
| 53.2 | Ag | 0.4 | 6.1 | 0.0 | 2.3 | 0.0 | 0.0 |
| 53.6 | Bg | 0.0 | 0.0 | 0.0 | 0.0 | 2.6 | 21.1 |
| 54.5 | Bg | 0.0 | 0.0 | 0.0 | 0.0 | 1.4 | 3.3 |
| 56.7 | Bg | 0.0 | 0.0 | 0.0 | 0.0 | 0.2 | 8.6 |
| 57.0 | Ag | 23.8 | 2.7 | 2.1 | 1.4 | 0.0 | 0.0 |
| 60.1 | Bg | 0.0 | 0.0 | 0.0 | 0.0 | 11.5 | 16.6 |
| 60.4 | Ag | 1.5 | 10.8 | 0.0 | 0.3 | 0.0 | 0.0 |
| 61.0 | Bg | 0.0 | 0.0 | 0.0 | 0.0 | 2.4 | 1.0 |
| 66.0 | Bg | 0.0 | 0.0 | 0.0 | 0.0 | 0.0 | 3.1 |
| 66.6 | Bg | 0.0 | 0.0 | 0.0 | 0.0 | 0.2 | 2.2 |
| 67.6 | Ag | 12.4 | 4.0 | 2.0 | 0.1 | 0.0 | 0.0 |
| 70.9 | Bg | 0.0 | 0.0 | 0.0 | 0.0 | 0.2 | 4.3 |
| 73.3 | Ag | 1.6 | 2.3 | 1.2 | 0.1 | 0.0 | 0.0 |
| 74.8 | Ag | 0.4 | 1.4 | 0.1 | 1.4 | 0.0 | 0.0 |
| 75.7 | Bg | 0.0 | 0.0 | 0.0 | 0.0 | 4.8 | 0.0 |
| 82.9 | Bg | 0.0 | 0.0 | 0.0 | 0.0 | 0.1 | 0.3 |
| 86.0 | Ag | 62.8 | 18.9 | 11.9 | 0.2 | 0.0 | 0.0 |
| 89.6 | Bg | 0.0 | 0.0 | 0.0 | 0.0 | 1.6 | 11.3 |
| 92.8 | Ag | 0.0 | 2.9 | 2.2 | 0.2 | 0.0 | 0.0 |
| 93.7 | Ag | 0.1 | 0.1 | 0.9 | 1.9 | 0.0 | 0.0 |
| 100.1 | Ag | 10.3 | 14.2 | 3.9 | 1.5 | 0.0 | 0.0 |
| 101.8 | Bg | 0.0 | 0.0 | 0.0 | 0.0 | 0.9 | 2.1 |
| 103.3 | Bg | 0.0 | 0.0 | 0.0 | 0.0 | 16.8 | 1.9 |
| 103.3 | Ag | 65.8 | 17.7 | 0.5 | 22.5 | 0.0 | 0.0 |
| 107.9 | Ag | 9.9 | 2.7 | 2.3 | 1.6 | 0.0 | 0.0 |
| 108.3 | Bg | 0.0 | 0.0 | 0.0 | 0.0 | 13.0 | 1.9 |
| 111.2 | Bg | 0.0 | 0.0 | 0.0 | 0.0 | 20.7 | 33.4 |
| 115.8 | Bg | 0.0 | 0.0 | 0.0 | 0.0 | 1.4 | 15.3 |
| 116.0 | Ag | 0.4 | 1.6 | 0.2 | 8.3 | 0.0 | 0.0 |
| 119.0 | Ag | 37.1 | 8.9 | 19.7 | 0.4 | 0.0 | 0.0 |
| 120.3 | Bg | 0.0 | 0.0 | 0.0 | 0.0 | 0.8 | 6.2 |
| 121.7 | Ag | 0.0 | 1.7 | 2.5 | 0.0 | 0.0 | 0.0 |
| 125.0 | Ag | 0.4 | 9.2 | 6.4 | 14.0 | 0.0 | 0.0 |
| 125.2 | Bg | 0.0 | 0.0 | 0.0 | 0.0 | 0.0 | 0.0 |
| 134.7 | Bg | 0.0 | 0.0 | 0.0 | 0.0 | 1.5 | 0.6 |
| 138.5 | Bg | 0.0 | 0.0 | 0.0 | 0.0 | 3.3 | 2.0 |
| 139.8 | Ag | 0.5 | 1.7 | 10.2 | 0.2 | 0.0 | 0.0 |
| 145.5 | Bg | 0.0 | 0.0 | 0.0 | 0.0 | 1.4 | 0.4 |
| 147.4 | Ag | 22.8 | 12.2 | 1.2 | 1.2 | 0.0 | 0.0 |
| 165.1 | Bg | 0.0 | 0.0 | 0.0 | 0.0 | 0.0 | 0.0 |
| 166.2 | Ag | 98.0 | 63.6 | 31.2 | 0.9 | 0.0 | 0.0 |
| 247.4 | Ag | 9.8 | 2.6 | 8.0 | 0.2 | 0.0 | 0.0 |
| 248.2 | Bg | 0.0 | 0.0 | 0.0 | 0.0 | 0.3 | 1.1 |

The Raman tensors are static ones, which hold for a laser well below the crystal's electronic transitions. On its k-mesh, r²SCAN+rVV10+U gives a gap of 1.40 eV and a smallest direct gap of 1.43 eV. The HSE06 run for the field gives a gap of 2.05 eV on its own mesh. The laser's 2.33 eV is above every gap calculated here, so the crystal is likely to absorb the light and scatter it resonantly.

These gaps are only a guide to where absorption starts, since semilocal functionals tend to make gaps too small, a k-mesh can miss the band edges, and excitons are left out. The modes' frequencies and symmetries don't depend on the laser, but the strengths are those of scattering far from resonance, and a spectrum measured with this laser may have different ones.

A band gap doesn't give the energies of any transitions within the d shell of Fe, which can lie below it. One near the laser's energy could change the lines' strengths.

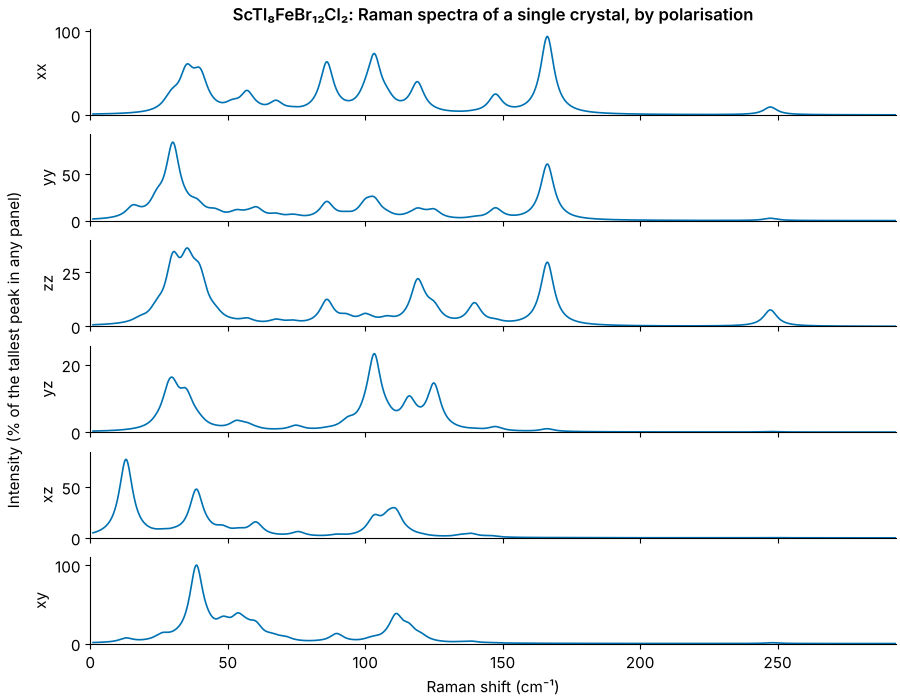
The Raman spectra of a single crystal of ordering F2-1 (P2_1/c) at 532 nm and 300 K, with resonance left out. Each panel's two letters are the Cartesian axes along which the incoming and the scattered light are polarised, and each has its own scale. Lines are drawn 6 cm⁻¹ wide.

## Isotope shifts of the vibrations: polymorph F2 of ScTl8FeBr12Cl2

### Ordering F2-121 (P1)

It stands for 51% of the polymorph at 300 K. Its modes are its own, so what follows isn't averaged with other orderings.

The modes are from r²SCAN+rVV10 with a Hubbard U of 4.15 eV on Fe, in our DFT code. The log of the vibrations tells of the spins and the U.

Changing an isotope changes the masses and leaves the force constants alone, so the shifts show which atoms each line belongs to. The dynamical matrix was built again from the force constants that were calculated for the vibrations at Γ, with each of the elements below in turn given another mass, and modes were paired by the overlap of their eigenvectors. A star marks a pair whose squared overlap is under 0.7, where the new mass mixes neighbouring modes and the shift means little. The masses are physical constants.

| Element | Usual mass (amu) | Substituted mass (amu) |
| --- | --- | --- |
| Cl | 35.450 | 36.966 |
| Fe | 55.845 | 56.935 |
| Br | 79.904 | 80.916 |

| cm⁻¹ | Symmetry | Cl's share (%), and shift with ³⁷Cl (cm⁻¹) | Fe's share (%), and shift with ⁵⁷Fe (cm⁻¹) | Br's share (%), and shift with ⁸¹Br (cm⁻¹) |
| --- | --- | --- | --- | --- |
| 12.3 | A | 1, 0.00 | 0, 0.00 | 19, -0.01 |
| 15.3 | A | 0, 0.00 | 0, 0.00 | 18, -0.02 |
| 18.0 | A | 0, 0.00 | 0, 0.00 | 14, -0.02 |
| 19.3 | A | 1, 0.00 | 2, 0.00 | 20, -0.02 |
| 21.1 | A | 1, 0.00 | 0, 0.00 | 16, -0.02 |
| 22.6 | A | 3, -0.01 | 2, -0.01 | 31, -0.04 |
| 23.6 | A | 1, 0.00 | 0, 0.00 | 11, -0.02 |
| 24.4 | A | 0, 0.00 | 0, 0.00 | 8, -0.01 |
| 24.6 | A | 1, 0.00 | 0, 0.00 | 13, -0.02 |
| 25.0 | A | 1, 0.00 | 1, 0.00 | 9, -0.01 |
| 25.6 | A | 1, 0.00 | 0, 0.00 | 9, -0.02 |
| 26.3 | A | 1, -0.01 | 2, 0.00 | 18, -0.03 |
| 26.5 | A | 1, 0.00 | 0, 0.00 | 6, -0.01 |
| 28.0 | A | 0, 0.00 | 0, 0.00 | 8, -0.01 |
| 28.7 | A | 0, 0.00 | 1, 0.00 | 10, -0.02 |
| 28.9 | A | 1, -0.01 | 1, 0.00 | 16, -0.03 |
| 29.7 | A | 0, 0.00 | 0, 0.00 | 13, -0.03 |
| 30.0 | A | 1, -0.01 | 0, 0.00 | 16, -0.03 |
| 30.4 | A | 0, 0.00 | 0, 0.00 | 11, -0.02 |
| 31.6 | A | 0, 0.00 | 0, 0.00 | 6, -0.01 |
| 32.2 | A | 1, -0.01 | 2, -0.01 | 22, -0.04 |
| 32.9 | A | 1, -0.01 | 2, -0.01 | 19, -0.04 |
| 34.0 | A | 0, 0.00 | 0, 0.00 | 15, -0.03 |
| 34.9 | A | 1, -0.01 | 0, 0.00 | 12, -0.03 |
| 35.4 | A | 1, -0.01 | 0, 0.00 | 10, -0.02 |
| 35.9 | A | 1, 0.00 | 0, 0.00 | 8, -0.02 |
| 36.8 | A | 1, -0.01 | 0, 0.00 | 8, -0.02 |
| 37.9 | A | 0, 0.00 | 0, 0.00 | 12, -0.03 |
| 38.2 | A | 0, 0.00 | 0, 0.00 | 10, -0.02 |
| 38.8 | A | 0, 0.00 | 0, 0.00 | 7, -0.02 |
| 39.3 | A | 0, 0.00 | 1, 0.00 | 9, -0.03 |
| 39.5 | A | 1, -0.01 | 2, -0.01 | 24, -0.06 |
| 40.4 | A | 0, 0.00 | 1, 0.00 | 8, -0.02 |
| 41.6 | A | 0, 0.00 | 1, 0.00 | 62, -0.16 |
| 41.9 | A | 1, -0.01 | 1, 0.00 | 24, -0.08 |
| 42.0 | A | 1, -0.01 | 1, 0.00 | 45, -0.10 |
| 42.6 | A | 1, -0.01 | 0, 0.00 | 26, -0.06 |
| 43.6 | A | 1, -0.01 | 1, 0.00 | 13, -0.04 |
| 43.8 | A | 0, 0.00 | 1, -0.01 | 11, -0.03 |
| 45.3 | A | 0, 0.00 | 0, 0.00 | 25, -0.07 |
| 46.0 | A | 1, -0.01 | 2, -0.01 | 21, -0.06 |
| 47.9 | A | 2, -0.02 | 1, 0.00 | 39, -0.12 |
| 48.5 | A | 2, -0.02 | 1, 0.00 | 50, -0.15 |
| 49.2 | A | 2, -0.02 | 1, 0.00 | 34, -0.11 |
| 50.5 | A | 1, -0.01 | 1, 0.00 | 37, -0.12 |
| 50.8 | A | 2, -0.03 | 2, -0.01 | 49, -0.16 |
| 50.9 | A | 1, -0.02 | 1, 0.00 | 38, -0.12 |
| 51.9 | A | 2, -0.02 | 1, 0.00 | 56, -0.18 |
| 52.8 | A | 2, -0.03 | 0, 0.00 | 46, -0.19* |
| 52.9 | A | 2, -0.02 | 0, 0.00 | 60, -0.17* |
| 54.2 | A | 3, -0.04 | 1, -0.01 | 47, -0.16 |
| 54.5 | A | 4, -0.05 | 4, -0.02 | 60, -0.21 |
| 54.9 | A | 2, -0.02 | 2, -0.01 | 48, -0.17 |
| 55.2 | A | 2, -0.02 | 1, -0.01 | 71, -0.24 |
| 55.8 | A | 2, -0.03 | 1, -0.01 | 45, -0.16 |
| 56.9 | A | 2, -0.02 | 2, -0.01 | 72, -0.26 |
| 58.0 | A | 3, -0.03 | 2, -0.01 | 71, -0.26 |
| 58.5 | A | 3, -0.04 | 1, -0.01 | 65, -0.24 |
| 59.1 | A | 3, -0.04 | 2, -0.01 | 68, -0.25 |
| 59.4 | A | 3, -0.04 | 0, 0.00 | 59, -0.22 |
| 60.4 | A | 5, -0.07 | 2, -0.01 | 60, -0.23 |
| 61.1 | A | 6, -0.08 | 0, 0.00 | 66, -0.25 |
| 61.6 | A | 7, -0.10 | 3, -0.02 | 57, -0.22 |
| 65.0 | A | 5, -0.07 | 2, -0.01 | 52, -0.21 |
| 65.4 | A | 5, -0.07 | 5, -0.03 | 64, -0.27 |
| 65.7 | A | 1, -0.02 | 1, -0.01 | 63, -0.26 |
| 67.0 | A | 10, -0.14 | 0, 0.00 | 67, -0.28 |
| 67.5 | A | 2, -0.04 | 1, -0.01 | 56, -0.24 |
| 68.2 | A | 10, -0.15 | 1, -0.01 | 75, -0.32 |
| 70.3 | A | 6, -0.09 | 0, 0.00 | 83, -0.37 |
| 71.6 | A | 2, -0.03 | 0, 0.00 | 81, -0.36 |
| 72.3 | A | 3, -0.05 | 0, 0.00 | 85, -0.38 |
| 74.5 | A | 6, -0.13 | 0, 0.00 | 83, -0.39 |
| 74.7 | A | 10, -0.14 | 0, 0.00 | 79, -0.37 |
| 76.4 | A | 3, -0.06 | 0, 0.00 | 89, -0.43 |
| 77.2 | A | 7, -0.12 | 1, 0.00 | 85, -0.41 |
| 77.7 | A | 5, -0.08 | 2, -0.02 | 87, -0.42 |
| 79.6 | A | 6, -0.10 | 0, 0.00 | 90, -0.45 |
| 81.0 | A | 5, -0.09 | 1, -0.01 | 90, -0.46 |
| 82.7 | A | 11, -0.21 | 1, -0.01 | 82, -0.42 |
| 84.1 | A | 4, -0.08 | 0, 0.00 | 90, -0.47 |
| 85.8 | A | 8, -0.16 | 0, 0.00 | 85, -0.46 |
| 87.5 | A | 12, -0.22 | 0, 0.00 | 79, -0.43 |
| 89.6 | A | 5, -0.08 | 1, -0.01 | 87, -0.49 |
| 89.9 | A | 1, -0.02 | 1, -0.01 | 93, -0.52 |
| 90.2 | A | 3, -0.06 | 1, -0.01 | 90, -0.51 |
| 91.2 | A | 2, -0.04 | 0, 0.00 | 91, -0.52 |
| 93.2 | A | 5, -0.10 | 1, -0.01 | 86, -0.50 |
| 93.8 | A | 3, -0.06 | 0, 0.00 | 91, -0.54 |
| 94.3 | A | 3, -0.06 | 1, -0.01 | 91, -0.54 |
| 96.2 | A | 5, -0.11 | 1, -0.01 | 89, -0.54 |
| 96.9 | A | 5, -0.09 | 2, -0.02 | 85, -0.52 |
| 98.1 | A | 5, -0.11 | 1, -0.01 | 89, -0.55 |
| 99.7 | A | 3, -0.06 | 1, -0.01 | 93, -0.58 |
| 101.2 | A | 1, -0.02 | 0, 0.00 | 94, -0.60 |
| 101.5 | A | 4, -0.09 | 0, 0.00 | 92, -0.59 |
| 103.8 | A | 3, -0.07 | 3, -0.03 | 90, -0.59 |
| 104.3 | A | 7, -0.15 | 1, -0.01 | 90, -0.59 |
| 105.3 | A | 4, -0.09 | 1, -0.01 | 91, -0.60 |
| 106.7 | A | 2, -0.04 | 0, 0.00 | 95, -0.64 |
| 108.2 | A | 1, -0.03 | 5, -0.06 | 92, -0.63 |
| 109.4 | A | 2, -0.05 | 2, -0.02 | 94, -0.65 |
| 110.6 | A | 6, -0.17 | 1, -0.01 | 89, -0.62 |
| 112.5 | A | 5, -0.17 | 1, -0.01 | 92, -0.65 |
| 114.0 | A | 16, -0.40 | 1, -0.01 | 76, -0.55 |
| 114.5 | A | 19, -0.49 | 1, -0.01 | 78, -0.57 |
| 116.1 | A | 10, -0.12 | 4, -0.05 | 81, -0.60 |
| 116.4 | A | 28, -0.79* | 1, -0.01 | 68, -0.49 |
| 119.0 | A | 8, -0.22 | 3, -0.03 | 86, -0.64 |
| 120.1 | A | 6, -0.14 | 3, -0.03 | 88, -0.67 |
| 121.9 | A | 14, -0.41 | 4, -0.04 | 79, -0.61 |
| 122.4 | A | 2, -0.06 | 5, -0.06 | 92, -0.70 |
| 123.3 | A | 5, -0.13 | 3, -0.03 | 92, -0.71 |
| 125.2 | A | 38, -1.02 | 7, -0.08 | 54, -0.43 |
| 125.3 | A | 40, -0.86 | 1, -0.01 | 57, -0.43 |
| 127.1 | A | 11, -0.34 | 1, -0.01 | 86, -0.69 |
| 129.3 | A | 28, -0.83 | 0, 0.00 | 71, -0.58 |
| 131.7 | A | 32, -0.85 | 5, -0.06 | 61, -0.50 |
| 134.5 | A | 54, -1.60* | 2, -0.03 | 42, -0.36 |
| 134.9 | A | 62, -1.55* | 1, -0.01 | 35, -0.29 |
| 139.5 | A | 52, -1.45 | 3, -0.04 | 45, -0.39 |
| 142.9 | A | 33, -1.32 | 0, 0.00 | 63, -0.60 |
| 144.3 | A | 49, -1.09 | 0, 0.00 | 48, -0.40 |
| 147.1 | A | 70, -2.08 | 1, -0.02 | 28, -0.25 |
| 163.4 | A | 46, -1.61 | 0, 0.00 | 32, -0.34 |
| 165.8 | A | 3, -0.06 | 0, 0.00 | 96, -0.98 |
| 182.1 | A | 5, -0.23 | 63, -1.14 | 30, -0.35 |
| 185.1 | A | 3, -0.14 | 70, -1.26 | 25, -0.30 |
| 187.5 | A | 15, -0.54 | 43, -0.74 | 40, -0.46 |
| 193.8 | A | 1, -0.06 | 75, -1.41 | 22, -0.27 |
| 196.2 | A | 30, -1.21 | 6, -0.12 | 44, -0.54 |
| 201.9 | A | 11, -0.62 | 49, -1.04 | 29, -0.36 |
| 205.1 | A | 26, -0.97 | 24, -0.35 | 33, -0.42 |
| 221.4 | A | 2, -0.08 | 67, -1.45 | 23, -0.32 |
| 225.7 | A | 1, -0.06 | 3, -0.05 | 17, -0.24 |
| 227.9 | A | 1, -0.05 | 0, -0.01 | 16, -0.23 |
| 240.6 | A | 2, -0.11 | 6, -0.13 | 18, -0.28 |
| 264.9 | A | 42, -2.27 | 3, -0.08 | 2, -0.03 |
| 272.1 | A | 50, -2.78 | 40, -1.04 | 3, -0.05 |
| 298.4 | A | 43, -2.61 | 1, -0.03 | 1, -0.03 |
| 303.3 | A | 44, -2.69 | 1, -0.02 | 2, -0.03 |

For a small change of mass, or a mode that the element dominates, and unless the mode mixes with a near one of its own symmetry, a shift is close to ω[√(1 − s(1 − m/m′)) − 1], where m and m′ are the two masses and s is the element's share of the kinetic energy. That is exact for a diatomic molecule, and for any mode to first order in the change of mass. For the mode at 272 cm⁻¹ (A) with ³⁷Cl that is 272.1 × [√(1 − 0.504 × 0.0410) − 1] = -2.82 cm⁻¹, against -2.78 from the whole matrix. The shifts are harmonic, and leave out the change of volume and the disorder of a mixture of isotopes.

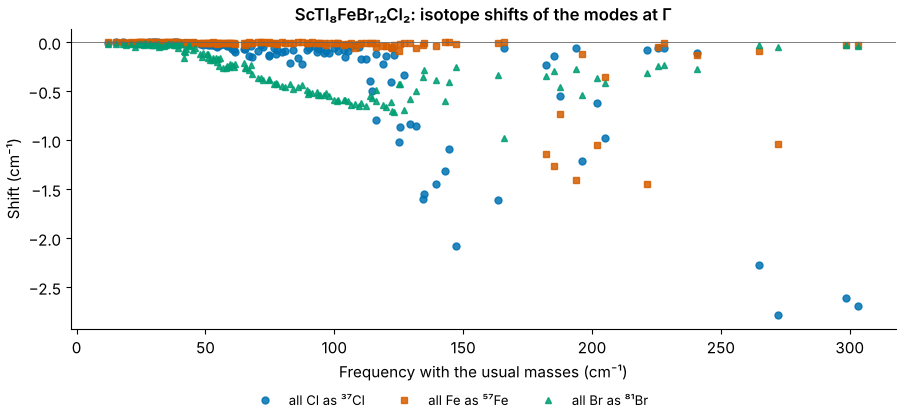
How far each real mode at Γ of ordering F2-121 (P1) moves when all atoms of one element are given another isotope's mass.

### Ordering F2-1 (P2_1/c)

It stands for 39% of the polymorph at 300 K. Its modes are its own, so what follows isn't averaged with other orderings.

The modes are from r²SCAN+rVV10 with a Hubbard U of 4.15 eV on Fe, in our DFT code. The log of the vibrations tells of the spins and the U.

Changing an isotope changes the masses and leaves the force constants alone, so the shifts show which atoms each line belongs to. The dynamical matrix was built again from the force constants that were calculated for the vibrations at Γ, with each of the elements below in turn given another mass, and modes were paired by the overlap of their eigenvectors. A star marks a pair whose squared overlap is under 0.7, where the new mass mixes neighbouring modes and the shift means little. The masses are physical constants.

| Element | Usual mass (amu) | Substituted mass (amu) |
| --- | --- | --- |
| Cl | 35.450 | 36.966 |
| Fe | 55.845 | 56.935 |
| Br | 79.904 | 80.916 |

| cm⁻¹ | Symmetry | Cl's share (%), and shift with ³⁷Cl (cm⁻¹) | Fe's share (%), and shift with ⁵⁷Fe (cm⁻¹) | Br's share (%), and shift with ⁸¹Br (cm⁻¹) |
| --- | --- | --- | --- | --- |
| 13.0 | Bg | 1, 0.00 | 0, 0.00 | 18, -0.02 |
| 15.5 | Ag | 0, 0.00 | 0, 0.00 | 16, -0.02 |
| 18.0 | Ag | 0, 0.00 | 0, 0.00 | 16, -0.02 |
| 19.9 | Bu | 0, 0.00 | 2, 0.00 | 26, -0.03 |
| 20.2 | Au | 1, -0.01 | 1, 0.00 | 19, -0.02 |
| 23.1 | Bu | 3, -0.01 | 1, 0.00 | 20, -0.03 |
| 23.5 | Au | 1, 0.00 | 0, 0.00 | 7, -0.01 |
| 24.3 | Ag | 0, 0.00 | 0, 0.00 | 7, -0.01 |
| 24.5 | Bg | 0, 0.00 | 0, 0.00 | 12, -0.02 |
| 25.2 | Bu | 1, -0.01 | 0, 0.00 | 10, -0.02 |
| 25.8 | Au | 1, 0.00 | 1, 0.00 | 12, -0.02 |
| 26.0 | Au | 1, -0.01 | 2, 0.00 | 20, -0.03 |
| 26.3 | Bg | 0, 0.00 | 0, 0.00 | 5, -0.01 |
| 27.3 | Bu | 0, 0.00 | 1, 0.00 | 8, -0.01 |
| 28.0 | Au | 1, 0.00 | 1, 0.00 | 5, -0.01 |
| 28.3 | Ag | 0, 0.00 | 0, 0.00 | 14, -0.03 |
| 28.4 | Bu | 2, -0.01 | 0, 0.00 | 18, -0.03 |
| 30.1 | Ag | 1, 0.00 | 0, 0.00 | 17, -0.03 |
| 30.4 | Bg | 0, 0.00 | 0, 0.00 | 11, -0.02 |
| 32.0 | Bg | 0, 0.00 | 0, 0.00 | 7, -0.01 |
| 32.4 | Au | 2, -0.02 | 2, -0.01 | 25, -0.05 |
| 34.0 | Bu | 0, 0.00 | 4, -0.01 | 19, -0.04 |
| 34.5 | Ag | 1, -0.01 | 0, 0.00 | 13, -0.03 |
| 35.0 | Au | 0, 0.00 | 1, 0.00 | 11, -0.02 |
| 35.3 | Ag | 0, 0.00 | 0, 0.00 | 17, -0.04 |
| 36.1 | Bg | 0, 0.00 | 0, 0.00 | 11, -0.02 |
| 38.2 | Ag | 0, 0.00 | 0, 0.00 | 10, -0.02 |
| 38.2 | Bu | 1, -0.01 | 1, 0.00 | 11, -0.03 |
| 38.6 | Bg | 1, -0.01 | 0, 0.00 | 12, -0.03 |
| 38.8 | Au | 0, 0.00 | 1, 0.00 | 10, -0.03 |
| 39.2 | Ag | 0, 0.00 | 0, 0.00 | 6, -0.02 |
| 40.0 | Bu | 1, -0.01 | 3, -0.01 | 28, -0.07 |
| 40.3 | Ag | 0, 0.00 | 0, 0.00 | 3, -0.01 |
| 41.5 | Bu | 1, -0.01 | 0, 0.00 | 26, -0.07 |
| 42.7 | Bg | 1, -0.01 | 0, 0.00 | 18, -0.05 |
| 42.7 | Bu | 0, 0.00 | 0, 0.00 | 32, -0.09 |
| 43.1 | Ag | 0, 0.00 | 0, 0.00 | 65, -0.18 |
| 44.6 | Bu | 0, 0.00 | 2, -0.01 | 39, -0.11 |
| 44.9 | Au | 0, 0.00 | 3, -0.01 | 18, -0.05 |
| 45.5 | Ag | 1, -0.01 | 0, 0.00 | 20, -0.06 |
| 46.6 | Au | 0, 0.00 | 1, 0.00 | 11, -0.03 |
| 47.2 | Au | 1, -0.01 | 1, 0.00 | 36, -0.11 |
| 48.1 | Bg | 2, -0.02 | 0, 0.00 | 37, -0.11 |
| 49.5 | Bg | 1, -0.01 | 0, 0.00 | 28, -0.09 |
| 51.4 | Au | 2, -0.02 | 3, -0.01 | 47, -0.15 |
| 51.5 | Bu | 2, -0.02 | 1, -0.01 | 46, -0.15 |
| 51.5 | Ag | 1, -0.01 | 0, 0.00 | 38, -0.12 |
| 52.5 | Au | 2, -0.02 | 2, -0.01 | 55, -0.18 |
| 53.2 | Ag | 3, -0.03 | 0, 0.00 | 78, -0.26 |
| 53.6 | Bg | 1, -0.01 | 0, 0.00 | 54, -0.18 |
| 54.5 | Bg | 0, -0.01 | 0, 0.00 | 17, -0.06 |
| 54.6 | Bu | 1, -0.01 | 3, -0.01 | 51, -0.18 |
| 55.3 | Au | 2, -0.03 | 5, -0.03 | 66, -0.23 |
| 55.9 | Bu | 2, -0.03 | 2, -0.01 | 49, -0.17 |
| 55.9 | Au | 2, -0.02 | 4, -0.02 | 67, -0.23 |
| 56.7 | Bg | 1, -0.01 | 0, 0.00 | 71, -0.25 |
| 57.0 | Ag | 2, -0.02 | 0, 0.00 | 88, -0.32 |
| 58.8 | Bu | 3, -0.03 | 3, -0.02 | 76, -0.28 |
| 60.0 | Au | 1, -0.02 | 3, -0.02 | 61, -0.23 |
| 60.1 | Bg | 5, -0.06 | 0, 0.00 | 66, -0.25 |
| 60.4 | Ag | 2, -0.02 | 0, 0.00 | 57, -0.21 |
| 61.0 | Bg | 4, -0.04 | 0, 0.00 | 56, -0.21 |
| 63.0 | Bu | 9, -0.13 | 1, -0.01 | 58, -0.23 |
| 64.6 | Au | 4, -0.05 | 2, -0.01 | 65, -0.26 |
| 66.0 | Bg | 1, -0.01 | 0, 0.00 | 58, -0.24 |
| 66.1 | Bu | 3, -0.04 | 8, -0.05 | 65, -0.27 |
| 66.6 | Bg | 2, -0.03 | 0, 0.00 | 50, -0.21 |
| 67.6 | Ag | 9, -0.13 | 0, 0.00 | 82, -0.35 |
| 68.7 | Au | 11, -0.17 | 1, -0.01 | 69, -0.30 |
| 70.9 | Bg | 0, 0.00 | 0, 0.00 | 90, -0.40 |
| 73.3 | Ag | 0, 0.00 | 0, 0.00 | 89, -0.41 |
| 74.8 | Ag | 14, -0.22 | 0, 0.00 | 72, -0.34 |
| 75.3 | Bu | 4, -0.07 | 0, 0.00 | 85, -0.40 |
| 75.7 | Bg | 17, -0.27 | 0, 0.00 | 70, -0.33 |
| 77.0 | Au | 5, -0.08 | 1, -0.01 | 89, -0.43 |
| 77.3 | Bu | 7, -0.12 | 0, 0.00 | 86, -0.42 |
| 78.2 | Au | 5, -0.08 | 2, -0.02 | 87, -0.43 |
| 79.2 | Au | 12, -0.21 | 0, 0.00 | 83, -0.41 |
| 81.9 | Bu | 11, -0.20 | 1, 0.00 | 80, -0.41 |
| 82.1 | Au | 6, -0.11 | 1, -0.01 | 88, -0.45 |
| 82.9 | Bg | 0, 0.00 | 0, 0.00 | 91, -0.47 |
| 84.8 | Bu | 4, -0.07 | 0, 0.00 | 93, -0.49 |
| 86.0 | Ag | 1, -0.01 | 0, 0.00 | 90, -0.48 |
| 88.9 | Au | 8, -0.16 | 0, 0.00 | 84, -0.47 |
| 89.6 | Bg | 0, 0.00 | 0, 0.00 | 93, -0.52 |
| 90.0 | Bu | 2, -0.03 | 1, -0.01 | 88, -0.50 |
| 92.1 | Au | 1, -0.02 | 2, -0.02 | 95, -0.55 |
| 92.8 | Ag | 3, -0.05 | 0, 0.00 | 88, -0.51 |
| 93.7 | Ag | 3, -0.06 | 0, 0.00 | 88, -0.52 |
| 93.8 | Bu | 2, -0.04 | 1, -0.01 | 92, -0.54 |
| 95.3 | Bu | 4, -0.08 | 0, 0.00 | 89, -0.53 |
| 96.0 | Au | 4, -0.09 | 2, -0.02 | 88, -0.53 |
| 98.0 | Au | 7, -0.15 | 1, -0.01 | 86, -0.53 |
| 99.0 | Bu | 4, -0.08 | 0, 0.00 | 91, -0.56 |
| 100.1 | Ag | 0, -0.01 | 0, 0.00 | 96, -0.61 |
| 101.8 | Bg | 1, -0.03 | 0, 0.00 | 97, -0.62 |
| 103.3 | Bg | 6, -0.14 | 0, 0.00 | 92, -0.60 |
| 103.3 | Ag | 0, -0.01 | 0, 0.00 | 96, -0.62 |
| 107.9 | Ag | 0, -0.01 | 0, 0.00 | 97, -0.66 |
| 108.3 | Bg | 0, -0.01 | 0, 0.00 | 98, -0.67 |
| 108.7 | Au | 1, -0.03 | 10, -0.11 | 88, -0.60 |
| 109.1 | Bu | 1, -0.02 | 10, -0.10 | 89, -0.61 |
| 111.2 | Bg | 3, -0.07 | 0, 0.00 | 96, -0.67 |
| 114.3 | Bu | 1, -0.02 | 12, -0.13 | 86, -0.62 |
| 115.8 | Bg | 5, -0.14 | 0, 0.00 | 94, -0.68 |
| 116.0 | Ag | 14, -0.40 | 0, 0.00 | 86, -0.63 |
| 119.0 | Ag | 3, -0.09 | 0, 0.00 | 95, -0.71 |
| 119.2 | Au | 40, -1.09 | 1, -0.01 | 52, -0.40 |
| 120.3 | Bg | 3, -0.08 | 0, 0.00 | 96, -0.72 |
| 121.6 | Au | 8, -0.16 | 7, -0.09 | 83, -0.63 |
| 121.7 | Ag | 26, -0.73 | 0, 0.00 | 73, -0.57 |
| 122.3 | Au | 8, -0.14 | 9, -0.11 | 80, -0.60 |
| 122.8 | Bu | 2, -0.08 | 7, -0.09 | 89, -0.69 |
| 125.0 | Ag | 49, -1.13 | 0, 0.00 | 51, -0.39 |
| 125.2 | Bg | 13, -0.37 | 0, 0.00 | 87, -0.69 |
| 126.0 | Bu | 53, -1.36 | 0, 0.00 | 30, -0.24 |
| 133.6 | Bu | 71, -1.95 | 0, -0.01 | 20, -0.17 |
| 134.7 | Bg | 65, -1.77 | 0, 0.00 | 34, -0.29 |
| 137.4 | Au | 51, -1.46 | 0, 0.00 | 30, -0.26 |
| 138.5 | Bg | 65, -1.80 | 0, 0.00 | 35, -0.30 |
| 139.5 | Bu | 62, -1.78 | 0, 0.00 | 29, -0.26 |
| 139.8 | Ag | 34, -1.06 | 0, 0.00 | 65, -0.58 |
| 140.4 | Au | 70, -2.03 | 0, 0.00 | 26, -0.23 |
| 145.5 | Bg | 7, -0.21 | 0, 0.00 | 92, -0.84 |
| 147.4 | Ag | 38, -1.06 | 0, 0.00 | 61, -0.56 |
| 165.1 | Bg | 0, -0.01 | 0, 0.00 | 100, -1.03 |
| 166.2 | Ag | 0, -0.01 | 0, 0.00 | 100, -1.04 |
| 180.2 | Bu | 0, 0.00 | 79, -1.37 | 20, -0.22 |
| 182.1 | Au | 0, 0.00 | 77, -1.35 | 22, -0.25 |
| 202.1 | Au | 0, 0.00 | 75, -1.45 | 23, -0.29 |
| 202.1 | Bu | 0, 0.00 | 71, -1.38 | 23, -0.29 |
| 219.8 | Bu | 0, -0.01 | 50, -1.12 | 21, -0.29 |
| 223.6 | Au | 0, -0.01 | 50, -1.14 | 21, -0.30 |
| 225.1 | Bu | 0, -0.01 | 18, -0.33 | 17, -0.24 |
| 226.2 | Au | 1, -0.03 | 1, -0.01 | 16, -0.22 |
| 232.0 | Au | 1, -0.04 | 26, -0.50 | 20, -0.29 |
| 236.0 | Bu | 1, -0.03 | 12, -0.24 | 18, -0.27 |
| 247.4 | Ag | 94, -4.81 | 0, 0.00 | 6, -0.09 |
| 248.2 | Bg | 95, -4.88 | 0, 0.00 | 5, -0.08 |
| 308.9 | Bu | 37, -2.35 | 1, -0.02 | 0, -0.01 |
| 312.5 | Au | 36, -2.32 | 0, 0.00 | 1, -0.01 |

For a small change of mass, or a mode that the element dominates, and unless the mode mixes with a near one of its own symmetry, a shift is close to ω[√(1 − s(1 − m/m′)) − 1], where m and m′ are the two masses and s is the element's share of the kinetic energy. That is exact for a diatomic molecule, and for any mode to first order in the change of mass. For the mode at 248 cm⁻¹ (Bg) with ³⁷Cl that is 248.2 × [√(1 − 0.950 × 0.0410) − 1] = -4.88 cm⁻¹, against -4.88 from the whole matrix. The shifts are harmonic, and leave out the change of volume and the disorder of a mixture of isotopes.

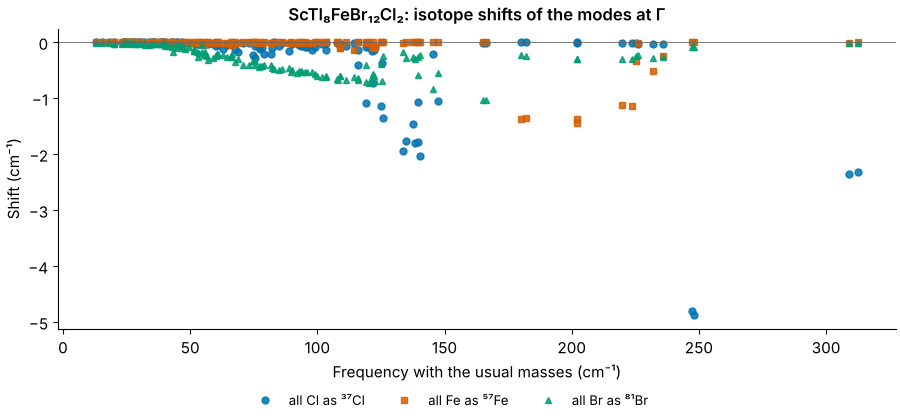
How far each real mode at Γ of ordering F2-1 (P2_1/c) moves when all atoms of one element are given another isotope's mass.
